# Simulated properties of Mg2SbP3O12, polymorph F1 (part 1 of 2)

The nominal charges in Mg2SbP3O12 are Mg +2, Sb +5, P +5 and O -2. A structure search gave the polymorphs and their orderings their names. “The learned potential” is the interatomic potential of that search. PET-MAD and PET-OMat are open learned potentials, and are named wherever they're used. Our DFT code, like VASP, is a plane-wave DFT code. These logs supplement a report on the compound, whose other calculations supply the inputs that aren't derived here.

F1-1, one ordering of polymorph F1, as relaxed in r²SCAN+rVV10 with no U, in fractional coordinates:
P-1; a 7.808, b 7.909, c 8.305, α 114.5, β 90.9, γ 118.5
Mg 2i 0.661 0.319 0.342
Mg 1a 0.000 0.000 0.000
Mg 1f 0.500 0.000 0.500
Sb 2i 0.834 0.668 0.170
P 2i 0.926 0.157 0.422
P 2i 0.401 0.504 0.253
P 2i 0.270 0.835 0.088
O 2i 0.132 0.320 0.585
O 2i 0.968 0.992 0.259
O 2i 0.209 0.346 0.076
O 2i 0.361 0.662 0.403
O 2i 0.900 0.292 0.354
O 2i 0.440 0.366 0.305
O 2i 0.765 0.025 0.488
O 2i 0.572 0.636 0.180
O 2i 0.462 0.983 0.242
O 2i 0.292 0.655 0.923
O 2i 0.219 0.951 0.013
O 2i 0.093 0.694 0.151
Mg has 6 O at 1.93–2.31 Å; Sb has 6 O at 1.95–2.02 Å; P has 4 O at 1.48–1.61 Å.
By those neighbours, the Mg polyhedra share edges with one another and form isolated groups; no two Sb share an anion; no two P share an anion. All the bonds between cations and anions together form a three-dimensional network.

F2-1, one ordering of polymorph F1, as relaxed in r²SCAN+rVV10 with no U, in fractional coordinates:
P-1; a 7.808, b 7.909, c 8.304, α 114.5, β 90.9, γ 118.5
Mg 1a 0.000 0.000 0.000
Mg 1f 0.500 0.000 0.500
Mg 2i 0.839 0.681 0.158
Sb 2i 0.666 0.332 0.330
P 2i 0.770 0.835 0.588
P 2i 0.901 0.504 0.753
P 2i 0.426 0.157 0.922
O 2i 0.962 0.983 0.742
O 2i 0.139 0.338 0.097
O 2i 0.467 0.991 0.759
O 2i 0.060 0.634 0.195
O 2i 0.600 0.708 0.146
O 2i 0.208 0.345 0.577
O 2i 0.709 0.346 0.576
O 2i 0.632 0.320 0.085
O 2i 0.265 0.025 0.988
O 2i 0.719 0.951 0.513
O 2i 0.593 0.694 0.651
O 2i 0.072 0.636 0.680
Mg has 6 O at 1.93–2.31 Å; Sb has 6 O at 1.95–2.02 Å; P has 4 O at 1.48–1.61 Å.
By those neighbours, the Mg polyhedra share edges with one another and form isolated groups; no two Sb share an anion; no two P share an anion. All the bonds between cations and anions together form a three-dimensional network.

A calculation below may use another cell or other axes, or relax the structure again.

## Elastic constants of Mg2SbP3O12, polymorph F1

The elastic tensor says how hard the crystal is to deform in each way, and so whether it is mechanically stable, how stiff a polycrystal or a film of it would be, and how fast sound travels in it. It is found here by straining the cell a little, relaxing the atoms and reading the stress.

The values are for this polymorph's structure F2-1.

### The set-up

The calculations are in VASP, with the projector augmented-wave method, plane waves up to 600 eV and r²SCAN+rVV10. The cell has 36 atoms, and its k-mesh is 3×3×3, centred on Γ. There is no spin polarisation or spin–orbit coupling. Every distorted cell keeps that mesh and the same Fourier grids, of which the finer is 160×160×180, so that the errors of the grids cancel between cells. VASP calculates one fixed geometry at a time, which is called a point, and a quasi-Newton optimiser outside it moves the atoms between points, with a first guess at the curvatures that it corrects as it goes. The first point of a run starts from rough orbitals in PBE.

These settings move the minimum a little, so the cell was relaxed again, from where an earlier relaxation had ended, and then the atoms alone. The points' volumes were 395.08, 395.01, 395.01, 395.01, 395.01, 395.01 and 395.01 Å³. A soft crystal's stress depends strongly on where its atoms sit, so the limit on forces is 3 meV/Å, or 6 after eight points. VASP's input for the last of these points was:

```
ENCUT = 600
PREC = Normal
LASPH = True
GGA_COMPAT = False
LMAXMIX = 6
LREAL = False
ISIF = 2
ALGO = Normal
EDIFF = 1.8e-06
NELM = 100
NELMIN = 14
NBANDS = 139
ISMEAR = 0
SIGMA = 0.03
NGXF = 160
NGYF = 160
NGZF = 180
NGX = 50
NGY = 50
NGZ = 54
AMIX = 0.4
AMIX_MAG = 0.6
BMIX_MAG = 0.3
AMIN = 0.1
METAGGA = R2SCAN
LUSE_VDW = True
IVDW_NL = 2
BPARAM = 11.95
CPARAM = 0.0093
```

At the first point the electrons settled in these cycles, whose columns are the step, the energy in eV, its change, the change of the band energy, the number of evaluations, and the residuals of the orbitals and of the density:

```
DAV:   1    -0.346895566338E+03   -0.34690E+03   -0.70987E+00  7184   0.172E+01    0.351E+00
DAV:   2    -0.346817104355E+03    0.78462E-01   -0.11176E+00  7464   0.804E+00    0.254E+00
DAV:   3    -0.346804349766E+03    0.12755E-01   -0.29732E-01  7664   0.342E+00    0.133E+00
DAV:   4    -0.346802440183E+03    0.19096E-02   -0.54413E-02  7520   0.197E+00    0.899E-01
DAV:   5    -0.346801912262E+03    0.52792E-03   -0.89536E-03  7080   0.632E-01    0.221E-01
DAV:   6    -0.346801746396E+03    0.16587E-03   -0.12840E-03  7496   0.317E-01    0.122E-01
DAV:   7    -0.346801766318E+03   -0.19921E-04   -0.37019E-04  7776   0.110E-01    0.750E-02
DAV:   8    -0.346801754038E+03    0.12280E-04   -0.49601E-05  7208   0.762E-02    0.619E-02
DAV:   9    -0.346801748260E+03    0.57782E-05   -0.34319E-05  7072   0.342E-02    0.136E-02
DAV:  10    -0.346801746083E+03    0.21768E-05   -0.39192E-06  3688   0.288E-02    0.478E-03
DAV:  11    -0.346801746575E+03   -0.49187E-06   -0.19174E-06  3480   0.203E-02
```

For each point the next listing has VASP's last cycle, its energy in eV and its stress, and then the largest force. The stress is in kbar, in the order xx, yy, zz, xy, yz, zx, and is positive in compression. Below, stresses are multiplied by −0.1, to be in GPa and positive in tension, and are put in the order xx, yy, zz, yz, xz, xy.

```
point 1
DAV:  11    -0.346801746575E+03   -0.49187E-06   -0.19174E-06  3480   0.203E-02
   1 F= -.34680175E+03 E0= -.34680175E+03  d E =-.804101E-12
  in kB      -1.43251    -2.33866    -1.70010     0.05682     0.44957     0.04767
  largest force 37.2 meV/Å
point 2
DAV:   9    -0.346802206049E+03    0.70100E-07   -0.14584E-06  3072   0.153E-02
   1 F= -.34680221E+03 E0= -.34680221E+03  d E =-.698717E-36
  in kB      -2.17303    -2.21050    -2.14879    -0.04644     0.02770    -0.00060
  largest force 3.6 meV/Å
point 3
DAV:   5    -0.346802206252E+03   -0.60892E-07   -0.28403E-07  2808   0.984E-03
   1 F= -.34680221E+03 E0= -.34680221E+03  d E =-.204391E-30
  in kB      -2.22474    -2.24551    -2.20983    -0.04793     0.01879    -0.00088
  largest force 4.7 meV/Å
point 4
DAV:   6    -0.346802194095E+03    0.15805E-05   -0.14703E-06  3104   0.225E-02
   1 F= -.34680219E+03 E0= -.34680219E+03  d E =-.985824E-25
  in kB      -2.33439    -2.35737    -2.28907    -0.11132     0.03490     0.02656
  largest force 5.7 meV/Å
point 5
DAV:   5    -0.346802210700E+03    0.15729E-05   -0.13544E-05  4984   0.219E-02
   1 F= -.34680221E+03 E0= -.34680221E+03  d E =-.689778E-25
  in kB      -2.24131    -2.27157    -2.23656    -0.06731     0.02666     0.00534
  largest force 7.3 meV/Å
point 6
DAV:   5    -0.346802203316E+03   -0.11771E-05   -0.98750E-06  4600   0.197E-02
   1 F= -.34680220E+03 E0= -.34680220E+03  d E =-.322998E-21
  in kB      -2.21008    -2.19658    -2.21558    -0.05097     0.02109    -0.01169
  largest force 1.9 meV/Å
point 7
DAV:  14    -0.346802202789E+03   -0.56134E-08   -0.75942E-08  2384   0.465E-03
   1 F= -.34680220E+03 E0= -.34680220E+03  d E =-.394441E-18
  in kB      -2.20042    -2.17250    -2.19316    -0.06495     0.01739    -0.00333
  largest force 9.5 meV/Å
```

The last point's cell, and its atoms' positions in Å and forces in eV/Å, follow. The atoms are in the order 24 O, 4 Mg, 6 P and 2 Sb.

```
  volume of cell :      395.01
      direct lattice vectors                 reciprocal lattice vectors
     7.810645037 -0.000635144  0.000523948     0.128033358  0.069714052  0.040394127
    -3.781421154  6.943286331  0.002560316     0.000006426  0.143998475  0.078762940
    -0.128696536 -3.983250482  7.282394795    -0.000009214 -0.000055642  0.137286869

 POSITION                                       TOTAL-FORCE (eV/Angst)
 -----------------------------------------------------------------------------------
     -0.25452     -0.10769      4.25995         0.001306      0.000988     -0.000071
      3.77487      5.85432      1.88912        -0.000489      0.001679     -0.001021
      0.31211      2.09725      0.55707         0.001211     -0.002172      0.000301
      0.26713      2.98807      2.93342        -0.000435     -0.002169      0.000470
      5.87809      0.62002      2.58086        -0.000077      0.000950      0.000334
      2.01512      1.32056      2.22569         0.001575     -0.001198      0.000530
      5.81396     -1.76654      3.55263         0.000033      0.000409     -0.001451
      2.04080      3.69931      1.31271        -0.002124     -0.001164      0.000227
     -0.13851      5.86150      1.76645        -0.000924      0.001673     -0.000474
     -0.31022      0.86970      6.72504         0.000959      0.000674      0.000191
      4.03904     -2.90210      5.51903         0.000924     -0.001673      0.000474
      4.21075      2.08970      0.56044        -0.000959     -0.000674     -0.000191
     -1.88951      6.55282      0.09656         0.001316      0.002038     -0.002666
      5.79004     -3.59342      7.18892        -0.001316     -0.002038      0.002666
     -1.91301      4.21597      1.10153        -0.001303      0.003519     -0.001584
      5.81354     -1.25657      6.18395         0.001303     -0.003519      0.001584
      3.58842      0.86215      6.72841        -0.001211      0.002172     -0.000301
      3.63340     -0.02867      4.35205         0.000435      0.002169     -0.000470
      4.15505      3.06709      3.02553        -0.001306     -0.000988      0.000071
      0.12566     -2.89492      5.39636         0.000489     -0.001679      0.001021
      1.88540      1.63884      5.05979        -0.001575      0.001198     -0.000530
     -1.97756      2.33938      4.70462         0.000077     -0.000950     -0.000334
      1.85972     -0.73991      5.97277         0.002124      0.001164     -0.000227
     -1.91343      4.72594      3.73285        -0.000033     -0.000409      0.001451
      3.91037      0.85394      2.49382        -0.000007     -0.000078     -0.000047
      0.00000      0.00000      0.00000         0.000000     -0.000000     -0.000000
      3.84097     -1.99194      3.64146         0.000000     -0.000000     -0.000000
     -0.00984      2.10546      4.79166         0.000007      0.000078      0.000047
      6.58267     -0.59069      3.07357         0.000269     -0.000600      0.000213
      1.19256      2.49354      1.84246        -0.000253      0.000317     -0.000224
     -1.06156      5.44927      0.64020         0.000418     -0.000445      0.000134
      4.96209     -2.48987      6.64527        -0.000418      0.000445     -0.000134
      2.70797      0.46586      5.44302         0.000253     -0.000317      0.000224
     -2.68214      3.55009      4.21191        -0.000269      0.000600     -0.000213
      3.96999      3.95643      1.24265        -0.007363      0.003269     -0.005090
     -0.06946     -0.99703      6.04283         0.007363     -0.003269      0.005090
 -----------------------------------------------------------------------------------
    total drift:                               -0.000000     -0.000000      0.000000
```

This is the unstrained structure of polymorph F1. Reduced by its symmetry, with the conventional cell in Å and degrees and one atom of each site, it is:

```
P-1; a 7.811, b 7.906, c 8.302, α 114.4, β 90.9, γ 118.6
Mg 2i 0.661 0.319 0.342
Mg 1a 0.000 0.000 0.000
Mg 1f 0.500 0.000 0.500
Sb 2i 0.834 0.668 0.170
P 2i 0.926 0.157 0.422
P 2i 0.401 0.504 0.253
P 2i 0.270 0.835 0.088
O 2i 0.132 0.320 0.585
O 2i 0.968 0.992 0.259
O 2i 0.209 0.346 0.076
O 2i 0.361 0.661 0.403
O 2i 0.900 0.293 0.354
O 2i 0.440 0.365 0.305
O 2i 0.765 0.025 0.488
O 2i 0.572 0.636 0.180
O 2i 0.462 0.983 0.242
O 2i 0.293 0.655 0.923
O 2i 0.219 0.951 0.013
O 2i 0.093 0.694 0.151
Mg has 6 O at 1.93–2.31 Å; Sb has 6 O at 1.95–2.02 Å; P has 4 O at 1.48–1.61 Å.
```

Tensors and directions refer to the frame that has x along a and y in the plane of a and b. In it the conventional cell's vectors, in Å, are:

```
a = 7.8106 -0.0006 0.0005
b = -3.7814 6.9433 0.0026
c = -0.1287 -3.9833 7.2824
```

### The strained cells

Hooke's law in Voigt's notation is σ = C ε, where the indices 1 to 6 stand for xx, yy, zz, yz, xz and xy, and a shear is the engineering strain, twice the tensor's entry. The symmetry of this cell leaves 21 independent constants. Each strain gives six stresses, and 6 strains fix them all. Each is taken with both signs, and half the difference of the two stresses is used, which cancels the stress at rest and the term of second order. In each run the first point has the atoms carried along by the strain, and the later ones relax them at a fixed cell. The last geometry is calculated again, from its own orbitals, since the stress settles later than the energy. The forces' change between such repeats is their noise, and can take them a little over the limit.

Strain 1 is ε₁ = 1%.

```
point 1
DAV:  11    -0.346755703622E+03   -0.84470E-06   -0.82968E-06  4496   0.231E-02
   1 F= -.34675570E+03 E0= -.34675570E+03  d E =-.646331E-29
  in kB     -40.27234   -16.38782   -12.33405    -0.39133     1.98168     0.13649
  largest force 232.3 meV/Å
point 2
DAV:  10    -0.346783296369E+03    0.30927E-06   -0.19782E-06  3384   0.214E-02
   1 F= -.34678330E+03 E0= -.34678330E+03  d E =-.301486E-24
  in kB     -17.61990    -5.33330    -8.60450     1.83128    -1.54034    -0.76944
  largest force 10.4 meV/Å
point 3
DAV:   5    -0.346783352893E+03   -0.11008E-06   -0.89654E-06  4424   0.276E-02
   1 F= -.34678335E+03 E0= -.34678335E+03  d E =-.574046E-18
  in kB     -18.27465    -5.84286    -8.82893     1.78159    -1.40707    -0.74984
  largest force 5.3 meV/Å
point 4
DAV:   5    -0.346783350468E+03   -0.89978E-07   -0.83462E-07  2896   0.190E-02
   1 F= -.34678335E+03 E0= -.34678335E+03  d E =-.515732E-14
  in kB     -18.20293    -5.80241    -8.79369     1.78431    -1.42041    -0.75247
  largest force 4.7 meV/Å
point 5
DAV:  14    -0.346764339213E+03   -0.82488E-07   -0.69020E-07  2928   0.150E-02
   1 F= -.34676434E+03 E0= -.34676434E+03  d E =-.165104E-33
  in kB     -15.49339    -6.01112    -9.00228     2.20850    -1.71456    -1.11085
  largest force 383.4 meV/Å
point 6
DAV:  14    -0.346783324847E+03   -0.61700E-07   -0.75604E-07  2928   0.157E-02
   1 F= -.34678332E+03 E0= -.34678332E+03  d E =-.438870E-24
  in kB     -18.04276    -5.75475    -8.77049     1.79448    -1.43505    -0.76007
  largest force 18.8 meV/Å
point 7
DAV:  14    -0.346783347227E+03   -0.15647E-07   -0.27007E-07  2432   0.857E-03
   1 F= -.34678335E+03 E0= -.34678335E+03  d E =-.106473E-20
  in kB     -18.13059    -5.80868    -8.81371     1.79492    -1.42943    -0.75890
  largest force 9.7 meV/Å
point 8
DAV:  14    -0.346783352109E+03   -0.24891E-07   -0.27875E-07  2160   0.856E-03
   1 F= -.34678335E+03 E0= -.34678335E+03  d E =-.152041E-17
  in kB     -18.20890    -5.82421    -8.82890     1.78705    -1.42759    -0.75621
  largest force 2.4 meV/Å
point 9
DAV:  14    -0.346783352265E+03   -0.68030E-08   -0.44340E-08  2120   0.449E-03
   1 F= -.34678335E+03 E0= -.34678335E+03  d E =-.691082E-15
  in kB     -18.20318    -5.81456    -8.82128     1.78764    -1.42879    -0.75731
  largest force 2.0 meV/Å
```

The last point's cell, positions and forces are:

```
  volume of cell :      398.96
      direct lattice vectors                 reciprocal lattice vectors
     7.888751400 -0.000635100  0.000523900     0.126765702  0.069714054  0.040394128
    -3.819235400  6.943286300  0.002560300     0.000006362  0.143998475  0.078762940
    -0.129983500 -3.983250500  7.282394800    -0.000009122 -0.000055641  0.137286869

 POSITION                                       TOTAL-FORCE (eV/Angst)
 -----------------------------------------------------------------------------------
     -0.27250     -0.11299      4.25849        -0.000146      0.000420     -0.000797
      3.79685      5.85256      1.89320        -0.000468     -0.000156     -0.000132
      0.33228      2.09874      0.55849         0.000008      0.000863     -0.000432
      0.29020      2.98647      2.93021        -0.000206     -0.000575     -0.000233
      5.92109      0.61166      2.58565         0.000261      0.000625     -0.000525
      2.05076      1.32505      2.22242        -0.000621      0.000205      0.000091
      5.85932     -1.76838      3.55251         0.000124     -0.000066      0.000547
      2.07647      3.69643      1.31331         0.000017     -0.000820     -0.000312
     -0.16148      5.85997      1.76341        -0.000247      0.000200     -0.001006
     -0.33069      0.86852      6.72794         0.000336      0.000122      0.000342
      4.10101     -2.90057      5.52207         0.000247     -0.000200      0.001006
      4.27022      2.09088      0.55754        -0.000336     -0.000122     -0.000342
     -1.92406      6.54696      0.09612         0.000548      0.000101      0.000315
      5.86359     -3.58756      7.18936        -0.000548     -0.000101     -0.000315
     -1.94913      4.21897      1.10039        -0.000106      0.000042     -0.001280
      5.88866     -1.25957      6.18509         0.000106     -0.000042      0.001280
      3.60725      0.86066      6.72699        -0.000008     -0.000863      0.000432
      3.64933     -0.02707      4.35527         0.000206      0.000575      0.000233
      4.21203      3.07240      3.02699         0.000146     -0.000420      0.000797
      0.14269     -2.89316      5.39228         0.000468      0.000156      0.000132
      1.88878      1.63435      5.06306         0.000621     -0.000205     -0.000091
     -1.98156      2.34774      4.69983        -0.000261     -0.000625      0.000525
      1.86307     -0.73703      5.97217        -0.000017      0.000820      0.000312
     -1.91978      4.72778      3.73297        -0.000124      0.000066     -0.000547
      3.94817      0.85047      2.49483         0.000064      0.000038     -0.000077
      0.00000      0.00000      0.00000        -0.000000      0.000000      0.000000
      3.87938     -1.99194      3.64146        -0.000000     -0.000000      0.000000
     -0.00864      2.10893      4.79065        -0.000064     -0.000038      0.000077
      6.63439     -0.59563      3.07582         0.000240      0.000120     -0.000066
      1.22140      2.49450      1.84126        -0.000016     -0.000122      0.000069
     -1.08989      5.44727      0.63998         0.000050      0.000193      0.000197
      5.02942     -2.48787      6.64550        -0.000050     -0.000193     -0.000197
      2.71813      0.46490      5.44422         0.000016      0.000122     -0.000069
     -2.69486      3.55503      4.20965        -0.000240     -0.000120      0.000066
      4.00873      3.95592      1.24129         0.001439      0.001139     -0.000796
     -0.06920     -0.99652      6.04419        -0.001439     -0.001139      0.000796
 -----------------------------------------------------------------------------------
    total drift:                                0.000000     -0.000000     -0.000000
```

Strain 1 reversed is ε₁ = −1%.

```
point 1
DAV:  10    -0.346751518347E+03   -0.56275E-06   -0.10430E-06  3472   0.218E-02
   1 F= -.34675152E+03 E0= -.34675152E+03  d E =-.148613E-16
  in kB      38.50284    12.92687     8.63843     0.32061    -2.04200    -0.17095
  largest force 241.1 meV/Å
point 2
DAV:   9    -0.346781304377E+03   -0.13291E-05   -0.87761E-06  4696   0.203E-02
   1 F= -.34678130E+03 E0= -.34678130E+03  d E =-.719556E-35
  in kB      14.22205     1.32346     4.45117    -1.95174     1.52161     0.79160
  largest force 28.6 meV/Å
point 3
DAV:   6    -0.346781415744E+03    0.12777E-05   -0.28043E-06  3904   0.182E-02
   1 F= -.34678142E+03 E0= -.34678142E+03  d E =-.677426E-27
  in kB      14.17116     1.86565     4.69273    -1.95301     1.39393     0.77775
  largest force 4.4 meV/Å
point 4
DAV:   5    -0.346781418416E+03   -0.74896E-06   -0.92066E-06  4392   0.192E-02
   1 F= -.34678142E+03 E0= -.34678142E+03  d E =-.790256E-21
  in kB      13.89015     1.77893     4.63920    -1.97994     1.42251     0.79087
  largest force 2.3 meV/Å
point 5
DAV:  14    -0.346781418581E+03   -0.84874E-08   -0.59995E-08  2448   0.420E-03
   1 F= -.34678142E+03 E0= -.34678142E+03  d E =-.181375E-16
  in kB      13.89683     1.78200     4.63075    -1.96944     1.41640     0.78679
  largest force 3.6 meV/Å
```

The last point's cell, positions and forces are:

```
  volume of cell :      391.06
      direct lattice vectors                 reciprocal lattice vectors
     7.732538600 -0.000635100  0.000523900     0.129326624  0.069714054  0.040394127
    -3.743607000  6.943286300  0.002560300     0.000006491  0.143998475  0.078762940
    -0.127409500 -3.983250500  7.282394800    -0.000009306 -0.000055641  0.137286869

 POSITION                                       TOTAL-FORCE (eV/Angst)
 -----------------------------------------------------------------------------------
     -0.23620     -0.10301      4.26220         0.000252      0.001739     -0.000693
      3.75269      5.85628      1.88472         0.000118      0.001875     -0.000802
      0.29262      2.09428      0.55596        -0.000542      0.000025      0.000037
      0.24415      2.98867      2.93736        -0.000876      0.000901     -0.000418
      5.83653      0.62942      2.57664        -0.002951     -0.002002      0.000611
      1.97999      1.31545      2.22943         0.000227     -0.000125      0.000094
      5.76843     -1.76423      3.55210         0.001154     -0.001421      0.000845
      2.00386      3.70193      1.31220         0.001931      0.000151     -0.000307
     -0.11636      5.86362      1.76962         0.000212     -0.001028     -0.000054
     -0.28998      0.87066      6.72202         0.000927      0.000063      0.000694
      3.97788     -2.90422      5.51585        -0.000212      0.001028      0.000054
      4.15150      2.08874      0.56346        -0.000927     -0.000063     -0.000694
     -1.85384      6.56009      0.09542        -0.000547      0.000265      0.000210
      5.71536     -3.60069      7.19006         0.000547     -0.000265     -0.000210
     -1.87804      4.21457      1.10220        -0.002307     -0.000209     -0.000563
      5.73956     -1.25517      6.18328         0.002307      0.000209      0.000563
      3.56890      0.86512      6.72952         0.000542     -0.000025     -0.000037
      3.61737     -0.02927      4.34812         0.000876     -0.000901      0.000418
      4.09772      3.06241      3.02327        -0.000252     -0.001739      0.000693
      0.10883     -2.89688      5.40076        -0.000118     -0.001875      0.000802
      1.88153      1.64395      5.05605        -0.000227      0.000125     -0.000094
     -1.97500      2.32998      4.70884         0.002951      0.002002     -0.000611
      1.85766     -0.74253      5.97328        -0.001931     -0.000151      0.000307
     -1.90690      4.72363      3.73338        -0.001154      0.001421     -0.000845
      3.87354      0.85769      2.49225        -0.000372      0.000106     -0.000169
      0.00000      0.00000      0.00000        -0.000000     -0.000000      0.000000
      3.80256     -1.99194      3.64146        -0.000000     -0.000000      0.000000
     -0.01202      2.10171      4.79323         0.000372     -0.000106      0.000169
      6.53147     -0.58541      3.07162         0.000514      0.000119      0.000003
      1.16367      2.49161      1.84438         0.000017      0.000102     -0.000374
     -1.03345      5.45209      0.63999         0.000189     -0.000532     -0.000069
      4.89497     -2.49269      6.64549        -0.000189      0.000532      0.000069
      2.69785      0.46779      5.44110        -0.000017     -0.000102      0.000374
     -2.66995      3.54481      4.21386        -0.000514     -0.000119     -0.000003
      3.92991      3.95740      1.24311        -0.000496      0.000188     -0.000012
     -0.06838     -0.99800      6.04237         0.000496     -0.000188      0.000012
 -----------------------------------------------------------------------------------
    total drift:                                0.000000     -0.000000      0.000000
```

Strain 2 is ε₂ = 1%.

```
point 1
DAV:  11    -0.346755880767E+03   -0.28943E-06   -0.32947E-06  3744   0.225E-02
   1 F= -.34675588E+03 E0= -.34675588E+03  d E =-.102746E-15
  in kB     -16.35636   -40.10424   -11.57098     2.90341     4.38123     0.04800
  largest force 516.3 meV/Å
point 2
DAV:   9    -0.346785835427E+03   -0.76127E-06   -0.22645E-06  3568   0.188E-02
   1 F= -.34678584E+03 E0= -.34678584E+03  d E =-.132883E-12
  in kB      -5.30898   -15.26923    -7.92066     2.09640    -2.71190    -0.05623
  largest force 25.7 meV/Å
point 3
DAV:   7    -0.346785968655E+03    0.66169E-06   -0.75703E-06  3960   0.257E-02
   1 F= -.34678597E+03 E0= -.34678597E+03  d E =-.267513E-27
  in kB      -5.76546   -15.87987    -7.82119     2.33436    -2.36490    -0.12423
  largest force 5.6 meV/Å
point 4
DAV:   6    -0.346785958420E+03    0.10471E-05   -0.18254E-06  2920   0.246E-02
   1 F= -.34678596E+03 E0= -.34678596E+03  d E =-.144761E-21
  in kB      -5.75578   -15.87998    -7.83675     2.33504    -2.35698    -0.11372
  largest force 5.4 meV/Å
point 5
DAV:  14    -0.346785966751E+03   -0.24076E-07   -0.18812E-07  2416   0.745E-03
   1 F= -.34678597E+03 E0= -.34678597E+03  d E =-.410868E-12
  in kB      -5.71383   -15.78550    -7.79787     2.33594    -2.39061    -0.11959
  largest force 3.7 meV/Å
point 6
DAV:  14    -0.346785970274E+03   -0.11027E-07   -0.13297E-07  2440   0.687E-03
   1 F= -.34678597E+03 E0= -.34678597E+03  d E =-.167052E-35
  in kB      -5.77307   -15.80094    -7.78526     2.34016    -2.36799    -0.11775
  largest force 2.8 meV/Å
point 7
DAV:  14    -0.346785307692E+03   -0.42401E-07   -0.29206E-07  2488   0.104E-02
   1 F= -.34678531E+03 E0= -.34678531E+03  d E =-.640998E-33
  in kB      -6.74954   -15.91555    -7.75372     2.43998    -2.03333    -0.06513
  largest force 59.4 meV/Å
point 8
DAV:  14    -0.346785966763E+03   -0.18437E-07   -0.29807E-07  2504   0.102E-02
   1 F= -.34678597E+03 E0= -.34678597E+03  d E =-.838998E-31
  in kB      -5.83562   -15.78067    -7.75570     2.36074    -2.33906    -0.11707
  largest force 1.1 meV/Å
point 9
DAV:  14    -0.346785966895E+03   -0.36998E-08   -0.49819E-08  2120   0.479E-03
   1 F= -.34678597E+03 E0= -.34678597E+03  d E =-.224999E-29
  in kB      -5.84336   -15.78878    -7.76051     2.35742    -2.33776    -0.11476
  largest force 1.7 meV/Å
```

The last point's cell, positions and forces are:

```
  volume of cell :      398.96
      direct lattice vectors                 reciprocal lattice vectors
     7.810645000 -0.000641500  0.000523900     0.128033359  0.069023816  0.040394128
    -3.781421200  7.012719200  0.002560300     0.000006427  0.142572748  0.078762940
    -0.128696500 -4.023083000  7.282394800    -0.000009213 -0.000055090  0.137286869

 POSITION                                       TOTAL-FORCE (eV/Angst)
 -----------------------------------------------------------------------------------
     -0.25459     -0.12465      4.25798        -0.000561      0.001615     -0.000053
      3.76623      5.90321      1.88432        -0.000427      0.000188     -0.000174
      0.31537      2.12437      0.55754        -0.000097     -0.000833     -0.000172
      0.27585      3.01769      2.93791         0.000231     -0.000208      0.000285
      5.87571      0.60764      2.58643        -0.000455     -0.000715      0.000691
      2.02034      1.34565      2.21872         0.000209      0.000263      0.000089
      5.80924     -1.78191      3.55135         0.000695      0.000557      0.000095
      2.04178      3.73024      1.31396         0.000000     -0.001030      0.000583
     -0.14204      5.91404      1.76295        -0.000598      0.000726      0.000056
     -0.31719      0.86730      6.72204        -0.000874      0.000482     -0.000674
      4.04256     -2.92505      5.52253         0.000598     -0.000726     -0.000056
      4.21771      2.12169      0.56344         0.000874     -0.000482      0.000674
     -1.89289      6.59977      0.09575        -0.000905     -0.001057      0.000131
      5.79342     -3.61078      7.18973         0.000905      0.001057     -0.000131
     -1.91513      4.26130      1.10128        -0.000251      0.000849      0.000219
      5.81565     -1.27231      6.18420         0.000251     -0.000849     -0.000219
      3.58515      0.86463      6.72794         0.000097      0.000833      0.000172
      3.62468     -0.02869      4.34757        -0.000231      0.000208     -0.000285
      4.15512      3.11365      3.02750         0.000561     -0.001615      0.000053
      0.13430     -2.91421      5.40115         0.000427     -0.000188      0.000174
      1.88019      1.64335      5.06676        -0.000209     -0.000263     -0.000089
     -1.97519      2.38136      4.69905         0.000455      0.000715     -0.000691
      1.85875     -0.74125      5.97152        -0.000000      0.001030     -0.000583
     -1.90871      4.77090      3.73413        -0.000695     -0.000557     -0.000095
      3.90886      0.85134      2.48673         0.000047      0.000026      0.000020
      0.00000      0.00000      0.00000         0.000000     -0.000000     -0.000000
      3.84097     -2.01186      3.64146         0.000000     -0.000000     -0.000000
     -0.00833      2.13765      4.79875        -0.000047     -0.000026     -0.000020
      6.58069     -0.60675      3.07329        -0.000317      0.000100      0.000008
      1.19616      2.52119      1.84266         0.000102      0.000305     -0.000015
     -1.06384      5.49437      0.63710        -0.000050     -0.000302      0.000061
      4.96437     -2.50538      6.64838         0.000050      0.000302     -0.000061
      2.70436      0.46780      5.44282        -0.000102     -0.000305      0.000015
     -2.68017      3.59574      4.21219         0.000317     -0.000100     -0.000008
      3.96891      3.99721      1.24270        -0.000739     -0.000294     -0.000979
     -0.06838     -1.00822      6.04278         0.000739      0.000294      0.000979
 -----------------------------------------------------------------------------------
    total drift:                               -0.000000      0.000000     -0.000000
```

Strain 2 reversed is ε₂ = −1%.

```
point 1
DAV:  11    -0.346751580944E+03   -0.77700E-06   -0.25202E-06  3600   0.205E-02
   1 F= -.34675158E+03 E0= -.34675158E+03  d E =-.624643E-19
  in kB      12.94639    38.40496     7.87669    -3.19445    -4.64593    -0.05766
  largest force 556.3 meV/Å
point 2
DAV:   9    -0.346782804053E+03   -0.54829E-06   -0.26587E-06  3632   0.153E-02
   1 F= -.34678280E+03 E0= -.34678280E+03  d E =-.399794E-12
  in kB       1.33660    12.60000     3.73059    -2.18832     2.76375     0.11429
  largest force 15.1 meV/Å
point 3
DAV:   7    -0.346782905346E+03    0.70179E-06   -0.18083E-06  3280   0.155E-02
   1 F= -.34678291E+03 E0= -.34678291E+03  d E =-.146144E-29
  in kB       1.79282    13.00783     3.77241    -2.29916     2.84289     0.12795
  largest force 3.7 meV/Å
point 4
DAV:   5    -0.346782910788E+03   -0.19670E-06   -0.11034E-06  2792   0.250E-02
   1 F= -.34678291E+03 E0= -.34678291E+03  d E =-.105376E-25
  in kB       1.84855    12.96451     3.75906    -2.31445     2.81662     0.13272
  largest force 8.0 meV/Å
point 5
DAV:  14    -0.346754388108E+03   -0.41269E-07   -0.21293E-07  2976   0.756E-03
   1 F= -.34675439E+03 E0= -.34675439E+03  d E =-.463241E-21
  in kB       3.28273     8.74528     2.38754    -2.89090     0.90120    -0.16822
  largest force 219.0 meV/Å
point 6
DAV:  14    -0.346782849566E+03    0.26084E-07   -0.26050E-07  2904   0.118E-02
   1 F= -.34678285E+03 E0= -.34678285E+03  d E =-.307111E-21
  in kB       1.93224    12.75419     3.79384    -2.33126     2.72324     0.10182
  largest force 15.0 meV/Å
point 7
DAV:  14    -0.346782899316E+03   -0.30530E-07   -0.17597E-07  2448   0.817E-03
   1 F= -.34678290E+03 E0= -.34678290E+03  d E =-.244705E-19
  in kB       1.82843    12.79485     3.75608    -2.31981     2.76942     0.11829
  largest force 7.6 meV/Å
point 8
DAV:  14    -0.346782908510E+03   -0.10910E-07   -0.16385E-07  2176   0.633E-03
   1 F= -.34678291E+03 E0= -.34678291E+03  d E =-.468156E-18
  in kB       1.81313    12.85445     3.77276    -2.31706     2.78733     0.11868
  largest force 3.7 meV/Å
point 9
DAV:  14    -0.346781266959E+03   -0.60169E-07   -0.53372E-07  2704   0.133E-02
   1 F= -.34678127E+03 E0= -.34678127E+03  d E =-.109094E-17
  in kB       1.39566    13.89518     3.94425    -2.16920     3.19916     0.11488
  largest force 77.0 meV/Å
point 10
DAV:  14    -0.346782908570E+03   -0.34492E-07   -0.45594E-07  2648   0.118E-02
   1 F= -.34678291E+03 E0= -.34678291E+03  d E =-.179005E-16
  in kB       1.79415    12.97781     3.81904    -2.30672     2.82717     0.12304
  largest force 5.9 meV/Å
point 11
DAV:  14    -0.346782908808E+03   -0.78253E-08   -0.74238E-08  2120   0.512E-03
   1 F= -.34678291E+03 E0= -.34678291E+03  d E =-.596743E-16
  in kB       1.78701    12.97114     3.81124    -2.30678     2.82670     0.12273
  largest force 6.5 meV/Å
```

The last point's cell, positions and forces are:

```
  volume of cell :      391.06
      direct lattice vectors                 reciprocal lattice vectors
     7.810645000 -0.000628700  0.000523900     0.128033358  0.070418236  0.040394128
    -3.781421200  6.873853400  0.002560300     0.000006425  0.145453006  0.078762940
    -0.128696500 -3.943418000  7.282394800    -0.000009213 -0.000056203  0.137286869

 POSITION                                       TOTAL-FORCE (eV/Angst)
 -----------------------------------------------------------------------------------
     -0.25274     -0.09449      4.26104         0.000063      0.000245     -0.000266
      3.78264      5.80631      1.89268         0.000405      0.000654      0.000199
      0.30851      2.07076      0.55739        -0.000405      0.000011      0.000665
      0.25871      2.95742      2.92974         0.000209      0.000202      0.000887
      5.88044      0.63232      2.57627        -0.000441      0.000248      0.000224
      2.01087      1.29571      2.23250        -0.000381      0.000619     -0.000612
      5.81791     -1.75158      3.55299         0.001269     -0.000548      0.000174
      2.03898      3.66861      1.31115         0.000237      0.000274      0.000457
     -0.13487      5.80764      1.76885         0.001076     -0.000105     -0.000326
     -0.30352      0.87158      6.72710        -0.000122      0.000964     -0.000635
      4.03540     -2.87783      5.51663        -0.001076      0.000105      0.000326
      4.20404      2.05823      0.55838         0.000122     -0.000964      0.000635
     -1.88529      6.50640      0.09580        -0.000491     -0.000543     -0.000466
      5.78581     -3.57659      7.18968         0.000491      0.000543      0.000466
     -1.91212      4.17164      1.10125        -0.000167     -0.000366      0.000531
      5.81265     -1.24183      6.18423         0.000167      0.000366     -0.000531
      3.59201      0.85905      6.72809         0.000405     -0.000011     -0.000665
      3.64182     -0.02761      4.35574        -0.000209     -0.000202     -0.000887
      4.15327      3.02429      3.02444        -0.000063     -0.000245      0.000266
      0.11789     -2.87650      5.39280        -0.000405     -0.000654     -0.000199
      1.88966      1.63409      5.05298         0.000381     -0.000619      0.000612
     -1.97991      2.29749      4.70921         0.000441     -0.000248     -0.000224
      1.86155     -0.73880      5.97433        -0.000237     -0.000274     -0.000457
     -1.91738      4.68139      3.73249        -0.001269      0.000548     -0.000174
      3.91168      0.85358      2.49935        -0.000088      0.000337     -0.000140
      0.00000      0.00000      0.00000         0.000000     -0.000000      0.000000
      3.84097     -1.97202      3.64146         0.000000     -0.000000      0.000000
     -0.01116      2.07623      4.78613         0.000088     -0.000337      0.000140
      6.58457     -0.57514      3.07387        -0.001293     -0.000035      0.000371
      1.18912      2.46575      1.84269         0.001079     -0.000039     -0.000696
     -1.05949      5.40388      0.64210        -0.000482     -0.000297     -0.000210
      4.96001     -2.47407      6.64338         0.000482      0.000297      0.000210
      2.71141      0.46406      5.44279        -0.001079      0.000039      0.000696
     -2.68404      3.50495      4.21161         0.001293      0.000035     -0.000371
      3.96990      3.91662      1.24258        -0.002003     -0.004219     -0.004570
     -0.06938     -0.98682      6.04290         0.002003      0.004219      0.004570
 -----------------------------------------------------------------------------------
    total drift:                                0.000000     -0.000000      0.000000
```

Strain 3 is ε₃ = 1%.

```
point 1
DAV:  11    -0.346757067812E+03   -0.86361E-06   -0.80754E-06  4448   0.232E-02
   1 F= -.34675707E+03 E0= -.34675707E+03  d E =-.267339E-22
  in kB     -12.29750   -11.58968   -38.92757     1.06699    -3.79932    -1.68787
  largest force 362.2 meV/Å
point 2
DAV:   8    -0.346769921889E+03    0.86573E-07   -0.77498E-06  4512   0.241E-02
   1 F= -.34676992E+03 E0= -.34676992E+03  d E =-.114297E-23
  in kB      -8.61356    -7.82904   -28.35567     1.09869    -3.76215    -1.34229
  largest force 15.3 meV/Å
point 3
DAV:   5    -0.346769969364E+03   -0.15913E-05   -0.15488E-05  5008   0.271E-02
   1 F= -.34676997E+03 E0= -.34676997E+03  d E =-.599959E-12
  in kB      -8.71974    -7.79701   -28.58525     1.16379    -3.81227    -1.42710
  largest force 3.6 meV/Å
point 4
DAV:   5    -0.346769962026E+03   -0.97181E-07   -0.28528E-06  3488   0.206E-02
   1 F= -.34676996E+03 E0= -.34676996E+03  d E =-.157589E-31
  in kB      -8.70025    -7.68988   -28.46843     1.18173    -3.83685    -1.44778
  largest force 2.0 meV/Å
point 5
DAV:  14    -0.346769962052E+03   -0.86984E-08   -0.94199E-08  2472   0.564E-03
   1 F= -.34676996E+03 E0= -.34676996E+03  d E =-.222911E-23
  in kB      -8.71256    -7.69345   -28.48443     1.17564    -3.84191    -1.45300
  largest force 4.2 meV/Å
```

The last point's cell, positions and forces are:

```
  volume of cell :      398.96
      direct lattice vectors                 reciprocal lattice vectors
     7.810645000 -0.000635100  0.000529100     0.128033359  0.069714054  0.039994186
    -3.781421200  6.943286300  0.002585900     0.000006426  0.143998476  0.077983110
    -0.128696500 -3.983250500  7.355218700    -0.000009212 -0.000055641  0.135927594

 POSITION                                       TOTAL-FORCE (eV/Angst)
 -----------------------------------------------------------------------------------
     -0.25984     -0.11098      4.30777        -0.001291     -0.000848      0.000846
      3.77338      5.85223      1.91735         0.000513     -0.001604      0.000035
      0.31764      2.09785      0.55654         0.001371     -0.001311      0.000804
      0.26757      2.98510      2.94914         0.001123      0.000068     -0.001320
      5.87672      0.61355      2.61467         0.000944     -0.001500     -0.000216
      2.01557      1.32239      2.23913         0.001945     -0.000028      0.001379
      5.81298     -1.77043      3.58832         0.000387     -0.001717     -0.001530
      2.04023      3.70064      1.32504         0.000947      0.000347      0.001217
     -0.14472      5.86062      1.78231        -0.000770      0.000769     -0.001746
     -0.30807      0.86464      6.80350         0.000126      0.002771     -0.002315
      4.04524     -2.90122      5.57602         0.000770     -0.000769      0.001746
      4.20860      2.09476      0.55483        -0.000126     -0.002771      0.002315
     -1.88947      6.54625      0.09662        -0.000011      0.002169     -0.000586
      5.78999     -3.58685      7.26171         0.000011     -0.002169      0.000586
     -1.91397      4.21459      1.11250         0.000203      0.001458     -0.001270
      5.81450     -1.25518      6.24583        -0.000203     -0.001458      0.001270
      3.58289      0.86155      6.80179        -0.001371      0.001311     -0.000804
      3.63296     -0.02570      4.40919        -0.001123     -0.000068      0.001320
      4.16037      3.07038      3.05057         0.001291      0.000848     -0.000846
      0.12715     -2.89283      5.44098        -0.000513      0.001604     -0.000035
      1.88495      1.63701      5.11920        -0.001945      0.000028     -0.001379
     -1.97619      2.34585      4.74366        -0.000944      0.001500      0.000216
      1.86030     -0.74124      6.03330        -0.000947     -0.000347     -0.001217
     -1.91245      4.72983      3.77001        -0.000387      0.001717      0.001530
      3.90666      0.85016      2.53272         0.000307     -0.000114      0.000144
      0.00000      0.00000      0.00000        -0.000000      0.000000     -0.000000
      3.84097     -1.99194      3.67787        -0.000000      0.000000     -0.000000
     -0.00613      2.10924      4.82561        -0.000307      0.000114     -0.000144
      6.58508     -0.59522      3.11074         0.000505      0.000437      0.000105
      1.18957      2.49313      1.85120        -0.000623     -0.000063      0.000457
     -1.05911      5.44642      0.64734         0.000831      0.000985      0.000642
      4.95964     -2.48702      6.71099        -0.000831     -0.000985     -0.000642
      2.71096      0.46627      5.50713         0.000623      0.000063     -0.000457
     -2.68455      3.55462      4.24759        -0.000505     -0.000437     -0.000105
      3.96952      3.95627      1.25592        -0.000369     -0.002340     -0.003507
     -0.06899     -0.99687      6.10241         0.000369      0.002340      0.003507
 -----------------------------------------------------------------------------------
    total drift:                               -0.000000     -0.000000      0.000000
```

Strain 3 reversed is ε₃ = −1%.

```
point 1
DAV:  10    -0.346753345287E+03   -0.80236E-06   -0.13291E-06  3408   0.274E-02
   1 F= -.34675335E+03 E0= -.34675335E+03  d E =-.123674E-27
  in kB       8.63798     7.84769    36.88067    -1.26859     3.97642     1.83249
  largest force 379.3 meV/Å
point 2
DAV:   8    -0.346766696152E+03    0.12920E-05   -0.84691E-06  4592   0.282E-02
   1 F= -.34676670E+03 E0= -.34676670E+03  d E =-.207191E-14
  in kB       4.64344     3.95288    25.91370    -1.28412     3.84335     1.42572
  largest force 9.8 meV/Å
point 3
DAV:   7    -0.346766750739E+03    0.82657E-06   -0.22703E-06  3344   0.138E-02
   1 F= -.34676675E+03 E0= -.34676675E+03  d E =-.281569E-30
  in kB       4.85965     3.90068    26.16648    -1.29460     3.63918     1.37726
  largest force 5.1 meV/Å
point 4
DAV:   5    -0.346766766724E+03   -0.20819E-06   -0.18064E-06  3040   0.187E-02
   1 F= -.34676677E+03 E0= -.34676677E+03  d E =-.143958E-25
  in kB       4.81413     3.87704    26.10961    -1.30342     3.68541     1.39774
  largest force 5.3 meV/Å
point 5
DAV:  14    -0.346762667865E+03   -0.26372E-07   -0.16063E-07  2784   0.896E-03
   1 F= -.34676267E+03 E0= -.34676267E+03  d E =-.337848E-21
  in kB       4.21799     3.95622    24.93944    -1.32145     4.66111     1.88840
  largest force 55.5 meV/Å
point 6
DAV:  14    -0.346766749736E+03    0.24265E-08   -0.25439E-07  2800   0.115E-02
   1 F= -.34676675E+03 E0= -.34676675E+03  d E =-.107971E-15
  in kB       4.78852     3.91739    25.99336    -1.29990     3.78076     1.45370
  largest force 8.9 meV/Å
point 7
DAV:  14    -0.346766767473E+03   -0.13377E-07   -0.12041E-07  2400   0.670E-03
   1 F= -.34676677E+03 E0= -.34676677E+03  d E =-.760193E-13
  in kB       4.76685     3.85443    26.01776    -1.30332     3.74178     1.42154
  largest force 3.9 meV/Å
point 8
DAV:  14    -0.346766766680E+03   -0.12988E-07   -0.12694E-07  2128   0.575E-03
   1 F= -.34676677E+03 E0= -.34676677E+03  d E =-.177776E-11
  in kB       4.79348     3.88047    26.04559    -1.30669     3.74396     1.42433
  largest force 2.2 meV/Å
point 9
DAV:  14    -0.346764720497E+03   -0.21188E-07   -0.42274E-07  2696   0.113E-02
   1 F= -.34676472E+03 E0= -.34676472E+03  d E =-.817922E-36
  in kB       4.71975     3.97456    26.02983    -1.42817     3.80645     1.59860
  largest force 111.7 meV/Å
point 10
DAV:  14    -0.346766763116E+03   -0.45955E-07   -0.51740E-07  2728   0.117E-02
   1 F= -.34676676E+03 E0= -.34676676E+03  d E =-.189782E-36
  in kB       4.79683     3.89139    26.04515    -1.30557     3.74451     1.42677
  largest force 6.0 meV/Å
point 11
DAV:  14    -0.346766763396E+03   -0.56098E-08   -0.75783E-08  2160   0.499E-03
   1 F= -.34676676E+03 E0= -.34676676E+03  d E =-.368991E-36
  in kB       4.77998     3.87616    26.02783    -1.30593     3.74347     1.42733
  largest force 5.3 meV/Å
```

The last point's cell, positions and forces are:

```
  volume of cell :      391.06
      direct lattice vectors                 reciprocal lattice vectors
     7.810645000 -0.000635100  0.000518700     0.128033358  0.069714054  0.040802149
    -3.781421200  6.943286300  0.002534700     0.000006425  0.143998475  0.079558525
    -0.128696500 -3.983250500  7.209570900    -0.000009214 -0.000055642  0.138673604

 POSITION                                       TOTAL-FORCE (eV/Angst)
 -----------------------------------------------------------------------------------
     -0.24831     -0.10444      4.21190        -0.000562      0.000415      0.000166
      3.77558      5.85666      1.86130         0.000345     -0.000264      0.000030
      0.30659      2.09549      0.55801         0.000618     -0.000254     -0.000415
      0.26678      2.99048      2.91738        -0.000754     -0.000461     -0.000867
      5.87902      0.62711      2.54867         0.000033      0.000069     -0.000572
      2.01554      1.31862      2.21138        -0.000666      0.000164      0.000344
      5.81455     -1.76236      3.51709         0.000263      0.000068      0.000109
      2.04044      3.69813      1.30020        -0.000086     -0.000390      0.000230
     -0.13245      5.86291      1.75012        -0.000300      0.000024      0.000916
     -0.31194      0.87332      6.64815         0.000350      0.000068      0.000892
      4.03298     -2.90351      5.46250         0.000300     -0.000024     -0.000916
      4.21247      2.08608      0.56447        -0.000350     -0.000068     -0.000892
     -1.88907      6.55972      0.09569        -0.000527     -0.000651      0.000294
      5.78959     -3.60032      7.11693         0.000527      0.000651     -0.000294
     -1.91342      4.21834      1.09045         0.000055     -0.000651     -0.000232
      5.81395     -1.25894      6.12218        -0.000055      0.000651      0.000232
      3.59393      0.86391      6.65461        -0.000618      0.000254      0.000415
      3.63375     -0.03108      4.29524         0.000754      0.000461      0.000867
      4.14884      3.06384      3.00073         0.000562     -0.000415     -0.000166
      0.12494     -2.89726      5.35132        -0.000345      0.000264     -0.000030
      1.88499      1.64078      5.00125         0.000666     -0.000164     -0.000344
     -1.97850      2.33229      4.66396        -0.000033     -0.000069      0.000572
      1.86009     -0.73873      5.91242         0.000086      0.000390     -0.000230
     -1.91402      4.72176      3.69554        -0.000263     -0.000068     -0.000109
      3.91388      0.85759      2.45591         0.000021     -0.000032      0.000056
      0.00000      0.00000      0.00000         0.000000      0.000000     -0.000000
      3.84097     -1.99194      3.60504         0.000000     -0.000000     -0.000000
     -0.01336      2.10181      4.75671        -0.000021      0.000032     -0.000056
      6.57998     -0.58581      3.03700         0.000004     -0.000292     -0.000226
      1.19562      2.49341      1.83351         0.000837     -0.000359      0.000018
     -1.06428      5.45223      0.63303        -0.000192     -0.000252      0.000209
      4.96481     -2.49283      6.57959         0.000192      0.000252     -0.000209
      2.70491      0.46599      5.37912        -0.000837      0.000359     -0.000018
     -2.67945      3.54521      4.17562        -0.000004      0.000292      0.000226
      3.96930      3.95703      1.22928        -0.002075      0.004450      0.002005
     -0.06878     -0.99763      5.98335         0.002075     -0.004450     -0.002005
 -----------------------------------------------------------------------------------
    total drift:                                0.000000      0.000000     -0.000000
```

Strain 4 is ε₄ = 1.5%.

```
point 1
DAV:  10    -0.346762630434E+03   -0.52624E-06   -0.11266E-06  3472   0.240E-02
   1 F= -.34676263E+03 E0= -.34676263E+03  d E =-.156310E-18
  in kB       1.04298     5.00791    -7.68568    -0.14615   -21.32241     2.01040
  largest force 451.7 meV/Å
point 2
DAV:   9    -0.346781573946E+03   -0.22736E-06   -0.58459E-06  3640   0.257E-02
   1 F= -.34678157E+03 E0= -.34678157E+03  d E =-.665533E-20
  in kB      -4.30064    -5.80054    -7.61663     0.01023   -10.86990     1.32384
  largest force 12.6 meV/Å
point 3
DAV:   8    -0.346781589487E+03   -0.14697E-06   -0.77974E-07  3064   0.182E-02
   1 F= -.34678159E+03 E0= -.34678159E+03  d E =-.227228E-35
  in kB      -4.06272    -5.84590    -7.33290    -0.02400   -11.24419     1.30999
  largest force 4.0 meV/Å
point 4
DAV:   5    -0.346781634092E+03    0.56718E-06   -0.17216E-05  5592   0.223E-02
   1 F= -.34678163E+03 E0= -.34678163E+03  d E =-.262532E-27
  in kB      -4.09198    -5.79209    -7.45702    -0.04517   -11.19799     1.35432
  largest force 5.2 meV/Å
point 5
DAV:  14    -0.346780085640E+03    0.92150E-08   -0.12602E-07  2784   0.736E-03
   1 F= -.34678009E+03 E0= -.34678009E+03  d E =-.972767E-18
  in kB      -4.58473    -5.29276    -8.60821    -0.12448   -10.49913     1.78577
  largest force 37.2 meV/Å
point 6
DAV:  14    -0.346781653726E+03   -0.17331E-07   -0.23484E-07  2736   0.103E-02
   1 F= -.34678165E+03 E0= -.34678165E+03  d E =-.120367E-12
  in kB      -4.14525    -5.75634    -7.55096    -0.03922   -11.08207     1.39468
  largest force 4.5 meV/Å
point 7
DAV:  14    -0.346781653184E+03   -0.16451E-07   -0.10600E-07  2264   0.571E-03
   1 F= -.34678165E+03 E0= -.34678165E+03  d E =-.523010E-11
  in kB      -4.15393    -5.78027    -7.51825    -0.04424   -11.10776     1.37740
  largest force 2.9 meV/Å
point 8
DAV:  14    -0.346781653234E+03   -0.20736E-08   -0.17838E-08  2136   0.321E-03
   1 F= -.34678165E+03 E0= -.34678165E+03  d E =-.348944E-36
  in kB      -4.15013    -5.77672    -7.51546    -0.04584   -11.10764     1.37402
  largest force 2.3 meV/Å
```

The last point's cell, positions and forces are:

```
  volume of cell :      394.98
      direct lattice vectors                 reciprocal lattice vectors
     7.810645000 -0.000631200  0.000519100     0.128033359  0.069415003  0.039873515
    -3.781421200  6.943305500  0.054634900     0.000006427  0.143415822  0.077687322
    -0.128696500 -3.928632500  7.252520400    -0.000009212 -0.001085353  0.137295010

 POSITION                                       TOTAL-FORCE (eV/Angst)
 -----------------------------------------------------------------------------------
     -0.24902     -0.08020      4.24779         0.000400     -0.000578     -0.000040
      3.77199      5.86716      1.92631        -0.000415     -0.000014     -0.000100
      0.30704      2.10154      0.58195        -0.000331      0.000538      0.000376
      0.26757      3.00693      2.95817         0.000312      0.000250      0.000433
      5.87983      0.64264      2.57765        -0.000194     -0.000036      0.000101
      2.01222      1.32957      2.24328        -0.000142     -0.000195     -0.000059
      5.81513     -1.74425      3.54323        -0.000055     -0.000242      0.000239
      2.03916      3.70966      1.33767         0.000141     -0.000436     -0.000049
     -0.13192      5.86664      1.79867         0.000049     -0.000505     -0.000571
     -0.31275      0.92164      6.72324        -0.000622      0.000300     -0.000653
      4.03245     -2.85260      5.50900        -0.000049      0.000505      0.000571
      4.21328      2.09240      0.58444         0.000622     -0.000300      0.000653
     -1.88647      6.55907      0.14065         0.000115      0.000439      0.000298
      5.78700     -3.54503      7.16703        -0.000115     -0.000439     -0.000298
     -1.91198      4.21918      1.13431         0.000245      0.000337     -0.000128
      5.81251     -1.20514      6.17337        -0.000245     -0.000337      0.000128
      3.59349      0.91250      6.72572         0.000331     -0.000538     -0.000376
      3.63295      0.00712      4.34951        -0.000312     -0.000250     -0.000433
      4.14955      3.09424      3.05989        -0.000400      0.000578      0.000040
      0.12853     -2.85312      5.38136         0.000415      0.000014      0.000100
      1.88831      1.68448      5.06440         0.000142      0.000195      0.000059
     -1.97930      2.37140      4.73003         0.000194      0.000036     -0.000101
      1.86137     -0.69562      5.97000        -0.000141      0.000436      0.000049
     -1.91460      4.75829      3.76444         0.000055      0.000242     -0.000239
      3.91135      0.86532      2.48529         0.000004     -0.000024      0.000004
      0.00000      0.00000      0.00000         0.000000      0.000000     -0.000000
      3.84097     -1.96463      3.62652         0.000000      0.000000     -0.000000
     -0.01082      2.14873      4.82239        -0.000004      0.000024     -0.000004
      6.58630     -0.56994      3.06345         0.000187      0.000029     -0.000003
      1.18893      2.50432      1.86695        -0.000228      0.000028     -0.000041
     -1.05759      5.45126      0.67451         0.000166     -0.000024      0.000171
      4.95811     -2.43722      6.63317        -0.000166      0.000024     -0.000171
      2.71160      0.50972      5.44072         0.000228     -0.000028      0.000041
     -2.68578      3.58399      4.24423        -0.000187     -0.000029      0.000003
      3.96907      3.96514      1.27267         0.000303      0.001452     -0.001770
     -0.06855     -0.95109      6.03500        -0.000303     -0.001452      0.001770
 -----------------------------------------------------------------------------------
    total drift:                                0.000000      0.000000     -0.000000
```

Strain 4 reversed is ε₄ = −1.5%.

```
point 1
DAV:  11    -0.346762610391E+03   -0.56603E-06   -0.26267E-06  3544   0.209E-02
   1 F= -.34676261E+03 E0= -.34676261E+03  d E =-.706238E-33
  in kB      -4.96701    -8.49883     3.99166    -0.06217    21.33136    -2.04895
  largest force 448.7 meV/Å
point 2
DAV:   8    -0.346781425014E+03    0.90171E-07   -0.11669E-05  4440   0.332E-02
   1 F= -.34678143E+03 E0= -.34678143E+03  d E =-.538301E-32
  in kB       0.14544     2.22770     3.74846    -0.15732    10.76366    -1.38877
  largest force 15.5 meV/Å
point 3
DAV:   8    -0.346781487782E+03   -0.12566E-07   -0.26695E-06  3000   0.318E-02
   1 F= -.34678149E+03 E0= -.34678149E+03  d E =-.221469E-23
  in kB       0.09625     2.01064     3.70670     0.01289    11.14069    -1.42918
  largest force 15.9 meV/Å
point 4
DAV:   6    -0.346781489685E+03    0.15498E-05   -0.58942E-06  3984   0.233E-02
   1 F= -.34678149E+03 E0= -.34678149E+03  d E =-.563962E-20
  in kB       0.01539     1.80913     3.77819     0.01336    11.05642    -1.49716
  largest force 4.3 meV/Å
point 5
DAV:  14    -0.346781498911E+03   -0.53878E-08   -0.16372E-07  2448   0.598E-03
   1 F= -.34678150E+03 E0= -.34678150E+03  d E =-.173947E-16
  in kB       0.08515     1.98541     3.82867    -0.01142    10.99473    -1.46864
  largest force 3.4 meV/Å
point 6
DAV:  14    -0.346780976674E+03   -0.55094E-07   -0.47938E-07  2520   0.126E-02
   1 F= -.34678098E+03 E0= -.34678098E+03  d E =-.741445E-15
  in kB       0.49062     3.12239     3.86907    -0.12677    10.59982    -1.36929
  largest force 46.5 meV/Å
point 7
DAV:  14    -0.346781502910E+03   -0.30886E-07   -0.29797E-07  2480   0.939E-03
   1 F= -.34678150E+03 E0= -.34678150E+03  d E =-.155892E-12
  in kB       0.12438     2.10689     3.82104    -0.00982    10.99139    -1.45760
  largest force 3.9 meV/Å
point 8
DAV:  14    -0.346781497273E+03   -0.21955E-07   -0.18855E-07  2192   0.835E-03
   1 F= -.34678150E+03 E0= -.34678150E+03  d E =-.478421E-11
  in kB       0.13466     2.15579     3.80454    -0.01900    11.02536    -1.43842
  largest force 3.8 meV/Å
point 9
DAV:  14    -0.346781500365E+03   -0.14115E-07   -0.11134E-07  2128   0.590E-03
   1 F= -.34678150E+03 E0= -.34678150E+03  d E =-.835398E-35
  in kB       0.11709     2.10790     3.78876    -0.01401    11.06214    -1.43799
  largest force 4.1 meV/Å
point 10
DAV:  14    -0.346780167330E+03   -0.14024E-07   -0.34439E-07  2656   0.104E-02
   1 F= -.34678017E+03 E0= -.34678017E+03  d E =-.227464E-30
  in kB      -0.36601     0.41875     3.30237     0.18080    12.13777    -1.61299
  largest force 50.9 meV/Å
point 11
DAV:  14    -0.346781503132E+03   -0.53322E-07   -0.38560E-07  2624   0.124E-02
   1 F= -.34678150E+03 E0= -.34678150E+03  d E =-.768024E-31
  in kB       0.05020     1.95524     3.73557    -0.00033    11.12071    -1.45654
  largest force 2.8 meV/Å
point 12
DAV:  14    -0.346781503349E+03   -0.59335E-08   -0.60295E-08  2128   0.545E-03
   1 F= -.34678150E+03 E0= -.34678150E+03  d E =-.135841E-30
  in kB       0.06266     1.96109     3.75190     0.00363    11.12440    -1.45701
  largest force 3.1 meV/Å
```

The last point's cell, positions and forces are:

```
  volume of cell :      394.98
      direct lattice vectors                 reciprocal lattice vectors
     7.810645000 -0.000639000  0.000528700     0.128033358  0.070020948  0.040919285
    -3.781421200  6.943267100 -0.049514300     0.000006425  0.144597330  0.079847420
    -0.128696500 -4.037868500  7.312269200    -0.000009214  0.000974064  0.137294173

 POSITION                                       TOTAL-FORCE (eV/Angst)
 -----------------------------------------------------------------------------------
     -0.26014     -0.13542      4.27232        -0.000389      0.000187      0.000774
      3.77776      5.84151      1.85276         0.000599     -0.000582      0.000652
      0.31839      2.09130      0.53164         0.000569     -0.000563     -0.000154
      0.26560      2.96801      2.90750        -0.000746      0.000463     -0.000487
      5.87582      0.59686      2.58442         0.000796     -0.001513     -0.000101
      2.01892      1.31164      2.20851        -0.000861      0.001024     -0.000183
      5.81241     -1.78922      3.56213         0.000076      0.000666     -0.000292
      2.04155      3.68886      1.28763         0.000258     -0.000366      0.000446
     -0.14643      5.85659      1.73503         0.000004     -0.000022      0.000879
     -0.30611      0.81687      6.72908         0.000092      0.000229      0.000388
      4.04696     -2.95183      5.52825        -0.000004      0.000022     -0.000879
      4.20664      2.08789      0.53420        -0.000092     -0.000229     -0.000388
     -1.89220      6.54613      0.05114         0.000362     -0.000922      0.001444
      5.79273     -3.64137      7.21214        -0.000362      0.000922     -0.001444
     -1.91526      4.21312      1.06856         0.000386      0.000865      0.000180
      5.81578     -1.30836      6.19472        -0.000386     -0.000865     -0.000180
      3.58214      0.81346      6.73164        -0.000569      0.000563      0.000154
      3.63493     -0.06325      4.35578         0.000746     -0.000463      0.000487
      4.16066      3.04018      2.99096         0.000389     -0.000187     -0.000774
      0.12277     -2.93675      5.41052        -0.000599      0.000582     -0.000652
      1.88161      1.59312      5.05478         0.000861     -0.001024      0.000183
     -1.97529      2.30790      4.67886        -0.000796      0.001513      0.000101
      1.85898     -0.78410      5.97565        -0.000258      0.000366     -0.000446
     -1.91188      4.69398      3.70116        -0.000076     -0.000666      0.000292
      3.90914      0.84151      2.50338         0.000202      0.000230      0.000173
      0.00000      0.00000      0.00000        -0.000000     -0.000000     -0.000000
      3.84097     -2.01925      3.65640        -0.000000      0.000000     -0.000000
     -0.00861      2.06325      4.75990        -0.000202     -0.000230     -0.000173
      6.57876     -0.61176      3.08421        -0.000247      0.001018     -0.000219
      1.19624      2.48200      1.81775        -0.000202     -0.000289      0.000093
     -1.06592      5.44705      0.60612        -0.000261      0.000955     -0.000581
      4.96645     -2.54229      6.65716         0.000261     -0.000955      0.000581
      2.70429      0.42276      5.44554         0.000202      0.000289     -0.000093
     -2.67823      3.51652      4.17908         0.000247     -0.001018      0.000219
      3.96975      3.94790      1.21244        -0.002311      0.001709     -0.001062
     -0.06922     -1.04314      6.05085         0.002311     -0.001709      0.001062
 -----------------------------------------------------------------------------------
    total drift:                                0.000000      0.000000     -0.000000
```

Strain 5 is ε₅ = 1.5%.

```
point 1
DAV:  11    -0.346758446995E+03   -0.48782E-06   -0.16646E-06  3480   0.204E-02
   1 F= -.34675845E+03 E0= -.34675845E+03  d E =-.271901E-27
  in kB      -1.63492    -1.86949    -4.40671     2.89469     2.06156   -23.61078
  largest force 567.2 meV/Å
point 2
DAV:   9    -0.346783452364E+03   -0.12278E-05   -0.14400E-05  4800   0.296E-02
   1 F= -.34678345E+03 E0= -.34678345E+03  d E =-.128558E-29
  in kB      -3.11028    -2.23602    -3.93462     0.56904     1.34101    -9.99047
  largest force 16.7 meV/Å
point 3
DAV:   5    -0.346783479934E+03   -0.14223E-05   -0.98700E-06  4584   0.193E-02
   1 F= -.34678348E+03 E0= -.34678348E+03  d E =-.276903E-24
  in kB      -3.33300    -2.38065    -4.30884     0.58567     1.32648   -10.03256
  largest force 5.8 meV/Å
point 4
DAV:   5    -0.346783451532E+03   -0.64277E-06   -0.41630E-06  3736   0.196E-02
   1 F= -.34678345E+03 E0= -.34678345E+03  d E =-.174065E-24
  in kB      -3.39844    -2.39670    -4.41197     0.60356     1.37582   -10.10948
  largest force 4.5 meV/Å
point 5
DAV:  14    -0.346783470163E+03   -0.17837E-07   -0.22188E-07  2432   0.848E-03
   1 F= -.34678347E+03 E0= -.34678347E+03  d E =-.467522E-18
  in kB      -3.32694    -2.36025    -4.34837     0.62149     1.37021   -10.10291
  largest force 7.5 meV/Å
point 6
DAV:  14    -0.346773948048E+03   -0.82655E-08   -0.39250E-07  2856   0.116E-02
   1 F= -.34677395E+03 E0= -.34677395E+03  d E =-.221130E-15
  in kB      -1.15755    -1.52124    -2.35030     0.91360     0.74264    -9.58923
  largest force 113.6 meV/Å
point 7
DAV:  14    -0.346783475045E+03   -0.18852E-07   -0.43502E-07  2816   0.128E-02
   1 F= -.34678348E+03 E0= -.34678348E+03  d E =-.625500E-12
  in kB      -3.10600    -2.22588    -4.14635     0.63711     1.30325   -10.06958
  largest force 6.6 meV/Å
point 8
DAV:  14    -0.346783489225E+03   -0.17168E-07   -0.17162E-07  2408   0.803E-03
   1 F= -.34678349E+03 E0= -.34678349E+03  d E =-.908075E-11
  in kB      -3.24077    -2.33120    -4.27131     0.62493     1.33657   -10.06990
  largest force 6.8 meV/Å
point 9
DAV:  14    -0.346783488603E+03   -0.13628E-07   -0.17815E-07  2152   0.801E-03
   1 F= -.34678349E+03 E0= -.34678349E+03  d E =-.228224E-34
  in kB      -3.22854    -2.31582    -4.23388     0.63055     1.32195   -10.08869
  largest force 3.4 meV/Å
point 10
DAV:  14    -0.346780874305E+03   -0.23651E-07   -0.36730E-07  2776   0.103E-02
   1 F= -.34678087E+03 E0= -.34678087E+03  d E =-.697558E-11
  in kB      -3.35107    -2.36719    -3.60548     0.58897     0.90712   -10.58012
  largest force 106.6 meV/Å
point 11
DAV:  14    -0.346783480549E+03   -0.25451E-07   -0.46135E-07  2728   0.125E-02
   1 F= -.34678348E+03 E0= -.34678348E+03  d E =-.646117E-34
  in kB      -3.20325    -2.28710    -4.18310     0.63203     1.29519   -10.11962
  largest force 11.1 meV/Å
point 12
DAV:  14    -0.346783487404E+03   -0.16891E-07   -0.13245E-07  2264   0.695E-03
   1 F= -.34678349E+03 E0= -.34678349E+03  d E =-.124256E-33
  in kB      -3.23411    -2.31161    -4.22545     0.62428     1.30171   -10.10906
  largest force 4.4 meV/Å
point 13
DAV:  14    -0.346783288636E+03   -0.32738E-07   -0.35937E-07  2456   0.110E-02
   1 F= -.34678329E+03 E0= -.34678329E+03  d E =-.416414E-32
  in kB      -3.35109    -2.42027    -4.43633     0.64255     1.48054    -9.90126
  largest force 24.7 meV/Å
point 14
DAV:  14    -0.346783487810E+03   -0.46959E-07   -0.46998E-07  2416   0.142E-02
   1 F= -.34678349E+03 E0= -.34678349E+03  d E =-.612003E-33
  in kB      -3.23685    -2.32300    -4.26794     0.62911     1.34359   -10.06182
  largest force 2.4 meV/Å
point 15
DAV:  14    -0.346783488139E+03   -0.10030E-07   -0.74343E-08  2128   0.491E-03
   1 F= -.34678349E+03 E0= -.34678349E+03  d E =-.868758E-33
  in kB      -3.25271    -2.33393    -4.27840     0.62970     1.34163   -10.06408
  largest force 1.8 meV/Å
```

The last point's cell, positions and forces are:

```
  volume of cell :      394.98
      direct lattice vectors                 reciprocal lattice vectors
     7.810648900 -0.000635100  0.059103700     0.127737589  0.069714055  0.039436095
    -3.781402000  6.943286300 -0.025800400    -0.000584329  0.143998476  0.078767323
    -0.074078500 -3.983250500  7.281429600    -0.001038922 -0.000055640  0.137294661

 POSITION                                       TOTAL-FORCE (eV/Angst)
 -----------------------------------------------------------------------------------
     -0.22345     -0.11068      4.25468         0.000552     -0.000441      0.000193
      3.79313      5.85554      1.91202        -0.000182      0.000092     -0.000141
      0.31582      2.09951      0.56470        -0.000059     -0.000137      0.000416
      0.28076      2.98582      2.94453         0.000277     -0.000136     -0.000275
      5.90134      0.61952      2.63109         0.000368     -0.000206      0.000398
      2.02707      1.32023      2.23598        -0.000309      0.000349      0.000013
      5.83911     -1.76788      3.60076        -0.000090      0.000143      0.000063
      2.04811      3.70042      1.32841        -0.000140     -0.000019      0.000068
     -0.13038      5.86232      1.75614         0.000245      0.000029      0.000114
     -0.25646      0.87325      6.71228         0.000144      0.000044     -0.000556
      4.08555     -2.90292      5.55859        -0.000245     -0.000029     -0.000114
      4.21163      2.08615      0.60245        -0.000144     -0.000044      0.000556
     -1.88523      6.55607      0.08321         0.000064     -0.000050     -0.000058
      5.84040     -3.59667      7.23152        -0.000064      0.000050      0.000058
     -1.90769      4.21734      1.08431        -0.000246      0.000076     -0.000133
      5.86286     -1.25794      6.23042         0.000246     -0.000076      0.000133
      3.63935      0.85989      6.75003         0.000059      0.000137     -0.000416
      3.67441     -0.02642      4.37020        -0.000277      0.000136      0.000275
      4.17862      3.07008      3.06005        -0.000552      0.000441     -0.000193
      0.16204     -2.89614      5.40272         0.000182     -0.000092      0.000141
      1.92810      1.63917      5.07875         0.000309     -0.000349     -0.000013
     -1.94617      2.33988      4.68364        -0.000368      0.000206     -0.000398
      1.90706     -0.74102      5.98633         0.000140      0.000019     -0.000068
     -1.88394      4.72729      3.71397         0.000090     -0.000143     -0.000063
      3.92918      0.85505      2.51313        -0.000012     -0.000010      0.000079
      0.00000      0.00000      0.00000        -0.000000     -0.000000      0.000000
      3.86829     -1.99194      3.67027        -0.000000     -0.000000      0.000000
      0.02599      2.10435      4.80161         0.000012      0.000010     -0.000079
      6.60699     -0.58791      3.13012        -0.000185      0.000201      0.000263
      1.20057      2.48969      1.84960        -0.000073     -0.000147      0.000359
     -1.05750      5.45446      0.63171        -0.000466      0.000047     -0.000321
      5.01266     -2.49506      6.68303         0.000466     -0.000047      0.000321
      2.75460      0.46972      5.46513         0.000073      0.000147     -0.000359
     -2.65182      3.54731      4.18462         0.000185     -0.000201     -0.000263
      3.97568      3.95716      1.27269         0.001557     -0.000680      0.000475
     -0.02051     -0.99776      6.04204        -0.001557      0.000680     -0.000475
 -----------------------------------------------------------------------------------
    total drift:                                0.000000      0.000000     -0.000000
```

Strain 5 reversed is ε₅ = −1.5%.

```
point 1
DAV:  10    -0.346758429250E+03   -0.53741E-06   -0.10587E-06  3432   0.234E-02
   1 F= -.34675843E+03 E0= -.34675843E+03  d E =-.110985E-24
  in kB      -2.10062    -2.03229     0.86288    -3.03369    -1.99148    23.61513
  largest force 574.0 meV/Å
point 2
DAV:   9    -0.346783496447E+03   -0.65385E-07   -0.43291E-06  3840   0.241E-02
   1 F= -.34678350E+03 E0= -.34678350E+03  d E =-.272095E-11
  in kB      -0.64225    -1.82226     0.29760    -0.63530    -1.39683     9.89494
  largest force 24.6 meV/Å
point 3
DAV:   5    -0.346783522454E+03   -0.11952E-05   -0.91824E-06  4488   0.195E-02
   1 F= -.34678352E+03 E0= -.34678352E+03  d E =-.225050E-22
  in kB      -0.99199    -1.98727    -0.00408    -0.73268    -1.49643    10.08680
  largest force 4.5 meV/Å
point 4
DAV:   5    -0.346783519691E+03    0.10139E-06   -0.42734E-06  3584   0.206E-02
   1 F= -.34678352E+03 E0= -.34678352E+03  d E =-.249437E-17
  in kB      -1.03027    -1.98438     0.01796    -0.73815    -1.51927    10.08283
  largest force 7.0 meV/Å
point 5
DAV:  15    -0.346765106117E+03    0.94624E-07   -0.10672E-05  4296   0.214E-02
   1 F= -.34676511E+03 E0= -.34676511E+03  d E =-.174092E-12
  in kB      -4.47945    -3.36990     0.75872    -1.88513    -3.22787     8.89350
  largest force 209.9 meV/Å
point 6
DAV:  21    -0.346783461680E+03   -0.17658E-06   -0.18057E-06  2744   0.216E-02
   1 F= -.34678346E+03 E0= -.34678346E+03  d E =-.179428E-11
  in kB      -1.13127    -1.98918     0.12896    -0.79423    -1.61549     9.96594
  largest force 7.9 meV/Å
point 7
DAV:  14    -0.346783508486E+03   -0.82218E-08   -0.12642E-07  2376   0.670E-03
   1 F= -.34678351E+03 E0= -.34678351E+03  d E =-.512684E-11
  in kB      -1.02874    -1.97489     0.11063    -0.76074    -1.57411     9.98616
  largest force 5.8 meV/Å
point 8
DAV:  14    -0.346783526501E+03    0.33691E-07   -0.24157E-07  2168   0.932E-03
   1 F= -.34678353E+03 E0= -.34678353E+03  d E =-.101626E-10
  in kB      -0.92727    -1.94940     0.05296    -0.75117    -1.52707    10.02627
  largest force 7.1 meV/Å
point 9
DAV:  14    -0.346783524062E+03   -0.24396E-07   -0.25987E-07  2128   0.920E-03
   1 F= -.34678352E+03 E0= -.34678352E+03  d E =-.160603E-36
  in kB      -0.98187    -1.98654     0.05617    -0.74844    -1.54513    10.01059
  largest force 3.3 meV/Å
point 10
DAV:  14    -0.346780892195E+03   -0.25462E-07   -0.43980E-07  2784   0.117E-02
   1 F= -.34678089E+03 E0= -.34678089E+03  d E =-.128395E-35
  in kB      -1.93417    -2.65803     0.12981    -0.80954    -1.96474     9.57013
  largest force 97.5 meV/Å
point 11
DAV:  14    -0.346783506818E+03   -0.31199E-07   -0.50226E-07  2680   0.118E-02
   1 F= -.34678351E+03 E0= -.34678351E+03  d E =-.866430E-36
  in kB      -0.99934    -1.99600     0.09411    -0.75065    -1.56553     9.98041
  largest force 6.4 meV/Å
point 12
DAV:  14    -0.346783518356E+03   -0.16800E-07   -0.12396E-07  2200   0.698E-03
   1 F= -.34678352E+03 E0= -.34678352E+03  d E =-.144739E-35
  in kB      -1.00575    -2.01108     0.05804    -0.75012    -1.55738     9.98878
  largest force 5.5 meV/Å
point 13
DAV:  14    -0.346783176259E+03   -0.46301E-07   -0.47642E-07  2584   0.133E-02
   1 F= -.34678318E+03 E0= -.34678318E+03  d E =-.173769E-35
  in kB      -0.57190    -1.76373    -0.00507    -0.65970    -1.39726    10.26414
  largest force 25.4 meV/Å
point 14
DAV:  14    -0.346783528531E+03   -0.30457E-07   -0.34055E-07  2440   0.101E-02
   1 F= -.34678353E+03 E0= -.34678353E+03  d E =-.337177E-35
  in kB      -0.94062    -1.98007     0.01899    -0.73308    -1.52496    10.03685
  largest force 5.3 meV/Å
point 15
DAV:  14    -0.346783528689E+03   -0.36889E-08   -0.52970E-08  2128   0.392E-03
   1 F= -.34678353E+03 E0= -.34678353E+03  d E =-.477772E-35
  in kB      -0.91525    -1.95529     0.04469    -0.73178    -1.52471    10.03787
  largest force 1.7 meV/Å
```

The last point's cell, positions and forces are:

```
  volume of cell :      394.98
      direct lattice vectors                 reciprocal lattice vectors
     7.810641100 -0.000635100 -0.058055900     0.128343533  0.069714053  0.041356705
    -3.781440400  6.943286300  0.030921000     0.000597181  0.143998475  0.078767419
    -0.183314500 -3.983250500  7.283360000     0.001020495 -0.000055643  0.137294522

 POSITION                                       TOTAL-FORCE (eV/Angst)
 -----------------------------------------------------------------------------------
     -0.28522     -0.10486      4.26556         0.001051     -0.000061      0.000137
      3.75596      5.85355      1.86601         0.000119      0.000456      0.000277
      0.30886      2.09347      0.54972         0.000295     -0.000052     -0.000405
      0.25308      2.98980      2.92232         0.000510      0.000207      0.000459
      5.85521      0.62121      2.53140         0.000553     -0.000154     -0.000083
      2.00327      1.32055      2.21604         0.000116     -0.000320      0.000824
      5.78887     -1.76496      3.50447        -0.000635     -0.000120     -0.000210
      2.03210      3.69802      1.29673         0.000178     -0.000027      0.000573
     -0.14777      5.86154      1.77643         0.000622      0.000087      0.000589
     -0.36395      0.86533      6.73818         0.000159     -0.000034      0.000038
      3.99365     -2.90213      5.47979        -0.000622     -0.000087     -0.000589
      4.20984      2.09407      0.51805        -0.000159      0.000034     -0.000038
     -1.89274      6.55083      0.10755        -0.000291     -0.000180      0.000275
      5.73862     -3.59143      7.14868         0.000291      0.000180     -0.000275
     -1.92009      4.21646      1.11800         0.000333     -0.000512      0.000588
      5.76598     -1.25706      6.13822        -0.000333      0.000512     -0.000588
      3.53702      0.86593      6.70650        -0.000295      0.000052      0.000405
      3.59281     -0.03040      4.33391        -0.000510     -0.000207     -0.000459
      4.13111      3.06426      2.99067        -0.001051      0.000061     -0.000137
      0.08993     -2.89415      5.39021        -0.000119     -0.000456     -0.000277
      1.84262      1.63885      5.04019        -0.000116      0.000320     -0.000824
     -2.00932      2.33819      4.72482        -0.000553      0.000154      0.000083
      1.81379     -0.73862      5.95950        -0.000178      0.000027     -0.000573
     -1.94299      4.72436      3.75175         0.000635      0.000120      0.000210
      3.89202      0.85285      2.47503        -0.000057     -0.000024      0.000057
      0.00000      0.00000      0.00000         0.000000     -0.000000     -0.000000
      3.81366     -1.99194      3.61265         0.000000     -0.000000     -0.000000
     -0.04614      2.10655      4.78119         0.000057      0.000024     -0.000057
      6.55847     -0.59310      3.01745        -0.000111      0.000421     -0.000458
      1.18426      2.49664      1.83564         0.000047      0.000151      0.000198
     -1.06609      5.44482      0.64796        -0.000134      0.000467     -0.000279
      4.91198     -2.48542      6.60827         0.000134     -0.000467      0.000279
      2.66163      0.46276      5.42058        -0.000047     -0.000151     -0.000198
     -2.71258      3.55250      4.23878         0.000111     -0.000421      0.000458
      3.96270      3.95628      1.21215        -0.001327      0.001043      0.000006
     -0.11681     -0.99688      6.04408         0.001327     -0.001043     -0.000006
 -----------------------------------------------------------------------------------
    total drift:                                0.000000      0.000000     -0.000000
```

Strain 6 is ε₆ = 1.5%.

```
point 1
DAV:  11    -0.346746752508E+03   -0.62935E-06   -0.24401E-06  3544   0.206E-02
   1 F= -.34674675E+03 E0= -.34674675E+03  d E =-.171313E-22
  in kB      -2.31336     2.96699    -0.23238   -29.85103    -0.11423     2.96049
  largest force 709.9 meV/Å
point 2
DAV:   9    -0.346779887550E+03    0.10991E-05   -0.42889E-06  3792   0.217E-02
   1 F= -.34677989E+03 E0= -.34677989E+03  d E =-.222415E-14
  in kB       1.15177     1.69835    -0.21022   -11.53333    -0.04588     0.62015
  largest force 27.0 meV/Å
point 3
DAV:   7    -0.346779919420E+03   -0.29426E-06   -0.99411E-06  4792   0.241E-02
   1 F= -.34677992E+03 E0= -.34677992E+03  d E =-.121135E-32
  in kB       0.56722     1.39493    -0.25911   -12.10817     0.10596     0.78089
  largest force 9.6 meV/Å
point 4
DAV:   5    -0.346779944834E+03   -0.66633E-06   -0.54421E-06  3640   0.189E-02
   1 F= -.34677994E+03 E0= -.34677994E+03  d E =-.162823E-24
  in kB       0.72271     1.45103    -0.26531   -12.01132     0.06811     0.77277
  largest force 4.6 meV/Å
point 5
DAV:  14    -0.346779767636E+03   -0.21304E-07   -0.17870E-07  2480   0.716E-03
   1 F= -.34677977E+03 E0= -.34677977E+03  d E =-.125191E-12
  in kB       1.03240     1.58840    -0.24609   -11.73096    -0.00054     0.74633
  largest force 14.5 meV/Å
point 6
DAV:  14    -0.346779939692E+03   -0.10965E-07   -0.16057E-07  2472   0.695E-03
   1 F= -.34677994E+03 E0= -.34677994E+03  d E =-.142270E-36
  in kB       0.85298     1.53520    -0.22218   -11.88532     0.05347     0.75045
  largest force 1.3 meV/Å
point 7
DAV:  14    -0.346779939750E+03   -0.13933E-08   -0.22399E-08  2296   0.293E-03
   1 F= -.34677994E+03 E0= -.34677994E+03  d E =-.162672E-35
  in kB       0.85121     1.53041    -0.22689   -11.88491     0.05343     0.75045
  largest force 2.9 meV/Å
```

The last point's cell, positions and forces are:

```
  volume of cell :      394.98
      direct lattice vectors                 reciprocal lattice vectors
     7.810640200  0.057944700  0.000523900     0.127517677  0.068757673  0.040394129
    -3.729346600  6.914925600  0.002560300    -0.001073622  0.144006529  0.078762940
    -0.158570900 -3.984215700  7.282394800    -0.000008796 -0.000055575  0.137286869

 POSITION                                       TOTAL-FORCE (eV/Angst)
 -----------------------------------------------------------------------------------
     -0.26018     -0.11439      4.25858         0.000053     -0.000148      0.000325
      3.81547      5.88052      1.88825         0.000539     -0.000066     -0.000212
      0.33417      2.10725      0.55743        -0.000357     -0.000208     -0.000046
      0.29069      2.99932      2.93242         0.000416     -0.000340      0.000159
      5.87333      0.67181      2.57940         0.000757     -0.000943      0.000178
      2.03471      1.33568      2.22557        -0.000502     -0.000971     -0.000009
      5.80335     -1.71484      3.55062         0.000793     -0.001127      0.000164
      2.06596      3.71563      1.31381         0.000978     -0.000355      0.000131
     -0.10178      5.84866      1.76964         0.000536      0.001118      0.000061
     -0.30671      0.86151      6.72780         0.000392      0.000390     -0.000259
      4.02450     -2.86000      5.51584        -0.000536     -0.001118     -0.000061
      4.22943      2.12714      0.55768        -0.000392     -0.000390      0.000259
     -1.84629      6.54351      0.09882        -0.000401     -0.000369     -0.000099
      5.76901     -3.55485      7.18666         0.000401      0.000369      0.000099
     -1.88304      4.20357      1.10076         0.001135      0.000005      0.000206
      5.80577     -1.21492      6.18472        -0.001135     -0.000005     -0.000206
      3.58855      0.88140      6.72804         0.000357      0.000208      0.000046
      3.63203     -0.01066      4.35306        -0.000416      0.000340     -0.000159
      4.18291      3.10304      3.02690        -0.000053      0.000148     -0.000325
      0.10725     -2.89186      5.39723        -0.000539      0.000066      0.000212
      1.88801      1.65297      5.05991         0.000502      0.000971      0.000009
     -1.95060      2.31685      4.70608        -0.000757      0.000943     -0.000178
      1.85676     -0.72698      5.97167        -0.000978      0.000355     -0.000131
     -1.88063      4.70350      3.73486        -0.000793      0.001127     -0.000164
      3.91458      0.87279      2.49432         0.000098     -0.000072      0.000075
      0.00000      0.00000      0.00000         0.000000     -0.000000      0.000000
      3.82603     -1.96314      3.64146         0.000000     -0.000000      0.000000
      0.00814      2.11586      4.79116        -0.000098      0.000072     -0.000075
      6.57466     -0.53915      3.07602        -0.000191      0.000803     -0.000305
      1.21621      2.50982      1.83935        -0.000582      0.000014      0.000193
     -1.02719      5.43527      0.64582        -0.000224      0.000037     -0.000099
      4.94992     -2.44662      6.63966         0.000224     -0.000037      0.000099
      2.70651      0.47884      5.44613         0.000582     -0.000014     -0.000193
     -2.65194      3.52781      4.20946         0.000191     -0.000803      0.000305
      3.99755      3.98615      1.24346         0.002284      0.000003     -0.001747
     -0.07483     -0.99750      6.04202        -0.002284     -0.000003      0.001747
 -----------------------------------------------------------------------------------
    total drift:                                0.000000      0.000000     -0.000000
```

Strain 6 reversed is ε₆ = −1.5%.

```
point 1
DAV:  10    -0.346747504242E+03   -0.53981E-06   -0.14159E-06  3456   0.266E-02
   1 F= -.34674750E+03 E0= -.34674750E+03  d E =-.186751E-31
  in kB      -1.26922    -6.19042    -3.74823    29.66966    -0.03950    -2.95576
  largest force 711.9 meV/Å
point 2
DAV:   9    -0.346780685158E+03    0.91528E-06   -0.35856E-06  3616   0.202E-02
   1 F= -.34678069E+03 E0= -.34678069E+03  d E =-.875290E-13
  in kB      -4.47878    -4.64587    -3.83073    11.44127    -0.23065    -0.58762
  largest force 26.8 meV/Å
point 3
DAV:   7    -0.346780744109E+03    0.87715E-07   -0.31809E-06  3352   0.204E-02
   1 F= -.34678074E+03 E0= -.34678074E+03  d E =-.119061E-27
  in kB      -4.66273    -5.39459    -3.90558    11.84984     0.08083    -0.66553
  largest force 7.7 meV/Å
point 4
DAV:   6    -0.346780746603E+03    0.11237E-05   -0.42854E-06  3760   0.272E-02
   1 F= -.34678075E+03 E0= -.34678075E+03  d E =-.385047E-25
  in kB      -4.78664    -5.48719    -3.89842    11.77826     0.11282    -0.66184
  largest force 6.9 meV/Å
point 5
DAV:  14    -0.346780756788E+03   -0.11696E-07   -0.15020E-07  2464   0.688E-03
   1 F= -.34678076E+03 E0= -.34678076E+03  d E =-.182183E-15
  in kB      -4.77723    -5.38112    -3.90426    11.65603     0.06773    -0.62662
  largest force 2.5 meV/Å
point 6
DAV:  14    -0.346780756913E+03   -0.26339E-08   -0.21230E-08  2392   0.291E-03
   1 F= -.34678076E+03 E0= -.34678076E+03  d E =-.595637E-13
  in kB      -4.78205    -5.38575    -3.91088    11.65615     0.06660    -0.62695
  largest force 1.8 meV/Å
```

The last point's cell, positions and forces are:

```
  volume of cell :      394.98
      direct lattice vectors                 reciprocal lattice vectors
     7.810649800 -0.059214900  0.000523900     0.128563445  0.070678278  0.040394127
    -3.833495800  6.971647000  0.002560300     0.001086475  0.144006623  0.078762940
    -0.098822100 -3.982285300  7.282394800    -0.000009631 -0.000055714  0.137286869

 POSITION                                       TOTAL-FORCE (eV/Angst)
 -----------------------------------------------------------------------------------
     -0.24780     -0.10189      4.26172        -0.000330     -0.000014      0.000081
      3.73414      5.82893      1.88953         0.000070     -0.000142     -0.000132
      0.29029      2.08656      0.55701         0.000469     -0.000674     -0.000419
      0.24312      2.97579      2.93487        -0.000880      0.000601     -0.000580
      5.88426      0.56938      2.58324        -0.000829      0.001246     -0.000316
      1.99583      1.30552      2.22569         0.000849     -0.001508      0.000566
      5.82439     -1.81750      3.55391         0.000536      0.000029     -0.000232
      2.01416      3.68331      1.31174        -0.000232      0.000518     -0.000045
     -0.17583      5.87411      1.76359        -0.000169     -0.001046      0.000115
     -0.31331      0.87734      6.72273        -0.000260      0.001377     -0.000273
      4.05416     -2.94397      5.52189         0.000169      0.001046     -0.000115
      4.19164      2.05281      0.56274         0.000260     -0.001377      0.000273
     -1.93101      6.56330      0.09317        -0.000221      0.001579     -0.000481
      5.80934     -3.63315      7.19231         0.000221     -0.001579      0.000481
     -1.94454      4.22978      1.10160        -0.000754     -0.000606     -0.000368
      5.82287     -1.29963      6.18388         0.000754      0.000606      0.000368
      3.58805      0.84359      6.72847        -0.000469      0.000674      0.000419
      3.63521     -0.04564      4.35061         0.000880     -0.000601      0.000580
      4.12613      3.03204      3.02376         0.000330      0.000014     -0.000081
      0.14419     -2.89878      5.39595        -0.000070      0.000142      0.000132
      1.88250      1.62462      5.05979        -0.000849      0.001508     -0.000566
     -2.00593      2.36077      4.70224         0.000829     -0.001246      0.000316
      1.86417     -0.75316      5.97374         0.000232     -0.000518      0.000045
     -1.94606      4.74765      3.73157        -0.000536     -0.000029      0.000232
      3.90702      0.83419      2.49284        -0.000101     -0.000018     -0.000049
      0.00000      0.00000      0.00000         0.000000      0.000000     -0.000000
      3.85591     -2.02075      3.64146         0.000000      0.000000     -0.000000
     -0.02869      2.09595      4.79264         0.000101      0.000018      0.000049
      6.59142     -0.64171      3.07148         0.000104     -0.000147     -0.000139
      1.16858      2.47689      1.84597        -0.000219     -0.000317      0.000266
     -1.09595      5.46348      0.63430         0.000212      0.000162     -0.000076
      4.97429     -2.53333      6.65118        -0.000212     -0.000162      0.000076
      2.70975      0.45326      5.43951         0.000219      0.000317     -0.000266
     -2.71309      3.57186      4.21400        -0.000104      0.000147      0.000139
      3.94081      3.92737      1.24131         0.000070      0.000097      0.000372
     -0.06248     -0.99722      6.04417        -0.000070     -0.000097     -0.000372
 -----------------------------------------------------------------------------------
    total drift:                                0.000000     -0.000000      0.000000
```

### From the stresses to their changes

With a finite basis, VASP's normal stresses carry an offset, which its energies don't, and which falls as one over the volume. It can be read from any strain that changes the volume, provided that both its cells settled and stayed in the same state. Between the two signs, Simpson's rule gives the work per volume as (σ₊ + 4σ₀ + σ₋)·ε/3, and the excess of that over the rise in energy per volume, divided by the change in relative volume, is the offset.

| strain | work (MPa) | rise in energy (MPa) | change in relative volume | offset (GPa) |
| --- | --- | --- | --- | --- |
| 1 | 4.37 | -0.78 | 0.020 | 0.258 |
| 2 | 3.84 | -1.24 | 0.020 | 0.254 |
| 3 | 3.74 | -1.30 | 0.020 | 0.252 |

Their median, 0.254 GPa, times the unstrained volume over the cell's own, is taken off every normal stress from here on. The values span 0.006 GPa. That leaves the unstrained cell with a stress of -0.034 -0.037 -0.034 -0.002 0.000 0.006 GPa.

Strain 1. Less the offset, the relaxed stress is 1.569 0.330 0.631 0.143 0.076 -0.179 GPa, and the opposite strain's -1.646 -0.435 -0.719 -0.142 -0.079 0.197. Half their difference is 1.608 0.382 0.675 0.142 0.077 -0.188 GPa. From the first points, with the atoms clamped, it is 3.941 1.468 1.051 -0.201 -0.015 0.036 GPa. The atoms relaxed away from where the strain put them. Taking half the difference between the two signs, the root mean square and the largest shift of each element are, in mÅ: O 17.5 and 21.5; Mg 3.0 and 4.2; P 16.8 and 17.8; Sb 1.2 and 1.2.

Strain 2. Less the offset, the relaxed stress is 0.333 1.328 0.525 0.234 0.011 -0.236 GPa, and the opposite strain's -0.435 -1.553 -0.638 -0.283 -0.012 0.231. Half their difference is 0.384 1.441 0.581 0.258 0.012 -0.233 GPa. From the first points, with the atoms clamped, it is 1.468 3.928 0.975 -0.451 -0.005 -0.305 GPa. The atoms relaxed away from where the strain put them. Taking half the difference between the two signs, the root mean square and the largest shift of each element are, in mÅ: O 12.2 and 19.4; Mg 8.2 and 11.6; P 8.5 and 10.1; Sb 0.9 and 0.9.

Strain 3. Less the offset, the relaxed stress is 0.620 0.518 2.597 0.384 0.145 -0.118 GPa, and the opposite strain's -0.734 -0.644 -2.859 -0.374 -0.143 0.131. Half their difference is 0.677 0.581 2.728 0.379 0.144 -0.124 GPa. From the first points, with the atoms clamped, it is 1.049 0.974 3.793 0.389 0.176 -0.117 GPa. The atoms relaxed away from where the strain put them. Taking half the difference between the two signs, the root mean square and the largest shift of each element are, in mÅ: O 8.3 and 13.7; Mg 10.2 and 14.4; P 7.8 and 10.0; Sb 1.0 and 1.0.

Strain 4. Less the offset, the relaxed stress is 0.161 0.324 0.498 1.111 -0.137 0.005 GPa, and the opposite strain's -0.260 -0.450 -0.629 -1.112 0.146 0.000. Half their difference is 0.211 0.387 0.563 1.112 -0.142 0.002 GPa. From the first points, with the atoms clamped, it is -0.300 -0.675 0.584 2.133 -0.203 0.004 GPa. The atoms relaxed away from where the strain put them. Taking half the difference between the two signs, the root mean square and the largest shift of each element are, in mÅ: O 9.6 and 16.4; Mg 12.0 and 16.9; P 7.7 and 8.3; Sb 0.9 and 0.9.

Strain 5. Less the offset, the relaxed stress is 0.071 -0.020 0.174 -0.134 1.006 -0.063 GPa, and the opposite strain's -0.162 -0.058 -0.258 0.152 -1.004 0.073. Half their difference is 0.117 0.019 0.216 -0.143 1.005 -0.068 GPa. From the first points, with the atoms clamped, it is -0.023 -0.008 0.263 -0.203 2.361 -0.296 GPa. The atoms relaxed away from where the strain put them. Taking half the difference between the two signs, the root mean square and the largest shift of each element are, in mÅ: O 7.4 and 12.4; Mg 7.3 and 10.3; P 6.5 and 7.5; Sb 2.9 and 2.9.

Strain 6. Less the offset, the relaxed stress is -0.339 -0.407 -0.231 -0.005 -0.075 1.188 GPa, and the opposite strain's 0.224 0.285 0.137 -0.007 0.063 -1.166. Half their difference is -0.282 -0.346 -0.184 0.001 -0.069 1.177 GPa. From the first points, with the atoms clamped, it is 0.052 -0.458 -0.176 0.004 -0.296 2.976 GPa. The atoms relaxed away from where the strain put them. Taking half the difference between the two signs, the root mean square and the largest shift of each element are, in mÅ: O 8.7 and 13.9; Mg 7.3 and 10.4; P 8.8 and 10.6; Sb 1.7 and 1.7.

### Checks

The energies give a second estimate of each strain's stiffness, ε·Cε/|ε|², which owes nothing to the stresses. It can be much noisier, since the number of plane waves changes in steps with the cell, and so is only a check against gross errors. The sag is the work done on a cell, by the trapezoid rule, less its rise in energy, as a mean over the two signs. It is near zero if the response is linear, and large if the atoms or electrons fell into another state.

| strain | stiffness from the stresses (GPa) | from the energies (GPa) | mean sag (meV/atom) | largest shift of an atom (mÅ) | largest stress that the fit misses (GPa) |
| --- | --- | --- | --- | --- | --- |
| 1 | 160.8 | 160.8 | 0.000 | 21.8 | 0.001 |
| 2 | 144.1 | 144.1 | 0.000 | 19.6 | 0.002 |
| 3 | 272.8 | 274.5 | -0.006 | 14.9 | 0.003 |
| 4 | 74.1 | 74.4 | -0.002 | 17.2 | 0.002 |
| 5 | 67.0 | 67.4 | -0.003 | 12.6 | 0.001 |
| 6 | 78.5 | 78.8 | -0.002 | 14.2 | 0.001 |

To test the k-mesh, strain 1's relaxed cells were calculated again on a 4×4×3 mesh, without relaxing further. Less the offset, the stress came out, in GPa, as:

```
strain 1          1.5710 0.3330 0.6331 0.1427 0.0760 -0.1795
strain 1 reversed -1.6484 -0.4368 -0.7220 -0.1415 -0.0788 0.1966
```

Divided by the strain's smallest component, 1%, the change in half their difference moves a constant by at most 0.25 GPa.

To test the strain's size, strain 6 was repeated at half of it.

For ε₆ = 0.75%, the points were:

```
point 1
DAV:  11    -0.346788417670E+03   -0.80287E-06   -0.37691E-06  3744   0.206E-02
   1 F= -.34678842E+03 E0= -.34678842E+03  d E =-.407082E-22
  in kB      -2.39104     0.22523    -1.29461   -14.94765    -0.02492     1.47561
  largest force 355.6 meV/Å
point 2
DAV:   8    -0.346796717395E+03    0.38053E-06   -0.17088E-06  3480   0.144E-02
   1 F= -.34679672E+03 E0= -.34679672E+03  d E =-.344064E-15
  in kB      -0.69307    -0.48623    -1.29004    -5.80052     0.03279     0.31389
  largest force 8.6 meV/Å
point 3
DAV:   5    -0.346796727945E+03   -0.98682E-06   -0.13121E-05  5272   0.230E-02
   1 F= -.34679673E+03 E0= -.34679673E+03  d E =-.588290E-26
  in kB      -0.73462    -0.38444    -1.20543    -5.99121     0.04502     0.36445
  largest force 5.2 meV/Å
point 4
DAV:   7    -0.346796635576E+03    0.44228E-06   -0.31106E-06  3456   0.227E-02
   1 F= -.34679664E+03 E0= -.34679664E+03  d E =-.513884E-18
  in kB      -0.84054    -0.32631    -1.26993    -6.19240     0.03020     0.39634
  largest force 15.5 meV/Å
point 5
DAV:  14    -0.346796721519E+03   -0.27019E-07   -0.35341E-07  2448   0.120E-02
   1 F= -.34679672E+03 E0= -.34679672E+03  d E =-.971278E-13
  in kB      -0.74399    -0.36375    -1.23253    -6.03464     0.01952     0.36385
  largest force 5.7 meV/Å
point 6
DAV:  14    -0.346796717787E+03   -0.21872E-07   -0.19260E-07  2408   0.879E-03
   1 F= -.34679672E+03 E0= -.34679672E+03  d E =-.393321E-12
  in kB      -0.74301    -0.36506    -1.25588    -5.99191     0.03366     0.36337
  largest force 2.0 meV/Å
point 7
DAV:  14    -0.346796717893E+03   -0.57553E-08   -0.34140E-08  2184   0.394E-03
   1 F= -.34679672E+03 E0= -.34679672E+03  d E =-.642979E-12
  in kB      -0.73936    -0.36122    -1.25238    -5.99306     0.03486     0.36484
  largest force 2.2 meV/Å
```

For ε₆ = −0.75%, the points were:

```
point 1
DAV:  10    -0.346788547515E+03   -0.52899E-06   -0.12431E-06  3440   0.253E-02
   1 F= -.34678855E+03 E0= -.34678855E+03  d E =-.309096E-25
  in kB      -1.86381    -4.34677    -3.04390    14.80694     0.01340    -1.48055
  largest force 355.1 meV/Å
point 2
DAV:   8    -0.346796844933E+03    0.51899E-07   -0.24728E-06  3552   0.174E-02
   1 F= -.34679684E+03 E0= -.34679684E+03  d E =-.259612E-31
  in kB      -3.44993    -3.59202    -3.06803     5.71360    -0.09074    -0.30306
  largest force 8.3 meV/Å
point 3
DAV:   5    -0.346796855578E+03   -0.36704E-06   -0.39864E-06  3400   0.212E-02
   1 F= -.34679686E+03 E0= -.34679686E+03  d E =-.963602E-26
  in kB      -3.60153    -3.89158    -3.10745     5.76768     0.03717    -0.31665
  largest force 7.7 meV/Å
point 4
DAV:  10    -0.346776447101E+03    0.23441E-06   -0.44261E-06  4040   0.185E-02
   1 F= -.34677645E+03 E0= -.34677645E+03  d E =-.608304E-16
  in kB      -9.76793   -14.57497    -5.03624     8.24098     4.50217    -0.79901
  largest force 285.9 meV/Å
point 5
DAV:  14    -0.346796810370E+03   -0.48025E-07   -0.36233E-07  2888   0.109E-02
   1 F= -.34679681E+03 E0= -.34679681E+03  d E =-.735009E-16
  in kB      -3.84673    -4.31554    -3.19145     5.87407     0.21878    -0.31759
  largest force 11.7 meV/Å
point 6
DAV:  14    -0.346796846431E+03   -0.84583E-08   -0.13522E-07  2448   0.770E-03
   1 F= -.34679685E+03 E0= -.34679685E+03  d E =-.150980E-13
  in kB      -3.67732    -4.05705    -3.13083     5.83967     0.11732    -0.31491
  largest force 3.2 meV/Å
point 7
DAV:  14    -0.346796848576E+03   -0.90149E-08   -0.15645E-07  2232   0.772E-03
   1 F= -.34679685E+03 E0= -.34679685E+03  d E =-.416004E-12
  in kB      -3.66484    -4.02665    -3.15775     5.81462     0.09541    -0.31383
  largest force 3.4 meV/Å
point 8
DAV:  14    -0.346795290560E+03   -0.41204E-07   -0.33053E-07  2656   0.113E-02
   1 F= -.34679529E+03 E0= -.34679529E+03  d E =-.518092E-11
  in kB      -2.70019    -2.71063    -3.33588     5.37306    -0.43153    -0.36261
  largest force 39.0 meV/Å
point 9
DAV:  14    -0.346796843377E+03   -0.18761E-07   -0.25345E-07  2624   0.997E-03
   1 F= -.34679684E+03 E0= -.34679684E+03  d E =-.129885E-10
  in kB      -3.55023    -3.87301    -3.14375     5.78194     0.03984    -0.31369
  largest force 4.5 meV/Å
point 10
DAV:  14    -0.346796843539E+03   -0.82582E-08   -0.37468E-08  2124   0.350E-03
   1 F= -.34679684E+03 E0= -.34679684E+03  d E =-.422058E-36
  in kB      -3.55507    -3.87767    -3.14940     5.78130     0.03909    -0.31417
  largest force 4.2 meV/Å
```

Less the offset, the relaxed stress is -0.180 -0.218 -0.129 -0.003 -0.036 0.599 GPa, and the opposite strain's 0.102 0.134 0.061 -0.004 0.031 -0.578. Half their difference is -0.141 -0.176 -0.095 0.000 -0.034 0.589 GPa. Doubled, that is -0.282 -0.352 -0.190 0.000 -0.068 1.177 GPa, against the whole strain's -0.282 -0.346 -0.184 0.001 -0.069 1.177. The difference has a part of 0.0037 GPa that is common to the three normal stresses, and at most 0.0038 GPa besides. The first is read as noise in the pressure, which any strain would have, and over a normal strain of 1% it is 0.37 GPa in a constant. The second holds noise as well as any curvature, and over the whole strain's smallest component, 1.5%, it is 0.26 GPa.

### The tensor

A least-squares fit of a tensor with the crystal's symmetry to all these stresses has 15 to spare. It leaves at most 0.26 GPa unexplained in a constant, and a standard deviation of 0.12 GPa. With the atoms relaxed it is, in GPa:

```
   160.8     38.3     67.6     14.1      7.8    -18.8
    38.3    144.1     58.1     25.8      1.2    -23.1
    67.6     58.1    272.8     37.7     14.4    -12.3
    14.1     25.8     37.7     74.1     -9.5      0.1
     7.8      1.2     14.4     -9.5     67.0     -4.6
   -18.8    -23.1    -12.3      0.1     -4.6     78.5
```

With the atoms clamped it is:

```
   394.1    146.8    105.0    -20.1     -1.5      3.5
   146.8    392.8     97.5    -45.1     -0.5    -30.5
   105.0     97.5    379.3     38.9     17.6    -11.7
   -20.1    -45.1     38.9    142.2    -13.5      0.3
    -1.5     -0.5     17.6    -13.5    157.4    -19.7
     3.5    -30.5    -11.7      0.3    -19.7    198.4
```

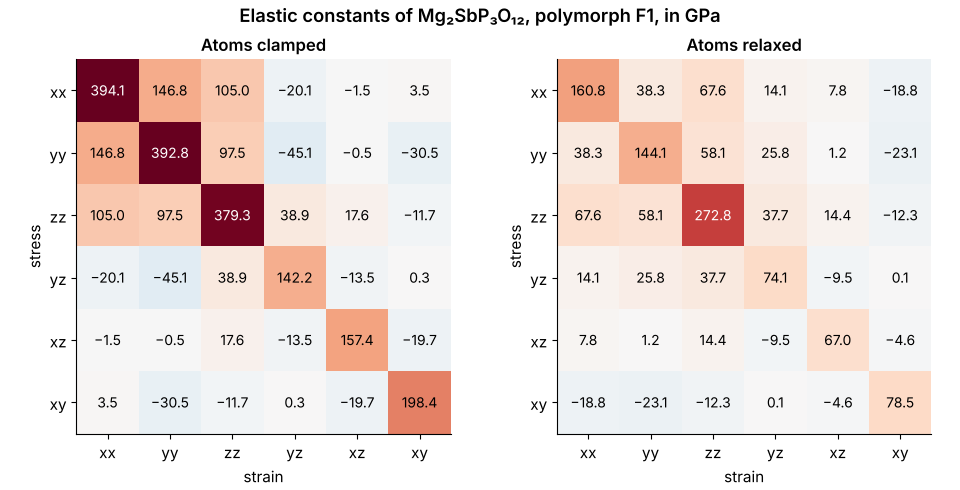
The elastic constants of polymorph F1 in GPa, with the atoms carried along by the strain (left) and after they relax (right). The atoms' own relaxation lowers the six diagonal constants by 28 to 63%.

The error bar of a constant is taken as the root of the summed squares of the fit's scatter, the change with the mesh and the change with the size of the strain, which is √(0.12² + 0.25² + 0.26²) = 0.38 GPa. A constant with an index of 1, 2 or 3 also has the noise in the pressure, which makes √(0.38² + 0.37²) = 0.53 GPa. It covers those alone, as far as the runs here test them. It leaves out the cutoff, the Fourier grids, the limit on forces, the stress left in the unstrained cell, the functional's error and the effect of temperature.

A crystal is mechanically stable if every strain costs energy, which needs all six eigenvalues to be positive in Kelvin's form, where each shear's row and column is multiplied by √2. They are 96.2, 110.3, 120.8, 158.3, 172.1 and 359.2 GPa. It is mechanically stable, since the tensor's least eigenvalue is 96.2 GPa, for a strain in the proportions ε₁ = −0.17, ε₂ = 1, ε₃ = 0.08, ε₄ = −1.19, ε₅ = −0.5, ε₆ = 0.61. This tests uniform strains only. The atoms relax within each strained cell's own size and symmetry, so an unstable vibration need not show.

### A polycrystal's moduli

The compliance is the tensor's inverse. In 1/TPa it is:

```
    7.28    -1.10    -1.45    -0.33    -0.48     1.16
   -1.10     8.40    -1.13    -2.14     0.05     2.04
   -1.45    -1.13     4.57    -1.79    -1.05    -0.02
   -0.33    -2.14    -1.79    15.54     2.61    -0.86
   -0.48     0.05    -1.05     2.61    15.62     0.64
    1.16     2.04    -0.02    -0.86     0.64    13.66
```

Voigt's bound gives every grain the same strain. With A = C₁₁ + C₂₂ + C₃₃ = 577.6, B = C₁₂ + C₁₃ + C₂₃ = 164.0 and D = C₄₄ + C₅₅ + C₆₆ = 219.6 GPa, the bulk modulus is (A + 2B)/9 = 100.6 GPa and the shear modulus (A − B + 3D)/15 = 71.5 GPa. Reuss's bound gives every grain the same stress. The same sums of the compliance are A′ = 20.25, B′ = -3.68 and D′ = 44.82 per TPa, so the bulk modulus is 1/(A′ + 2B′) = 77.6 GPa and the shear modulus 15/(4A′ − 4B′ + 3D′) = 65.2 GPa.

Hill's means of the two bounds are K = 89.1 GPa and G = 68.3 GPa. Young's modulus is then 9KG/(3K + G) = 163.3 GPa, and Poisson's ratio (3K − 2G)/(6K + 2G) = 0.195. The universal index of anisotropy comes from the ratios of the bounds, as 5 × 71.489/65.168 + 100.634/77.608 − 6 = 0.78, where an isotropic solid has 0.

Pugh's ratio K/G is 1.30. The larger it is, the more easily the crystal shears for its resistance to compression.

### How it depends on direction

Written with four indices, C_ijkl is the entry of Voigt's matrix, and S_ijkl is that of the compliance above, halved for each of its two pairs of indices that is a shear. Along a unit vector n, Young's modulus is 1/(S_ijkl n_i n_j n_k n_l), and the linear compressibility, by which a pressure shortens that direction, is S_ijkk n_i n_j. The shear modulus and Poisson's ratio also depend on a second direction at right angles, so the table has their ranges. The squares of the three sound speeds are the eigenvalues of C_ijkl n_j n_l over the density. The directions are those of the conventional cell.

| direction | Young's modulus (GPa) | linear compressibility (1/TPa) | shear modulus (GPa) | Poisson's ratio | sound speeds (km/s) |
| --- | --- | --- | --- | --- | --- |
| [1 0 0] | 137.4 | 4.73 | 63.3 to 74.3 | 0.14 to 0.21 | 4.13, 4.43, 6.58 |
| [0 1 0] | 170.9 | 4.50 | 54.5 to 80.2 | 0.00 to 0.24 | 3.75, 4.63, 7.34 |
| [0 0 1] | 140.1 | 4.78 | 60.2 to 73.4 | 0.14 to 0.19 | 3.88, 4.49, 7.25 |
| [1 1 0] | 112.3 | 7.18 | 54.9 to 63.7 | 0.02 to 0.18 | 3.82, 4.18, 5.87 |
| [1 −1 0] | 181.0 | 3.71 | 61.0 to 76.2 | 0.06 to 0.27 | 4.00, 4.51, 7.41 |
| [1 0 1] | 197.0 | 3.33 | 54.7 to 82.3 | 0.04 to 0.31 | 3.81, 4.71, 7.70 |
| [1 0 −1] | 122.5 | 6.14 | 56.2 to 63.4 | 0.00 to 0.25 | 3.91, 4.20, 6.30 |
| [0 1 1] | 208.4 | 1.89 | 59.3 to 77.9 | 0.24 to 0.37 | 3.91, 4.54, 8.46 |
| [0 1 −1] | 132.6 | 5.80 | 61.7 to 74.2 | 0.06 to 0.17 | 3.88, 4.46, 6.76 |
| [1 1 1] | 208.4 | 1.75 | 60.5 to 78.3 | 0.25 to 0.38 | 3.94, 4.55, 8.47 |
| [1 1 −1] | 101.4 | 7.65 | 60.1 to 70.5 | 0.07 to 0.15 | 4.01, 4.38, 5.46 |
| [1 −1 1] | 188.3 | 4.21 | 52.8 to 79.6 | -0.05 to 0.26 | 3.74, 4.57, 7.44 |
| [1 −1 −1] | 152.2 | 3.68 | 68.3 to 71.8 | 0.15 to 0.29 | 4.19, 4.45, 7.28 |

Over all directions, given as Cartesian unit vectors, Young's modulus runs from 100.0 GPa along (0.28, 0.87, -0.40) to 258.6 GPa along (0.00, 0.37, 0.93), and the linear compressibility runs from 1.10 per TPa along (0.02, 0.38, 0.92) to 8.00 per TPa along (0.47, 0.81, -0.34). The shear modulus runs from 52.4 to 84.5 GPa, and Poisson's ratio from -0.06 to 0.39. For some directions of pull it widens sideways, with a negative Poisson's ratio.

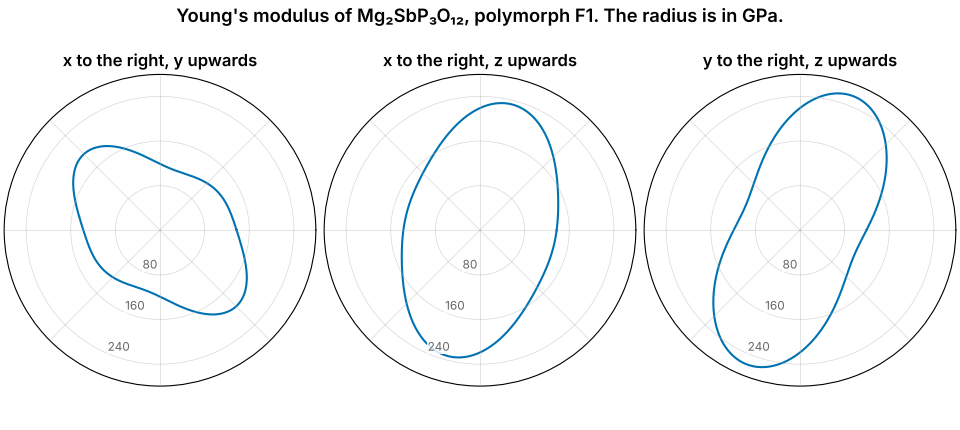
Young's modulus of polymorph F1 along each direction in the three Cartesian planes. An isotropic solid would give three equal circles. Over all directions, in these planes or not, it runs from 100.0 to 258.6 GPa.

### Sound and the Debye temperature

With the standard atomic masses, the cell's 910.56 u in 395.01 Å³ make a density ρ of 3.828 g/cm³. In a polycrystal the longitudinal speed is √((K + 4G/3)/ρ) = 6.862 km/s and the transverse √(G/ρ) = 4.225 km/s. With these as v_l and v_t, Debye's mean speed is v = [(2/v_t³ + 1/v_l³)/3]^(−1/3) = 4.662 km/s. Averaging the single crystal's own 1/v³ over directions gives 4.592 km/s instead. With 36 atoms in the cell, Debye's wave number is k_D = (6π² N/V)^(1/3) = 1.7541 per Å, and the Debye temperature is ħ k_D v/k_B = 625 K. It governs the lattice's heat capacity at low temperatures, and ignores the optical branches.

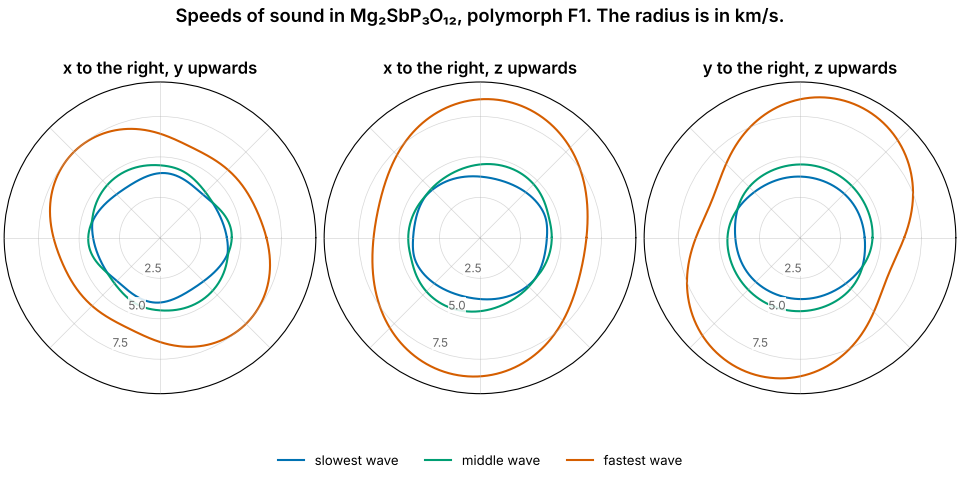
The phase speeds of the three sound waves of polymorph F1 along each direction in the three Cartesian planes. In these planes the slowest falls to 3.74 km/s, and the fastest reaches 8.92 km/s.

For error bars, the working above was repeated on 1,000 tensors. In each, every independent constant was shifted by a Gaussian draw with a standard deviation of 0.38 GPa. The noise in the pressure, 0.37 GPa, was drawn once for all the constants whose indices are both at most 3, and separately for each that has one such index. Half the range that holds the middle 68% of the results gives K = 89.1 ± 0.4 GPa, G = 68.3 ± 0.2 GPa, a Young's modulus of 163.3 ± 0.4 GPa, a Poisson's ratio of 0.195 ± 0.001, a longitudinal speed of 6.86 ± 0.01 km/s, a transverse speed of 4.225 ± 0.005 km/s and a Debye temperature of 625 ± 1 K. These leave out the uncertainty of Hill's mean itself, which the bounds put within ±11.5 GPa for K and ±3.2 GPa for G.

### Films

A film that is held to a substrate has an equal strain e in its plane and no stress on its faces. Its energy per volume is M e², where M is the plane's biaxial modulus, and its strain along the normal is proportional to e. The tensor gives these for the low-index planes:

| plane | biaxial modulus (GPa) | normal strain over e | energy at a misfit of 2% (meV/atom) |
| --- | --- | --- | --- |
| (1 0 0) | 214.4 | -0.52 | 5.9 |
| (0 1 0) | 177.6 | -0.42 | 4.9 |
| (0 0 1) | 157.8 | -0.41 | 4.3 |
| (1 1 0) | 187.8 | -0.44 | 5.1 |
| (1 0 1) | 158.5 | -0.49 | 4.3 |
| (1 0 −1) | 250.9 | -0.47 | 6.9 |
| (1 −1 0) | 201.5 | -0.52 | 5.5 |
| (0 1 1) | 150.8 | -0.41 | 4.1 |
| (0 1 −1) | 274.0 | -0.64 | 7.5 |
| (1 1 1) | 157.9 | -0.44 | 4.3 |
| (1 1 −1) | 289.5 | -0.49 | 7.9 |
| (1 −1 1) | 214.7 | -0.43 | 5.9 |
| (1 −1 −1) | 160.8 | -0.48 | 4.4 |

### How far to trust it

These are the constants of a perfect crystal at 0 K without vibrations. Warming usually softens a crystal, and pores soften a polycrystal much more. No error bar here covers the functional's own error.

## Ideal strength of Mg2SbP3O12, polymorph F1

The ideal strength is the highest stress that a perfect crystal bears before it gives way. A real one fails at its flaws far sooner, but the ideal strength sets the limit, and shows which bonds go first and whether shear or tension is the easier way to fail.

The values are for this polymorph's structure F2-1.

The settings and the unstrained structure are those of the elastic constants: VASP with plane waves up to 600 eV and r²SCAN+rVV10, in a cell of 36 atoms with a 3×3×3 k-mesh. There is no spin polarisation or spin–orbit coupling. A load is applied in steps, each to the last one's relaxed cell. One strain is imposed, and the other five and the atoms relax until those stresses match the unstrained cell's, to forces under 10 meV/Å, or 20 after eight points. A relaxation starts from a guess in the open learned potential PET-OMat, where that stays near the start. That guess could break a bond too soon, so where the stress falls by over 3% straight after its highest, the step is done again without it. A load ends once its stress has fallen by about 2% from its highest, or after twelve steps, or at a step that doesn't settle. So only the first peak is found, which may be a slip or a change of structure rather than a fracture. The first pull is across the most widely spaced planes. The shear slides the most widely spaced planes along their shortest repeat, in one sense only. The cell keeps whatever symmetry the load leaves it, so a weaker way of failing that breaks that symmetry, or needs a larger cell, would be missed. The numbers of k-points and of points in the Fourier grids stay as they were, so along a stretch the k-mesh gets finer and the grids coarser.

For each point the listings have VASP's last cycle, its energy in eV and its stress, and then the largest force. The stress is in kbar, in the order xx, yy, zz, xy, yz, zx, and is positive in compression. In the tables it is multiplied by −0.1 and resolved on the load. It is the true stress, and the strain is the engineering one. Normal stresses first have the finite basis's offset taken off, which is 0.254 GPa, with tension positive, times the unstrained volume over the cell's own. The unstrained cell keeps a stress of -0.034 -0.037 -0.034 -0.002 0.000 0.006 GPa, with tension positive and in the order xx, yy, zz, yz, xz, xy. Indices are the conventional cell's, and Cartesian directions refer to the frame that has x along a and y in the plane of a and b. The unstrained cell's last point was:

```
DAV:  14    -0.346802202789E+03   -0.56134E-08   -0.75942E-08  2384   0.465E-03
   1 F= -.34680220E+03 E0= -.34680220E+03  d E =-.394441E-18
  in kB      -2.20042    -2.17250    -2.19316    -0.06495     0.01739    -0.00333
```

Gaps are followed on the k-mesh alone, whose points are in the calculated cell's reciprocal vectors, so the true one may be smaller.

The levels, in eV, are:

```
on the mesh  k = 0.0000 -0.3333 0.3333  highest filled 3.3443  lowest empty 6.7214
on the mesh  k = 0.0000 0.0000 0.0000  highest filled 3.2967  lowest empty 6.4245
```

The gap is 6.4245 − 3.3443 = 3.0802 eV.

### The pull across (0 0 1)

In Cartesian axes the pull is along (0.00, 0.00, 1.00). Each step adds a strain of 4% to the last cell. Step 4, where the stress falls, started without a guess.

Step 1:

```
point 1
DAV:  11    -0.346422417308E+03   -0.53574E-06   -0.40714E-06  3840   0.229E-02
   1 F= -.34642242E+03 E0= -.34642242E+03  d E =-.372814E-24
  in kB      -0.33169     0.69327   -73.67245    -0.52680    -1.79425     0.39786
  largest force 62.8 meV/Å
point 2
DAV:   9    -0.346425717072E+03    0.18737E-06   -0.30208E-06  3280   0.305E-02
   1 F= -.34642572E+03 E0= -.34642572E+03  d E =-.354192E-26
  in kB      -2.42730    -2.36174   -75.11771    -0.05300    -0.01418     0.00359
  largest force 12.6 meV/Å
point 3
DAV:   9    -0.346425775544E+03    0.83804E-07   -0.13427E-06  3136   0.228E-02
   1 F= -.34642578E+03 E0= -.34642578E+03  d E =-.473655E-18
  in kB      -2.01609    -2.03272   -74.03903    -0.04617     0.12043    -0.03963
  largest force 14.9 meV/Å
point 4
DAV:   7    -0.346425826063E+03   -0.15351E-05   -0.47727E-06  4096   0.211E-02
   1 F= -.34642583E+03 E0= -.34642583E+03  d E =-.662789E-13
  in kB      -2.03652    -1.90840   -74.52308    -0.09937     0.06253    -0.00102
  largest force 6.8 meV/Å
```

The last point's cell, positions and forces are:

```
  volume of cell :      404.28
      direct lattice vectors                 reciprocal lattice vectors
     7.732622711  0.013664645 -0.048183734     0.129450102  0.070360634  0.040475384
    -3.731049773  6.896176050 -0.055207407     0.000225043  0.145749674  0.077449138
    -0.181885624 -4.049516376  7.621216190     0.000820055  0.001500640  0.132029586

 POSITION                                       TOTAL-FORCE (eV/Angst)
 -----------------------------------------------------------------------------------
     -0.29661     -0.15039      4.47758         0.001082     -0.001428     -0.001810
      3.75105      5.79551      1.93418        -0.000044      0.000121     -0.000893
      0.32957      2.06702      0.50595        -0.001983      0.001020      0.003002
      0.23199      2.93660      2.93525         0.001190     -0.000680      0.001713
      5.80115      0.57758      2.67964         0.002384      0.000243      0.000652
      1.98482      1.30111      2.24907        -0.001469     -0.000076     -0.001931
      5.73975     -1.80280      3.67275         0.000614      0.001957     -0.000429
      2.00515      3.67809      1.30930        -0.000607     -0.002150     -0.000604
     -0.15390      5.81804      1.80816         0.003179     -0.000584     -0.005516
     -0.30527      0.75029      7.08384        -0.002810      0.001211     -0.006048
      3.97359     -2.95772      5.70967        -0.003179      0.000584      0.005516
      4.12496      2.11003      0.43399         0.002810     -0.001211      0.006048
     -1.85158      6.48147      0.04868         0.001490      0.003018      0.000852
      5.67127     -3.62114      7.46914        -0.001490     -0.003018     -0.000852
     -1.88106      4.16435      1.11340        -0.000440      0.003095     -0.000932
      5.70075     -1.30402      6.40442         0.000440     -0.003095      0.000932
      3.49011      0.79331      7.01188         0.001983     -0.001020     -0.003002
      3.58769     -0.07628      4.58257        -0.001190      0.000680     -0.001713
      4.11630      3.01072      3.04025        -0.001082      0.001428      0.001810
      0.06864     -2.93518      5.58364         0.000044     -0.000121      0.000893
      1.83486      1.55921      5.26876         0.001469      0.000076      0.001931
     -1.98146      2.28274      4.83818        -0.002384     -0.000243     -0.000652
      1.81454     -0.81777      6.20852         0.000607      0.002150      0.000604
     -1.92007      4.66312      3.84508        -0.000614     -0.001957      0.000429
      3.83472      0.81847      2.68573        -0.000053      0.000159      0.000386
      0.00000      0.00000      0.00000         0.000000      0.000000     -0.000000
      3.77537     -2.01793      3.78652         0.000000      0.000000     -0.000000
     -0.01504      2.04185      4.83209         0.000053     -0.000159     -0.000386
      6.51082     -0.62583      3.19462        -0.000626     -0.000199     -0.000076
      1.15859      2.46309      1.82703         0.000134      0.000065      0.000588
     -1.02407      5.39765      0.63880         0.000117      0.000169     -0.000218
      4.84375     -2.53732      6.87902        -0.000117     -0.000169      0.000218
      2.66110      0.39723      5.69079        -0.000134     -0.000065     -0.000588
     -2.69113      3.48616      4.32320         0.000626      0.000199      0.000076
      3.93213      3.92182      1.22316         0.001318     -0.001098      0.001352
     -0.11244     -1.06150      6.29467        -0.001318      0.001098     -0.001352
 -----------------------------------------------------------------------------------
    total drift:                               -0.000000      0.000000     -0.000000
```

The levels, in eV, are:

```
on the mesh  k = 0.0000 -0.3333 0.3333  highest filled 3.0347  lowest empty 6.3320
on the mesh  k = 0.0000 0.0000 0.0000  highest filled 2.9720  lowest empty 6.0550
```

The gap is 6.0550 − 3.0347 = 3.0203 eV.

Step 2:

```
point 1
DAV:  11    -0.345443156442E+03   -0.67447E-06   -0.46047E-06  3976   0.260E-02
   1 F= -.34544316E+03 E0= -.34544316E+03  d E =-.771838E-20
  in kB       0.22747     2.18153  -123.55681    -0.16753    -1.53576     0.32113
  largest force 70.6 meV/Å
point 2
DAV:   9    -0.345450053169E+03    0.95359E-06   -0.11354E-05  4792   0.262E-02
   1 F= -.34545005E+03 E0= -.34545005E+03  d E =-.996969E-13
  in kB      -2.11056    -1.97028  -124.60583     0.02855    -0.01724    -0.03102
  largest force 18.2 meV/Å
point 3
DAV:   9    -0.345450593442E+03   -0.62639E-06   -0.13866E-05  5456   0.215E-02
   1 F= -.34545059E+03 E0= -.34545059E+03  d E =-.219526E-27
  in kB      -2.15391    -2.09930  -123.61365    -0.04928     0.12286    -0.06111
  largest force 5.3 meV/Å
```

The last point's cell, positions and forces are:

```
  volume of cell :      418.31
      direct lattice vectors                 reciprocal lattice vectors
     7.690014420  0.055481297 -0.108789699     0.130114050  0.070376757  0.041212693
    -3.673553232  6.883731015 -0.157082138     0.000031318  0.147048574  0.077206607
    -0.262159638 -4.201623880  8.002566549     0.001769431  0.003843138  0.127035657

 POSITION                                       TOTAL-FORCE (eV/Angst)
 -----------------------------------------------------------------------------------
     -0.36172     -0.23670      4.71186        -0.001853     -0.004071      0.001073
      3.74989      5.74475      1.97668        -0.000883      0.000340     -0.000578
      0.38448      2.03984      0.42998         0.001053      0.004027     -0.001613
      0.22219      2.88179      2.90113        -0.000403      0.000412      0.000323
      5.72096      0.50593      2.80422        -0.002267     -0.000258      0.000152
      2.00532      1.29855      2.23671         0.001203      0.000116      0.000648
      5.66552     -1.86436      3.81352        -0.000465      0.000475     -0.000016
      1.99898      3.67374      1.28827        -0.000997      0.000991     -0.001821
     -0.18183      5.78543      1.84892         0.001880      0.000704      0.001466
     -0.30343      0.54442      7.52017         0.000919      0.001403     -0.003614
      3.93613     -3.04784      5.88778        -0.001880     -0.000704     -0.001466
      4.05773      2.19317      0.21653        -0.000919     -0.001403      0.003614
     -1.82157      6.40168     -0.00325        -0.001666      0.004895     -0.001342
      5.57587     -3.66409      7.73995         0.001666     -0.004895      0.001342
     -1.85869      4.10839      1.10884         0.000309      0.001307     -0.000459
      5.61299     -1.37081      6.62786        -0.000309     -0.001307      0.000459
      3.36982      0.69774      7.30671        -0.001053     -0.004027      0.001613
      3.53211     -0.14420      4.83556         0.000403     -0.000412     -0.000323
      4.11602      2.97428      3.02484         0.001853      0.004071     -0.001073
      0.00441     -3.00716      5.76001         0.000883     -0.000340      0.000578
      1.74898      1.43904      5.49999        -0.001203     -0.000116     -0.000648
     -1.96666      2.23166      4.93247         0.002267      0.000258     -0.000152
      1.75532     -0.93615      6.44843         0.000997     -0.000991      0.001821
     -1.91122      4.60195      3.92317         0.000465     -0.000475      0.000016
      3.76216      0.77002      2.91349        -0.001628     -0.002959      0.001379
      0.00000      0.00000      0.00000        -0.000000      0.000000      0.000000
      3.71393     -2.07307      3.94689        -0.000000      0.000000      0.000000
     -0.00785      1.96756      4.82320         0.001628      0.002959     -0.001379
      6.44131     -0.68731      3.33984         0.001872     -0.001417      0.001016
      1.16087      2.43971      1.78003        -0.000536      0.000161     -0.000314
     -0.99255      5.34683      0.64113        -0.000908     -0.004743      0.001381
      4.74685     -2.60924      7.09556         0.000908      0.004743     -0.001381
      2.59343      0.29788      5.95666         0.000536     -0.000161      0.000314
     -2.68701      3.42490      4.39686        -0.001872      0.001417     -0.001016
      3.91979      3.91284      1.17576        -0.000337      0.002680     -0.002050
     -0.16549     -1.17525      6.56094         0.000337     -0.002680      0.002050
 -----------------------------------------------------------------------------------
    total drift:                                0.000000     -0.000000      0.000000
```

The levels, in eV, are:

```
on the mesh  k = 0.0000 -0.3333 0.3333  highest filled 2.6317  lowest empty 5.7971
on the mesh  k = 0.0000 0.0000 0.0000  highest filled 2.5530  lowest empty 5.5509
```

The gap is 5.5509 − 2.6317 = 2.9192 eV.

Step 3:

```
point 1
DAV:  11    -0.343963254129E+03   -0.28926E-06   -0.13584E-06  3440   0.204E-02
   1 F= -.34396325E+03 E0= -.34396325E+03  d E =-.179768E-32
  in kB       0.02141     1.99538  -164.20569     0.44416    -1.36951    -0.80228
  largest force 54.9 meV/Å
point 2
DAV:  10    -0.343970163692E+03    0.90808E-06   -0.10056E-06  3176   0.273E-02
   1 F= -.34397016E+03 E0= -.34397016E+03  d E =-.193765E-30
  in kB      -1.90917    -1.61488  -163.16083     0.03663     0.13377     0.02979
  largest force 13.9 meV/Å
point 3
DAV:   9    -0.343970292652E+03    0.11717E-05   -0.16772E-06  3064   0.215E-02
   1 F= -.34397029E+03 E0= -.34397029E+03  d E =-.141426E-22
  in kB      -2.14086    -2.06715  -162.65755    -0.06168     0.22614     0.12245
  largest force 6.0 meV/Å
```

The last point's cell, positions and forces are:

```
  volume of cell :      433.05
      direct lattice vectors                 reciprocal lattice vectors
     7.655199050  0.097039342 -0.136385823     0.130472680  0.070407045  0.041254952
    -3.620664284  6.870160571 -0.274147252    -0.000511222  0.148354645  0.076860871
    -0.306949909 -4.351817909  8.397712280     0.002102296  0.005986576  0.122259224

 POSITION                                       TOTAL-FORCE (eV/Angst)
 -----------------------------------------------------------------------------------
     -0.40664     -0.32642      4.94342         0.000217     -0.001157      0.001219
      3.76627      5.68336      2.05226         0.000711      0.003676     -0.002539
      0.43069      2.01604      0.39092        -0.001708      0.001528     -0.001331
      0.23398      2.82494      2.89937        -0.003871      0.000655      0.002160
      5.66055      0.42889      2.97106         0.000707      0.002939     -0.000625
      2.05118      1.29899      2.23177        -0.000622     -0.004380      0.003502
      5.61126     -1.93029      3.99428        -0.001284     -0.004621      0.001979
      2.00191      3.66943      1.28511        -0.002927      0.001241      0.000073
     -0.18621      5.73556      1.86155         0.004221      0.002013      0.000880
     -0.29596      0.35641      7.92137         0.005879      0.000505      0.001227
      3.91379     -3.12017      6.12562        -0.004221     -0.002013     -0.000880
      4.02355      2.25898      0.06581        -0.005879     -0.000505     -0.001227
     -1.80036      6.33373     -0.03318         0.001837      0.002262     -0.003723
      5.52794     -3.71835      8.02036        -0.001837     -0.002262      0.003723
     -1.83499      4.04945      1.08879         0.002905     -0.002742     -0.001093
      5.56257     -1.43407      6.89839        -0.002905      0.002742      0.001093
      3.29689      0.59934      7.59626         0.001708     -0.001528      0.001331
      3.49361     -0.20956      5.08781         0.003871     -0.000655     -0.002160
      4.13423      2.94180      3.04376        -0.000217      0.001157     -0.001219
     -0.03869     -3.06798      5.93492        -0.000711     -0.003676      0.002539
      1.67640      1.31639      5.75541         0.000622      0.004380     -0.003502
     -1.93297      2.18649      5.01612        -0.000707     -0.002939      0.000625
      1.72567     -1.05405      6.70207         0.002927     -0.001241     -0.000073
     -1.88367      4.54567      3.99290         0.001284      0.004621     -0.001979
      3.71448      0.72562      3.07651        -0.001176     -0.001499      0.000144
      0.00000      0.00000      0.00000        -0.000000     -0.000000     -0.000000
      3.67412     -2.12739      4.13066        -0.000000     -0.000000     -0.000000
      0.01310      1.88976      4.91067         0.001176      0.001499     -0.000144
      6.39050     -0.75134      3.52850         0.001744     -0.000201      0.000996
      1.17085      2.41136      1.75747         0.000318      0.000041     -0.001414
     -0.96524      5.29598      0.63225        -0.000075     -0.002657     -0.000910
      4.69283     -2.68060      7.35493         0.000075      0.002657      0.000910
      2.55673      0.20403      6.22971        -0.000318     -0.000041      0.001414
     -2.66291      3.36672      4.45868        -0.001744      0.000201     -0.000996
      3.91640      3.89655      1.16613         0.000944     -0.000500      0.000144
     -0.18882     -1.28117      6.82105        -0.000944      0.000500     -0.000144
 -----------------------------------------------------------------------------------
    total drift:                               -0.000000      0.000000     -0.000000
```

The levels, in eV, are:

```
on the mesh  k = 0.0000 -0.3333 0.3333  highest filled 2.2966  lowest empty 5.1722
on the mesh  k = 0.0000 0.0000 0.0000  highest filled 2.2168  lowest empty 4.9551
```

The gap is 4.9551 − 2.2966 = 2.6585 eV.

Step 4:

```
point 1
DAV:  10    -0.341696256355E+03    0.11354E-05   -0.77983E-07  3456   0.182E-02
   1 F= -.34169626E+03 E0= -.34169626E+03  d E =-.884385E-31
  in kB     -31.65887   -30.28833  -257.36153     5.21693   -17.64823    -6.09887
  largest force 1569.8 meV/Å
point 2
DAV:  12    -0.342161285139E+03   -0.14185E-05   -0.23181E-06  3488   0.202E-02
   1 F= -.34216129E+03 E0= -.34216129E+03  d E =-.953390E-16
  in kB      -3.49721    -0.99758  -171.12566     0.25038    -5.39719     6.55567
  largest force 697.6 meV/Å
point 3
DAV:  14    -0.342325813123E+03   -0.67505E-06   -0.52112E-07  3136   0.146E-02
   1 F= -.34232581E+03 E0= -.34232581E+03  d E =-.582458E-25
  in kB      -1.42300     2.53235  -135.23550    -1.38384    -6.49666     6.58421
  largest force 870.5 meV/Å
point 4
DAV:  13    -0.342424387357E+03   -0.17490E-05   -0.15359E-06  3128   0.274E-02
   1 F= -.34242439E+03 E0= -.34242439E+03  d E =-.260200E-25
  in kB       4.75611     7.30239  -122.48001    -5.05813    -0.04217    -4.28988
  largest force 1335.7 meV/Å
point 5
DAV:  14    -0.342542107218E+03    0.32894E-06   -0.72422E-07  3136   0.171E-02
   1 F= -.34254211E+03 E0= -.34254211E+03  d E =-.697718E-33
  in kB       3.71770     4.35534   -79.07752    -2.71412    -4.19012     2.44503
  largest force 658.4 meV/Å
point 6
DAV:  14    -0.342440247834E+03   -0.63002E-06   -0.58263E-07  3120   0.147E-02
   1 F= -.34244025E+03 E0= -.34244025E+03  d E =-.309870E-12
  in kB       3.04044    -2.83659   -75.90562     5.08294     6.78749    12.96844
  largest force 3068.0 meV/Å
point 7
DAV:  13    -0.342632865208E+03    0.17469E-05   -0.60475E-07  3120   0.175E-02
   1 F= -.34263287E+03 E0= -.34263287E+03  d E =-.293776E-13
  in kB       5.17565     4.83154   -86.51890    -1.04449     0.66017    -3.38234
  largest force 388.6 meV/Å
point 8
DAV:  11    -0.342684727785E+03   -0.10389E-05   -0.16098E-06  3176   0.227E-02
   1 F= -.34268473E+03 E0= -.34268473E+03  d E =-.114703E-28
  in kB       0.45469     2.23814   -86.24374    -0.03350    -1.34217    -0.56692
  largest force 112.6 meV/Å
point 9
DAV:  14    -0.342721895850E+03   -0.10595E-05   -0.11097E-06  3072   0.189E-02
   1 F= -.34272190E+03 E0= -.34272190E+03  d E =-.122487E-30
  in kB      -0.31480    -0.97654   -79.51005     1.31803     0.73608    -0.55234
  largest force 208.8 meV/Å
point 10
DAV:  13    -0.342729618918E+03   -0.33333E-06   -0.77685E-07  3136   0.179E-02
   1 F= -.34272962E+03 E0= -.34272962E+03  d E =-.664065E-35
  in kB      -2.50435    -0.88376   -65.07017    -0.79508     1.11694    -1.61804
  largest force 341.1 meV/Å
point 11
DAV:  10    -0.342741614856E+03   -0.97074E-06   -0.20298E-06  3416   0.197E-02
   1 F= -.34274161E+03 E0= -.34274161E+03  d E =-.158293E-26
  in kB      -3.60288    -2.68736   -69.15544     0.87705     1.05669    -1.23580
  largest force 120.2 meV/Å
point 12
DAV:  11    -0.342745316054E+03   -0.90895E-06   -0.62732E-07  3112   0.153E-02
   1 F= -.34274532E+03 E0= -.34274532E+03  d E =-.228597E-29
  in kB      -2.20746    -1.20056   -68.60704     0.62485     1.74826    -1.05634
  largest force 81.3 meV/Å
point 13
DAV:   9    -0.342746799514E+03   -0.13272E-05   -0.15293E-06  3104   0.239E-02
   1 F= -.34274680E+03 E0= -.34274680E+03  d E =-.242795E-29
  in kB      -1.80974    -1.40339   -67.87829    -0.15180     1.55900    -0.91246
  largest force 31.3 meV/Å
point 14
DAV:  10    -0.342747323077E+03   -0.15363E-05   -0.12116E-06  3032   0.253E-02
   1 F= -.34274732E+03 E0= -.34274732E+03  d E =-.349826E-29
  in kB      -1.84430    -1.90768   -67.63463     0.03290     1.31619    -1.07001
  largest force 31.8 meV/Å
point 15
DAV:   6    -0.342747454899E+03   -0.10928E-06   -0.52717E-06  3880   0.206E-02
   1 F= -.34274745E+03 E0= -.34274745E+03  d E =-.617496E-29
  in kB      -2.09339    -1.72736   -67.65457     0.02518     1.76108    -0.92465
  largest force 13.9 meV/Å
```

The last point's cell, positions and forces are:

```
  volume of cell :      463.36
      direct lattice vectors                 reciprocal lattice vectors
     7.696295692  0.160004524  0.064827231     0.128148720  0.069717139  0.039713281
    -3.601869637  7.041445791 -0.738656541    -0.003778236  0.148649837  0.081659718
    -0.097439974 -4.918378165  8.948695700    -0.001240219  0.011765022  0.118200911

 POSITION                                       TOTAL-FORCE (eV/Angst)
 -----------------------------------------------------------------------------------
     -0.37813     -0.45994      5.04224         0.000066     -0.003281      0.003378
      3.93775      5.54823      2.09232        -0.001476      0.000295      0.000129
      0.52158      1.74826      0.76734         0.000306      0.001160      0.002610
      0.48663      2.70429      3.12919         0.002209     -0.001152     -0.003521
      5.76483      0.19126      3.19754        -0.002128     -0.002939      0.003841
      2.35279      1.21091      2.44031         0.006172     -0.002396      0.003922
      5.71219     -2.07307      4.44582        -0.003040     -0.008274      0.005213
      2.16319      3.50439      1.42384         0.002708      0.001231      0.001483
     -0.16292      5.62436      1.70409        -0.000900     -0.003183     -0.000418
     -0.06296     -0.22778      8.35387        -0.000892      0.005516      0.004396
      4.15990     -3.34129      6.57077         0.000900      0.003183      0.000418
      4.05994      2.51085     -0.07901         0.000892     -0.005516     -0.004396
     -1.92840      6.17234     -0.10592         0.003656     -0.003222      0.004552
      5.92538     -3.88927      8.38079        -0.003656      0.003222     -0.004552
     -1.76242      3.87232      0.97922        -0.005740     -0.001981      0.003290
      5.75941     -1.58925      7.29565         0.005740      0.001981     -0.003290
      3.47540      0.53481      7.50753        -0.000306     -0.001160     -0.002610
      3.51035     -0.42121      5.14568        -0.002209      0.001152      0.003521
      4.37512      2.74302      3.23262        -0.000066      0.003281     -0.003378
      0.05924     -3.26515      6.18255         0.001476     -0.000295     -0.000129
      1.64419      1.07217      5.83455        -0.006172      0.002396     -0.003922
     -1.76784      2.09182      5.07733         0.002128      0.002939     -0.003841
      1.83379     -1.22132      6.85103        -0.002708     -0.001231     -0.001483
     -1.71520      4.35614      3.82905         0.003040      0.008274     -0.005213
      3.80152      0.38399      3.31952        -0.002470      0.001593     -0.001515
      0.00000      0.00000      0.00000         0.000000      0.000000     -0.000000
      3.79943     -2.37919      4.50676         0.000000      0.000000     -0.000000
      0.19547      1.89908      4.95535         0.002470     -0.001593      0.001515
      6.47492     -0.93486      3.87441         0.000230      0.008673     -0.010903
      1.34525      2.20740      1.94320        -0.004498     -0.001668      0.001122
     -1.00203      5.19195      0.51434        -0.004665      0.004980     -0.000241
      4.99902     -2.90888      7.76052         0.004665     -0.004980      0.000241
      2.65173      0.07567      6.33167         0.004498      0.001668     -0.001122
     -2.47794      3.21793      4.40046        -0.000230     -0.008673      0.010903
      4.08315      3.67544      1.49443        -0.000703      0.006148      0.000129
     -0.08616     -1.39237      6.78044         0.000703     -0.006148     -0.000129
 -----------------------------------------------------------------------------------
    total drift:                                0.000000     -0.000000      0.000000
```

The levels, in eV, are:

```
on the mesh  k = 0.0000 0.0000 0.3333  highest filled 1.8047  lowest empty 4.3167
on the mesh  k = 0.0000 0.0000 0.0000  highest filled 1.7761  lowest empty 4.0953
```

The gap is 4.0953 − 1.8047 = 2.2906 eV.

The table follows the longest of each kind of bond that the unstrained crystal has, which are the contacts within 1.2 times an atom's nearest distance and under 1 Å longer than the sum of the covalent radii, or else under 1.1 times that sum, counting only a cation's distances to anions. Together, the steps are:

| strain (%) | stress (GPa) | energy (meV/atom) | volume (Å³/atom) | space group | gap on the mesh (eV) | longest Mg–O (Å) | longest P–O (Å) | longest Sb–O (Å) |
| --- | --- | --- | --- | --- | --- | --- | --- | --- |
| 0.00 | -0.034 | 0.00 | 10.972 | P-1 | 3.080 | 2.314 | 1.614 | 2.020 |
| 4.00 | 7.204 | 10.45 | 11.230 | P-1 | 3.020 | 2.612 | 1.619 | 2.067 |
| 8.19 | 12.122 | 37.54 | 11.620 | P-1 | 2.919 | 3.064 | 1.624 | 2.135 |
| 12.58 | 16.034 | 78.66 | 12.029 | P-1 | 2.659 | 3.393 | 1.626 | 2.254 |
| 17.31 | 6.549 | 112.63 | 12.871 | P-1 | 2.291 | 4.017 | 1.623 | 3.470 |

In the relaxed steps the other five stresses stay within 0.172 GPa of the unstrained cell's. The first step's rise in stress over its strain is 180.9 GPa, where the elastic tensor, calculated separately, gives 218.9 for a very small one. The work of a step is the mean of stress times volume at its two ends, times its logarithmic strain, summed over the components. Up to step 3 that comes to 77.7 meV per atom, against a rise in energy of 78.7.

The highest stress is 16.03 GPa, at step 3, so the peak lies at a strain between 8.2 and 17.3%. If the curve bends downwards, no step rises by more than the one before it, so the peak is at most 2 × 16.034 − 12.122 = 19.95 GPa. The strength is then 16.03 to 19.95 GPa. At step 4 the bond that has stretched most in proportion, which need not be the longest, is Mg–O, from 2.31 Å at rest to 4.02.

### The shear on (0 0 1) along [1 0 0]

In Cartesian axes the plane's normal is (0.00, 0.00, 1.00), and the side that it faces slides along (1.00, 0.00, 0.00). Each step adds a strain of 5.3% to the last cell.

Step 1:

```
point 1
DAV:  10    -0.346570291075E+03   -0.49943E-06   -0.11171E-06  3456   0.242E-02
   1 F= -.34657029E+03 E0= -.34657029E+03  d E =-.141699E-12
  in kB      -2.42089    -2.76996    -2.02778    -0.14219    -0.29379   -35.25870
  largest force 39.0 meV/Å
point 2
DAV:   9    -0.346571069167E+03   -0.28678E-06   -0.22881E-06  3192   0.247E-02
   1 F= -.34657107E+03 E0= -.34657107E+03  d E =-.104435E-15
  in kB      -2.10935    -2.07168    -2.06396    -0.14508     0.08437   -35.53522
  largest force 14.9 meV/Å
point 3
DAV:   7    -0.346571100372E+03    0.22780E-06   -0.36059E-06  3464   0.227E-02
   1 F= -.34657110E+03 E0= -.34657110E+03  d E =-.588174E-27
  in kB      -2.29131    -2.26049    -2.33784    -0.05369     0.02899   -35.60397
  largest force 6.6 meV/Å
```

The last point's cell, positions and forces are:

```
  volume of cell :      393.65
      direct lattice vectors                 reciprocal lattice vectors
     7.796060943  0.013038623  0.000528156     0.128151727  0.069305237  0.033479913
    -3.762213680  6.946464584  0.021141110    -0.000245468  0.143585926  0.078612289
     0.252327721 -3.968959048  7.250120829    -0.000008620 -0.000423740  0.137697066

 POSITION                                       TOTAL-FORCE (eV/Angst)
 -----------------------------------------------------------------------------------
     -0.02774     -0.10817      4.22886         0.001136      0.002976      0.000118
      3.89358      5.87566      1.87430         0.002533      0.000548      0.000118
      0.33938      2.11306      0.58285        -0.000772     -0.001942     -0.000106
      0.39807      2.99801      2.96772        -0.003305      0.000050      0.000539
      6.02137      0.63878      2.58873         0.005804      0.003130     -0.000482
      2.11114      1.32805      2.21007        -0.002463     -0.003193      0.002265
      5.98901     -1.75323      3.55406        -0.002063      0.001299      0.003755
      2.10246      3.71527      1.31853         0.000680      0.000536      0.000584
     -0.04790      5.87201      1.74290         0.001927      0.003711     -0.000528
      0.06179      0.89799      6.66810         0.001940      0.002408     -0.002159
      4.33407     -2.88146      5.52889        -0.001927     -0.003711      0.000528
      4.22438      2.09255      0.60369        -0.001940     -0.002408      0.002159
     -1.85556      6.56949      0.11599         0.001626      0.003996     -0.002135
      6.14173     -3.57895      7.15580        -0.001626     -0.003996      0.002135
     -1.84765      4.22145      1.10345         0.001147      0.000355     -0.002039
      6.13383     -1.23091      6.16834        -0.001147     -0.000355      0.002039
      3.94680      0.87748      6.68894         0.000772      0.001942      0.000106
      3.88810     -0.00747      4.30407         0.003305     -0.000050     -0.000539
      4.31392      3.09872      3.04293        -0.001136     -0.002976     -0.000118
      0.39259     -2.88512      5.39749        -0.002533     -0.000548     -0.000118
      2.17504      1.66250      5.06172         0.002463      0.003193     -0.002265
     -1.73520      2.35177      4.68306        -0.005804     -0.003130      0.000482
      2.18371     -0.72473      5.95326        -0.000680     -0.000536     -0.000584
     -1.70283      4.74377      3.71773         0.002063     -0.001299     -0.003755
      4.03553      0.86571      2.45085        -0.000204     -0.000206     -0.000481
      0.00000      0.00000      0.00000        -0.000000     -0.000000      0.000000
      4.02419     -1.97796      3.62532        -0.000000     -0.000000      0.000000
      0.25064      2.12483      4.82094         0.000204      0.000206      0.000481
      6.74092     -0.56206      3.08367         0.000031      0.002291      0.001010
      1.26966      2.49226      1.83891        -0.000330     -0.001232     -0.001531
     -1.01536      5.47046      0.65121        -0.000250      0.001509      0.001273
      5.30154     -2.47991      6.62058         0.000250     -0.001509     -0.001273
      3.01652      0.49828      5.43289         0.000330      0.001232      0.001531
     -2.45475      3.55261      4.18812        -0.000031     -0.002291     -0.001010
      4.02488      3.97378      1.25308        -0.000572      0.001012      0.000319
      0.26129     -0.98324      6.01871         0.000572     -0.001012     -0.000319
 -----------------------------------------------------------------------------------
    total drift:                               -0.000000      0.000000     -0.000000
```

The levels, in eV, are:

```
on the mesh  k = 0.0000 -0.3333 0.3333  highest filled 3.4148  lowest empty 6.7244
on the mesh  k = 0.0000 0.0000 0.0000  highest filled 3.3646  lowest empty 6.4282
```

The gap is 6.4282 − 3.4148 = 3.0134 eV.

Step 2:

```
point 1
DAV:  10    -0.345866810755E+03    0.12751E-05   -0.21909E-06  3496   0.258E-02
   1 F= -.34586681E+03 E0= -.34586681E+03  d E =-.442554E-17
  in kB      -1.98377    -3.00382    -2.23496     0.07851    -0.70843   -71.91296
  largest force 40.6 meV/Å
point 2
DAV:   7    -0.345867572020E+03   -0.11931E-05   -0.51982E-06  4056   0.279E-02
   1 F= -.34586757E+03 E0= -.34586757E+03  d E =-.325026E-27
  in kB      -2.04677    -1.98161    -1.82704    -0.19562     0.06499   -72.12565
  largest force 8.8 meV/Å
```

The last point's cell, positions and forces are:

```
  volume of cell :      392.45
      direct lattice vectors                 reciprocal lattice vectors
     7.768612292  0.026757240  0.000528676     0.128484022  0.068890876  0.026700202
    -3.735776836  6.958968004  0.021656463    -0.000498536  0.143186634  0.078792783
     0.629871125 -3.978186111  7.233366689    -0.000007898 -0.000433731  0.138010356

 POSITION                                       TOTAL-FORCE (eV/Angst)
 -----------------------------------------------------------------------------------
      0.19662     -0.11367      4.20559        -0.000405      0.004574     -0.001372
      4.01046      5.89677      1.84895        -0.000855      0.002486      0.000599
      0.36825      2.12830      0.59742        -0.000669     -0.003403      0.000452
      0.52617      3.01010      2.99176        -0.000487     -0.000160     -0.001367
      6.16636      0.65473      2.59200         0.006714      0.005447     -0.001317
      2.19147      1.32989      2.19471        -0.004311     -0.000525     -0.000305
      6.15665     -1.74367      3.56146        -0.000292      0.003941     -0.001600
      2.15930      3.72963      1.31663        -0.000257     -0.000646      0.001626
      0.03903      5.89410      1.70824        -0.000894      0.004010     -0.001428
      0.43491      0.90556      6.61896        -0.000199      0.002078     -0.000268
      4.62368     -2.88656      5.54732         0.000894     -0.004010      0.001428
      4.22779      2.10198      0.63659         0.000199     -0.002078      0.000268
     -1.81296      6.59183      0.11100         0.002545      0.002941     -0.000410
      6.47566     -3.58429      7.14455        -0.002545     -0.002941      0.000410
     -1.77438      4.23246      1.09520        -0.000673      0.000710     -0.001032
      6.43709     -1.22492      6.16035         0.000673     -0.000710      0.001032
      4.29446      0.87924      6.65813         0.000669      0.003403     -0.000452
      4.13653     -0.00256      4.26379         0.000487      0.000160      0.001367
      4.46609      3.12121      3.04996         0.000405     -0.004574      0.001372
      0.65224     -2.88923      5.40660         0.000855     -0.002486     -0.000599
      2.47124      1.67765      5.06084         0.004311      0.000525      0.000305
     -1.50365      2.35281      4.66355        -0.006714     -0.005447      0.001317
      2.50340     -0.72210      5.93892         0.000257      0.000646     -0.001626
     -1.49394      4.75121      3.69409         0.000292     -0.003941      0.001600
      4.15092      0.87124      2.42385        -0.000284      0.000257     -0.000971
      0.00000      0.00000      0.00000        -0.000000     -0.000000      0.000000
      4.19924     -1.97571      3.61695        -0.000000     -0.000000      0.000000
      0.51179      2.13630      4.83170         0.000284     -0.000257      0.000971
      6.89367     -0.53868      3.09665         0.002724      0.000155     -0.000851
      1.33945      2.48939      1.82650        -0.004530     -0.005108      0.001269
     -0.96382      5.49878      0.64768        -0.001580      0.000023      0.001575
      5.62653     -2.49124      6.60787         0.001580     -0.000023     -0.001575
      3.32326      0.51815      5.42906         0.004530      0.005108     -0.001269
     -2.23096      3.54622      4.15891        -0.002724     -0.000155      0.000851
      4.07566      3.99214      1.25763        -0.001406     -0.000805     -0.001517
      0.58705     -0.98460      5.99792         0.001406      0.000805      0.001517
 -----------------------------------------------------------------------------------
    total drift:                               -0.000000      0.000000     -0.000000
```

The levels, in eV, are:

```
on the mesh  k = 0.0000 -0.3333 0.3333  highest filled 3.5071  lowest empty 6.6980
on the mesh  k = 0.0000 0.0000 0.0000  highest filled 3.4503  lowest empty 6.4076
```

The gap is 6.4076 − 3.5071 = 2.9005 eV.

Step 3:

```
point 1
DAV:  10    -0.344691173022E+03    0.11117E-05   -0.18534E-06  3472   0.255E-02
   1 F= -.34469117E+03 E0= -.34469117E+03  d E =-.892563E-19
  in kB      -2.21048    -3.22703    -1.45123    -0.61698    -0.12681  -107.58139
  largest force 41.7 meV/Å
point 2
DAV:   9    -0.344692665742E+03   -0.86480E-06   -0.87579E-06  4592   0.223E-02
   1 F= -.34469267E+03 E0= -.34469267E+03  d E =-.967354E-19
  in kB      -2.17692    -2.08913    -2.03804    -0.24358     0.05132  -107.70050
  largest force 7.1 meV/Å
```

The last point's cell, positions and forces are:

```
  volume of cell :      391.93
      direct lattice vectors                 reciprocal lattice vectors
     7.734959066  0.036375964  0.000473153     0.128960086  0.068439039  0.020038329
    -3.710133734  6.989219437  0.006173190    -0.000675699  0.142648775  0.079290705
     1.006532013 -4.012931518  7.228084048    -0.000007865 -0.000126310  0.138280219

 POSITION                                       TOTAL-FORCE (eV/Angst)
 -----------------------------------------------------------------------------------
      0.42001     -0.12931      4.18496        -0.000905     -0.000363     -0.002219
      4.11910      5.92183      1.80796        -0.003844      0.001544      0.000156
      0.39626      2.14680      0.60668        -0.002359     -0.002190      0.003526
      0.65798      3.02531      3.01384         0.001137     -0.002019     -0.000109
      6.31661      0.66127      2.59203         0.001873     -0.001078      0.003284
      2.26120      1.32951      2.17483        -0.005929     -0.001438      0.000727
      6.32271     -1.74655      3.57042         0.002652     -0.000156     -0.002817
      2.20910      3.74624      1.30678         0.000980     -0.000851     -0.002456
      0.11617      5.92994      1.65820        -0.000223      0.001376      0.000058
      0.80205      0.89451      6.56846        -0.002086     -0.000171     -0.002571
      4.91519     -2.91728      5.57653         0.000223     -0.001376     -0.000058
      4.22931      2.11816      0.66627         0.002086      0.000171      0.002571
     -1.77213      6.62126      0.08154         0.006473      0.002784      0.000733
      6.80349     -3.60859      7.15319        -0.006473     -0.002784     -0.000733
     -1.70077      4.25191      1.07831        -0.000397      0.002057     -0.001064
      6.73213     -1.23924      6.15642         0.000397     -0.002057      0.001064
      4.63509      0.86586      6.62805         0.002359      0.002190     -0.003526
      4.37338     -0.01265      4.22089        -0.001137      0.002019      0.000109
      4.61134      3.14197      3.04977         0.000905      0.000363      0.002219
      0.91226     -2.90917      5.42677         0.003844     -0.001544     -0.000156
      2.77016      1.68315      5.05990         0.005929      0.001438     -0.000727
     -1.28525      2.35139      4.64270        -0.001873      0.001078     -0.003284
      2.82226     -0.73357      5.92795        -0.000980      0.000851      0.002456
     -1.29135      4.75921      3.66431        -0.002652      0.000156      0.002817
      4.26146      0.86784      2.39951        -0.000562      0.002047     -0.000074
      0.00000      0.00000      0.00000        -0.000000     -0.000000      0.000000
      4.37075     -1.98828      3.61428        -0.000000     -0.000000      0.000000
      0.76990      2.14483      4.83522         0.000562     -0.002047      0.000074
      7.04612     -0.52793      3.10896        -0.000754      0.000388      0.000633
      1.40220      2.48765      1.80943         0.000789     -0.001715     -0.001134
     -0.91567      5.53572      0.62734         0.000873      0.001483      0.002266
      5.94703     -2.52305      6.60739        -0.000873     -0.001483     -0.002266
      3.62916      0.52501      5.42530        -0.000789      0.001715      0.001134
     -2.01476      3.54059      4.12577         0.000754     -0.000388     -0.000633
      4.12025      4.01403      1.25763         0.000878      0.003783      0.003418
      0.91111     -1.00136      5.97710        -0.000878     -0.003783     -0.003418
 -----------------------------------------------------------------------------------
    total drift:                               -0.000000      0.000000     -0.000000
```

The levels, in eV, are:

```
on the mesh  k = 0.0000 -0.3333 0.3333  highest filled 3.5980  lowest empty 6.6278
on the mesh  k = 0.0000 0.0000 0.0000  highest filled 3.5337  lowest empty 6.3482
```

The gap is 6.3482 − 3.5980 = 2.7502 eV.

Step 4:

```
point 1
DAV:  10    -0.343074393161E+03    0.77100E-07   -0.11517E-06  3456   0.243E-02
   1 F= -.34307439E+03 E0= -.34307439E+03  d E =-.772780E-26
  in kB      -2.53938    -2.85593    -1.00657    -0.36486     0.21448  -138.40393
  largest force 51.8 meV/Å
point 2
DAV:  10    -0.343077227345E+03   -0.90810E-06   -0.75972E-06  4552   0.260E-02
   1 F= -.34307723E+03 E0= -.34307723E+03  d E =-.268858E-27
  in kB      -2.36235    -2.32197    -2.08701    -0.21106    -0.07893  -139.41031
  largest force 13.3 meV/Å
point 3
DAV:   7    -0.343077492318E+03    0.12312E-05   -0.18359E-06  3240   0.206E-02
   1 F= -.34307749E+03 E0= -.34307749E+03  d E =-.378959E-16
  in kB      -2.13649    -2.08388    -2.17429    -0.08221     0.16696  -139.14074
  largest force 4.8 meV/Å
```

The last point's cell, positions and forces are:

```
  volume of cell :      392.30
      direct lattice vectors                 reciprocal lattice vectors
     7.699041350  0.035806009  0.000312252     0.129569507  0.067999818  0.013479372
    -3.693676835  7.042858024 -0.024124082    -0.000663251  0.141914323  0.080096762
     1.386268227 -4.074886887  7.231306781    -0.000007808  0.000470499  0.138554217

 POSITION                                       TOTAL-FORCE (eV/Angst)
 -----------------------------------------------------------------------------------
      0.64463     -0.15787      4.16230         0.002619     -0.000875      0.001229
      4.21328      5.95143      1.74910        -0.000835      0.000960     -0.002190
      0.41865      2.17004      0.61616        -0.002168      0.000858     -0.000648
      0.79697      3.04415      3.03813         0.002225      0.000703      0.003572
      6.47650      0.65468      2.59076         0.000549      0.002705      0.001168
      2.31455      1.32201      2.14971         0.001882     -0.002318     -0.001963
      6.49018     -1.76747      3.57862        -0.000966     -0.000051     -0.000823
      2.25172      3.76230      1.28761        -0.002670     -0.000333      0.000088
      0.17582      5.98303      1.58813         0.002009      0.002434     -0.000785
      1.15852      0.86613      6.50761         0.000461     -0.000453     -0.000836
      5.21581     -2.97925      5.61936        -0.002009     -0.002434      0.000785
      4.23311      2.13765      0.69988        -0.000461      0.000453      0.000836
     -1.73936      6.66345      0.02210        -0.000487      0.000767     -0.000867
      7.13099     -3.65967      7.18540         0.000487     -0.000767      0.000867
     -1.63344      4.28566      1.05055         0.000486      0.000764     -0.001130
      7.02507     -1.28188      6.15695        -0.000486     -0.000764      0.001130
      4.97298      0.83374      6.59133         0.002168     -0.000858      0.000648
      4.59466     -0.04037      4.16936        -0.002225     -0.000703     -0.003572
      4.74701      3.16165      3.04520        -0.002619      0.000875     -0.001229
      1.17835     -2.94765      5.45840         0.000835     -0.000960      0.002190
      3.07708      1.68176      5.05779        -0.001882      0.002318      0.001963
     -1.08487      2.34910      4.61673        -0.000549     -0.002705     -0.001168
      3.13992     -0.75852      5.91988         0.002670      0.000333     -0.000088
     -1.09854      4.77124      3.62887         0.000966      0.000051      0.000823
      4.36721      0.85067      2.37122         0.000178     -0.000328     -0.000222
      0.00000      0.00000      0.00000        -0.000000      0.000000      0.000000
      4.54265     -2.01954      3.61581        -0.000000      0.000000      0.000000
      1.02443      2.15311      4.83628        -0.000178      0.000328      0.000222
      7.20170     -0.53543      3.11752        -0.001304      0.000412      0.001687
      1.45578      2.48598      1.79071         0.001148     -0.000706     -0.003190
     -0.87824      5.58564      0.58468        -0.001538      0.000150      0.001450
      6.26987     -2.58186      6.62282         0.001538     -0.000150     -0.001450
      3.93586      0.51779      5.41678        -0.001148      0.000706      0.003190
     -1.81007      3.53921      4.08998         0.001304     -0.000412     -0.001687
      4.15770      4.03802      1.25760         0.003765     -0.002688     -0.001375
      1.23393     -1.03425      5.94990        -0.003765      0.002688      0.001375
 -----------------------------------------------------------------------------------
    total drift:                               -0.000000     -0.000000     -0.000000
```

The levels, in eV, are:

```
on the mesh  k = 0.0000 -0.3333 0.3333  highest filled 3.6800  lowest empty 6.5143
on the mesh  k = 0.0000 0.0000 0.0000  highest filled 3.6092  lowest empty 6.2501
```

The gap is 6.2501 − 3.6800 = 2.5701 eV.

Step 5:

```
point 1
DAV:  10    -0.341065160375E+03    0.37793E-06   -0.11438E-06  3456   0.232E-02
   1 F= -.34106516E+03 E0= -.34106516E+03  d E =-.178448E-22
  in kB       0.19342    -0.58805    -1.16332    -0.65494     0.81371  -148.38757
  largest force 103.4 meV/Å
point 2
DAV:  20    -0.341095038331E+03   -0.15869E-05   -0.15091E-05  4720   0.222E-02
   1 F= -.34109504E+03 E0= -.34109504E+03  d E =-.140825E-26
  in kB      -3.07296    -6.45386    -3.47556     0.60772    -1.29286  -155.48925
  largest force 124.6 meV/Å
point 3
DAV:   9    -0.341100324371E+03    0.13689E-05   -0.15823E-06  3328   0.257E-02
   1 F= -.34110032E+03 E0= -.34110032E+03  d E =-.173137E-21
  in kB      -2.85953    -3.68488    -2.61065     0.35646     0.09797  -156.43544
  largest force 57.0 meV/Å
point 4
DAV:  10    -0.341101835202E+03   -0.28728E-06   -0.31483E-06  3520   0.226E-02
   1 F= -.34110184E+03 E0= -.34110184E+03  d E =-.198054E-24
  in kB      -2.16902    -1.71823    -2.06754     0.33163     0.79886  -158.40334
  largest force 21.0 meV/Å
point 5
DAV:   6    -0.341102005309E+03    0.11745E-05   -0.56135E-06  4256   0.217E-02
   1 F= -.34110201E+03 E0= -.34110201E+03  d E =-.130153E-26
  in kB      -2.11247    -1.92548    -2.11534     0.16038     0.85872  -158.38819
  largest force 5.0 meV/Å
```

The last point's cell, positions and forces are:

```
  volume of cell :      395.84
      direct lattice vectors                 reciprocal lattice vectors
     7.678875270  0.047252794 -0.000093742     0.129816364  0.066810680  0.007009236
    -3.676499716  7.150887187 -0.069309851    -0.000861671  0.140188279  0.081352121
     1.762507803 -4.182790844  7.226571946    -0.000006580  0.001345409  0.139158534

 POSITION                                       TOTAL-FORCE (eV/Angst)
 -----------------------------------------------------------------------------------
      0.87795     -0.23164      4.10852         0.003898     -0.000642      0.001565
      4.29525      6.03129      1.65373         0.000800     -0.003805      0.000342
      0.44984      2.22436      0.64277         0.000135      0.000119     -0.005041
      0.99255      3.08288      3.07899         0.001668     -0.001193     -0.000814
      6.65767      0.65474      2.59296        -0.001818     -0.001182     -0.001191
      2.38122      1.32093      2.09384         0.002218      0.000391      0.003506
      6.65810     -1.78974      3.57487         0.000386     -0.000202     -0.001046
      2.30626      3.80245      1.25707         0.001859      0.000226      0.000446
      0.22561      6.06594      1.47606        -0.000101      0.000449      0.000474
      1.48310      0.81281      6.40643         0.001302      0.002133     -0.000178
      5.53928     -3.05059      5.68111         0.000101     -0.000449     -0.000474
      4.28178      2.20254      0.75073        -0.001302     -0.002133      0.000178
      0.05330      2.55449      7.14673        -0.001019      0.000201     -0.001887
      5.71159      0.46086      0.01044         0.001019     -0.000201      0.001887
     -1.57757      4.35575      1.01296         0.000765     -0.000800     -0.000182
      7.34246     -1.34040      6.14421        -0.000765      0.000800      0.000182
      5.31505      0.79099      6.51440        -0.000135     -0.000119      0.005041
      4.77233     -0.06753      4.07818        -0.001668      0.001193      0.000814
      4.88693      3.24699      3.04865        -0.003898      0.000642     -0.001565
      1.46964     -3.01594      5.50344        -0.000800      0.003805     -0.000342
      3.38366      1.69442      5.06333        -0.002218     -0.000391     -0.003506
     -0.89279      2.36061      4.56421         0.001818      0.001182      0.001191
      3.45863     -0.78710      5.90010        -0.001859     -0.000226     -0.000446
     -0.89322      4.80509      3.58230        -0.000386      0.000202      0.001046
      4.47761      0.79605      2.28889         0.000415      0.000696      0.001313
      0.00000      0.00000      0.00000        -0.000000     -0.000000      0.000000
      4.72069     -2.06777      3.61324        -0.000000     -0.000000      0.000000
      1.28727      2.21930      4.86828        -0.000415     -0.000696     -0.001313
      7.36885     -0.54816      3.11133        -0.003200     -0.002190      0.000886
      1.52516      2.50237      1.77375        -0.002195      0.003574      0.002385
     -0.85404      5.65911      0.50914        -0.000341     -0.000139      0.000430
      6.61892     -2.64376      6.64803         0.000341      0.000139     -0.000430
      4.23972      0.51298      5.38342         0.002195     -0.003574     -0.002385
     -1.60397      3.56351      4.04584         0.003200      0.002190     -0.000886
      4.20381      4.10182      1.27524         0.000676     -0.001332     -0.001173
      1.56107     -1.08647      5.88193        -0.000676      0.001332      0.001173
 -----------------------------------------------------------------------------------
    total drift:                                0.000000      0.000000     -0.000000
```

The levels, in eV, are:

```
on the mesh  k = 0.0000 -0.3333 0.3333  highest filled 3.6689  lowest empty 6.3126
on the mesh  k = 0.0000 0.0000 0.0000  highest filled 3.5853  lowest empty 6.0709
```

The gap is 6.0709 − 3.6689 = 2.4020 eV.

Step 6:

```
point 1
DAV:  10    -0.338470064354E+03   -0.20543E-06   -0.10857E-06  3472   0.202E-02
   1 F= -.33847006E+03 E0= -.33847006E+03  d E =-.259788E-22
  in kB     -20.74265    10.01902     2.79496    10.34071   -12.87798  -240.35498
  largest force 1880.0 meV/Å
point 2
DAV:  12    -0.339008676402E+03    0.68088E-07   -0.47685E-06  3888   0.209E-02
   1 F= -.33900868E+03 E0= -.33900868E+03  d E =-.256109E-29
  in kB       5.93905     4.44954     9.37657     1.40873    -6.01709  -156.48102
  largest force 794.1 meV/Å
point 3
DAV:  11    -0.339213693916E+03    0.10111E-05   -0.21951E-06  3472   0.258E-02
   1 F= -.33921369E+03 E0= -.33921369E+03  d E =-.149335E-18
  in kB       3.60082    -6.00822     9.70522    -0.98604    -7.12601  -128.29876
  largest force 765.9 meV/Å
point 4
DAV:  12    -0.339404714887E+03    0.21166E-07   -0.31831E-06  3560   0.242E-02
   1 F= -.33940471E+03 E0= -.33940471E+03  d E =-.997410E-19
  in kB      -5.39500   -18.04951    -6.95636    -6.48721    -3.09742  -112.17360
  largest force 1253.4 meV/Å
point 5
DAV:  10    -0.339442501246E+03   -0.28573E-06   -0.11418E-05  4848   0.230E-02
   1 F= -.33944250E+03 E0= -.33944250E+03  d E =-.596857E-26
  in kB      -1.77664   -25.12582    -3.09683    -2.50451    -0.77440   -84.11713
  largest force 1520.1 meV/Å
point 6
DAV:  11    -0.339360977997E+03    0.13995E-05   -0.26857E-06  3384   0.280E-02
   1 F= -.33936098E+03 E0= -.33936098E+03  d E =-.265765E-23
  in kB       4.06550    -4.62787     5.58024    11.85841     3.87826   -96.69192
  largest force 2945.8 meV/Å
point 7
DAV:  11    -0.339609051654E+03    0.41114E-06   -0.11834E-06  3200   0.175E-02
   1 F= -.33960905E+03 E0= -.33960905E+03  d E =-.438807E-26
  in kB      -2.21137   -15.63018    -5.10943     0.13693     0.23887  -100.44491
  largest force 578.3 meV/Å
point 8
DAV:  10    -0.339703801199E+03   -0.28458E-06   -0.84569E-06  4584   0.182E-02
   1 F= -.33970380E+03 E0= -.33970380E+03  d E =-.307426E-17
  in kB      -1.80324    -5.02605    -2.60307    -0.91334    -0.39516  -101.81177
  largest force 320.5 meV/Å
point 9
DAV:  13    -0.339721548185E+03    0.88540E-06   -0.25750E-06  3520   0.232E-02
   1 F= -.33972155E+03 E0= -.33972155E+03  d E =-.151383E-12
  in kB      -1.65726    -3.71355    -7.55699     2.16893    -0.40694  -100.10583
  largest force 404.2 meV/Å
point 10
DAV:  11    -0.339745149916E+03    0.13898E-05   -0.92280E-07  3144   0.192E-02
   1 F= -.33974515E+03 E0= -.33974515E+03  d E =-.228323E-16
  in kB       1.84206     0.15757    -1.28796    -2.77955     2.14087   -92.67422
  largest force 575.8 meV/Å
point 11
DAV:  11    -0.339741666301E+03    0.12318E-05   -0.10641E-06  3160   0.185E-02
   1 F= -.33974167E+03 E0= -.33974167E+03  d E =-.108230E-27
  in kB      -5.08274     4.57353    10.59111    -2.64687     2.39072   -90.22130
  largest force 474.3 meV/Å
point 12
DAV:  11    -0.339779807693E+03   -0.57332E-06   -0.97289E-07  3248   0.162E-02
   1 F= -.33977981E+03 E0= -.33977981E+03  d E =-.127299E-18
  in kB      -8.21688    -4.81654    -2.06968     0.47556    -2.86695   -95.72397
  largest force 353.2 meV/Å
point 13
DAV:  13    -0.339661214399E+03   -0.15844E-06   -0.12550E-06  3120   0.236E-02
   1 F= -.33966121E+03 E0= -.33966121E+03  d E =-.384384E-24
  in kB       9.07824     4.73881    10.77241     8.02905     3.77234  -107.88745
  largest force 1510.3 meV/Å
point 14
DAV:  13    -0.339813290083E+03    0.23883E-06   -0.12332E-06  3144   0.186E-02
   1 F= -.33981329E+03 E0= -.33981329E+03  d E =-.196348E-24
  in kB      -0.77582     0.00759     0.05732     0.58899    -1.40244   -97.65676
  largest force 126.5 meV/Å
point 15
DAV:  11    -0.339844640769E+03    0.11432E-05   -0.89201E-07  3120   0.180E-02
   1 F= -.33984464E+03 E0= -.33984464E+03  d E =-.515378E-19
  in kB      -0.70559    -2.29762     2.68085     0.46556     1.65756   -94.57234
  largest force 188.4 meV/Å
point 16
DAV:  11    -0.339883798330E+03    0.11721E-05   -0.82037E-07  3104   0.172E-02
   1 F= -.33988380E+03 E0= -.33988380E+03  d E =-.347714E-14
  in kB      -0.51622    -1.97386     3.65791     0.50483     2.01957   -90.52310
  largest force 296.6 meV/Å
point 17
DAV:  10    -0.339942368317E+03    0.57730E-06   -0.93320E-06  4856   0.269E-02
   1 F= -.33994237E+03 E0= -.33994237E+03  d E =-.672584E-37
  in kB      -3.81275    -2.55968     2.15997     1.13368     1.09708   -86.33424
  largest force 354.2 meV/Å
point 18
DAV:  10    -0.340010980955E+03    0.17742E-05   -0.95835E-06  4776   0.258E-02
   1 F= -.34001098E+03 E0= -.34001098E+03  d E =-.168038E-35
  in kB      -6.67166    -1.85982     0.42827    -0.37841     0.00278   -82.90572
  largest force 286.6 meV/Å
```

The last point's cell, positions and forces are:

```
  volume of cell :      440.65
      direct lattice vectors                 reciprocal lattice vectors
     7.882484432 -0.242310260 -0.002337070     0.129038486  0.070722995  0.002974277
    -4.049136693  7.404186592 -0.387247487     0.004381168  0.141732841  0.081798992
     2.363449105 -4.645444969  7.922560300     0.000252212  0.006948634  0.130220960

 POSITION                                       TOTAL-FORCE (eV/Angst)
 -----------------------------------------------------------------------------------
      0.97803     -0.29372      4.24823        -0.098118      0.052222     -0.160514
      4.29608      5.55476      1.76774         0.055228      0.049533      0.209382
      0.72622      1.85395      0.98971         0.088098      0.024059      0.123284
      1.38411      2.97534      3.22742        -0.048554      0.060885      0.057832
      6.84227     -0.00289      2.70148         0.034991     -0.104878     -0.030135
      2.80367      1.16299      2.37374         0.096655     -0.115466      0.059904
      7.00054     -2.17063      4.15498        -0.051404     -0.073980      0.025369
      2.69304      3.42563      1.20105         0.091982      0.036150      0.027505
      0.05181      6.20553      0.91373        -0.008429     -0.028767     -0.030507
      1.35998      0.70246      6.59959         0.061446     -0.070439      0.036822
      6.14499     -3.68910      6.61925         0.008429      0.028767      0.030507
      4.83682      1.81397      0.93339        -0.061446      0.070439     -0.036822
     -2.23032      6.87724     -0.03496        -0.096013      0.039845      0.041771
      8.42712     -4.36081      7.56793         0.096013     -0.039845     -0.041771
     -1.68291      4.44317      0.80882         0.092267      0.057927     -0.064807
      7.87971     -1.92674      6.72415        -0.092267     -0.057927      0.064807
      5.47057      0.66248      6.54327        -0.088098     -0.024059     -0.123284
      4.81269     -0.45890      4.30556         0.048554     -0.060885     -0.057832
      5.21876      2.81015      3.28474         0.098118     -0.052222      0.160514
      1.90071     -3.03833      5.76523        -0.055228     -0.049533     -0.209382
      3.39313      1.35345      5.15924        -0.096655      0.115466     -0.059904
     -0.64548      2.51932      4.83149        -0.034991      0.104878      0.030135
      3.50375     -0.90920      6.33193        -0.091982     -0.036150     -0.027505
     -0.80374      4.68706      3.37799         0.051404      0.073980     -0.025369
      4.63726      0.36377      2.47005        -0.032659      0.053914      0.020558
      0.00000      0.00000      0.00000        -0.000000      0.000000      0.000000
      5.12297     -2.44388      3.96011        -0.000000      0.000000      0.000000
      1.55954      2.15266      5.06292         0.032659     -0.053914     -0.020558
      7.64229     -1.08650      3.34100         0.039438      0.086168     -0.043618
      1.83033      2.22188      1.94331        -0.121920      0.006592     -0.098101
     -1.20730      5.83340      0.19051        -0.034556      0.002711      0.006256
      7.40410     -3.31697      7.34246         0.034556     -0.002711     -0.006256
      4.36646      0.29455      5.58966         0.121920     -0.006592      0.098101
     -1.44550      3.60293      4.19197        -0.039438     -0.086168      0.043618
      4.56006      3.62986      1.62761        -0.186578     -0.155396     -0.152216
      1.63674     -1.11343      5.90536         0.186578      0.155396      0.152216
 -----------------------------------------------------------------------------------
    total drift:                                0.000000     -0.000000      0.000000
```

The levels, in eV, are:

```
on the mesh  k = -0.3333 0.0000 0.3333  highest filled 2.6634  lowest empty 5.0760
on the mesh  k = 0.0000 0.0000 0.0000  highest filled 2.6584  lowest empty 4.6948
```

The gap is 4.6948 − 2.6634 = 2.0314 eV.

The table follows the longest of each kind of bond that the unstrained crystal has, which are the contacts within 1.2 times an atom's nearest distance and under 1 Å longer than the sum of the covalent radii, or else under 1.1 times that sum, counting only a cation's distances to anions. Together, the steps are:

| strain (%) | stress (GPa) | energy (meV/atom) | volume (Å³/atom) | space group | gap on the mesh (eV) | longest Mg–O (Å) | longest P–O (Å) | longest Sb–O (Å) |
| --- | --- | --- | --- | --- | --- | --- | --- | --- |
| 0.00 | 0.000 | 0.00 | 10.972 | P-1 | 3.080 | 2.314 | 1.614 | 2.020 |
| 5.32 | 3.560 | 6.42 | 10.935 | P-1 | 3.013 | 2.327 | 1.616 | 2.040 |
| 10.60 | 7.213 | 25.96 | 10.901 | P-1 | 2.901 | 2.357 | 1.616 | 2.068 |
| 15.84 | 10.770 | 58.60 | 10.887 | P-1 | 2.750 | 2.391 | 1.616 | 2.107 |
| 21.04 | 13.914 | 103.46 | 10.897 | P-1 | 2.570 | 2.437 | 1.617 | 2.164 |
| 26.26 | 15.839 | 158.34 | 10.996 | P-1 | 2.402 | 2.598 | 1.618 | 2.266 |
| 32.40 | 8.291 | 188.65 | 12.240 | P-1 | 2.031 | 3.109 | 1.657 | 3.737 |

At step 6 the atoms were still moving when the relaxation stopped, with a force of 287 meV/Å, so that row is no relaxed state. In the relaxed steps the other five stresses stay within 0.083 GPa of the unstrained cell's. The first step's rise in stress over its strain is 66.9 GPa, where the elastic tensor, calculated separately, gives 64.0 for a very small one. The work of a step is the mean of stress times volume at its two ends, times its logarithmic strain, summed over the components. Up to step 5 that comes to 157.6 meV per atom, against a rise in energy of 158.3.

The stress was at its highest in the last relaxed step, and the next step did not settle, so that stress, 15.84 GPa at a strain of 26.3%, is only a lower bound on this path's strength.

### All the loads

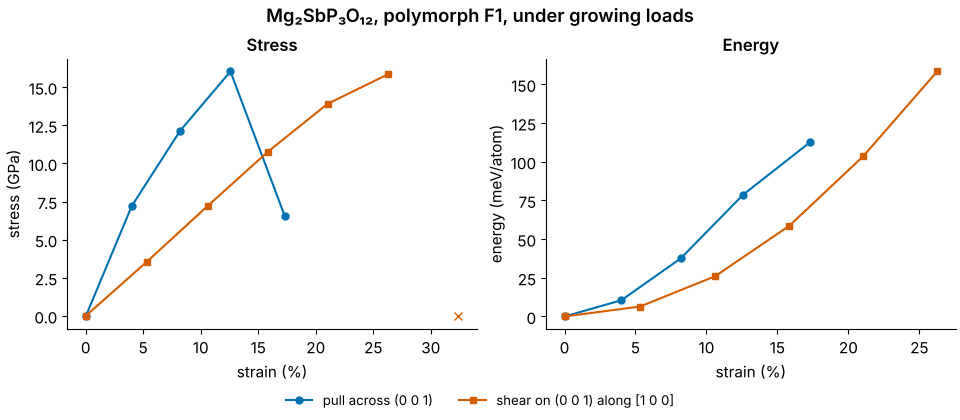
The stress (left) and the energy (right) of polymorph F1 along each load, with the other strains and the atoms relaxed at every step. A curve's peak, which lies near its highest point, is its ideal strength. A curve that ends without a peak gives only a lower bound on its strength. A cross at zero stress marks the strain of a further step, which isn't drawn since its atoms didn't settle.

In the shear on (0 0 1) along [1 0 0], the atoms were still moving when the last step stopped, with a force of 287 meV/Å. By then the volume had changed by +11.3% in that step, so the structure may have been changing into another. These strengths are for a perfect crystal at 0 K, with its symmetry kept, and along these loads alone. The weakest direction may be another, and vibrations and flaws would lower them all. Their ranges come from the steps' size alone, and leave out the k-mesh and the functional's error.

## Vibrations at the zone centre, in DFT: polymorph F1 of Mg2SbP3O12

The state of this polymorph that was run is F2-1.

### The relaxed cell

Frequencies are curvatures of the energy at its minimum, and a low one moves a lot with a small error in the structure. So the cell and the atoms were relaxed again with the settings that give the forces: r²SCAN+rVV10 in our DFT code, with projector-augmented waves up to 500 eV and a mesh of 4×4×3 k-points through Γ. All the runs here are without spin polarisation or spin–orbit coupling. Our DFT code's steps follow, between which the energy can also shift slightly as the basis follows the cell. The aim was forces under 0.004 eV/Å and stresses under 0.01 GPa.

| Step | Energy above the lowest (meV/atom) | Largest force component (eV/Å) | Pressure (GPa) |
| --- | --- | --- | --- |
| 1 | 0.089 | 0.0816 | 0.368 |
| 2 | 0.018 | 0.0120 | 0.191 |
| 3 | 0.004 | 0.0286 | 0.063 |
| 4 | 0.000 | 0.0072 | -0.006 |
| 5 | 0.000 | 0.0025 | -0.002 |

The volume went from 10.974 to 11.009 Å³ per atom. The total energy at rest is -1080.9448 eV per atom, which compares only with runs of the same build and settings. The space group is P-1 and the point group -1. The gap on this mesh is 3.13 eV. The primitive cell that it returned, averaged over that symmetry, has these vectors, as rows in Å. They fix the Cartesian axes x, y and z of every tensor below:

```
 7.8174   0.0008  -0.0004
-3.7837   6.9544  -0.0003
-0.1298  -3.9928   7.2902
```

| Atom | Fractional coordinates in the primitive cell |
| --- | --- |
| O1 | 0.96184 0.98281 0.74191 |
| O2 | 0.13894 0.33894 0.09774 |
| O3 | 0.46730 0.99106 0.75919 |
| O4 | 0.06025 0.63484 0.19502 |
| O5 | 0.59976 0.70771 0.14531 |
| O6 | 0.20821 0.34611 0.57669 |
| O7 | 0.53270 0.00894 0.24081 |
| O8 | 0.70914 0.34619 0.57578 |
| O9 | 0.63171 0.31939 0.08538 |
| O10 | 0.79179 0.65389 0.42331 |
| O11 | 0.26457 0.02532 0.98782 |
| O12 | 0.71851 0.95044 0.51239 |
| O13 | 0.28149 0.04956 0.48761 |
| O14 | 0.73543 0.97468 0.01218 |
| O15 | 0.59284 0.69417 0.65090 |
| O16 | 0.36829 0.68061 0.91462 |
| O17 | 0.29086 0.65381 0.42422 |
| O18 | 0.07273 0.63586 0.68015 |
| O19 | 0.92727 0.36414 0.31985 |
| O20 | 0.40024 0.29229 0.85469 |
| O21 | 0.93975 0.36516 0.80498 |
| O22 | 0.40716 0.30583 0.34910 |
| O23 | 0.86106 0.66106 0.90226 |
| O24 | 0.03816 0.01719 0.25809 |
| Mg1 | 0.00000 0.00000 0.00000 |
| Mg2 | 0.50000 0.00000 0.50000 |
| Mg3 | 0.83889 0.68049 0.15776 |
| Mg4 | 0.16111 0.31951 0.84224 |
| P1 | 0.76938 0.83464 0.58741 |
| P2 | 0.90112 0.50410 0.75251 |
| P3 | 0.42569 0.15667 0.92222 |
| P4 | 0.57431 0.84333 0.07778 |
| P5 | 0.09888 0.49590 0.24749 |
| P6 | 0.23062 0.16536 0.41259 |
| Sb1 | 0.66576 0.33230 0.32970 |
| Sb2 | 0.33424 0.66770 0.67030 |

### Displaced cells and force constants

Each atom that symmetry doesn't relate to an earlier one was moved by 0.015 Å, in as many directions as its site's symmetry needs, and in both senses unless symmetry turns one into the other. That takes 108 cells, where there would be 216 without symmetry. Our DFT code returned these energies in eV (at zero smearing) and forces along x, y and z in eV/Å, with the shifts in Å:

```
at rest; energy -38914.014169
O1 0.00004 0.00004 0.00036
O2 0.00003 0.00016 -0.00033
O3 -0.00015 -0.00043 0.00025
O4 -0.00019 0.00023 -0.00036
O5 0.00099 -0.00005 -0.00007
O6 0.00019 0.00006 -0.00055
O7 0.00015 0.00043 -0.00025
O8 0.00014 0.00007 0.00029
O9 0.00002 -0.00045 0.00020
O10 -0.00019 -0.00006 0.00055
O11 -0.00009 -0.00047 0.00008
O12 -0.00078 0.00033 0.00013
O13 0.00078 -0.00033 -0.00013
O14 0.00009 0.00047 -0.00008
O15 0.00044 0.00081 -0.00025
O16 -0.00002 0.00045 -0.00020
O17 -0.00014 -0.00007 -0.00029
O18 -0.00049 -0.00106 0.00029
O19 0.00049 0.00106 -0.00029
O20 -0.00099 0.00005 0.00007
O21 0.00019 -0.00023 0.00036
O22 -0.00044 -0.00081 0.00025
O23 -0.00003 -0.00016 0.00033
O24 -0.00004 -0.00004 -0.00036
Mg1 0.00000 0.00000 0.00000
Mg2 0.00000 0.00000 0.00000
Mg3 -0.00073 0.00129 -0.00061
Mg4 0.00073 -0.00129 0.00061
P1 0.00002 -0.00115 -0.00125
P2 0.00009 0.00101 -0.00251
P3 0.00103 0.00107 -0.00087
P4 -0.00103 -0.00107 0.00087
P5 -0.00009 -0.00101 0.00251
P6 -0.00002 0.00115 0.00125
Sb1 -0.00042 -0.00023 0.00085
Sb2 0.00042 0.00023 -0.00085

O1 moved by 0.01500 0.00000 0.00000; energy -38914.011635
O1 -0.33630 -0.09926 -0.28465
O2 -0.00367 0.00262 0.00630
O3 0.00700 -0.00347 -0.00544
O4 -0.00005 0.00022 0.00055
O5 0.00073 0.00102 0.00329
O6 0.00090 0.00621 0.00015
O7 0.00274 -0.00166 0.00019
O8 -0.00005 -0.00149 -0.00112
O9 0.00392 0.00033 0.00364
O10 -0.01102 -0.00177 -0.00530
O11 0.01377 -0.00042 0.00744
O12 0.02434 -0.00432 0.03644
O13 0.00341 0.00380 -0.00378
O14 0.00249 0.00370 -0.00505
O15 0.03668 0.03227 0.01346
O16 0.00231 0.00188 -0.00041
O17 0.00486 0.00154 0.00417
O18 0.00405 -0.00646 -0.00016
O19 0.00001 0.00053 0.00053
O20 0.01277 0.00448 0.00556
O21 0.00165 -0.00651 -0.00055
O22 -0.00072 0.00172 0.00210
O23 0.00004 -0.00444 0.00033
O24 -0.00181 -0.00029 0.00058
Mg1 0.00974 0.00364 -0.00462
Mg2 -0.01228 0.00277 0.00116
Mg3 0.00117 0.00078 -0.00265
Mg4 0.00959 -0.00682 0.00009
P1 0.26941 0.07051 0.22887
P2 -0.00046 0.00990 -0.00026
P3 -0.01683 0.00111 -0.00081
P4 -0.00450 -0.00200 0.00011
P5 -0.00015 -0.00235 -0.00310
P6 0.00384 -0.00608 0.00190
Sb1 -0.00136 0.00123 -0.00273
Sb2 -0.02621 -0.00291 0.00377

O1 moved by -0.01500 0.00000 0.00000; energy -38914.011585
O1 0.34607 0.10631 0.30450
O2 0.00371 -0.00232 -0.00700
O3 -0.00731 0.00264 0.00598
O4 -0.00036 0.00023 -0.00128
O5 0.00126 -0.00113 -0.00345
O6 -0.00054 -0.00618 -0.00128
O7 -0.00245 0.00255 -0.00072
O8 0.00033 0.00165 0.00172
O9 -0.00385 -0.00120 -0.00317
O10 0.01074 0.00190 0.00680
O11 -0.01380 -0.00057 -0.00711
O12 -0.02643 0.00538 -0.03741
O13 -0.00183 -0.00442 0.00347
O14 -0.00230 -0.00276 0.00493
O15 -0.03656 -0.03173 -0.01443
O16 -0.00235 -0.00098 0.00005
O17 -0.00518 -0.00168 -0.00482
O18 -0.00501 0.00422 0.00075
O19 0.00096 0.00160 -0.00112
O20 -0.01460 -0.00424 -0.00532
O21 -0.00125 0.00604 0.00129
O22 -0.00012 -0.00331 -0.00162
O23 -0.00012 0.00415 0.00031
O24 0.00173 0.00021 -0.00134
Mg1 -0.00974 -0.00357 0.00463
Mg2 0.01232 -0.00279 -0.00115
Mg3 -0.00265 0.00183 0.00142
Mg4 -0.00811 0.00425 0.00118
P1 -0.27841 -0.07934 -0.24942
P2 0.00068 -0.00783 -0.00483
P3 0.01893 0.00101 -0.00101
P4 0.00239 -0.00019 0.00165
P5 -0.00002 0.00037 0.00821
P6 -0.00386 0.00839 0.00065
Sb1 0.00055 -0.00187 0.00441
Sb2 0.02720 0.00340 -0.00550

O1 moved by -0.00717 0.01318 0.00000; energy -38914.013046
O1 0.07122 -0.13202 0.03230
O2 -0.00075 0.00085 0.00815
O3 -0.00136 -0.00274 0.00180
O4 -0.00204 0.00085 0.00056
O5 0.00173 0.00047 -0.00287
O6 0.00118 0.00641 -0.00118
O7 -0.00024 0.00234 -0.00228
O8 -0.00152 0.00393 -0.00006
O9 -0.00038 -0.00056 0.00303
O10 0.00757 0.00327 0.03334
O11 -0.00748 -0.00322 -0.00352
O12 -0.03857 -0.00525 -0.03752
O13 0.00110 -0.00005 -0.00078
O14 0.00291 0.00105 -0.00203
O15 0.03192 0.00476 0.00496
O16 -0.00008 0.00243 -0.00152
O17 -0.00066 -0.00172 0.00297
O18 -0.00661 0.00520 0.00020
O19 -0.00161 0.00085 0.00052
O20 0.00351 -0.00250 0.00179
O21 -0.01176 0.01608 0.00076
O22 0.00127 0.00119 -0.00055
O23 -0.00504 0.01237 -0.00106
O24 0.00059 0.00035 -0.00234
Mg1 -0.00364 0.01366 -0.00594
Mg2 0.00882 -0.00178 -0.00038
Mg3 -0.00130 0.00315 -0.00049
Mg4 -0.00353 0.02453 0.00538
P1 -0.06060 0.07479 -0.02863
P2 0.01022 -0.01666 -0.00371
P3 0.00279 0.00881 -0.00492
P4 -0.00118 -0.00431 0.00445
P5 0.00479 -0.00284 -0.00167
P6 -0.00263 -0.00104 0.00452
Sb1 0.00253 -0.01173 -0.00161
Sb2 -0.00116 -0.00094 -0.00169

O1 moved by 0.00717 -0.01318 0.00000; energy -38914.013054
O1 -0.07446 0.12851 -0.03646
O2 0.00082 -0.00053 -0.00874
O3 0.00110 0.00188 -0.00131
O4 0.00165 -0.00040 -0.00124
O5 0.00025 -0.00058 0.00275
O6 -0.00076 -0.00624 0.00004
O7 0.00054 -0.00148 0.00178
O8 0.00176 -0.00379 0.00056
O9 0.00045 -0.00033 -0.00257
O10 -0.00801 -0.00306 -0.03235
O11 0.00740 0.00229 0.00375
O12 0.03647 0.00589 0.03704
O13 0.00047 -0.00062 0.00052
O14 -0.00272 -0.00007 0.00183
O15 -0.03086 -0.00289 -0.00534
O16 0.00008 -0.00151 0.00114
O17 0.00041 0.00160 -0.00354
O18 0.00580 -0.00739 0.00033
O19 0.00256 0.00128 -0.00110
O20 -0.00547 0.00261 -0.00166
O21 0.01192 -0.01624 -0.00002
O22 -0.00212 -0.00276 0.00107
O23 0.00497 -0.01286 0.00181
O24 -0.00067 -0.00044 0.00163
Mg1 0.00361 -0.01372 0.00661
Mg2 -0.00887 0.00181 0.00039
Mg3 -0.00015 -0.00054 -0.00081
Mg4 0.00560 -0.02482 -0.00311
P1 0.06404 -0.07637 0.02975
P2 -0.01002 0.01873 -0.00117
P3 -0.00079 -0.00670 0.00315
P4 -0.00092 0.00215 -0.00273
P5 -0.00496 0.00082 0.00664
P6 0.00255 0.00333 -0.00199
Sb1 -0.00330 0.01111 0.00330
Sb2 0.00166 0.00132 0.00004

O1 moved by -0.00023 -0.00720 0.01315; energy -38914.011752
O1 -0.19860 -0.00175 -0.37277
O2 -0.00445 0.01023 0.01890
O3 0.00270 0.00129 -0.00328
O4 -0.00360 0.00165 0.00199
O5 0.00133 -0.00372 0.00491
O6 0.00060 -0.00462 -0.00185
O7 -0.00237 -0.00160 0.00601
O8 -0.00096 -0.00109 -0.00429
O9 0.00288 0.00330 0.00766
O10 -0.00079 0.03639 0.03337
O11 0.01454 0.00234 0.00477
O12 0.05287 0.00156 0.02801
O13 -0.00082 -0.00285 0.00193
O14 -0.01337 -0.01025 0.01027
O15 -0.01319 -0.00174 -0.01457
O16 -0.00098 -0.00148 -0.00114
O17 0.00182 0.00324 0.00365
O18 0.00190 -0.00230 -0.00186
O19 -0.00431 0.00039 0.00285
O20 0.00211 0.00264 -0.00120
O21 0.00290 -0.00423 -0.00342
O22 0.00231 0.00118 0.00110
O23 0.00413 -0.01216 -0.00042
O24 0.00096 -0.00172 0.00507
Mg1 -0.00107 -0.01261 0.02167
Mg2 -0.00981 0.00198 0.00067
Mg3 0.00116 0.00428 -0.00886
Mg4 0.00077 -0.01464 0.00950
P1 0.16244 0.00937 0.26493
P2 -0.00521 0.01049 0.00894
P3 -0.01036 -0.00796 0.00068
P4 0.00425 0.00936 -0.00689
P5 0.00901 -0.00357 -0.01028
P6 -0.00178 0.00463 -0.00286
Sb1 0.00411 -0.01681 -0.00749
Sb2 -0.00114 0.00077 0.00430

O1 moved by 0.00023 0.00720 -0.01315; energy -38914.011753
O1 0.20863 0.01135 0.37649
O2 0.00451 -0.00976 -0.01936
O3 -0.00297 -0.00217 0.00375
O4 0.00321 -0.00118 -0.00269
O5 0.00064 0.00358 -0.00503
O6 -0.00021 0.00480 0.00078
O7 0.00263 0.00246 -0.00648
O8 0.00124 0.00123 0.00489
O9 -0.00284 -0.00418 -0.00728
O10 0.00041 -0.03711 -0.03265
O11 -0.01455 -0.00329 -0.00454
O12 -0.05574 -0.00082 -0.02825
O13 0.00241 0.00220 -0.00219
O14 0.01329 0.01106 -0.01026
O15 0.01455 0.00367 0.01419
O16 0.00092 0.00236 0.00069
O17 -0.00207 -0.00339 -0.00416
O18 -0.00288 0.00018 0.00244
O19 0.00530 0.00174 -0.00342
O20 -0.00408 -0.00250 0.00130
O21 -0.00243 0.00368 0.00413
O22 -0.00322 -0.00280 -0.00056
O23 -0.00413 0.01166 0.00107
O24 -0.00102 0.00163 -0.00574
Mg1 0.00157 0.01053 -0.01732
Mg2 0.00979 -0.00197 -0.00069
Mg3 -0.00263 -0.00167 0.00762
Mg4 0.00078 0.01180 -0.00812
P1 -0.17181 -0.01842 -0.27471
P2 0.00529 -0.00841 -0.01390
P3 0.01236 0.01005 -0.00238
P4 -0.00627 -0.01143 0.00867
P5 -0.00919 0.00151 0.01525
P6 0.00174 -0.00237 0.00528
Sb1 -0.00492 0.01630 0.00913
Sb2 0.00172 -0.00031 -0.00595

O2 moved by 0.01500 0.00000 0.00000; energy -38914.011626
O1 -0.00366 -0.00285 -0.00637
O2 -0.33751 0.12775 0.27444
O3 0.00347 -0.00177 -0.00285
O4 0.02434 -0.02922 -0.02345
O5 0.00348 0.00664 -0.00024
O6 -0.00083 0.00055 -0.00110
O7 0.00059 0.00252 0.00141
O8 0.00243 0.00165 -0.00246
O9 0.00707 0.00133 0.00642
O10 0.00493 -0.00245 -0.00389
O11 0.01331 -0.00590 -0.00491
O12 -0.00107 0.00054 -0.00076
O13 0.00137 -0.00375 -0.00205
O14 0.00267 0.00841 0.00084
O15 0.00067 0.00081 -0.00111
O16 0.00039 0.00293 -0.00039
O17 -0.01105 0.00280 0.00475
O18 -0.00232 -0.00332 -0.00194
O19 0.03682 0.01356 -0.03194
O20 0.01301 -0.00094 -0.00658
O21 0.00048 -0.00247 0.00333
O22 0.00436 -0.00394 0.00412
O23 0.00114 -0.00223 0.00036
O24 0.00002 -0.00567 0.00123
Mg1 0.00857 0.00656 0.00055
Mg2 0.00048 -0.00064 0.00184
Mg3 -0.01221 0.00369 -0.00314
Mg4 0.01051 -0.00392 0.00378
P1 -0.00023 0.00073 0.00458
P2 -0.00067 0.00404 -0.00025
P3 -0.01653 0.00138 -0.00143
P4 0.00018 -0.01049 -0.00005
P5 0.27047 -0.11101 -0.21212
P6 0.00070 0.00787 -0.00147
Sb1 -0.02786 -0.00484 -0.00240
Sb2 0.00248 0.00166 0.00326

O2 moved by -0.01500 0.00000 0.00000; energy -38914.011576
O1 0.00372 0.00296 0.00715
O2 0.34737 -0.13587 -0.29370
O3 -0.00374 0.00088 0.00328
O4 -0.02525 0.03083 0.02334
O5 -0.00149 -0.00669 0.00009
O6 0.00120 -0.00042 0.00001
O7 -0.00029 -0.00169 -0.00194
O8 -0.00215 -0.00155 0.00314
O9 -0.00705 -0.00224 -0.00607
O10 -0.00535 0.00238 0.00504
O11 -0.01335 0.00481 0.00498
O12 -0.00051 0.00012 0.00103
O13 0.00018 0.00309 0.00181
O14 -0.00248 -0.00750 -0.00105
O15 0.00018 0.00080 0.00061
O16 -0.00043 -0.00203 -0.00001
O17 0.01087 -0.00304 -0.00578
O18 0.00137 0.00121 0.00253
O19 -0.03659 -0.01188 0.03246
O20 -0.01484 0.00108 0.00656
O21 -0.00005 0.00199 -0.00261
O22 -0.00520 0.00226 -0.00354
O23 -0.00119 0.00192 0.00029
O24 -0.00014 0.00564 -0.00199
Mg1 -0.00856 -0.00652 -0.00059
Mg2 -0.00048 0.00070 -0.00185
Mg3 0.01078 -0.00114 0.00193
Mg4 -0.00906 0.00129 -0.00260
P1 0.00028 -0.00307 -0.00719
P2 0.00079 -0.00200 -0.00482
P3 0.01862 0.00079 -0.00025
P4 -0.00226 0.00833 0.00187
P5 -0.27980 0.11699 0.23465
P6 -0.00065 -0.00555 0.00397
Sb1 0.02717 0.00441 0.00411
Sb2 -0.00163 -0.00129 -0.00484

O2 moved by -0.00717 0.01318 0.00000; energy -38914.011427
O1 0.00396 0.00332 0.01465
O2 0.28504 -0.26216 -0.26795
O3 -0.00345 0.00093 0.00600
O4 -0.06002 0.03226 0.03311
O5 0.00271 0.00254 -0.00080
O6 0.00134 -0.00181 -0.00255
O7 0.00103 0.00240 -0.00160
O8 -0.00207 0.00057 -0.00210
O9 -0.00454 -0.00410 -0.00224
O10 -0.00315 -0.00031 0.00497
O11 -0.01682 0.00257 0.00664
O12 0.00168 0.00003 0.00154
O13 -0.00158 0.00427 0.00028
O14 0.00976 0.00922 -0.00019
O15 0.00323 0.00213 0.00090
O16 0.00277 0.00510 -0.00061
O17 0.00659 -0.01047 0.02298
O18 -0.00174 -0.00059 0.00182
O19 0.00880 -0.00909 -0.00025
O20 -0.00641 -0.00234 0.00332
O21 -0.00408 0.00327 -0.00544
O22 -0.00553 0.00117 -0.00355
O23 -0.00240 0.00398 0.00023
O24 -0.00384 0.01314 -0.00728
Mg1 -0.00277 0.01515 0.00185
Mg2 -0.00157 -0.00281 -0.00269
Mg3 0.01313 -0.00355 0.00182
Mg4 -0.00403 0.01595 -0.01127
P1 -0.00487 -0.00553 -0.00875
P2 0.00506 -0.00310 -0.00053
P3 0.01511 0.00846 -0.00551
P4 -0.00744 -0.00988 0.00345
P5 -0.23476 0.18774 0.21507
P6 0.00463 -0.00470 0.01152
Sb1 0.00928 0.00311 0.00222
Sb2 -0.00303 0.00316 -0.00907

O2 moved by 0.00717 -0.01318 0.00000; energy -38914.011445
O1 -0.00391 -0.00321 -0.01397
O2 -0.27383 0.26344 0.25323
O3 0.00319 -0.00180 -0.00557
O4 0.05767 -0.03049 -0.03278
O5 -0.00077 -0.00269 0.00065
O6 -0.00099 0.00197 0.00149
O7 -0.00071 -0.00153 0.00110
O8 0.00238 -0.00042 0.00266
O9 0.00461 0.00319 0.00264
O10 0.00277 0.00015 -0.00385
O11 0.01692 -0.00364 -0.00662
O12 -0.00327 0.00063 -0.00128
O13 0.00319 -0.00493 -0.00050
O14 -0.00965 -0.00826 0.00002
O15 -0.00237 -0.00051 -0.00141
O16 -0.00280 -0.00421 0.00020
O17 -0.00675 0.01011 -0.02382
O18 0.00078 -0.00153 -0.00128
O19 -0.00730 0.01125 -0.00064
O20 0.00446 0.00250 -0.00320
O21 0.00446 -0.00374 0.00610
O22 0.00476 -0.00279 0.00412
O23 0.00236 -0.00433 0.00036
O24 0.00378 -0.01339 0.00669
Mg1 0.00294 -0.01858 -0.00323
Mg2 0.00155 0.00286 0.00268
Mg3 -0.01449 0.00615 -0.00300
Mg4 0.00575 -0.01875 0.01221
P1 0.00492 0.00321 0.00622
P2 -0.00492 0.00515 -0.00441
P3 -0.01313 -0.00639 0.00383
P4 0.00535 0.00777 -0.00171
P5 0.22426 -0.18776 -0.19470
P6 -0.00471 0.00694 -0.00917
Sb1 -0.01038 -0.00358 -0.00055
Sb2 0.00391 -0.00279 0.00750

O2 moved by -0.00023 -0.00720 0.01315; energy -38914.011890
O1 0.00474 0.01060 0.01990
O2 0.19502 -0.02188 -0.35392
O3 -0.00278 0.00348 0.00734
O4 0.01405 -0.00365 -0.01874
O5 -0.00065 -0.00309 -0.00179
O6 0.00002 -0.00203 0.00396
O7 0.00085 -0.00308 -0.00385
O8 0.00198 -0.00338 0.00968
O9 -0.00400 0.00078 -0.00556
O10 -0.00360 0.00618 0.00689
O11 -0.00394 0.00216 -0.00111
O12 0.00235 0.00095 0.00320
O13 0.00079 -0.00099 0.00148
O14 -0.00098 -0.00171 -0.00303
O15 0.00412 0.00265 0.00180
O16 -0.00138 -0.00560 0.00144
O17 -0.00278 0.02385 0.04540
O18 -0.00256 -0.00543 0.00523
O19 -0.05840 -0.00819 0.02413
O20 -0.01602 0.00367 0.00385
O21 0.01180 -0.01049 0.00974
O22 0.00412 -0.00165 0.00148
O23 0.00097 -0.00189 0.00089
O24 0.00204 -0.00721 0.00147
Mg1 -0.00068 -0.01378 0.00879
Mg2 -0.00151 -0.00510 -0.00197
Mg3 -0.00088 0.00258 0.00156
Mg4 0.00066 -0.01395 0.02341
P1 -0.00857 -0.00690 -0.01477
P2 -0.00652 0.01025 -0.01214
P3 0.01360 -0.00671 0.00179
P4 -0.00042 0.00679 0.00721
P5 -0.15201 0.03732 0.25155
P6 -0.00324 0.00399 -0.00501
Sb1 0.01738 0.00168 0.00396
Sb2 -0.00359 0.00980 -0.02424

O2 moved by 0.00023 0.00720 -0.01315; energy -38914.011885
O1 -0.00466 -0.01066 -0.01937
O2 -0.18715 0.01290 0.35209
O3 0.00248 -0.00434 -0.00681
O4 -0.01398 0.00376 0.01777
O5 0.00264 0.00299 0.00166
O6 0.00038 0.00214 -0.00511
O7 -0.00055 0.00391 0.00331
O8 -0.00173 0.00350 -0.00908
O9 0.00405 -0.00166 0.00595
O10 0.00323 -0.00624 -0.00582
O11 0.00376 -0.00313 0.00132
O12 -0.00392 -0.00029 -0.00296
O13 0.00077 0.00030 -0.00178
O14 0.00124 0.00276 0.00287
O15 -0.00325 -0.00104 -0.00232
O16 0.00138 0.00660 -0.00183
O17 0.00244 -0.02325 -0.04534
O18 0.00157 0.00333 -0.00467
O19 0.05831 0.01017 -0.02435
O20 0.01420 -0.00357 -0.00377
O21 -0.01160 0.01017 -0.00917
O22 -0.00497 0.00001 -0.00097
O23 -0.00105 0.00159 -0.00018
O24 -0.00210 0.00701 -0.00222
Mg1 0.00076 0.01400 -0.00900
Mg2 0.00154 0.00510 0.00201
Mg3 -0.00074 0.00002 -0.00282
Mg4 0.00159 0.01358 -0.02698
P1 0.00861 0.00463 0.01230
P2 0.00674 -0.00830 0.00708
P3 -0.01158 0.00891 -0.00359
P4 -0.00174 -0.00900 -0.00548
P5 0.14402 -0.03273 -0.24073
P6 0.00318 -0.00161 0.00760
Sb1 -0.01827 -0.00216 -0.00219
Sb2 0.00443 -0.00936 0.02256

O3 moved by 0.01500 0.00000 0.00000; energy -38914.012401
O1 0.00720 0.00254 0.00509
O2 0.00364 -0.00165 -0.00425
O3 -0.23475 0.06240 0.16512
O4 -0.00147 0.00061 -0.00184
O5 0.00183 -0.00397 -0.00133
O6 0.00156 -0.00352 -0.00177
O7 -0.00238 0.00194 0.00029
O8 0.00088 0.00122 0.00110
O9 -0.01093 -0.00016 -0.00261
O10 0.00477 -0.00218 -0.00505
O11 0.02825 0.00468 -0.03755
O12 0.01305 0.00190 -0.00775
O13 0.00258 -0.00329 0.00330
O14 0.00407 -0.00481 0.00710
O15 0.02120 -0.00689 -0.01010
O16 -0.00097 -0.00526 0.00325
O17 -0.00824 -0.00391 -0.01203
O18 0.00191 0.00889 0.00120
O19 -0.00079 0.00051 -0.00105
O20 0.02185 -0.02990 -0.01854
O21 0.00069 0.00421 0.00031
O22 -0.00094 -0.00289 -0.00375
O23 0.00042 0.00106 0.00180
O24 0.00255 0.00092 -0.00262
Mg1 -0.01341 -0.00153 -0.00173
Mg2 0.01042 -0.00545 0.00214
Mg3 -0.00090 0.00186 0.00188
Mg4 -0.00941 0.00041 -0.00116
P1 -0.02154 -0.00825 0.00127
P2 -0.00033 -0.00610 -0.00306
P3 0.14883 -0.02631 -0.09047
P4 0.00159 0.00466 -0.00559
P5 0.00274 0.00159 0.00907
P6 -0.00372 0.00401 0.00500
Sb1 0.00314 0.00130 0.00868
Sb2 0.02662 0.01135 -0.00434

O3 moved by -0.01500 0.00000 0.00000; energy -38914.012378
O1 -0.00711 -0.00244 -0.00436
O2 -0.00358 0.00198 0.00361
O3 0.23982 -0.06799 -0.17503
O4 0.00108 -0.00015 0.00113
O5 0.00014 0.00383 0.00119
O6 -0.00119 0.00369 0.00067
O7 0.00268 -0.00108 -0.00078
O8 -0.00060 -0.00110 -0.00051
O9 0.01107 -0.00080 0.00277
O10 -0.00511 0.00205 0.00608
O11 -0.02902 -0.00605 0.03899
O12 -0.01446 -0.00116 0.00781
O13 -0.00100 0.00265 -0.00358
O14 -0.00385 0.00567 -0.00715
O15 -0.01974 0.00820 0.00935
O16 0.00090 0.00613 -0.00357
O17 0.00789 0.00387 0.01144
O18 -0.00301 -0.01116 -0.00067
O19 0.00177 0.00162 0.00046
O20 -0.02434 0.03109 0.01912
O21 -0.00031 -0.00467 0.00041
O22 0.00008 0.00128 0.00427
O23 -0.00046 -0.00140 -0.00116
O24 -0.00263 -0.00102 0.00192
Mg1 0.01343 0.00152 0.00172
Mg2 -0.01041 0.00545 -0.00222
Mg3 -0.00057 0.00076 -0.00310
Mg4 0.01088 -0.00302 0.00235
P1 0.02155 0.00584 -0.00371
P2 0.00048 0.00814 -0.00193
P3 -0.15175 0.03243 0.09790
P4 -0.00361 -0.00675 0.00734
P5 -0.00296 -0.00363 -0.00411
P6 0.00367 -0.00167 -0.00251
Sb1 -0.00399 -0.00181 -0.00691
Sb2 -0.02574 -0.01029 0.00276

O3 moved by -0.00717 0.01318 0.00000; energy -38914.011633
O1 -0.00602 -0.00489 -0.00226
O2 -0.00283 0.00172 0.00582
O3 0.17320 -0.28940 -0.17436
O4 0.00326 0.00004 0.00171
O5 -0.00335 0.00502 -0.00101
O6 -0.00366 0.01030 0.00330
O7 0.00266 -0.00279 -0.00354
O8 0.00360 0.00636 0.00036
O9 0.00700 -0.00337 0.03685
O10 -0.00523 0.00141 0.00953
O11 0.00326 -0.01505 0.00538
O12 -0.00433 -0.00508 0.00312
O13 -0.00581 0.00578 -0.00720
O14 -0.00459 0.00235 -0.00694
O15 -0.02091 0.00070 0.01062
O16 -0.00480 0.01349 -0.00957
O17 0.00871 0.00568 0.02002
O18 0.01119 0.01361 -0.00385
O19 0.00528 0.00306 0.00141
O20 -0.06292 0.04195 0.03286
O21 0.00301 0.00416 -0.00046
O22 -0.00264 0.00019 0.00338
O23 0.00160 0.00222 -0.00219
O24 -0.00311 0.00041 -0.00088
Mg1 0.00683 0.00142 0.00088
Mg2 -0.00814 0.01194 0.00365
Mg3 -0.00165 -0.00291 -0.00341
Mg4 0.01454 -0.00611 0.00125
P1 0.01888 0.01849 -0.00844
P2 -0.00908 -0.01428 0.00484
P3 -0.09516 0.10596 0.05951
P4 0.00513 -0.00063 0.01808
P5 -0.01028 -0.00761 -0.00902
P6 0.00764 -0.00549 -0.00021
Sb1 -0.00517 0.00456 -0.01447
Sb2 -0.01615 0.09676 0.02525

O3 moved by 0.00717 -0.01318 0.00000; energy -38914.011618
O1 0.00619 0.00504 0.00303
O2 0.00294 -0.00147 -0.00653
O3 -0.16816 0.29712 0.17172
O4 -0.00371 0.00042 -0.00247
O5 0.00541 -0.00520 0.00093
O6 0.00407 -0.01021 -0.00445
O7 -0.00241 0.00371 0.00310
O8 -0.00334 -0.00625 0.00019
O9 -0.00693 0.00215 -0.03675
O10 0.00494 -0.00150 -0.00857
O11 -0.00279 0.01416 -0.00568
O12 0.00267 0.00587 -0.00282
O13 0.00736 -0.00644 0.00688
O14 0.00489 -0.00140 0.00692
O15 0.02286 0.00075 -0.01155
O16 0.00490 -0.01307 0.00970
O17 -0.00919 -0.00570 -0.02110
O18 -0.01257 -0.01587 0.00442
O19 -0.00434 -0.00095 -0.00202
O20 0.05925 -0.04034 -0.03183
O21 -0.00266 -0.00467 0.00117
O22 0.00179 -0.00181 -0.00296
O23 -0.00167 -0.00254 0.00290
O24 0.00306 -0.00048 0.00009
Mg1 -0.00706 -0.00146 -0.00091
Mg2 0.00830 -0.01188 -0.00412
Mg3 0.00018 0.00556 0.00220
Mg4 -0.01315 0.00363 -0.00006
P1 -0.01909 -0.02129 0.00610
P2 0.00929 0.01645 -0.00991
P3 0.09173 -0.10166 -0.05301
P4 -0.00737 -0.00162 -0.01668
P5 0.01017 0.00568 0.01416
P6 -0.00777 0.00786 0.00285
Sb1 0.00442 -0.00511 0.01646
Sb2 0.01779 -0.10745 -0.03142

O3 moved by -0.00023 -0.00720 0.01315; energy -38914.012391
O1 -0.00361 0.00088 -0.00375
O2 -0.00208 0.00411 0.00675
O3 0.12400 0.04711 -0.24233
O4 0.00353 0.00000 0.00320
O5 0.00180 -0.00132 0.00254
O6 0.00094 -0.00159 -0.00159
O7 -0.00006 -0.00127 0.00489
O8 -0.00097 -0.00398 0.00070
O9 0.00054 0.01848 0.03299
O10 -0.00317 0.00394 0.00710
O11 -0.05280 0.00102 0.03063
O12 -0.01670 0.00241 0.00518
O13 0.01038 -0.01005 0.00718
O14 0.00504 -0.00250 0.00360
O15 -0.01003 0.00584 -0.00054
O16 0.00285 -0.00862 -0.00016
O17 0.00858 0.01752 0.03289
O18 -0.00024 -0.00280 -0.00312
O19 0.00568 0.00408 0.00161
O20 0.00972 -0.00139 -0.01482
O21 -0.00082 -0.00255 -0.00110
O22 -0.00251 -0.00410 0.00560
O23 0.00043 -0.00235 -0.00256
O24 0.00132 -0.00236 0.00578
Mg1 0.00941 0.00049 0.00137
Mg2 0.00169 0.00228 0.00183
Mg3 -0.00248 -0.00225 -0.00292
Mg4 0.00254 0.00058 0.00310
P1 0.01336 -0.00683 0.00042
P2 0.00111 0.00729 0.00222
P3 -0.07767 -0.02363 0.14028
P4 -0.00412 0.00169 -0.00807
P5 -0.01328 -0.00716 -0.01395
P6 -0.00328 0.00906 -0.00677
Sb1 -0.00474 0.00479 -0.01935
Sb2 -0.00432 -0.04679 0.02111

O3 moved by 0.00023 0.00720 -0.01315; energy -38914.012368
O1 0.00369 -0.00082 0.00448
O2 0.00214 -0.00378 -0.00745
O3 -0.11899 -0.05423 0.24194
O4 -0.00392 0.00047 -0.00392
O5 0.00016 0.00119 -0.00271
O6 -0.00059 0.00178 0.00054
O7 0.00037 0.00213 -0.00544
O8 0.00129 0.00419 -0.00009
O9 -0.00051 -0.01888 -0.03211
O10 0.00278 -0.00408 -0.00596
O11 0.05121 -0.00213 -0.02980
O12 0.01534 -0.00177 -0.00500
O13 -0.00899 0.00954 -0.00758
O14 -0.00478 0.00340 -0.00373
O15 0.01085 -0.00433 0.00016
O16 -0.00287 0.00935 -0.00031
O17 -0.00891 -0.01797 -0.03401
O18 -0.00063 0.00085 0.00366
O19 -0.00471 -0.00196 -0.00219
O20 -0.01163 0.00139 0.01480
O21 0.00122 0.00213 0.00180
O22 0.00164 0.00252 -0.00510
O23 -0.00047 0.00203 0.00319
O24 -0.00142 0.00228 -0.00652
Mg1 -0.00941 -0.00049 -0.00135
Mg2 -0.00133 -0.00081 -0.00446
Mg3 0.00103 0.00483 0.00172
Mg4 -0.00111 -0.00318 -0.00189
P1 -0.01332 0.00470 -0.00299
P2 -0.00102 -0.00541 -0.00718
P3 0.07529 0.02950 -0.13820
P4 0.00206 -0.00374 0.00990
P5 0.01311 0.00513 0.01897
P6 0.00328 -0.00681 0.00924
Sb1 0.00391 -0.00528 0.02101
Sb2 0.00523 0.04825 -0.02337

O4 moved by 0.01500 0.00000 0.00000; energy -38914.010984
O1 0.00019 -0.00196 -0.00462
O2 0.02497 -0.05391 -0.01340
O3 -0.00142 0.00285 0.00627
O4 -0.42432 0.37439 -0.12195
O5 0.00751 -0.00099 0.00067
O6 0.00148 -0.00489 -0.00323
O7 0.00066 0.00396 0.00053
O8 -0.00049 0.00105 0.00187
O9 0.01326 0.01333 0.00911
O10 0.01420 0.00418 -0.01600
O11 0.00496 0.00029 0.00117
O12 0.00257 0.00021 -0.00054
O13 -0.00311 -0.00125 -0.00217
O14 -0.00042 -0.00069 0.00040
O15 0.00985 0.00352 -0.00150
O16 0.00091 0.00167 -0.00132
O17 0.02400 -0.02589 0.05206
O18 -0.00652 -0.00522 0.00318
O19 -0.01821 0.01265 -0.00458
O20 0.00255 -0.00030 0.00087
O21 -0.00467 0.00051 0.00215
O22 0.00177 -0.00077 -0.00043
O23 0.00023 -0.00486 0.01102
O24 0.00139 -0.01266 -0.00422
Mg1 -0.00167 0.01331 0.00285
Mg2 -0.00163 -0.00756 -0.00448
Mg3 0.06942 -0.01129 0.00839
Mg4 -0.00033 -0.00369 0.01084
P1 -0.00974 0.00211 0.01078
P2 0.00727 0.00230 -0.01173
P3 -0.00600 -0.00191 -0.01308
P4 -0.00527 -0.00185 -0.00092
P5 0.29683 -0.29619 0.08496
P6 0.00165 0.00824 0.01080
Sb1 -0.00237 -0.01722 0.00547
Sb2 0.00047 0.00852 -0.01922

O4 moved by -0.01500 0.00000 0.00000; energy -38914.010982
O1 -0.00012 0.00207 0.00535
O2 -0.02463 0.05306 0.01233
O3 0.00112 -0.00369 -0.00576
O4 0.42535 -0.35684 0.11642
O5 -0.00561 0.00092 -0.00083
O6 -0.00111 0.00496 0.00213
O7 -0.00035 -0.00304 -0.00100
O8 0.00080 -0.00093 -0.00134
O9 -0.01338 -0.01449 -0.00880
O10 -0.01479 -0.00446 0.01737
O11 -0.00516 -0.00125 -0.00102
O12 -0.00415 0.00047 0.00080
O13 0.00473 0.00049 0.00186
O14 0.00057 0.00166 -0.00053
O15 -0.00898 -0.00190 0.00102
O16 -0.00097 -0.00076 0.00091
O17 -0.02408 0.02532 -0.05181
O18 0.00551 0.00306 -0.00262
O19 0.01932 -0.00968 0.00368
O20 -0.00453 0.00041 -0.00073
O21 0.00510 -0.00100 -0.00135
O22 -0.00264 -0.00085 0.00095
O23 -0.00030 0.00457 -0.01051
O24 -0.00152 0.01272 0.00355
Mg1 0.00170 -0.01336 -0.00286
Mg2 0.00166 0.00756 0.00450
Mg3 -0.07853 0.01622 -0.01096
Mg4 0.00185 0.00109 -0.00965
P1 0.00980 -0.00450 -0.01331
P2 -0.00719 -0.00017 0.00684
P3 0.00808 0.00403 0.01138
P4 0.00324 -0.00039 0.00265
P5 -0.29058 0.27583 -0.07402
P6 -0.00177 -0.00594 -0.00839
Sb1 0.00110 0.01687 -0.00382
Sb2 0.00043 -0.00806 0.01758

O4 moved by -0.00717 0.01318 0.00000; energy -38914.007974
O1 -0.00005 0.00162 0.00447
O2 -0.03750 0.04215 0.01071
O3 0.00080 -0.00200 -0.00285
O4 0.50587 -0.65322 0.17837
O5 -0.00384 0.00075 -0.00063
O6 -0.00317 0.00619 0.00285
O7 0.00380 0.00526 0.00068
O8 0.00194 0.00096 -0.00524
O9 -0.00001 -0.00620 0.00051
O10 -0.00518 -0.00696 0.00751
O11 -0.00294 0.00201 -0.00022
O12 -0.00243 -0.00049 0.00036
O13 0.00159 0.01326 0.01275
O14 0.00149 0.00445 0.00041
O15 -0.00433 0.00037 -0.00022
O16 0.00159 0.00151 -0.00116
O17 -0.01918 0.00852 -0.03505
O18 0.00343 0.00227 -0.00427
O19 0.01308 0.03979 -0.01909
O20 -0.00311 -0.00030 0.00183
O21 0.00321 -0.00273 -0.00366
O22 0.00009 0.00346 -0.00079
O23 -0.00214 0.00455 -0.01396
O24 -0.00632 0.01934 0.00470
Mg1 0.00298 -0.01639 -0.00254
Mg2 -0.00461 0.00476 -0.00175
Mg3 -0.04849 0.01517 -0.00776
Mg4 0.00084 0.00463 -0.00914
P1 0.00500 -0.00249 -0.00702
P2 -0.00576 0.00073 0.01432
P3 0.00303 0.00093 0.00136
P4 -0.00337 -0.00551 0.00162
P5 -0.37611 0.53964 -0.13795
P6 0.00281 -0.01796 -0.00713
Sb1 -0.02491 0.00113 0.00152
Sb2 0.00189 -0.00922 0.01645

O4 moved by 0.00717 -0.01318 0.00000; energy -38914.007632
O1 0.00011 -0.00155 -0.00381
O2 0.03897 -0.04300 -0.01186
O3 -0.00109 0.00114 0.00337
O4 -0.54363 0.70929 -0.19995
O5 0.00577 -0.00085 0.00049
O6 0.00355 -0.00605 -0.00392
O7 -0.00352 -0.00446 -0.00120
O8 -0.00165 -0.00086 0.00587
O9 0.00023 0.00544 -0.00004
O10 0.00493 0.00683 -0.00651
O11 0.00286 -0.00292 0.00037
O12 0.00086 0.00114 -0.00010
O13 0.00008 -0.01392 -0.01282
O14 -0.00136 -0.00353 -0.00059
O15 0.00521 0.00125 -0.00030
O16 -0.00166 -0.00064 0.00078
O17 0.01899 -0.00850 0.03474
O18 -0.00439 -0.00441 0.00486
O19 -0.01234 -0.03857 0.01908
O20 0.00118 0.00040 -0.00169
O21 -0.00278 0.00220 0.00455
O22 -0.00092 -0.00506 0.00130
O23 0.00202 -0.00484 0.01442
O24 0.00609 -0.01912 -0.00532
Mg1 -0.00297 0.01647 0.00260
Mg2 0.00468 -0.00470 0.00183
Mg3 0.04291 -0.01222 0.00582
Mg4 0.00071 -0.00731 0.01038
P1 -0.00498 0.00024 0.00459
P2 0.00578 0.00144 -0.01931
P3 -0.00109 0.00119 -0.00318
P4 0.00139 0.00341 0.00014
P5 0.41594 -0.59613 0.16377
P6 -0.00296 0.02030 0.00950
Sb1 0.02416 -0.00178 0.00028
Sb2 -0.00107 0.00969 -0.01815

O4 moved by -0.00023 -0.00720 0.01315; energy -38914.011338
O1 0.00085 0.00108 0.00258
O2 -0.00668 0.01368 -0.00964
O3 -0.00163 0.00092 0.00461
O4 -0.28177 0.41264 -0.21092
O5 0.00259 -0.00064 -0.00081
O6 0.00049 -0.00322 -0.00030
O7 -0.00204 -0.00405 -0.00289
O8 0.00155 -0.00168 0.00826
O9 0.00027 0.00358 -0.00357
O10 -0.00817 0.00120 0.00514
O11 -0.00098 -0.00196 0.00130
O12 -0.00003 0.00264 0.00125
O13 -0.00019 0.00468 -0.00035
O14 0.00006 -0.00166 -0.00142
O15 0.00289 0.00060 0.00263
O16 -0.00267 -0.00234 0.00295
O17 0.03503 -0.01852 0.03213
O18 -0.00437 -0.00641 0.00584
O19 -0.00243 -0.04685 0.00730
O20 -0.00162 0.00037 0.00042
O21 0.00144 -0.00238 0.01846
O22 -0.00064 -0.00201 -0.00079
O23 0.00359 -0.00572 0.01217
O24 0.00213 -0.00706 -0.00584
Mg1 -0.00211 0.00376 -0.00016
Mg2 -0.00035 -0.00543 -0.00024
Mg3 0.01088 -0.00428 0.00649
Mg4 0.00604 -0.00469 -0.00324
P1 -0.00103 -0.00582 -0.00595
P2 -0.00164 0.01026 -0.02217
P3 0.00357 0.00182 -0.00438
P4 0.00183 0.00358 0.00375
P5 0.22047 -0.35859 0.16766
P6 0.00228 0.00559 0.01011
Sb1 0.02113 0.00708 0.00341
Sb2 0.00125 0.00982 -0.02381

O4 moved by 0.00023 0.00720 -0.01315; energy -38914.011403
O1 -0.00075 -0.00097 -0.00182
O2 0.00629 -0.01283 0.00901
O3 0.00131 -0.00174 -0.00405
O4 0.26532 -0.39256 0.20878
O5 -0.00061 0.00052 0.00067
O6 -0.00008 0.00328 -0.00082
O7 0.00233 0.00488 0.00237
O8 -0.00131 0.00181 -0.00769
O9 -0.00016 -0.00442 0.00401
O10 0.00772 -0.00129 -0.00404
O11 0.00078 0.00105 -0.00111
O12 -0.00150 -0.00199 -0.00099
O13 0.00177 -0.00538 0.00006
O14 0.00014 0.00262 0.00125
O15 -0.00192 0.00103 -0.00312
O16 0.00268 0.00326 -0.00337
O17 -0.03415 0.01805 -0.03203
O18 0.00337 0.00428 -0.00524
O19 0.00341 0.04751 -0.00782
O20 -0.00038 -0.00027 -0.00026
O21 -0.00107 0.00186 -0.01812
O22 -0.00024 0.00039 0.00128
O23 -0.00376 0.00549 -0.01163
O24 -0.00224 0.00703 0.00512
Mg1 0.00211 -0.00389 0.00011
Mg2 0.00040 0.00542 0.00027
Mg3 -0.01249 0.00681 -0.00742
Mg4 -0.00459 0.00218 0.00437
P1 0.00097 0.00349 0.00346
P2 0.00187 -0.00826 0.01711
P3 -0.00146 0.00031 0.00253
P4 -0.00393 -0.00571 -0.00201
P5 -0.20522 0.33823 -0.16162
P6 -0.00237 -0.00321 -0.00760
Sb1 -0.02182 -0.00765 -0.00163
Sb2 -0.00042 -0.00933 0.02198

O5 moved by 0.01500 0.00000 0.00000; energy -38914.011492
O1 -0.00024 0.00075 0.00116
O2 0.00251 0.00346 -0.00035
O3 0.00070 -0.00493 -0.00127
O4 0.00641 -0.00170 0.00055
O5 -0.35906 0.30100 -0.12356
O6 -0.00112 0.00434 0.00583
O7 0.02317 -0.05609 -0.01872
O8 -0.00046 -0.00182 -0.00633
O9 0.00216 -0.01134 0.00111
O10 0.00130 -0.00589 0.00775
O11 0.00134 -0.00195 -0.00004
O12 -0.00588 0.00019 0.00287
O13 0.00433 -0.00038 0.00121
O14 -0.01765 0.01452 -0.00580
O15 -0.00481 -0.00317 0.00207
O16 0.02353 -0.02716 0.05296
O17 0.00062 0.00067 -0.00154
O18 0.00907 0.00192 -0.00075
O19 -0.00049 -0.00133 0.00020
O20 -0.00370 -0.00302 -0.00225
O21 0.00375 -0.00077 -0.00057
O22 0.00698 0.00036 -0.00043
O23 0.01398 0.00126 -0.01600
O24 0.01373 0.01262 0.01033
Mg1 -0.00201 -0.00719 0.00204
Mg2 -0.00072 -0.00093 0.00691
Mg3 0.07649 -0.00202 0.00080
Mg4 -0.00037 -0.00774 -0.00350
P1 0.00397 0.00134 -0.00824
P2 -0.00974 0.00300 0.01044
P3 -0.00001 0.00746 0.00420
P4 0.22717 -0.24167 0.09912
P5 -0.00577 -0.00053 0.00206
P6 -0.00826 -0.00577 -0.01063
Sb1 -0.00273 0.02476 0.00571
Sb2 0.00181 0.00773 -0.01735

O5 moved by -0.01500 0.00000 0.00000; energy -38914.011496
O1 0.00029 -0.00065 -0.00039
O2 -0.00247 -0.00321 -0.00034
O3 -0.00099 0.00412 0.00179
O4 -0.00672 0.00211 -0.00125
O5 0.35442 -0.31310 0.12838
O6 0.00150 -0.00424 -0.00692
O7 -0.02303 0.05784 0.01851
O8 0.00075 0.00193 0.00693
O9 -0.00206 0.01034 -0.00079
O10 -0.00165 0.00572 -0.00653
O11 -0.00152 0.00101 0.00019
O12 0.00427 0.00051 -0.00272
O13 -0.00274 -0.00029 -0.00145
O14 0.01794 -0.01424 0.00589
O15 0.00572 0.00482 -0.00254
O16 -0.02374 0.02850 -0.05423
O17 -0.00089 -0.00081 0.00097
O18 -0.01007 -0.00404 0.00132
O19 0.00152 0.00345 -0.00082
O20 0.00166 0.00323 0.00243
O21 -0.00333 0.00028 0.00128
O22 -0.00788 -0.00197 0.00095
O23 -0.01387 -0.00151 0.01644
O24 -0.01364 -0.01249 -0.01097
Mg1 0.00220 0.00714 -0.00201
Mg2 0.00068 0.00093 -0.00688
Mg3 -0.06973 0.00341 -0.00157
Mg4 0.00181 0.00514 0.00468
P1 -0.00385 -0.00373 0.00560
P2 0.00987 -0.00093 -0.01544
P3 0.00213 -0.00530 -0.00586
P4 -0.23106 0.25172 -0.10229
P5 0.00555 -0.00141 0.00299
P6 0.00820 0.00810 0.01309
Sb1 0.00180 -0.02506 -0.00393
Sb2 -0.00107 -0.00729 0.01549

O5 moved by -0.00717 0.01318 0.00000; energy -38914.008025
O1 0.00110 0.00076 -0.00309
O2 0.00470 0.00439 -0.00009
O3 -0.00398 0.00496 0.00143
O4 -0.00414 0.00149 -0.00120
O5 0.45677 -0.69591 0.24484
O6 0.00099 -0.00221 -0.00390
O7 -0.03837 0.05496 0.02166
O8 0.00096 0.00234 0.00637
O9 -0.00646 0.01554 -0.00088
O10 -0.00326 0.00697 -0.00915
O11 -0.00091 0.00384 -0.00111
O12 0.00163 -0.00163 -0.00599
O13 -0.00134 -0.00104 0.00108
O14 -0.00155 0.02676 -0.01665
O15 0.00403 0.00423 -0.00482
O16 -0.01884 0.00831 -0.03529
O17 0.00124 0.00130 -0.00196
O18 -0.00580 -0.00191 0.00055
O19 0.00283 0.00660 -0.00019
O20 -0.00249 0.01561 0.01267
O21 -0.00181 -0.00049 0.00084
O22 -0.00576 0.00115 0.00115
O23 -0.00762 -0.00370 0.01015
O24 -0.00285 -0.00658 -0.00313
Mg1 -0.00954 0.00101 -0.00006
Mg2 -0.00075 0.00495 -0.00531
Mg3 -0.03650 0.00738 -0.00139
Mg4 -0.00388 0.00240 -0.00178
P1 -0.00289 -0.00440 0.01235
P2 0.00597 -0.00063 -0.01118
P3 0.00904 -0.01579 -0.00357
P4 -0.33802 0.60379 -0.22303
P5 -0.00431 -0.00621 0.00494
P6 0.00393 0.00473 0.00481
Sb1 0.00566 -0.03528 -0.00616
Sb2 0.00225 -0.00770 0.01709

O5 moved by 0.00717 -0.01318 0.00000; energy -38914.008356
O1 -0.00104 -0.00065 0.00380
O2 -0.00462 -0.00402 -0.00057
O3 0.00369 -0.00585 -0.00095
O4 0.00380 -0.00102 0.00048
O5 -0.42458 0.64038 -0.21871
O6 -0.00064 0.00231 0.00279
O7 0.03730 -0.05262 -0.02150
O8 -0.00064 -0.00219 -0.00565
O9 0.00661 -0.01663 0.00116
O10 0.00296 -0.00715 0.01043
O11 0.00071 -0.00479 0.00125
O12 -0.00326 0.00239 0.00603
O13 0.00286 0.00037 -0.00134
O14 0.00185 -0.02527 0.01595
O15 -0.00317 -0.00259 0.00430
O16 0.01878 -0.00756 0.03459
O17 -0.00149 -0.00140 0.00136
O18 0.00482 -0.00022 0.00005
O19 -0.00175 -0.00441 -0.00040
O20 0.00044 -0.01554 -0.01276
O21 0.00220 0.00005 -0.00011
O22 0.00469 -0.00281 -0.00060
O23 0.00745 0.00342 -0.00939
O24 0.00257 0.00637 0.00228
Mg1 0.00955 -0.00093 0.00002
Mg2 0.00067 -0.00486 0.00534
Mg3 0.03809 -0.00467 0.00041
Mg4 0.00530 -0.00505 0.00293
P1 0.00306 0.00193 -0.01491
P2 -0.00580 0.00259 0.00604
P3 -0.00689 0.01793 0.00196
P4 0.30425 -0.55211 0.19893
P5 0.00401 0.00411 0.00012
P6 -0.00379 -0.00232 -0.00224
Sb1 -0.00655 0.03463 0.00772
Sb2 -0.00141 0.00816 -0.01883

O5 moved by -0.00023 -0.00720 0.01315; energy -38914.010876
O1 0.00251 -0.00173 0.00640
O2 -0.00335 -0.00386 -0.00262
O3 0.00059 -0.00367 0.00178
O4 0.00081 -0.00012 -0.00098
O5 -0.24214 0.43731 -0.26212
O6 -0.00142 0.00197 0.00438
O7 -0.00189 0.00981 -0.00927
O8 0.00130 0.00031 0.00293
O9 0.00247 -0.00652 -0.00416
O10 0.00382 -0.00728 0.00795
O11 0.00002 -0.00216 -0.00110
O12 0.00189 -0.00288 0.02870
O13 0.00074 -0.00011 0.00048
O14 0.00984 -0.03629 0.00357
O15 -0.00351 -0.00518 0.00547
O16 0.03419 -0.01618 0.03369
O17 -0.00252 -0.00292 0.00333
O18 0.00253 -0.00096 0.00324
O19 0.00071 -0.00124 -0.00172
O20 -0.00150 0.00401 -0.00023
O21 0.00099 0.00220 0.00187
O22 -0.00123 -0.00225 0.00135
O23 -0.00552 0.00152 0.00326
O24 0.00238 0.00431 -0.00067
Mg1 0.00924 0.00288 0.00088
Mg2 0.00600 -0.00347 -0.00487
Mg3 0.00005 -0.00153 0.00497
Mg4 0.00074 -0.00673 0.00083
P1 -0.00503 0.01196 -0.01716
P2 -0.00200 -0.00349 -0.00677
P3 0.00080 0.00629 0.00607
P4 0.18822 -0.39724 0.21304
P5 0.00467 0.00331 0.00424
P6 0.00087 0.00064 -0.00382
Sb1 -0.00623 0.01006 0.00286
Sb2 0.00098 0.00923 -0.02580

O5 moved by 0.00023 0.00720 -0.01315; energy -38914.010791
O1 -0.00238 0.00182 -0.00567
O2 0.00342 0.00420 0.00197
O3 -0.00092 0.00287 -0.00126
O4 -0.00121 0.00059 0.00027
O5 0.26300 -0.46459 0.26712
O6 0.00182 -0.00190 -0.00556
O7 0.00257 -0.00953 0.00869
O8 -0.00105 -0.00019 -0.00239
O9 -0.00240 0.00556 0.00456
O10 -0.00411 0.00708 -0.00677
O11 -0.00020 0.00123 0.00128
O12 -0.00341 0.00364 -0.02778
O13 0.00083 -0.00054 -0.00076
O14 -0.00978 0.03858 -0.00373
O15 0.00441 0.00679 -0.00601
O16 -0.03544 0.01741 -0.03485
O17 0.00219 0.00276 -0.00390
O18 -0.00363 -0.00120 -0.00267
O19 0.00024 0.00335 0.00115
O20 -0.00049 -0.00384 0.00040
O21 -0.00064 -0.00265 -0.00116
O22 0.00039 0.00060 -0.00087
O23 0.00547 -0.00185 -0.00258
O24 -0.00254 -0.00445 -0.00013
Mg1 -0.00929 -0.00282 -0.00093
Mg2 -0.00598 0.00341 0.00492
Mg3 -0.00182 0.00408 -0.00630
Mg4 0.00068 0.00416 0.00035
P1 0.00500 -0.01424 0.01476
P2 0.00230 0.00554 0.00172
P3 0.00134 -0.00423 -0.00783
P4 -0.20790 0.42116 -0.21650
P5 -0.00482 -0.00534 0.00079
P6 -0.00092 0.00168 0.00645
Sb1 0.00543 -0.01029 -0.00110
Sb2 -0.00015 -0.00882 0.02426

O6 moved by 0.01500 0.00000 0.00000; energy -38914.012495
O1 0.00076 0.00155 0.00166
O2 -0.00098 0.00094 -0.00013
O3 0.00123 -0.00411 -0.00086
O4 0.00110 -0.00287 -0.00172
O5 -0.00031 0.00016 -0.00182
O6 -0.22402 0.08603 0.17234
O7 0.00510 -0.00270 -0.00528
O8 0.00781 0.00232 0.00746
O9 0.00245 0.00091 -0.00284
O10 0.00082 0.00168 0.00227
O11 -0.00032 -0.00253 -0.00317
O12 -0.00057 0.00365 0.00002
O13 0.02696 -0.03295 -0.01999
O14 -0.00060 -0.00018 -0.00117
O15 0.00303 0.01190 0.00121
O16 -0.00774 -0.00431 -0.01332
O17 0.00012 -0.00689 0.00375
O18 0.01926 -0.00718 -0.00865
O19 0.00535 -0.00084 0.00371
O20 0.00047 -0.00268 0.00312
O21 0.01460 0.00185 -0.00718
O22 0.04255 0.01371 -0.03609
O23 0.00509 -0.00073 -0.00375
O24 -0.01099 0.00300 0.00053
Mg1 0.00094 0.00054 0.00272
Mg2 -0.00962 0.00263 -0.00155
Mg3 -0.00073 0.00170 0.00240
Mg4 0.00995 -0.00713 0.00373
P1 -0.00061 -0.00681 -0.00222
P2 -0.02069 -0.00680 -0.00209
P3 -0.00098 0.00466 0.00280
P4 0.00186 0.00243 0.00931
P5 -0.00158 0.00228 -0.00290
P6 0.13352 -0.05363 -0.09372
Sb1 -0.02817 -0.00407 -0.00243
Sb2 0.02495 0.00452 -0.00620

O6 moved by -0.01500 0.00000 0.00000; energy -38914.012509
O1 -0.00068 -0.00144 -0.00093
O2 0.00105 -0.00062 -0.00053
O3 -0.00152 0.00319 0.00135
O4 -0.00149 0.00336 0.00100
O5 0.00231 -0.00027 0.00168
O6 0.22053 -0.08098 -0.16456
O7 -0.00478 0.00351 0.00474
O8 -0.00753 -0.00220 -0.00686
O9 -0.00240 -0.00178 0.00317
O10 -0.00120 -0.00176 -0.00114
O11 0.00013 0.00158 0.00333
O12 -0.00099 -0.00299 0.00024
O13 -0.02487 0.03121 0.01930
O14 0.00078 0.00112 0.00100
O15 -0.00204 -0.01013 -0.00165
O16 0.00779 0.00513 0.01296
O17 -0.00038 0.00680 -0.00443
O18 -0.02083 0.00533 0.00947
O19 -0.00441 0.00303 -0.00437
O20 -0.00247 0.00279 -0.00297
O21 -0.01439 -0.00241 0.00809
O22 -0.04267 -0.01488 0.03543
O23 -0.00519 0.00042 0.00448
O24 0.01076 -0.00290 -0.00096
Mg1 -0.00094 -0.00051 -0.00277
Mg2 0.00963 -0.00261 0.00156
Mg3 -0.00075 0.00081 -0.00364
Mg4 -0.00852 0.00450 -0.00238
P1 0.00066 0.00449 -0.00035
P2 0.02089 0.00894 -0.00301
P3 0.00309 -0.00254 -0.00450
P4 -0.00392 -0.00455 -0.00749
P5 0.00136 -0.00435 0.00793
P6 -0.13015 0.05165 0.08828
Sb1 0.02726 0.00361 0.00414
Sb2 -0.02411 -0.00457 0.00441

O6 moved by -0.00717 0.01318 0.00000; energy -38914.011406
O1 0.00514 0.00862 0.00022
O2 0.00095 -0.00189 -0.00345
O3 -0.00399 0.00985 0.00373
O4 -0.00519 0.00552 -0.00101
O5 0.00542 -0.00037 0.00268
O6 0.17696 -0.32388 -0.21348
O7 -0.00410 0.00240 0.00640
O8 -0.00653 -0.00474 -0.00421
O9 -0.00275 -0.00027 -0.00022
O10 0.00084 0.00083 -0.00235
O11 -0.00196 0.00137 0.00304
O12 0.00152 0.00459 -0.00120
O13 -0.06060 0.04220 0.03012
O14 0.00319 0.00198 0.00282
O15 0.01537 0.01872 -0.00459
O16 0.00842 0.00703 0.02125
O17 -0.00642 0.01561 -0.01200
O18 -0.02360 -0.00188 0.01093
O19 -0.00501 0.00069 -0.00410
O20 -0.00679 0.00565 -0.00630
O21 -0.00288 -0.00613 0.00265
O22 -0.00866 -0.01774 0.00836
O23 -0.00464 -0.00130 0.00777
O24 0.00348 0.00109 0.03736
Mg1 -0.00229 0.00275 -0.00804
Mg2 0.01426 -0.00679 0.00092
Mg3 -0.00255 -0.00577 -0.00539
Mg4 -0.00782 0.00582 0.01045
P1 -0.01095 -0.01816 0.00640
P2 0.01865 0.02228 -0.00810
P3 0.00775 -0.00615 -0.00249
P4 -0.01109 -0.00808 -0.01326
P5 0.00974 0.00086 0.01918
P6 -0.09000 0.12577 0.07703
Sb1 0.01630 0.00396 0.00238
Sb2 -0.02016 0.11561 0.03642

O6 moved by 0.00717 -0.01318 0.00000; energy -38914.011429
O1 -0.00505 -0.00852 0.00053
O2 -0.00087 0.00217 0.00272
O3 0.00367 -0.01070 -0.00318
O4 0.00469 -0.00499 0.00023
O5 -0.00337 0.00025 -0.00277
O6 -0.18228 0.31611 0.21711
O7 0.00433 -0.00146 -0.00684
O8 0.00671 0.00481 0.00473
O9 0.00276 -0.00065 0.00069
O10 -0.00121 -0.00097 0.00338
O11 0.00176 -0.00230 -0.00280
O12 -0.00304 -0.00389 0.00145
O13 0.06388 -0.04432 -0.03125
O14 -0.00298 -0.00103 -0.00295
O15 -0.01407 -0.01699 0.00411
O16 -0.00828 -0.00624 -0.02118
O17 0.00595 -0.01521 0.01086
O18 0.02158 -0.00011 -0.00995
O19 0.00587 0.00140 0.00344
O20 0.00483 -0.00553 0.00648
O21 0.00338 0.00556 -0.00199
O22 0.00694 0.01593 -0.00743
O23 0.00451 0.00093 -0.00700
O24 -0.00370 -0.00067 -0.03799
Mg1 0.00226 -0.00270 0.00793
Mg2 -0.01422 0.00668 -0.00091
Mg3 0.00107 0.00825 0.00415
Mg4 0.00918 -0.00856 -0.00884
P1 0.01093 0.01572 -0.00885
P2 -0.01824 -0.01978 0.00293
P3 -0.00562 0.00821 0.00062
P4 0.00894 0.00587 0.01488
P5 -0.00970 -0.00275 -0.01382
P6 0.09628 -0.12687 -0.08472
Sb1 -0.01671 -0.00434 -0.00061
Sb2 0.01979 -0.10333 -0.03305

O6 moved by -0.00023 -0.00720 0.01315; energy -38914.012606
O1 -0.00234 -0.00536 -0.00137
O2 -0.00068 -0.00122 0.00460
O3 0.00051 -0.00178 -0.00064
O4 -0.00019 0.00033 0.00174
O5 0.00455 -0.00025 0.00383
O6 0.10897 0.02056 -0.22409
O7 -0.00379 0.00659 0.00746
O8 -0.00432 0.00078 -0.00623
O9 0.00150 -0.00274 0.00828
O10 0.00046 -0.00306 -0.00335
O11 -0.00083 -0.00221 0.00416
O12 -0.00146 -0.00097 -0.00164
O13 0.00975 -0.00422 -0.01479
O14 0.00400 0.00285 0.00260
O15 0.00032 -0.00118 -0.00387
O16 0.00728 0.01842 0.03203
O17 0.00257 -0.00901 -0.00033
O18 -0.01056 0.00310 -0.00052
O19 0.00496 0.00100 0.00099
O20 0.00812 -0.00867 0.00676
O21 -0.01684 0.00143 0.00504
O22 -0.05836 -0.01044 0.02671
O23 -0.00286 0.00290 0.00494
O24 -0.00430 0.02826 0.02787
Mg1 -0.00136 0.00242 -0.00818
Mg2 0.00109 0.00177 0.00264
Mg3 -0.00312 -0.00439 -0.00446
Mg4 0.00405 0.00792 -0.00983
P1 0.00158 0.00444 0.00570
P2 0.01291 -0.00371 0.00102
P3 -0.00384 0.00634 -0.00904
P4 -0.01301 -0.00714 -0.01742
P5 -0.00319 -0.00059 -0.00606
P6 -0.05630 0.00138 0.14355
Sb1 0.01734 0.00078 0.00344
Sb2 -0.00262 -0.04437 0.01853

O6 moved by 0.00023 0.00720 -0.01315; energy -38914.012629
O1 0.00238 0.00537 0.00208
O2 0.00072 0.00155 -0.00521
O3 -0.00078 0.00085 0.00109
O4 -0.00018 0.00015 -0.00243
O5 -0.00255 0.00013 -0.00396
O6 -0.11315 -0.01407 0.22470
O7 0.00410 -0.00577 -0.00794
O8 0.00462 -0.00064 0.00686
O9 -0.00144 0.00185 -0.00792
O10 -0.00085 0.00297 0.00450
O11 0.00064 0.00124 -0.00399
O12 -0.00012 0.00161 0.00191
O13 -0.00829 0.00372 0.01468
O14 -0.00380 -0.00189 -0.00277
O15 0.00047 0.00263 0.00340
O16 -0.00729 -0.01722 -0.03186
O17 -0.00288 0.00906 -0.00019
O18 0.00959 -0.00515 0.00100
O19 -0.00402 0.00115 -0.00159
O20 -0.00994 0.00866 -0.00650
O21 0.01702 -0.00188 -0.00426
O22 0.05868 0.00903 -0.02672
O23 0.00281 -0.00318 -0.00430
O24 0.00420 -0.02897 -0.02911
Mg1 0.00135 -0.00240 0.00818
Mg2 -0.00103 -0.00175 -0.00263
Mg3 0.00162 0.00694 0.00323
Mg4 -0.00276 -0.01131 0.01235
P1 -0.00144 -0.00664 -0.00827
P2 -0.01276 0.00561 -0.00600
P3 0.00591 -0.00413 0.00734
P4 0.01089 0.00498 0.01917
P5 0.00301 -0.00152 0.01101
P6 0.06006 -0.00338 -0.14444
Sb1 -0.01815 -0.00125 -0.00182
Sb2 0.00339 0.04379 -0.01976

O8 moved by 0.01500 0.00000 0.00000; energy -38914.012519
O1 -0.00015 -0.00193 -0.00197
O2 0.00232 -0.00112 0.00113
O3 0.00060 0.00397 0.00138
O4 -0.00084 0.00193 0.00218
O5 0.00040 0.00052 0.00158
O6 0.00785 -0.00332 -0.00735
O7 -0.00787 0.00619 0.01277
O8 -0.22077 -0.05986 -0.17451
O9 -0.00056 -0.00133 0.00339
O10 0.00007 -0.00691 -0.00010
O11 -0.00011 0.00180 0.00323
O12 0.00211 -0.00615 -0.00091
O13 0.01533 0.00697 0.00397
O14 -0.00094 0.00002 0.00146
O15 0.00486 -0.00401 -0.00170
O16 0.00493 0.00187 0.00556
O17 0.00173 0.00117 -0.00143
O18 0.04320 0.03536 0.01673
O19 0.00259 0.00715 -0.00861
O20 -0.00023 0.00202 -0.00152
O21 0.02448 -0.00911 0.03600
O22 0.01922 0.00129 0.01042
O23 -0.01106 0.00143 -0.00213
O24 0.00495 0.00205 0.00307
Mg1 -0.00001 -0.00055 -0.00262
Mg2 0.00943 -0.00530 0.00303
Mg3 0.00105 0.00105 -0.00490
Mg4 -0.00935 0.00108 0.00135
P1 -0.00251 0.00802 0.00449
P2 0.12874 0.02409 0.09738
P3 0.00329 -0.00334 -0.00436
P4 0.00182 -0.00360 -0.00827
P5 -0.00270 -0.00276 0.00085
P6 -0.02101 -0.00461 0.00654
Sb1 0.02598 0.00690 -0.00051
Sb2 -0.02684 -0.00097 0.00438

O8 moved by -0.01500 0.00000 0.00000; energy -38914.012534
O1 0.00023 0.00201 0.00270
O2 -0.00227 0.00144 -0.00178
O3 -0.00088 -0.00475 -0.00085
O4 0.00044 -0.00146 -0.00291
O5 0.00160 -0.00064 -0.00172
O6 -0.00748 0.00341 0.00625
O7 0.00826 -0.00541 -0.01323
O8 0.21729 0.05742 0.16577
O9 0.00061 0.00040 -0.00294
O10 -0.00044 0.00689 0.00124
O11 -0.00007 -0.00275 -0.00307
O12 -0.00369 0.00682 0.00114
O13 -0.01395 -0.00784 -0.00431
O14 0.00112 0.00092 -0.00162
O15 -0.00404 0.00573 0.00120
O16 -0.00494 -0.00098 -0.00590
O17 -0.00201 -0.00129 0.00080
O18 -0.04342 -0.03634 -0.01561
O19 -0.00149 -0.00496 0.00787
O20 -0.00174 -0.00191 0.00167
O21 -0.02359 0.00819 -0.03426
O22 -0.02067 -0.00287 -0.01026
O23 0.01086 -0.00182 0.00244
O24 -0.00508 -0.00219 -0.00387
Mg1 0.00001 0.00061 0.00264
Mg2 -0.00945 0.00518 -0.00309
Mg3 -0.00253 0.00150 0.00374
Mg4 0.01082 -0.00366 -0.00015
P1 0.00253 -0.01038 -0.00695
P2 -0.12527 -0.01979 -0.09407
P3 -0.00120 0.00544 0.00261
P4 -0.00388 0.00142 0.00994
P5 0.00256 0.00076 0.00418
P6 0.02101 0.00705 -0.00405
Sb1 -0.02683 -0.00761 0.00254
Sb2 0.02759 0.00142 -0.00609

O8 moved by -0.00717 0.01318 0.00000; energy -38914.013071
O1 -0.00123 0.00410 0.00205
O2 0.00034 0.00204 -0.00377
O3 0.00049 0.00432 -0.00059
O4 0.00098 0.00082 -0.00256
O5 -0.00036 0.00103 0.00009
O6 -0.00152 -0.00203 0.00145
O7 0.00061 0.00139 0.01322
O8 0.05399 -0.13687 0.07299
O9 -0.00047 0.00030 -0.00461
O10 -0.00638 0.01565 -0.00171
O11 0.00054 -0.00015 -0.00109
O12 -0.01289 0.01561 0.00070
O13 0.00700 -0.00331 0.00263
O14 -0.00144 0.00027 0.00044
O15 -0.00602 0.00585 0.00110
O16 -0.00054 -0.00057 0.00234
O17 0.00003 0.00186 -0.00076
O18 0.02442 -0.00047 0.00609
O19 0.00460 0.00369 -0.00297
O20 -0.00070 0.00082 -0.00107
O21 -0.03356 0.00014 -0.03687
O22 -0.00791 -0.00668 -0.00357
O23 0.00777 -0.00996 0.02002
O24 -0.00104 -0.00197 0.00080
Mg1 0.00057 -0.00136 0.00019
Mg2 -0.00644 0.00305 -0.00288
Mg3 -0.00127 0.00135 0.00168
Mg4 0.00857 -0.00352 0.00109
P1 0.01231 -0.01844 -0.01024
P2 -0.03490 0.07489 -0.01325
P3 0.00040 -0.00005 0.00325
P4 0.00324 -0.00416 -0.00208
P5 -0.00209 -0.00670 0.00614
P6 0.00399 0.01337 -0.00559
Sb1 -0.01290 0.04572 -0.04000
Sb2 0.00182 -0.00002 -0.00265

O8 moved by 0.00717 -0.01318 0.00000; energy -38914.013062
O1 0.00135 -0.00400 -0.00122
O2 -0.00028 -0.00170 0.00309
O3 -0.00084 -0.00524 0.00111
O4 -0.00137 -0.00034 0.00181
O5 0.00236 -0.00115 -0.00028
O6 0.00183 0.00214 -0.00250
O7 -0.00026 -0.00073 -0.01397
O8 -0.05243 0.13985 -0.06800
O9 0.00049 -0.00122 0.00497
O10 0.00590 -0.01523 0.00267
O11 -0.00074 -0.00084 0.00122
O12 0.01147 -0.01517 -0.00045
O13 -0.00540 0.00266 -0.00285
O14 0.00165 0.00067 -0.00063
O15 0.00669 -0.00418 -0.00153
O16 0.00044 0.00146 -0.00279
O17 -0.00033 -0.00201 0.00018
O18 -0.02578 -0.00205 -0.00560
O19 -0.00343 -0.00157 0.00238
O20 -0.00128 -0.00070 0.00121
O21 0.03442 -0.00067 0.03823
O22 0.00659 0.00498 0.00393
O23 -0.00784 0.00939 -0.01966
O24 0.00093 0.00184 -0.00160
Mg1 -0.00060 0.00148 -0.00016
Mg2 0.00608 -0.00470 0.00237
Mg3 -0.00026 0.00113 -0.00271
Mg4 -0.00700 0.00089 0.00012
P1 -0.01219 0.01601 0.00746
P2 0.03399 -0.07347 0.00675
P3 0.00173 0.00222 -0.00495
P4 -0.00535 0.00204 0.00396
P5 0.00191 0.00462 -0.00106
P6 -0.00388 -0.01088 0.00801
Sb1 0.01201 -0.04608 0.03961
Sb2 -0.00058 0.00055 0.00086

O8 moved by -0.00023 -0.00720 0.01315; energy -38914.011334
O1 -0.00046 -0.00261 -0.00502
O2 -0.00320 -0.00419 0.00841
O3 -0.00002 -0.00384 0.00104
O4 0.00075 -0.00530 0.00549
O5 -0.00389 0.00200 0.00346
O6 0.00522 0.00109 -0.00670
O7 -0.00809 0.01288 0.02980
O8 -0.12010 0.07593 -0.38997
O9 0.00301 -0.00429 0.01278
O10 0.00658 -0.01576 -0.00318
O11 0.00217 0.00080 0.00346
O12 0.00572 -0.00678 -0.00478
O13 0.00101 0.00379 -0.00497
O14 -0.00452 0.00099 0.00490
O15 0.00293 0.00077 -0.00347
O16 0.00384 0.00411 0.00778
O17 -0.00171 -0.00244 -0.00421
O18 0.00166 0.00743 -0.01365
O19 -0.01861 -0.02302 0.01540
O20 -0.00247 -0.00317 0.00349
O21 0.05829 -0.00821 0.03884
O22 0.01844 0.00728 0.00266
O23 0.00338 0.03094 0.05000
O24 0.00304 0.00577 0.00495
Mg1 0.00264 -0.01100 -0.00613
Mg2 0.00256 -0.00339 0.01588
Mg3 0.00327 0.00731 -0.01594
Mg4 -0.01144 0.00225 -0.00108
P1 -0.01023 0.00903 0.01922
P2 0.05494 -0.02869 0.15309
P3 -0.00170 0.00366 -0.01106
P4 0.01341 -0.00743 -0.02030
P5 0.00942 0.02063 -0.00510
P6 -0.01429 -0.01713 0.01260
Sb1 0.00780 -0.04946 0.09688
Sb2 -0.00936 0.00004 0.00544

O8 moved by 0.00023 0.00720 -0.01315; energy -38914.011278
O1 0.00053 0.00271 0.00578
O2 0.00332 0.00456 -0.00915
O3 -0.00029 0.00287 -0.00059
O4 -0.00113 0.00583 -0.00626
O5 0.00591 -0.00215 -0.00364
O6 -0.00493 -0.00096 0.00569
O7 0.00850 -0.01261 -0.03101
O8 0.11530 -0.08626 0.39606
O9 -0.00299 0.00338 -0.01244
O10 -0.00716 0.01622 0.00443
O11 -0.00236 -0.00179 -0.00336
O12 -0.00742 0.00760 0.00506
O13 0.00069 -0.00444 0.00484
O14 0.00474 -0.00006 -0.00512
O15 -0.00208 0.00083 0.00299
O16 -0.00397 -0.00323 -0.00834
O17 0.00148 0.00236 0.00374
O18 -0.00350 -0.01015 0.01406
O19 0.02038 0.02562 -0.01646
O20 0.00046 0.00327 -0.00336
O21 -0.05666 0.00756 -0.03752
O22 -0.02005 -0.00903 -0.00228
O23 -0.00339 -0.03050 -0.04881
O24 -0.00314 -0.00593 -0.00568
Mg1 -0.00267 0.01107 0.00618
Mg2 -0.00262 0.00331 -0.01613
Mg3 -0.00477 -0.00480 0.01482
Mg4 0.01301 -0.00487 0.00232
P1 0.01049 -0.01146 -0.02197
P2 -0.04809 0.03455 -0.14964
P3 0.00380 -0.00145 0.00947
P4 -0.01560 0.00539 0.02230
P5 -0.00975 -0.02293 0.01017
P6 0.01439 0.01977 -0.01031
Sb1 -0.01105 0.05529 -0.10862
Sb2 0.01059 0.00044 -0.00724

O9 moved by 0.01500 0.00000 0.00000; energy -38914.012371
O1 0.00393 0.00168 0.00458
O2 0.00709 -0.00120 -0.00554
O3 -0.01110 0.00156 0.00182
O4 0.01321 0.00743 0.00406
O5 0.00310 -0.00635 -0.00069
O6 0.00262 -0.00175 0.00018
O7 -0.00079 -0.00564 -0.00033
O8 -0.00045 -0.00079 0.00320
O9 -0.23887 -0.07144 -0.16893
O10 -0.00798 0.00525 0.01158
O11 0.02796 0.02967 0.02302
O12 -0.00136 0.00064 0.00163
O13 0.00048 0.00090 0.00327
O14 0.00394 -0.00873 -0.00165
O15 -0.00122 0.00000 0.00097
O16 -0.00174 -0.00075 -0.00250
O17 0.00481 0.00208 0.00544
O18 -0.00009 0.00209 0.00376
O19 0.02163 0.00302 0.01205
O20 0.02238 -0.00827 0.03495
O21 0.00113 0.00213 -0.00139
O22 0.00117 0.00411 -0.00626
O23 0.00037 0.00322 0.00062
O24 0.00229 0.00113 -0.00075
Mg1 -0.01314 -0.00036 0.00242
Mg2 0.00197 -0.00001 -0.00407
Mg3 0.00717 -0.00562 0.00147
Mg4 -0.00999 0.00020 0.00203
P1 0.00233 -0.00266 -0.00859
P2 0.00102 -0.00458 -0.00496
P3 0.15477 0.04672 0.08828
P4 0.00057 0.00968 0.00503
P5 -0.02123 -0.00886 0.00584
P6 -0.00463 -0.00079 0.00016
Sb1 0.02694 0.00808 -0.00303
Sb2 0.00171 -0.00180 -0.00767

O9 moved by -0.01500 0.00000 0.00000; energy -38914.012342
O1 -0.00384 -0.00160 -0.00387
O2 -0.00703 0.00154 0.00488
O3 0.01090 -0.00231 -0.00110
O4 -0.01343 -0.00679 -0.00469
O5 -0.00112 0.00623 0.00057
O6 -0.00224 0.00187 -0.00128
O7 0.00108 0.00641 -0.00021
O8 0.00072 0.00095 -0.00266
O9 0.24449 0.07457 0.18053
O10 0.00754 -0.00530 -0.01053
O11 -0.02872 -0.03179 -0.02346
O12 -0.00021 0.00002 -0.00137
O13 0.00109 -0.00157 -0.00352
O14 -0.00371 0.00954 0.00147
O15 0.00210 0.00163 -0.00148
O16 0.00169 0.00165 0.00210
O17 -0.00506 -0.00217 -0.00597
O18 -0.00089 -0.00422 -0.00318
O19 -0.02008 -0.00095 -0.01224
O20 -0.02488 0.00885 -0.03590
O21 -0.00075 -0.00260 0.00209
O22 -0.00216 -0.00578 0.00690
O23 -0.00044 -0.00357 0.00004
O24 -0.00237 -0.00122 0.00004
Mg1 0.01316 0.00037 -0.00240
Mg2 -0.00198 0.00003 0.00405
Mg3 -0.00861 0.00831 -0.00263
Mg4 0.01147 -0.00278 -0.00079
P1 -0.00234 0.00038 0.00613
P2 -0.00084 0.00664 -0.00008
P3 -0.15788 -0.04837 -0.09973
P4 -0.00261 -0.01177 -0.00334
P5 0.02102 0.00672 -0.00080
P6 0.00458 0.00309 0.00234
Sb1 -0.02776 -0.00814 0.00413
Sb2 -0.00089 0.00215 0.00596

O9 moved by -0.00717 0.01318 0.00000; energy -38914.013064
O1 -0.00112 -0.00048 0.00228
O2 -0.00175 -0.00197 0.00187
O3 0.00535 -0.00380 0.01695
O4 0.00565 -0.00234 0.00222
O5 -0.00961 0.01393 -0.00002
O6 0.00021 0.00175 -0.00271
O7 -0.00438 0.01362 -0.00346
O8 -0.00033 0.00083 -0.00476
O9 0.05084 -0.13996 0.07650
O10 -0.00066 0.00190 0.01559
O11 0.02793 -0.00145 0.01023
O12 -0.00276 0.00150 0.00014
O13 0.00176 0.00032 -0.00297
O14 -0.00646 0.01003 0.00135
O15 -0.00151 0.00020 0.00061
O16 -0.00029 0.00374 0.00143
O17 -0.00122 -0.00140 0.00055
O18 0.00075 0.00010 -0.00084
O19 -0.00576 -0.00454 -0.00435
O20 -0.03696 -0.00117 -0.03739
O21 0.00081 0.00029 -0.00069
O22 0.00196 0.00071 -0.00155
O23 0.00198 0.00409 -0.00270
O24 0.00011 0.00205 -0.00062
Mg1 -0.00037 -0.00041 -0.00069
Mg2 -0.00085 0.00020 0.00288
Mg3 -0.00701 -0.00425 -0.00475
Mg4 0.00776 -0.00235 0.00003
P1 0.00570 -0.00386 -0.00466
P2 -0.00283 -0.00026 0.00311
P3 -0.02624 0.07890 -0.01078
P4 0.00701 -0.01870 -0.00560
P5 0.00379 0.01076 -0.00370
P6 -0.00133 -0.00403 0.00438
Sb1 -0.01233 0.05053 -0.04589
Sb2 0.00217 -0.00450 -0.00196

O9 moved by 0.00717 -0.01318 0.00000; energy -38914.013084
O1 0.00125 0.00059 -0.00148
O2 0.00186 0.00230 -0.00256
O3 -0.00573 0.00327 -0.01623
O4 -0.00606 0.00280 -0.00296
O5 0.01144 -0.01389 -0.00013
O6 0.00017 -0.00164 0.00163
O7 0.00474 -0.01325 0.00310
O8 0.00063 -0.00068 0.00538
O9 -0.05200 0.13657 -0.08008
O10 0.00022 -0.00182 -0.01420
O11 -0.02801 0.00080 -0.00990
O12 0.00117 -0.00084 0.00017
O13 -0.00020 -0.00099 0.00276
O14 0.00686 -0.00928 -0.00161
O15 0.00233 0.00141 -0.00110
O16 0.00018 -0.00283 -0.00194
O17 0.00099 0.00131 -0.00103
O18 -0.00169 -0.00216 0.00146
O19 0.00718 0.00675 0.00393
O20 0.03453 0.00137 0.03686
O21 -0.00042 -0.00076 0.00141
O22 -0.00299 -0.00233 0.00207
O23 -0.00199 -0.00435 0.00332
O24 -0.00017 -0.00213 -0.00011
Mg1 0.00017 0.00038 0.00073
Mg2 0.00089 -0.00013 -0.00302
Mg3 0.00567 0.00795 0.00384
Mg4 -0.00640 -0.00019 0.00120
P1 -0.00563 0.00155 0.00202
P2 0.00294 0.00224 -0.00817
P3 0.02981 -0.07589 0.01030
P4 -0.00910 0.01672 0.00758
P5 -0.00412 -0.01296 0.00877
P6 0.00129 0.00637 -0.00193
Sb1 0.01143 -0.05096 0.04971
Sb2 -0.00125 0.00472 0.00019

O9 moved by -0.00023 -0.00720 0.01315; energy -38914.011345
O1 0.00263 0.00432 0.00819
O2 0.00458 0.00226 -0.00550
O3 -0.00253 0.03619 0.04260
O4 0.00071 0.00421 -0.00421
O5 0.00706 -0.00656 -0.00460
O6 -0.00316 -0.00226 0.00750
O7 0.00598 -0.01354 -0.00277
O8 0.00335 -0.00338 0.01316
O9 -0.11254 0.09533 -0.38240
O10 -0.00940 0.01267 0.02962
O11 -0.00467 0.00526 -0.01557
O12 -0.00463 0.00167 0.00338
O13 0.00125 -0.00498 0.00618
O14 0.00213 -0.00051 -0.00432
O15 -0.00628 -0.00018 0.00417
O16 -0.00144 -0.00043 -0.00504
O17 0.00414 0.00542 0.00875
O18 0.00215 0.00135 0.00289
O19 0.01919 0.00904 0.00325
O20 0.05836 -0.00608 0.04024
O21 -0.00136 -0.00267 0.00374
O22 -0.01655 -0.02127 0.01278
O23 -0.00139 -0.00386 0.00328
O24 -0.00098 -0.00298 -0.00186
Mg1 -0.00356 0.00050 0.00271
Mg2 0.00287 0.00467 -0.01140
Mg3 0.00158 0.00238 0.01487
Mg4 -0.01081 -0.00031 0.00074
P1 0.01485 -0.00556 -0.02072
P2 -0.00119 0.00222 -0.01394
P3 0.05261 -0.03154 0.11618
P4 -0.00998 0.00835 0.02013
P5 -0.01520 -0.01951 0.01151
P6 0.00804 0.01988 -0.00719
Sb1 0.00867 -0.06921 0.13634
Sb2 0.00552 -0.02089 -0.01268

O9 moved by 0.00023 0.00720 -0.01315; energy -38914.011404
O1 -0.00248 -0.00420 -0.00730
O2 -0.00444 -0.00192 0.00475
O3 0.00216 -0.03753 -0.04231
O4 -0.00121 -0.00374 0.00337
O5 -0.00496 0.00630 0.00442
O6 0.00347 0.00236 -0.00851
O7 -0.00550 0.01381 0.00211
O8 -0.00305 0.00351 -0.01250
O9 0.11631 -0.08599 0.37235
O10 0.00887 -0.01220 -0.02778
O11 0.00514 -0.00568 0.01601
O12 0.00301 -0.00098 -0.00307
O13 0.00031 0.00425 -0.00637
O14 -0.00194 0.00148 0.00410
O15 0.00711 0.00179 -0.00462
O16 0.00139 0.00133 0.00462
O17 -0.00439 -0.00547 -0.00932
O18 -0.00314 -0.00344 -0.00223
O19 -0.01739 -0.00678 -0.00366
O20 -0.06164 0.00642 -0.04075
O21 0.00179 0.00223 -0.00301
O22 0.01500 0.01924 -0.01187
O23 0.00134 0.00363 -0.00257
O24 0.00086 0.00284 0.00105
Mg1 0.00334 -0.00051 -0.00265
Mg2 -0.00284 -0.00460 0.01130
Mg3 -0.00298 0.00039 -0.01587
Mg4 0.01214 -0.00222 0.00045
P1 -0.01470 0.00318 0.01795
P2 0.00132 -0.00028 0.00876
P3 -0.05547 0.03050 -0.12329
P4 0.00768 -0.01037 -0.01811
P5 0.01485 0.01714 -0.00626
P6 -0.00796 -0.01729 0.00963
Sb1 -0.00740 0.06165 -0.11959
Sb2 -0.00460 0.02117 0.01079

O11 moved by 0.01500 0.00000 0.00000; energy -38914.011119
O1 0.01374 -0.00089 0.01655
O2 0.01327 -0.01168 -0.01097
O3 0.02868 0.01886 -0.04867
O4 0.00486 -0.00031 -0.00156
O5 0.00241 -0.00022 -0.00001
O6 -0.00003 -0.00218 -0.00261
O7 0.00412 -0.00283 0.00367
O8 0.00012 0.00078 0.00326
O9 0.02854 0.04739 0.02119
O10 -0.00088 0.00307 0.00670
O11 -0.40594 -0.33907 0.13791
O12 0.00584 -0.00018 0.00197
O13 -0.00281 0.00089 -0.00178
O14 0.00734 0.00123 -0.00047
O15 0.00568 0.00209 -0.00102
O16 0.00382 -0.00510 -0.00084
O17 -0.00117 -0.00239 -0.00685
O18 -0.00745 -0.00236 0.00330
O19 0.00589 0.00291 -0.00081
O20 -0.01886 -0.01187 0.00471
O21 -0.00030 0.00113 0.00103
O22 -0.00788 -0.00401 -0.00101
O23 0.00251 0.01220 0.00588
O24 0.00233 0.00444 -0.01296
Mg1 0.06657 0.00280 -0.00113
Mg2 0.00041 -0.00389 0.00551
Mg3 -0.00289 -0.00984 -0.00080
Mg4 -0.00026 0.00663 -0.00149
P1 -0.00930 -0.00782 -0.01190
P2 0.00572 -0.00416 -0.01248
P3 0.26929 0.27064 -0.11020
P4 -0.00976 0.00108 0.00072
P5 -0.00825 0.00107 0.01490
P6 0.00683 0.00509 0.01128
Sb1 -0.00137 0.00508 -0.02313
Sb2 -0.00083 0.02142 0.01209

O11 moved by -0.01500 0.00000 0.00000; energy -38914.011102
O1 -0.01384 0.00105 -0.01605
O2 -0.01339 0.01222 0.01042
O3 -0.02859 -0.01918 0.04807
O4 -0.00526 0.00079 0.00087
O5 -0.00045 0.00007 -0.00016
O6 0.00042 0.00230 0.00154
O7 -0.00380 0.00365 -0.00411
O8 0.00016 -0.00065 -0.00268
O9 -0.02813 -0.04714 -0.02040
O10 0.00050 -0.00321 -0.00560
O11 0.40971 0.32297 -0.13155
O12 -0.00743 0.00085 -0.00173
O13 0.00440 -0.00154 0.00158
O14 -0.00724 -0.00033 0.00031
O15 -0.00483 -0.00050 0.00051
O16 -0.00383 0.00590 0.00041
O17 0.00089 0.00225 0.00629
O18 0.00650 0.00035 -0.00262
O19 -0.00492 -0.00080 0.00024
O20 0.01671 0.01135 -0.00431
O21 0.00069 -0.00158 -0.00034
O22 0.00704 0.00241 0.00137
O23 -0.00265 -0.01270 -0.00531
O24 -0.00246 -0.00459 0.01241
Mg1 -0.07471 -0.00391 0.00158
Mg2 -0.00038 0.00386 -0.00554
Mg3 0.00146 0.01244 -0.00040
Mg4 0.00156 -0.00927 0.00273
P1 0.00937 0.00557 0.00943
P2 -0.00560 0.00619 0.00756
P3 -0.26313 -0.25336 0.10230
P4 0.00773 -0.00312 0.00102
P5 0.00809 -0.00309 -0.00995
P6 -0.00698 -0.00284 -0.00890
Sb1 0.00065 -0.00549 0.02487
Sb2 0.00174 -0.02094 -0.01386

O11 moved by -0.00717 0.01318 0.00000; energy -38914.012249
O1 -0.00650 -0.00223 -0.00612
O2 -0.01116 0.00648 0.00772
O3 -0.00928 -0.02159 0.01854
O4 -0.00196 0.00333 0.00028
O5 -0.00098 0.00362 0.00016
O6 -0.00151 0.00199 -0.00088
O7 -0.00629 0.00134 -0.00543
O8 0.00214 0.00116 0.00099
O9 0.01346 -0.00963 0.00363
O10 -0.00043 -0.00036 0.00063
O11 -0.10022 -0.34563 0.09707
O12 -0.00338 0.00132 -0.00070
O13 0.00059 0.00018 -0.00330
O14 -0.00270 -0.00059 -0.00010
O15 -0.00144 -0.00054 0.00005
O16 -0.00975 0.00828 0.00182
O17 -0.00004 0.00063 0.00316
O18 0.00097 0.00894 0.01375
O19 -0.00042 -0.00007 0.00220
O20 0.02040 0.03922 -0.02178
O21 -0.00061 0.00255 -0.00026
O22 0.00058 -0.00384 0.00037
O23 0.00571 0.00643 0.00240
O24 0.00164 -0.00009 -0.00377
Mg1 -0.03271 0.00354 0.00040
Mg2 -0.00132 0.00055 0.00067
Mg3 -0.00250 -0.00206 -0.00081
Mg4 0.01174 -0.00802 0.00294
P1 0.00407 0.00083 0.00193
P2 -0.00590 -0.00857 -0.00415
P3 0.10818 0.31612 -0.10230
P4 0.01026 -0.00578 0.00345
P5 0.00408 -0.00401 -0.00582
P6 0.00153 0.00058 0.00694
Sb1 0.00139 0.00977 0.00143
Sb2 0.01236 -0.00384 -0.01512

O11 moved by 0.00717 -0.01318 0.00000; energy -38914.012261
O1 0.00655 0.00228 0.00679
O2 0.01099 -0.00603 -0.00824
O3 0.00866 0.02067 -0.01783
O4 0.00153 -0.00286 -0.00099
O5 0.00298 -0.00373 -0.00028
O6 0.00189 -0.00186 -0.00026
O7 0.00670 -0.00050 0.00505
O8 -0.00187 -0.00102 -0.00041
O9 -0.01343 0.00844 -0.00326
O10 0.00005 0.00024 0.00046
O11 0.09140 0.33960 -0.09221
O12 0.00180 -0.00067 0.00098
O13 0.00097 -0.00084 0.00302
O14 0.00289 0.00156 -0.00007
O15 0.00232 0.00218 -0.00056
O16 0.00995 -0.00757 -0.00229
O17 -0.00023 -0.00075 -0.00370
O18 -0.00203 -0.01112 -0.01343
O19 0.00139 0.00220 -0.00278
O20 -0.02187 -0.03767 0.02106
O21 0.00098 -0.00301 0.00097
O22 -0.00145 0.00225 0.00002
O23 -0.00580 -0.00676 -0.00176
O24 -0.00174 0.00002 0.00304
Mg1 0.03223 -0.00414 -0.00032
Mg2 0.00131 -0.00049 -0.00074
Mg3 0.00102 0.00470 -0.00041
Mg4 -0.01019 0.00546 -0.00169
P1 -0.00404 -0.00315 -0.00444
P2 0.00609 0.01058 -0.00090
P3 -0.09710 -0.30899 0.09667
P4 -0.01241 0.00361 -0.00177
P5 -0.00426 0.00197 0.01079
P6 -0.00158 0.00167 -0.00441
Sb1 -0.00215 -0.01036 0.00036
Sb2 -0.01156 0.00408 0.01354

O11 moved by -0.00023 -0.00720 0.01315; energy -38914.010868
O1 0.00616 0.00139 0.00408
O2 -0.00190 0.00428 -0.00072
O3 -0.03609 -0.00679 0.02602
O4 0.00031 -0.00110 0.00097
O5 0.00158 -0.00325 -0.00208
O6 -0.00169 0.00100 0.00497
O7 0.00893 -0.00271 0.00343
O8 0.00182 -0.00037 0.00274
O9 0.00499 0.01231 -0.01133
O10 -0.00081 0.00159 0.00275
O11 0.27343 0.42454 -0.26172
O12 -0.00255 -0.00039 0.00290
O13 0.00340 -0.00430 0.00566
O14 -0.00074 0.00065 -0.00192
O15 -0.00167 0.00312 0.00184
O16 0.00293 -0.00162 -0.00498
O17 0.00143 0.00146 0.00534
O18 0.00230 0.00788 0.00274
O19 0.00024 0.00141 0.00020
O20 -0.01265 -0.03614 0.00364
O21 0.00118 -0.00140 -0.00043
O22 0.00102 0.00236 0.02619
O23 -0.00307 -0.00688 -0.00512
O24 -0.00609 -0.00562 0.01291
Mg1 -0.00212 -0.00309 0.00613
Mg2 -0.00002 0.00458 -0.00913
Mg3 0.00227 0.00568 0.00060
Mg4 -0.00856 0.00130 0.00155
P1 0.00195 -0.00360 -0.00685
P2 -0.00403 0.00226 0.00408
P3 -0.21278 -0.38019 0.21056
P4 -0.00720 0.00500 0.00700
P5 -0.00174 -0.00114 -0.00272
P6 0.00177 0.00778 -0.01768
Sb1 -0.01405 -0.01061 -0.00663
Sb2 0.00204 -0.01939 -0.00500

O11 moved by 0.00023 0.00720 -0.01315; energy -38914.010775
O1 -0.00610 -0.00130 -0.00332
O2 0.00204 -0.00402 -0.00001
O3 0.03707 0.00611 -0.02617
O4 -0.00071 0.00152 -0.00171
O5 0.00041 0.00314 0.00194
O6 0.00203 -0.00087 -0.00606
O7 -0.00848 0.00353 -0.00386
O8 -0.00152 0.00052 -0.00215
O9 -0.00537 -0.01366 0.01165
O10 0.00046 -0.00172 -0.00168
O11 -0.29370 -0.45128 0.26644
O12 0.00104 0.00105 -0.00264
O13 -0.00185 0.00364 -0.00594
O14 0.00093 0.00031 0.00176
O15 0.00260 -0.00149 -0.00236
O16 -0.00299 0.00254 0.00460
O17 -0.00173 -0.00161 -0.00600
O18 -0.00332 -0.01004 -0.00213
O19 0.00074 0.00073 -0.00081
O20 0.01086 0.03760 -0.00351
O21 -0.00079 0.00095 0.00115
O22 -0.00191 -0.00375 -0.02505
O23 0.00299 0.00654 0.00574
O24 0.00584 0.00544 -0.01349
Mg1 0.00238 0.00307 -0.00626
Mg2 0.00001 -0.00459 0.00918
Mg3 -0.00376 -0.00302 -0.00181
Mg4 0.01008 -0.00382 -0.00037
P1 -0.00203 0.00126 0.00433
P2 0.00416 -0.00028 -0.00907
P3 0.23361 0.40703 -0.21705
P4 0.00513 -0.00717 -0.00523
P5 0.00158 -0.00086 0.00784
P6 -0.00176 -0.00545 0.02026
Sb1 0.01315 0.00999 0.00851
Sb2 -0.00108 0.01996 0.00327

O12 moved by 0.01500 0.00000 0.00000; energy -38914.010774
O1 0.02558 -0.02913 0.04748
O2 -0.00025 0.00283 0.00469
O3 0.01352 0.00300 -0.01574
O4 0.00316 0.00019 0.00052
O5 -0.00406 -0.00005 0.00292
O6 0.00040 0.00280 0.00020
O7 0.00192 -0.00606 0.00718
O8 0.00302 -0.01217 0.00115
O9 -0.00056 -0.00299 -0.00557
O10 0.02584 -0.05726 -0.01994
O11 0.00653 0.00018 -0.00148
O12 -0.45147 0.35298 -0.17339
O13 0.00807 -0.00221 0.00075
O14 -0.00351 -0.00172 0.00163
O15 -0.01871 0.01137 -0.00473
O16 -0.00031 0.00140 0.00082
O17 0.01440 0.01482 0.00835
O18 0.00221 -0.00066 -0.00025
O19 0.00800 0.00209 -0.00081
O20 0.00254 -0.00041 -0.00018
O21 -0.00370 -0.00157 -0.00156
O22 -0.00171 -0.00360 0.00089
O23 0.00057 -0.00256 -0.00096
O24 0.00258 0.00175 -0.00119
Mg1 -0.00004 0.00413 -0.00920
Mg2 0.09533 -0.01471 0.00250
Mg3 -0.00150 0.00001 0.00666
Mg4 -0.00069 -0.01125 -0.00500
P1 0.29756 -0.26943 0.14767
P2 -0.00068 0.00602 0.00252
P3 -0.00740 0.00677 0.00959
P4 0.00255 0.00014 -0.00595
P5 -0.00852 -0.00628 -0.00921
P6 -0.00568 0.00070 -0.00212
Sb1 -0.00383 0.02749 0.00739
Sb2 -0.00115 -0.01664 0.00435

O12 moved by -0.01500 0.00000 0.00000; energy -38914.010781
O1 -0.02521 0.02866 -0.04561
O2 0.00032 -0.00249 -0.00537
O3 -0.01398 -0.00399 0.01648
O4 -0.00356 0.00028 -0.00124
O5 0.00609 -0.00010 -0.00296
O6 -0.00002 -0.00262 -0.00126
O7 -0.00166 0.00699 -0.00783
O8 -0.00278 0.01241 -0.00048
O9 0.00059 0.00210 0.00594
O10 -0.02600 0.05622 0.02073
O11 -0.00674 -0.00113 0.00166
O12 0.45304 -0.33637 0.16501
O13 -0.00660 0.00159 -0.00102
O14 0.00370 0.00264 -0.00184
O15 0.01972 -0.00889 0.00385
O16 0.00030 -0.00050 -0.00127
O17 -0.01488 -0.01524 -0.00901
O18 -0.00319 -0.00149 0.00086
O19 -0.00699 0.00004 0.00020
O20 -0.00453 0.00053 0.00031
O21 0.00414 0.00098 0.00221
O22 0.00077 0.00199 -0.00036
O23 -0.00062 0.00222 0.00162
O24 -0.00266 -0.00182 0.00044
Mg1 0.00006 -0.00412 0.00923
Mg2 -0.10506 0.01724 -0.00310
Mg3 0.00007 0.00257 -0.00789
Mg4 0.00219 0.00866 0.00625
P1 -0.29075 0.24965 -0.14148
P2 0.00078 -0.00398 -0.00767
P3 0.00950 -0.00467 -0.01134
P4 -0.00470 -0.00221 0.00785
P5 0.00834 0.00422 0.01431
P6 0.00572 0.00153 0.00458
Sb1 0.00308 -0.02808 -0.00571
Sb2 0.00153 0.01721 -0.00610

O12 moved by -0.00717 0.01318 0.00000; energy -38914.008366
O1 -0.01641 0.00610 -0.02498
O2 0.00036 -0.00130 -0.00221
O3 -0.00531 -0.00686 0.00741
O4 -0.00189 -0.00063 0.00106
O5 0.00331 -0.00220 -0.00578
O6 0.00299 0.00457 0.00105
O7 -0.00336 0.00828 -0.01123
O8 -0.00701 0.01835 -0.00061
O9 0.00055 0.00208 0.00495
O10 -0.04005 0.05427 0.02079
O11 -0.00371 -0.00004 0.00050
O12 0.50196 -0.59795 0.24352
O13 -0.00442 0.00124 -0.00030
O14 0.00289 0.00259 -0.00427
O15 0.01283 0.03919 -0.02242
O16 0.00122 0.00123 -0.00460
O17 -0.00053 -0.00662 0.00015
O18 -0.00044 0.00253 -0.00085
O19 -0.00402 0.00353 0.00035
O20 -0.00272 -0.00046 0.00000
O21 0.00135 0.01356 0.01359
O22 0.00119 0.00461 0.00070
O23 -0.00332 0.00395 0.00188
O24 0.00230 0.00133 -0.00120
Mg1 0.00062 -0.00398 0.00784
Mg2 -0.06395 0.01354 -0.00248
Mg3 -0.00131 0.00613 -0.00580
Mg4 -0.00285 0.00563 0.00072
P1 -0.36080 0.48489 -0.22074
P2 0.00611 -0.01498 -0.00642
P3 0.00489 -0.00215 -0.00601
P4 -0.00337 -0.00290 0.01543
P5 0.00276 0.00102 0.00425
P6 -0.00205 -0.00443 0.00063
Sb1 0.00598 -0.03650 -0.00516
Sb2 -0.02381 0.00238 0.00025

O12 moved by 0.00717 -0.01318 0.00000; energy -38914.008061
O1 0.01637 -0.00575 0.02590
O2 -0.00028 0.00164 0.00156
O3 0.00514 0.00597 -0.00702
O4 0.00155 0.00109 -0.00177
O5 -0.00127 0.00199 0.00585
O6 -0.00264 -0.00449 -0.00215
O7 0.00357 -0.00734 0.01052
O8 0.00716 -0.01797 0.00131
O9 -0.00055 -0.00300 -0.00466
O10 0.04111 -0.05582 -0.02029
O11 0.00353 -0.00091 -0.00037
O12 -0.53677 0.64563 -0.27105
O13 0.00593 -0.00190 0.00004
O14 -0.00269 -0.00167 0.00410
O15 -0.01221 -0.03838 0.02259
O16 -0.00125 -0.00035 0.00424
O17 0.00046 0.00664 -0.00064
O18 -0.00050 -0.00464 0.00145
O19 0.00519 -0.00135 -0.00098
O20 0.00073 0.00055 0.00014
O21 -0.00086 -0.01401 -0.01269
O22 -0.00216 -0.00629 -0.00019
O23 0.00326 -0.00426 -0.00120
O24 -0.00243 -0.00147 0.00049
Mg1 -0.00063 0.00396 -0.00780
Mg2 0.05932 -0.01339 0.00213
Mg3 -0.00008 -0.00362 0.00455
Mg4 0.00437 -0.00816 0.00056
P1 0.39731 -0.53276 0.24563
P2 -0.00604 0.01700 0.00125
P3 -0.00282 0.00438 0.00438
P4 0.00116 0.00090 -0.01362
P5 -0.00311 -0.00312 0.00069
P6 0.00213 0.00681 0.00189
Sb1 -0.00675 0.03622 0.00702
Sb2 0.02468 -0.00213 -0.00185

O12 moved by -0.00023 -0.00720 0.01315; energy -38914.010787
O1 0.03496 -0.01491 0.01958
O2 -0.00086 0.00122 0.00294
O3 -0.00796 0.00138 0.00534
O4 -0.00077 0.00062 -0.00030
O5 0.00358 -0.00363 0.02769
O6 -0.00152 -0.00456 -0.00417
O7 0.00451 -0.00737 0.00805
O8 0.00230 -0.00634 -0.00429
O9 0.00121 -0.00042 0.00282
O10 -0.00260 0.00709 -0.00841
O11 0.00170 -0.00085 0.00310
O12 -0.31872 0.43271 -0.28606
O13 0.00236 -0.00042 -0.00176
O14 -0.00191 -0.00404 0.00535
O15 -0.00308 -0.04702 0.01119
O16 0.00234 -0.00149 0.00757
O17 -0.00025 0.00415 -0.00516
O18 -0.00046 -0.00255 -0.00045
O19 -0.00079 -0.00095 0.00066
O20 0.00016 0.00230 0.00183
O21 -0.00109 0.00436 -0.00010
O22 0.00002 -0.00300 -0.00155
O23 -0.00007 -0.00229 0.00114
O24 -0.00520 -0.00366 0.00101
Mg1 0.00048 0.00420 -0.01055
Mg2 0.00829 -0.00417 0.00384
Mg3 0.00519 -0.00196 -0.00521
Mg4 0.00028 -0.00889 -0.00160
P1 0.25954 -0.37654 0.23644
P2 0.00214 0.00549 0.00462
P3 -0.00026 -0.00297 -0.00740
P4 -0.00694 0.01036 -0.01645
P5 0.00177 0.00010 0.00050
P6 0.00403 0.00597 0.00803
Sb1 -0.00535 0.01070 0.00144
Sb2 0.02297 0.00740 0.00034

O12 moved by 0.00023 0.00720 -0.01315; energy -38914.010874
O1 -0.03367 0.01476 -0.01841
O2 0.00090 -0.00088 -0.00355
O3 0.00759 -0.00220 -0.00482
O4 0.00038 -0.00017 -0.00040
O5 -0.00164 0.00342 -0.02850
O6 0.00188 0.00465 0.00304
O7 -0.00432 0.00833 -0.00865
O8 -0.00205 0.00654 0.00489
O9 -0.00114 -0.00047 -0.00238
O10 0.00185 -0.00667 0.00957
O11 -0.00183 -0.00009 -0.00293
O12 0.29530 -0.40753 0.27988
O13 -0.00078 -0.00025 0.00150
O14 0.00208 0.00500 -0.00549
O15 0.00397 0.04705 -0.01151
O16 -0.00243 0.00239 -0.00797
O17 0.00006 -0.00420 0.00459
O18 -0.00053 0.00041 0.00103
O19 0.00174 0.00311 -0.00121
O20 -0.00210 -0.00220 -0.00167
O21 0.00148 -0.00488 0.00076
O22 -0.00086 0.00141 0.00204
O23 0.00005 0.00194 -0.00050
O24 0.00519 0.00361 -0.00177
Mg1 -0.00049 -0.00419 0.01050
Mg2 -0.00795 0.00406 -0.00359
Mg3 -0.00668 0.00459 0.00396
Mg4 0.00124 0.00628 0.00283
P1 -0.23889 0.35116 -0.23249
P2 -0.00201 -0.00336 -0.00965
P3 0.00226 0.00510 0.00563
P4 0.00491 -0.01254 0.01808
P5 -0.00194 -0.00212 0.00444
P6 -0.00410 -0.00365 -0.00551
Sb1 0.00450 -0.01138 0.00019
Sb2 -0.02194 -0.00705 -0.00194

O15 moved by 0.01500 0.00000 0.00000; energy -38914.010711
O1 0.03687 0.05629 0.01585
O2 0.00027 0.00346 0.00567
O3 0.02008 -0.01386 -0.01865
O4 0.00918 -0.00006 0.00236
O5 -0.00423 0.00118 -0.00395
O6 0.00266 0.01780 0.00915
O7 -0.00034 -0.00236 -0.00413
O8 0.00460 -0.00479 0.00057
O9 -0.00164 -0.00354 -0.00912
O10 0.04267 0.01455 -0.05816
O11 0.00514 0.00025 -0.00184
O12 -0.02007 0.00365 -0.00196
O13 -0.00043 0.00090 0.00101
O14 -0.00731 -0.00241 -0.00025
O15 -0.45903 -0.21516 0.08919
O16 0.00161 0.00405 -0.01574
O17 0.01956 0.00265 0.02306
O18 0.01143 0.00225 -0.00062
O19 0.00849 0.00369 -0.00169
O20 0.00641 -0.00182 -0.00175
O21 0.00238 0.00151 0.00112
O22 -0.01045 -0.00690 0.00144
O23 0.00475 -0.00344 0.00384
O24 -0.00035 0.00171 0.00372
Mg1 -0.00232 0.00210 -0.01271
Mg2 0.00562 0.00655 -0.00140
Mg3 -0.00176 -0.00342 0.00620
Mg4 -0.00309 -0.01764 -0.00356
P1 0.15752 0.11290 -0.03757
P2 -0.01181 0.00026 -0.00313
P3 -0.01003 0.00479 0.02036
P4 0.01234 0.00650 0.01630
P5 -0.01378 -0.01326 -0.01328
P6 0.01360 -0.00283 -0.01562
Sb1 -0.00607 0.02682 0.01912
Sb2 0.18751 0.01764 -0.01383

O15 moved by -0.01500 0.00000 0.00000; energy -38914.010621
O1 -0.03636 -0.05505 -0.01480
O2 -0.00022 -0.00319 -0.00639
O3 -0.02086 0.01370 0.01953
O4 -0.00965 0.00055 -0.00313
O5 0.00630 -0.00129 0.00392
O6 -0.00240 -0.01849 -0.01064
O7 0.00068 0.00325 0.00370
O8 -0.00430 0.00483 -0.00003
O9 0.00169 0.00265 0.00960
O10 -0.04255 -0.01405 0.05812
O11 -0.00538 -0.00119 0.00205
O12 0.01836 -0.00396 0.00262
O13 0.00205 -0.00157 -0.00131
O14 0.00760 0.00340 -0.00015
O15 0.47530 0.20919 -0.08724
O16 -0.00172 -0.00340 0.01611
O17 -0.02033 -0.00255 -0.02439
O18 -0.01240 -0.00441 0.00122
O19 -0.00758 -0.00161 0.00111
O20 -0.00845 0.00199 0.00192
O21 -0.00202 -0.00204 -0.00044
O22 0.00963 0.00551 -0.00075
O23 -0.00481 0.00307 -0.00313
O24 0.00025 -0.00183 -0.00451
Mg1 0.00238 -0.00210 0.01277
Mg2 -0.00591 -0.00660 0.00143
Mg3 0.00033 0.00599 -0.00747
Mg4 0.00461 0.01522 0.00481
P1 -0.15166 -0.10461 0.03105
P2 0.01210 0.00192 -0.00190
P3 0.01229 -0.00272 -0.02233
P4 -0.01479 -0.00885 -0.01487
P5 0.01380 0.01137 0.01849
P6 -0.01390 0.00515 0.01846
Sb1 0.00536 -0.02732 -0.01753
Sb2 -0.20744 -0.02096 0.01413

O15 moved by -0.00717 0.01318 0.00000; energy -38914.012532
O1 0.01066 -0.00751 0.00134
O2 -0.00008 -0.00010 -0.00064
O3 -0.01680 0.00265 0.01250
O4 -0.00232 0.00123 -0.00137
O5 0.00000 0.00086 -0.00343
O6 0.00859 0.01438 0.00559
O7 -0.00144 0.00178 -0.00174
O8 -0.00621 0.00502 0.00150
O9 0.00011 0.00004 0.00315
O10 -0.00809 -0.01691 0.01335
O11 -0.00147 -0.00156 0.00294
O12 0.01751 0.04285 -0.02230
O13 -0.00108 0.00320 -0.00068
O14 0.00085 -0.00271 0.00038
O15 0.03530 -0.22969 0.04655
O16 0.00350 0.00254 -0.01059
O17 -0.00790 -0.00616 -0.00615
O18 -0.00342 -0.00218 0.00057
O19 -0.00076 -0.00020 -0.00019
O20 -0.00353 0.00352 0.00093
O21 -0.00082 0.00320 0.00113
O22 -0.00112 0.00940 0.01529
O23 -0.00501 0.00188 -0.00192
O24 0.00231 0.00229 0.00143
Mg1 0.00085 0.00325 -0.00064
Mg2 0.01054 -0.00548 0.00198
Mg3 -0.00177 0.00113 0.00054
Mg4 -0.00044 -0.00598 0.00102
P1 0.03428 0.18249 -0.05116
P2 0.00724 -0.00299 -0.00260
P3 0.00597 -0.00147 -0.01228
P4 0.00304 -0.00054 0.00965
P5 0.00307 0.00147 0.00687
P6 -0.00139 -0.01001 -0.00493
Sb1 0.00966 -0.00137 -0.00745
Sb2 -0.08982 0.01168 0.00136

O15 moved by 0.00717 -0.01318 0.00000; energy -38914.012515
O1 -0.01054 0.00747 -0.00053
O2 0.00014 0.00043 -0.00002
O3 0.01602 -0.00326 -0.01172
O4 0.00192 -0.00077 0.00067
O5 0.00198 -0.00096 0.00327
O6 -0.00834 -0.01452 -0.00681
O7 0.00174 -0.00090 0.00122
O8 0.00660 -0.00496 -0.00095
O9 -0.00005 -0.00093 -0.00271
O10 0.00753 0.01677 -0.01221
O11 0.00128 0.00062 -0.00276
O12 -0.01865 -0.04078 0.02165
O13 0.00264 -0.00386 0.00042
O14 -0.00064 0.00367 -0.00068
O15 -0.03846 0.22966 -0.04442
O16 -0.00360 -0.00167 0.01037
O17 0.00751 0.00600 0.00542
O18 0.00245 0.00006 0.00001
O19 0.00174 0.00233 -0.00040
O20 0.00152 -0.00338 -0.00078
O21 0.00121 -0.00366 -0.00041
O22 0.00018 -0.01106 -0.01505
O23 0.00501 -0.00222 0.00262
O24 -0.00239 -0.00238 -0.00218
Mg1 -0.00083 -0.00327 0.00067
Mg2 -0.01049 0.00547 -0.00196
Mg3 0.00029 0.00148 -0.00177
Mg4 0.00190 0.00344 0.00020
P1 -0.02921 -0.18250 0.04692
P2 -0.00704 0.00501 -0.00244
P3 -0.00387 0.00358 0.01044
P4 -0.00517 -0.00168 -0.00790
P5 -0.00325 -0.00351 -0.00186
P6 0.00131 0.01229 0.00743
Sb1 -0.01047 0.00078 0.00913
Sb2 0.09002 -0.01278 -0.00285

O15 moved by -0.00023 -0.00720 0.01315; energy -38914.011951
O1 -0.00376 0.00042 -0.01200
O2 -0.00073 0.00013 0.00063
O3 -0.00531 0.00821 0.00187
O4 -0.00272 -0.00079 0.00199
O5 0.00502 -0.00436 0.00673
O6 -0.00392 -0.01661 -0.01237
O7 -0.00238 0.00174 0.00763
O8 0.00112 -0.00070 -0.00335
O9 0.00150 0.00157 0.00635
O10 -0.03844 -0.00391 0.03040
O11 -0.00146 -0.00013 0.00111
O12 -0.00906 -0.04725 0.01052
O13 0.00269 -0.00186 -0.00153
O14 0.00071 0.00273 0.02531
O15 0.18088 0.26558 -0.18621
O16 -0.00834 -0.00680 0.01970
O17 0.00759 0.00375 -0.00040
O18 -0.00362 -0.00182 -0.00053
O19 -0.00198 0.00306 0.00182
O20 -0.00226 -0.00077 0.00149
O21 -0.00047 -0.00396 -0.00207
O22 0.00364 0.01095 0.00383
O23 0.00475 -0.00238 0.00079
O24 0.00040 -0.00173 -0.00159
Mg1 -0.00349 -0.00347 0.00162
Mg2 -0.01186 0.00217 0.00082
Mg3 -0.00092 0.00551 -0.00875
Mg4 0.00421 0.00782 0.00236
P1 -0.09438 -0.19289 0.11120
P2 -0.00013 0.00649 0.00295
P3 0.00263 0.00007 -0.00958
P4 -0.00534 0.00361 -0.02317
P5 0.00280 -0.00190 -0.00181
P6 -0.00975 0.00375 0.01540
Sb1 0.00268 -0.02100 -0.00817
Sb2 -0.01029 -0.01523 0.01701

O15 moved by 0.00023 0.00720 -0.01315; energy -38914.011924
O1 0.00366 -0.00053 0.01291
O2 0.00079 0.00020 -0.00127
O3 0.00514 -0.00904 -0.00149
O4 0.00238 0.00126 -0.00269
O5 -0.00302 0.00423 -0.00688
O6 0.00424 0.01656 0.01112
O7 0.00263 -0.00085 -0.00811
O8 -0.00087 0.00086 0.00398
O9 -0.00148 -0.00249 -0.00602
O10 0.03934 0.00395 -0.03008
O11 0.00129 -0.00080 -0.00097
O12 0.00758 0.04961 -0.01048
O13 -0.00112 0.00120 0.00128
O14 -0.00052 -0.00158 -0.02491
O15 -0.19213 -0.27816 0.18795
O16 0.00800 0.00746 -0.01960
O17 -0.00792 -0.00384 -0.00015
O18 0.00270 -0.00029 0.00112
O19 0.00302 -0.00090 -0.00242
O20 0.00030 0.00085 -0.00138
O21 0.00085 0.00352 0.00280
O22 -0.00456 -0.01262 -0.00327
O23 -0.00478 0.00207 -0.00013
O24 -0.00045 0.00165 0.00085
Mg1 0.00349 0.00347 -0.00156
Mg2 0.01194 -0.00213 -0.00085
Mg3 -0.00058 -0.00295 0.00758
Mg4 -0.00276 -0.01034 -0.00113
P1 0.10499 0.20326 -0.11592
P2 0.00037 -0.00449 -0.00801
P3 -0.00058 0.00208 0.00798
P4 0.00321 -0.00577 0.02494
P5 -0.00308 -0.00021 0.00677
P6 0.00967 -0.00151 -0.01290
Sb1 -0.00342 0.02066 0.00988
Sb2 0.01170 0.01565 -0.01895

O18 moved by 0.01500 0.00000 0.00000; energy -38914.010554
O1 0.00456 -0.00450 0.00068
O2 -0.00184 -0.00229 -0.00411
O3 0.00236 0.01480 0.00884
O4 -0.00625 0.00141 -0.00428
O5 0.01060 -0.00091 0.00318
O6 0.02048 -0.01510 -0.01998
O7 -0.00113 0.00524 0.00830
O8 0.04320 0.05160 0.03237
O9 0.00042 0.00115 0.00412
O10 0.00469 -0.00358 0.00380
O11 -0.00712 -0.00266 0.00195
O12 0.00193 0.00187 0.00106
O13 0.00831 -0.00152 -0.00209
O14 0.00553 0.00241 0.00078
O15 0.01235 0.00397 -0.00193
O16 0.02107 0.00431 0.02358
O17 0.00194 0.00576 -0.01979
O18 -0.48423 -0.21098 0.08352
O19 -0.00976 -0.00399 0.00339
O20 -0.00202 0.00212 0.00147
O21 -0.01848 0.00452 -0.00117
O22 0.00763 0.00215 -0.00086
O23 0.03645 0.02866 -0.04907
O24 -0.00052 -0.00269 -0.00734
Mg1 -0.00235 0.01079 0.00770
Mg2 -0.00382 -0.01546 -0.00113
Mg3 -0.00225 -0.00227 0.01018
Mg4 0.00651 0.00465 0.00048
P1 -0.01234 -0.00151 -0.00107
P2 0.15303 0.09931 -0.05361
P3 0.01220 -0.00465 -0.01715
P4 -0.01360 -0.01343 -0.01697
P5 0.01704 0.00832 0.01737
P6 -0.01252 0.00369 0.02219
Sb1 -0.00645 0.00588 -0.02950
Sb2 0.21438 0.02292 -0.00490

O18 moved by -0.01500 0.00000 0.00000; energy -38914.010649
O1 -0.00450 0.00469 0.00010
O2 0.00186 0.00259 0.00335
O3 -0.00256 -0.01494 -0.00798
O4 0.00578 -0.00095 0.00347
O5 -0.00854 0.00076 -0.00327
O6 -0.01961 0.01453 0.01851
O7 0.00142 -0.00433 -0.00875
O8 -0.04342 -0.05270 -0.03218
O9 -0.00038 -0.00205 -0.00368
O10 -0.00507 0.00350 -0.00275
O11 0.00684 0.00151 -0.00193
O12 -0.00346 -0.00114 -0.00077
O13 -0.00669 0.00081 0.00180
O14 -0.00529 -0.00142 -0.00093
O15 -0.01148 -0.00231 0.00141
O16 -0.02064 -0.00365 -0.02323
O17 -0.00213 -0.00560 0.01838
O18 0.46725 0.21628 -0.08657
O19 0.01069 0.00609 -0.00370
O20 0.00000 -0.00199 -0.00129
O21 0.01904 -0.00402 0.00150
O22 -0.00844 -0.00374 0.00133
O23 -0.03696 -0.02959 0.05080
O24 0.00043 0.00258 0.00652
Mg1 0.00231 -0.01076 -0.00764
Mg2 0.00375 0.01533 0.00111
Mg3 0.00074 0.00484 -0.01129
Mg4 -0.00477 -0.00718 0.00074
P1 0.01226 -0.00096 -0.00145
P2 -0.15855 -0.10768 0.05309
P3 -0.00984 0.00679 0.01507
P4 0.01132 0.01118 0.01853
P5 -0.01687 -0.01016 -0.01204
P6 0.01231 -0.00133 -0.01945
Sb1 0.00548 -0.00636 0.03110
Sb2 -0.19229 -0.01862 0.00207

O18 moved by -0.00717 0.01318 0.00000; energy -38914.012534
O1 -0.00687 0.00602 0.00096
O2 -0.00108 0.00071 -0.00330
O3 0.00753 0.01212 0.00532
O4 -0.00096 0.00103 -0.00318
O5 -0.00096 0.00092 -0.00113
O6 -0.01465 0.00314 0.01043
O7 0.00027 -0.00011 -0.00035
O8 0.01093 -0.00687 0.00404
O9 0.00260 0.00142 0.00224
O10 -0.00425 0.00036 -0.00184
O11 0.00209 0.00992 0.01335
O12 -0.00171 0.00340 0.00028
O13 -0.00188 0.00314 0.00038
O14 -0.00086 -0.00070 -0.00026
O15 -0.00234 -0.00023 0.00009
O16 -0.00818 -0.00614 -0.00591
O17 0.00423 0.00276 -0.01252
O18 0.04104 -0.22515 0.05387
O19 0.00094 -0.00230 -0.00031
O20 -0.00260 0.00343 -0.00053
O21 0.01875 0.04150 -0.02130
O22 -0.00193 -0.00221 0.00280
O23 -0.00632 -0.01811 0.01294
O24 -0.00028 0.00074 0.00199
Mg1 0.00420 -0.00033 -0.00344
Mg2 -0.00166 -0.00433 0.00047
Mg3 -0.00139 0.00072 -0.00013
Mg4 0.01091 -0.00675 0.00290
P1 0.00647 -0.00495 -0.00007
P2 0.02848 0.17835 -0.05683
P3 -0.00128 -0.01040 -0.00522
P4 0.00175 0.00198 0.00505
P5 0.00325 0.00007 0.01199
P6 0.00519 -0.00194 -0.00884
Sb1 0.00128 0.00695 -0.00104
Sb2 -0.09074 0.01182 -0.00292

O18 moved by 0.00717 -0.01318 0.00000; energy -38914.012558
O1 0.00684 -0.00586 -0.00022
O2 0.00113 -0.00040 0.00265
O3 -0.00772 -0.01273 -0.00469
O4 0.00057 -0.00057 0.00247
O5 0.00295 -0.00104 0.00098
O6 0.01550 -0.00327 -0.01179
O7 0.00002 0.00098 -0.00014
O8 -0.01064 0.00713 -0.00347
O9 -0.00255 -0.00232 -0.00182
O10 0.00382 -0.00047 0.00290
O11 -0.00221 -0.01085 -0.01298
O12 0.00014 -0.00274 -0.00004
O13 0.00349 -0.00383 -0.00065
O14 0.00105 0.00164 0.00010
O15 0.00320 0.00183 -0.00059
O16 0.00826 0.00706 0.00569
O17 -0.00446 -0.00286 0.01173
O18 -0.03835 0.22438 -0.05589
O19 0.00003 0.00441 -0.00014
O20 0.00063 -0.00332 0.00068
O21 -0.01880 -0.04347 0.02283
O22 0.00109 0.00060 -0.00230
O23 0.00642 0.01791 -0.01231
O24 0.00020 -0.00084 -0.00275
Mg1 -0.00421 0.00038 0.00346
Mg2 0.00166 0.00429 -0.00046
Mg3 -0.00007 0.00183 -0.00103
Mg4 -0.00949 0.00417 -0.00171
P1 -0.00648 0.00266 -0.00242
P2 -0.03303 -0.17826 0.05358
P3 0.00342 0.01257 0.00345
P4 -0.00384 -0.00411 -0.00331
P5 -0.00337 -0.00204 -0.00697
P6 -0.00526 0.00428 0.01145
Sb1 -0.00217 -0.00736 0.00268
Sb2 0.09222 -0.00978 0.00106

O18 moved by -0.00023 -0.00720 0.01315; energy -38914.011829
O1 0.00215 -0.00223 -0.00236
O2 -0.00080 0.00100 0.00750
O3 -0.00416 -0.01496 -0.01014
O4 0.00442 -0.00370 0.00611
O5 -0.00153 -0.00060 0.00241
O6 -0.00513 0.00851 0.00121
O7 -0.00023 0.00075 0.00006
O8 -0.00347 0.00310 -0.01695
O9 0.00153 -0.00142 0.00090
O10 0.00419 -0.00114 0.00129
O11 0.00326 0.00941 0.00301
O12 -0.00150 -0.00318 -0.00174
O13 -0.00028 -0.00147 0.00130
O14 -0.00137 0.00281 0.00151
O15 -0.00219 0.00034 -0.00090
O16 0.00938 0.00460 0.00104
O17 -0.01012 -0.00963 0.02352
O18 0.19080 0.28405 -0.19958
O19 0.00617 0.00580 0.02364
O20 0.00062 -0.00202 -0.00122
O21 -0.00855 -0.04645 0.00881
O22 -0.00307 -0.00143 0.00096
O23 -0.03558 -0.01369 0.02301
O24 0.00095 0.00147 0.00409
Mg1 0.00085 -0.00856 -0.00351
Mg2 0.00398 0.00878 0.00160
Mg3 -0.00081 0.00521 -0.01142
Mg4 -0.01051 0.00155 0.00002
P1 -0.00072 0.00384 0.00260
P2 -0.11269 -0.20939 0.13272
P3 -0.00814 0.00402 0.01178
P4 0.00123 -0.00370 -0.00345
P5 -0.00684 0.00062 -0.02165
P6 0.00188 0.00136 -0.00693
Sb1 -0.00914 -0.00869 0.00426
Sb2 -0.00459 -0.01494 0.01650

O18 moved by 0.00023 0.00720 -0.01315; energy -38914.011857
O1 -0.00203 0.00228 0.00307
O2 0.00089 -0.00070 -0.00818
O3 0.00391 0.01423 0.01079
O4 -0.00482 0.00417 -0.00681
O5 0.00345 0.00049 -0.00257
O6 0.00538 -0.00839 -0.00217
O7 0.00052 0.00009 -0.00059
O8 0.00395 -0.00278 0.01740
O9 -0.00151 0.00050 -0.00050
O10 -0.00461 0.00103 -0.00019
O11 -0.00344 -0.01035 -0.00289
O12 -0.00005 0.00383 0.00198
O13 0.00182 0.00085 -0.00153
O14 0.00150 -0.00188 -0.00166
O15 0.00300 0.00126 0.00040
O16 -0.00936 -0.00374 -0.00147
O17 0.01020 0.00980 -0.02468
O18 -0.17836 -0.27090 0.19722
O19 -0.00522 -0.00388 -0.02485
O20 -0.00260 0.00212 0.00136
O21 0.00884 0.04442 -0.00803
O22 0.00218 -0.00021 -0.00044
O23 0.03426 0.01307 -0.02170
O24 -0.00102 -0.00154 -0.00477
Mg1 -0.00089 0.00851 0.00350
Mg2 -0.00396 -0.00882 -0.00160
Mg3 -0.00063 -0.00260 0.01014
Mg4 0.01189 -0.00416 0.00121
P1 0.00070 -0.00612 -0.00510
P2 0.10115 0.19754 -0.13423
P3 0.01028 -0.00177 -0.01354
P4 -0.00319 0.00164 0.00526
P5 0.00672 -0.00261 0.02664
P6 -0.00188 0.00093 0.00929
Sb1 0.00832 0.00824 -0.00267
Sb2 0.00462 0.01545 -0.01808

Mg1 moved by 0.01500 0.00000 0.00000; energy -38914.012540
O1 0.00978 0.00115 -0.00024
O2 0.00860 0.00146 -0.00025
O3 -0.01359 0.00018 0.01108
O4 -0.00190 0.00270 -0.00143
O5 -0.00112 -0.01201 0.00385
O6 0.00113 -0.00199 -0.00319
O7 -0.01326 0.00103 0.01056
O8 0.00013 0.00072 0.00364
O9 -0.01315 -0.00791 -0.00807
O10 0.00075 -0.00217 -0.00215
O11 0.07467 0.00161 -0.00072
O12 -0.00087 0.00101 0.00104
O13 0.00077 0.00035 0.00082
O14 0.06663 0.00125 -0.00037
O15 -0.00194 0.00046 -0.00442
O16 -0.01315 -0.00702 -0.00845
O17 -0.00014 0.00060 0.00313
O18 -0.00280 0.00249 0.00318
O19 -0.00186 0.00455 0.00258
O20 -0.00310 -0.01202 0.00405
O21 -0.00147 0.00223 -0.00074
O22 -0.00276 -0.00111 -0.00398
O23 0.00854 0.00136 0.00046
O24 0.00970 0.00119 -0.00117
Mg1 -0.21725 -0.01828 0.00724
Mg2 0.00261 0.00043 -0.00358
Mg3 -0.00855 0.00316 0.00028
Mg4 -0.00715 0.00042 0.00154
P1 -0.00078 -0.00320 0.01205
P2 0.00211 -0.01210 -0.01050
P3 0.04513 0.03738 -0.01519
P4 0.04249 0.03511 -0.01338
P5 0.00214 -0.01410 -0.00562
P6 -0.00105 -0.00101 0.01448
Sb1 0.01494 -0.00417 0.00266
Sb2 0.01577 -0.00377 0.00081

Mg1 moved by -0.00717 0.01318 0.00000; energy -38914.013022
O1 -0.00147 0.01500 -0.00265
O2 0.00150 0.02110 -0.00260
O3 0.00495 0.00000 -0.00410
O4 0.01230 -0.01099 -0.00133
O5 -0.00429 0.00321 -0.00056
O6 0.00019 0.00404 0.00479
O7 0.00520 0.00084 -0.00453
O8 -0.00035 -0.00193 -0.01327
O9 0.00602 0.00259 0.00435
O10 -0.00016 0.00389 0.00587
O11 -0.03060 0.00453 0.00026
O12 0.00284 -0.00199 0.00284
O13 0.00446 -0.00266 0.00261
O14 -0.03096 0.00500 0.00014
O15 0.00339 0.00522 0.00064
O16 0.00592 0.00342 0.00392
O17 -0.00066 -0.00210 -0.01395
O18 0.01003 0.00202 -0.00681
O19 0.01112 0.00420 -0.00745
O20 -0.00628 0.00337 -0.00041
O21 0.01274 -0.01147 -0.00057
O22 0.00255 0.00362 0.00116
O23 0.00180 0.01754 -0.00323
O24 -0.00151 0.01471 -0.00281
Mg1 0.08770 -0.12635 0.01109
Mg2 -0.00168 0.00339 0.00180
Mg3 0.00259 0.02351 -0.01536
Mg4 0.00421 0.02123 -0.01438
P1 -0.00967 -0.00892 -0.01815
P2 -0.02630 0.02378 0.03372
P3 -0.00363 -0.01192 0.00272
P4 -0.00553 -0.01379 0.00439
P5 -0.02651 0.02207 0.03905
P6 -0.00978 -0.00664 -0.01574
Sb1 -0.01055 -0.00499 0.00509
Sb2 -0.00958 -0.00451 0.00344

Mg1 moved by -0.00023 -0.00720 0.01315; energy -38914.013087
O1 -0.00617 -0.01591 0.01469
O2 -0.00275 -0.00805 0.01168
O3 -0.00069 -0.00074 0.00094
O4 -0.00412 0.00452 -0.00027
O5 0.00627 0.00238 0.00058
O6 0.00233 -0.00822 -0.01456
O7 -0.00045 0.00010 0.00053
O8 -0.00190 -0.00010 -0.00003
O9 0.00253 0.00045 0.00321
O10 0.00195 -0.00830 -0.01336
O11 -0.00424 -0.00380 0.00618
O12 -0.01084 0.00482 -0.01040
O13 -0.00929 0.00417 -0.01070
O14 -0.00353 -0.00277 0.00593
O15 -0.01164 -0.00821 -0.00187
O16 0.00245 0.00128 0.00276
O17 -0.00216 -0.00024 -0.00055
O18 0.00110 -0.00351 0.00010
O19 0.00207 -0.00141 -0.00044
O20 0.00423 0.00254 0.00066
O21 -0.00364 0.00399 0.00040
O22 -0.01266 -0.00991 -0.00137
O23 -0.00279 -0.00823 0.01232
O24 -0.00569 -0.01797 0.01826
Mg1 0.01844 0.08869 -0.11573
Mg2 0.00450 -0.00241 0.00267
Mg3 -0.00224 -0.02567 0.00102
Mg4 -0.00077 -0.02787 0.00230
P1 0.02791 0.01201 0.04538
P2 0.00562 0.00529 -0.00476
P3 -0.01502 -0.00503 -0.00429
P4 -0.01706 -0.00692 -0.00275
P5 0.00560 0.00319 -0.00002
P6 0.02808 0.01425 0.04839
Sb1 0.00190 0.00854 0.00234
Sb2 0.00264 0.00907 0.00076

Mg2 moved by 0.01500 0.00000 0.00000; energy -38914.012209
O1 -0.01227 0.00343 -0.00916
O2 0.00050 -0.00136 -0.00291
O3 0.01026 -0.00410 0.00011
O4 -0.00186 -0.00591 -0.00418
O5 0.00031 -0.00126 0.00613
O6 -0.00942 0.01102 0.00650
O7 0.01056 -0.00328 -0.00032
O8 0.00958 -0.00196 0.00232
O9 0.00199 -0.00034 0.00355
O10 -0.00984 0.01092 0.00760
O11 0.00028 -0.00175 -0.00062
O12 0.10440 -0.01672 0.00293
O13 0.09601 -0.01471 0.00200
O14 0.00051 -0.00081 -0.00081
O15 0.00623 0.01598 -0.00548
O16 0.00197 0.00052 0.00313
O17 0.00930 -0.00203 0.00174
O18 -0.00428 -0.00502 0.00260
O19 -0.00330 -0.00288 0.00200
O20 -0.00171 -0.00111 0.00620
O21 -0.00143 -0.00645 -0.00350
O22 0.00530 0.01423 -0.00491
O23 0.00045 -0.00168 -0.00221
O24 -0.01233 0.00333 -0.00992
Mg1 0.00261 -0.00049 0.00491
Mg2 -0.26140 0.05027 -0.01434
Mg3 0.00647 0.00287 -0.00053
Mg4 0.00795 0.00030 0.00073
P1 0.03937 -0.04066 0.01348
P2 -0.00011 0.01632 0.00219
P3 -0.00266 0.00614 -0.01193
P4 -0.00493 0.00412 -0.01015
P5 -0.00010 0.01422 0.00734
P6 0.03879 -0.03813 0.01594
Sb1 -0.01398 -0.00187 -0.00432
Sb2 -0.01325 -0.00115 -0.00608

Mg2 moved by -0.00717 0.01318 0.00000; energy -38914.012705
O1 0.00836 -0.00206 0.00672
O2 -0.00078 -0.00226 -0.00594
O3 -0.00991 0.01053 0.00700
O4 -0.00604 0.00428 -0.00346
O5 0.00051 0.00495 -0.00402
O6 0.00710 -0.01063 -0.00511
O7 -0.00962 0.01161 0.00627
O8 -0.00889 0.00317 -0.00319
O9 -0.00095 -0.00032 0.00334
O10 0.00671 -0.01082 -0.00403
O11 -0.00370 -0.00119 0.00423
O12 -0.06060 0.01355 -0.00207
O13 -0.06312 0.01313 -0.00261
O14 -0.00349 -0.00026 0.00405
O15 0.00345 -0.00875 0.00320
O16 -0.00098 0.00056 0.00293
O17 -0.00933 0.00148 -0.00414
O18 -0.01222 -0.01085 0.00136
O19 -0.01120 -0.00870 0.00080
O20 -0.00147 0.00511 -0.00391
O21 -0.00567 0.00386 -0.00276
O22 0.00260 -0.01036 0.00373
O23 -0.00086 -0.00260 -0.00531
O24 0.00828 -0.00210 0.00593
Mg1 -0.00087 0.00383 -0.00279
Mg2 0.16896 -0.13037 0.03029
Mg3 -0.00318 -0.00139 0.00120
Mg4 -0.00173 -0.00398 0.00240
P1 -0.03743 0.02553 -0.00952
P2 0.02236 0.01100 0.02164
P3 0.01318 -0.01252 -0.00909
P4 0.01099 -0.01458 -0.00721
P5 0.02205 0.00898 0.02655
P6 -0.03791 0.02765 -0.00705
Sb1 0.00741 0.04222 -0.02403
Sb2 0.00800 0.04228 -0.02534

Mg2 moved by -0.00023 -0.00720 0.01315; energy -38914.013438
O1 -0.00006 0.00039 0.00039
O2 0.00197 0.00011 0.00049
O3 0.00404 -0.00125 0.00378
O4 -0.00047 -0.00420 -0.00009
O5 0.00744 -0.00447 -0.00549
O6 -0.00230 0.00310 0.00273
O7 0.00468 0.00096 0.00079
O8 0.00521 -0.00174 0.01714
O9 -0.00357 0.00046 -0.01335
O10 -0.00263 0.00290 0.00377
O11 0.00663 0.00363 -0.00924
O12 0.00740 -0.00349 0.00387
O13 0.00967 -0.00436 0.00377
O14 0.00676 0.00455 -0.00937
O15 -0.00408 0.00311 0.00085
O16 -0.00360 0.00138 -0.01365
O17 0.00491 -0.00200 0.01658
O18 0.00601 0.00534 0.00062
O19 0.00692 0.00740 0.00001
O20 0.00557 -0.00442 -0.00537
O21 -0.00009 -0.00469 0.00067
O22 -0.00489 0.00156 0.00128
O23 0.00190 -0.00021 0.00118
O24 -0.00020 0.00035 -0.00044
Mg1 -0.00338 -0.00186 0.00283
Mg2 -0.03259 0.08079 -0.06742
Mg3 -0.00174 0.00339 0.00038
Mg4 -0.00031 0.00078 0.00154
P1 0.01615 -0.00794 -0.00434
P2 -0.01062 0.00451 -0.01168
P3 -0.01648 0.01024 0.04039
P4 -0.01837 0.00814 0.04174
P5 -0.01068 0.00256 -0.00643
P6 0.01617 -0.00589 -0.00162
Sb1 0.00191 -0.04946 0.00278
Sb2 0.00274 -0.04961 0.00084

Mg3 moved by 0.01500 0.00000 0.00000; energy -38914.012569
O1 0.00194 0.00045 0.00278
O2 -0.01149 0.00963 0.00456
O3 -0.00032 -0.00156 -0.00238
O4 0.07770 -0.01278 0.00852
O5 0.06994 -0.00207 0.00054
O6 0.00020 -0.00199 -0.00435
O7 -0.00996 0.01065 0.00724
O8 0.00194 0.00044 0.00510
O9 0.00790 -0.00339 0.00133
O10 0.00902 -0.00471 0.00206
O11 -0.00227 -0.00366 0.00173
O12 -0.00159 -0.00078 0.00623
O13 -0.00063 -0.00526 -0.00338
O14 -0.00082 0.01240 -0.00413
O15 -0.00063 -0.00093 -0.00141
O16 -0.01073 0.00267 -0.01224
O17 -0.01024 0.00332 -0.01258
O18 -0.00195 -0.00262 -0.00071
O19 0.00616 0.01581 -0.00495
O20 -0.00210 -0.00573 -0.00309
O21 -0.00086 -0.00078 0.00614
O22 -0.00428 -0.00423 0.00229
O23 0.00974 -0.00046 -0.00006
O24 0.00880 -0.00053 -0.00045
Mg1 -0.00783 -0.00048 -0.00205
Mg2 0.00721 0.00114 -0.00040
Mg3 -0.21255 0.03391 -0.01662
Mg4 0.00774 -0.00005 -0.00019
P1 -0.00399 0.00390 -0.01164
P2 -0.00007 0.00505 -0.01925
P3 0.00129 0.01384 0.00224
P4 0.04046 -0.03696 0.01504
P5 0.03506 -0.03935 0.01825
P6 0.00303 0.01734 0.00931
Sb1 -0.01216 -0.00186 -0.00424
Sb2 0.00636 -0.00029 0.01070

Mg3 moved by -0.01500 0.00000 0.00000; energy -38914.012587
O1 -0.00188 -0.00032 -0.00203
O2 0.01151 -0.00930 -0.00524
O3 0.00002 0.00070 0.00286
O4 -0.07027 0.01086 -0.00789
O5 -0.07630 0.00340 -0.00124
O6 0.00018 0.00212 0.00331
O7 0.01033 -0.00983 -0.00777
O8 -0.00164 -0.00035 -0.00456
O9 -0.00788 0.00248 -0.00094
O10 -0.00944 0.00460 -0.00094
O11 0.00207 0.00271 -0.00158
O12 -0.00002 0.00147 -0.00604
O13 0.00225 0.00453 0.00312
O14 0.00100 -0.01157 0.00402
O15 0.00146 0.00256 0.00093
O16 0.01074 -0.00177 0.01188
O17 0.00993 -0.00343 0.01197
O18 0.00103 0.00051 0.00127
O19 -0.00512 -0.01355 0.00431
O20 0.00008 0.00591 0.00326
O21 0.00131 0.00027 -0.00537
O22 0.00342 0.00262 -0.00177
O23 -0.00983 0.00003 0.00089
O24 -0.00890 0.00025 -0.00033
Mg1 0.00787 0.00032 0.00210
Mg2 -0.00721 -0.00112 0.00044
Mg3 0.21190 -0.03005 0.01443
Mg4 -0.00628 -0.00255 0.00135
P1 0.00422 -0.00633 0.00908
P2 -0.00001 -0.00291 0.01429
P3 0.00095 -0.01174 -0.00387
P4 -0.04314 0.03500 -0.01335
P5 -0.03476 0.03709 -0.01310
P6 -0.00329 -0.01499 -0.00693
Sb1 0.01122 0.00164 0.00592
Sb2 -0.00554 0.00073 -0.01243

Mg3 moved by -0.00717 0.01318 0.00000; energy -38914.012935
O1 -0.00134 0.00146 0.00307
O2 0.00764 -0.00810 -0.00338
O3 0.00042 -0.00385 -0.00418
O4 -0.04578 0.01278 -0.00582
O5 -0.03755 0.00598 -0.00083
O6 0.00057 -0.00577 -0.00811
O7 0.00652 -0.00848 -0.00415
O8 -0.00090 -0.00014 0.00402
O9 -0.00984 -0.00897 -0.00470
O10 -0.00969 0.00645 0.01187
O11 -0.00882 -0.00764 -0.00128
O12 -0.00154 0.00515 -0.00378
O13 -0.00729 0.00416 -0.00518
O14 0.00757 -0.00819 0.00296
O15 -0.00320 -0.00078 0.00315
O16 0.00642 -0.00095 0.00633
O17 0.00677 -0.00277 0.00860
O18 -0.00287 -0.00256 0.00337
O19 0.00298 -0.00859 0.00341
O20 -0.00611 0.00346 -0.00360
O21 -0.00138 0.00481 -0.00322
O22 -0.01303 -0.01173 0.00123
O23 -0.00693 0.01606 -0.00454
O24 -0.00886 0.02341 -0.00109
Mg1 0.00541 0.02357 -0.01319
Mg2 -0.00206 -0.00246 0.00126
Mg3 0.12783 -0.11948 0.02260
Mg4 -0.00151 -0.00390 0.00316
P1 0.01264 -0.01439 -0.00870
P2 0.00950 -0.00957 -0.00567
P3 0.01930 0.00990 0.02270
P4 -0.04054 0.02157 -0.00745
P5 -0.03406 0.02667 -0.00866
P6 0.02517 0.01554 0.02760
Sb1 0.00674 0.03789 -0.02125
Sb2 -0.00218 0.00950 -0.00664

Mg3 moved by 0.00717 -0.01318 0.00000; energy -38914.012889
O1 0.00141 -0.00136 -0.00232
O2 -0.00759 0.00834 0.00270
O3 -0.00071 0.00302 0.00474
O4 0.04901 -0.01276 0.00573
O5 0.03699 -0.00610 0.00051
O6 -0.00020 0.00585 0.00701
O7 -0.00620 0.00941 0.00363
O8 0.00119 0.00023 -0.00349
O9 0.00993 0.00708 0.00495
O10 0.00935 -0.00683 -0.01061
O11 0.00867 0.00672 0.00147
O12 -0.00004 -0.00445 0.00402
O13 0.00883 -0.00479 0.00489
O14 -0.00726 0.00916 -0.00309
O15 0.00406 0.00241 -0.00364
O16 -0.00645 0.00191 -0.00676
O17 -0.00704 0.00260 -0.00916
O18 0.00195 0.00045 -0.00282
O19 -0.00202 0.01071 -0.00403
O20 0.00416 -0.00340 0.00377
O21 0.00179 -0.00534 0.00396
O22 0.01215 0.01011 -0.00075
O23 0.00700 -0.01638 0.00496
O24 0.00931 -0.02103 0.00138
Mg1 -0.00524 -0.02327 0.01296
Mg2 0.00205 0.00247 -0.00126
Mg3 -0.13099 0.12133 -0.02512
Mg4 0.00300 0.00133 -0.00195
P1 -0.01251 0.01203 0.00606
P2 -0.00955 0.01176 0.00088
P3 -0.01737 -0.00776 -0.02461
P4 0.03792 -0.02398 0.00918
P5 0.03431 -0.02860 0.01375
P6 -0.02519 -0.01320 -0.02507
Sb1 -0.00777 -0.03868 0.02334
Sb2 0.00299 -0.00907 0.00492

Mg3 moved by -0.00023 -0.00720 0.01315; energy -38914.013341
O1 -0.00152 -0.00166 -0.01053
O2 -0.00315 0.00319 0.00276
O3 0.00178 0.00015 0.00024
O4 0.01362 -0.00559 0.00634
O5 0.00246 -0.00298 0.00554
O6 0.00262 0.00050 -0.00094
O7 -0.00207 0.00234 0.00219
O8 -0.00357 0.00018 -0.01843
O9 0.00503 0.00137 0.01614
O10 0.00506 0.00837 -0.01041
O11 0.00509 0.00402 0.00140
O12 0.00629 -0.00371 -0.00485
O13 0.00066 -0.00405 -0.00018
O14 -0.00553 0.00322 0.00100
O15 0.00877 0.00661 -0.00745
O16 0.00064 0.00072 -0.00027
O17 -0.00043 0.00129 -0.00293
O18 0.01063 0.00575 -0.00866
O19 -0.00258 0.00448 -0.00038
O20 -0.00146 -0.00450 0.00076
O21 0.01028 -0.00769 -0.00557
O22 0.00389 0.00457 -0.00003
O23 0.00430 -0.01812 0.02033
O24 0.00202 -0.00817 0.01130
Mg1 0.00007 -0.02691 0.00155
Mg2 -0.00081 0.00287 0.00137
Mg3 -0.02689 0.07419 -0.08377
Mg4 -0.00063 0.00199 0.00079
P1 -0.01876 0.00519 0.03695
P2 -0.02699 0.00959 0.04906
P3 -0.00897 0.00354 -0.01086
P4 0.01568 -0.00678 -0.00355
P5 0.01521 -0.00976 0.00261
P6 -0.00593 0.00607 -0.00041
Sb1 0.00276 -0.04565 0.00345
Sb2 -0.00760 -0.00477 0.00567

Mg3 moved by 0.00023 0.00720 -0.01315; energy -38914.013354
O1 0.00160 0.00172 0.01118
O2 0.00325 -0.00295 -0.00345
O3 -0.00206 -0.00101 0.00024
O4 -0.01418 0.00618 -0.00728
O5 0.00009 0.00279 -0.00565
O6 -0.00225 -0.00036 -0.00009
O7 0.00234 -0.00140 -0.00265
O8 0.00385 -0.00006 0.01911
O9 -0.00501 -0.00242 -0.01569
O10 -0.00561 -0.00917 0.01273
O11 -0.00533 -0.00502 -0.00127
O12 -0.00774 0.00431 0.00508
O13 0.00093 0.00335 -0.00002
O14 0.00578 -0.00223 -0.00123
O15 -0.00777 -0.00493 0.00690
O16 -0.00074 0.00022 -0.00022
O17 0.00021 -0.00146 0.00245
O18 -0.01167 -0.00791 0.00929
O19 0.00351 -0.00241 -0.00013
O20 -0.00051 0.00463 -0.00066
O21 -0.01002 0.00729 0.00631
O22 -0.00467 -0.00609 0.00057
O23 -0.00348 0.01994 -0.02445
O24 -0.00207 0.00795 -0.01204
Mg1 -0.00005 0.02729 -0.00147
Mg2 0.00076 -0.00289 -0.00143
Mg3 0.02426 -0.07284 0.08668
Mg4 0.00214 -0.00454 0.00049
P1 0.01855 -0.00752 -0.03904
P2 0.02735 -0.00742 -0.05457
P3 0.01114 -0.00133 0.00931
P4 -0.01771 0.00438 0.00553
P5 -0.01540 0.00794 0.00221
P6 0.00571 -0.00385 0.00262
Sb1 -0.00359 0.04464 -0.00199
Sb2 0.00841 0.00520 -0.00739

P1 moved by 0.01500 0.00000 0.00000; energy -38914.006967
O1 0.27858 0.08140 0.24776
O2 -0.00023 -0.00551 -0.01320
O3 -0.02165 0.00950 0.02043
O4 -0.00997 0.00062 -0.00143
O5 0.00489 -0.00134 -0.00642
O6 -0.00046 -0.01281 -0.00589
O7 -0.00358 0.00720 -0.00035
O8 -0.00236 0.01261 -0.00461
O9 0.00232 0.00725 0.02114
O10 0.13363 -0.03637 -0.08595
O11 -0.00942 -0.00095 0.00189
O12 0.29007 -0.26175 0.13653
O13 -0.00491 -0.00591 0.00143
O14 0.00699 0.00601 0.00509
O15 0.15239 0.11585 -0.04332
O16 -0.00467 -0.00357 0.00671
O17 -0.02112 -0.00694 -0.02080
O18 -0.01283 -0.00032 -0.00039
O19 -0.01180 0.00030 0.00119
O20 -0.00923 -0.00004 0.00087
O21 0.00188 0.00401 0.00535
O22 0.01323 0.00508 -0.00731
O23 0.00065 0.00554 -0.00022
O24 0.00384 -0.00091 -0.00278
Mg1 -0.00097 -0.01156 0.02563
Mg2 0.03896 -0.02142 0.00720
Mg3 -0.00488 0.01338 -0.01536
Mg4 0.00385 0.02915 0.01071
P1 -0.96029 0.10268 -0.25044
P2 0.00939 -0.01374 -0.00126
P3 0.01636 -0.00810 -0.02471
P4 0.00207 -0.00651 -0.00522
P5 0.01877 0.00891 0.02247
P6 -0.00688 0.01527 0.00991
Sb1 0.00623 -0.06910 -0.01965
Sb2 0.10114 0.04208 -0.01497

P1 moved by -0.01500 0.00000 0.00000; energy -38914.006967
O1 -0.26924 -0.07492 -0.22887
O2 0.00028 0.00591 0.01265
O3 0.02145 -0.01030 -0.02008
O4 0.00957 -0.00012 0.00078
O5 -0.00293 0.00119 0.00625
O6 0.00080 0.01279 0.00472
O7 0.00382 -0.00632 -0.00014
O8 0.00268 -0.01252 0.00534
O9 -0.00236 -0.00820 -0.02110
O10 -0.13002 0.03221 0.07966
O11 0.00925 -0.00002 -0.00181
O12 -0.29825 0.28010 -0.14521
O13 0.00649 0.00506 -0.00162
O14 -0.00683 -0.00505 -0.00525
O15 -0.15679 -0.12481 0.04666
O16 0.00453 0.00443 -0.00700
O17 0.02092 0.00696 0.02027
O18 0.01178 -0.00167 0.00092
O19 0.01304 0.00191 -0.00177
O20 0.00723 0.00011 -0.00080
O21 -0.00154 -0.00441 -0.00462
O22 -0.01427 -0.00679 0.00784
O23 -0.00069 -0.00583 0.00085
O24 -0.00386 0.00080 0.00204
Mg1 0.00086 0.01157 -0.02551
Mg2 -0.03919 0.02181 -0.00737
Mg3 0.00333 -0.01078 0.01409
Mg4 -0.00247 -0.03162 -0.00942
P1 0.96013 -0.11379 0.24234
P2 -0.00929 0.01554 -0.00374
P3 -0.01425 0.01043 0.02329
P4 -0.00413 0.00436 0.00695
P5 -0.01903 -0.01116 -0.01767
P6 0.00667 -0.01271 -0.00743
Sb1 -0.00704 0.06842 0.02113
Sb2 -0.10063 -0.04258 0.01363

P1 moved by -0.00717 0.01318 0.00000; energy -38914.005870
O1 -0.06695 0.07372 -0.03960
O2 0.00181 -0.00056 -0.00179
O3 0.00402 0.01142 -0.00630
O4 0.00738 0.00028 -0.00434
O5 0.00136 -0.00142 0.01506
O6 -0.00451 -0.01356 -0.00334
O7 0.00439 -0.00808 0.00488
O8 0.00943 -0.01876 0.00617
O9 -0.00246 -0.00759 -0.01631
O10 -0.10632 0.11579 0.09222
O11 -0.00151 -0.00148 -0.00402
O12 -0.38847 0.53799 -0.23958
O13 0.00316 -0.00351 0.00076
O14 0.00026 -0.00084 0.00488
O15 0.01992 0.17652 -0.04618
O16 0.00044 -0.00381 0.01182
O17 0.00478 0.01262 -0.00395
O18 0.00508 -0.00537 0.00345
O19 0.00870 -0.00047 -0.00178
O20 -0.00313 0.00031 -0.00084
O21 0.00561 -0.01808 -0.00617
O22 -0.01056 -0.01672 -0.00069
O23 0.00555 -0.00550 0.00200
O24 -0.00824 -0.00527 0.00107
Mg1 -0.00146 -0.00321 -0.00387
Mg2 -0.05353 0.01816 -0.00692
Mg3 0.00571 -0.01527 0.00701
Mg4 0.01353 0.00630 0.01317
P1 0.57419 -0.95672 0.19814
P2 -0.02170 0.03040 -0.01070
P3 0.00405 0.00988 0.01111
P4 -0.01073 0.00708 -0.01847
P5 -0.01296 0.00116 0.00166
P6 0.01549 0.01867 0.00104
Sb1 -0.02723 0.07661 0.03819
Sb2 0.02493 -0.01067 0.00215

P1 moved by 0.00717 -0.01318 0.00000; energy -38914.006167
O1 0.06337 -0.07435 0.03605
O2 -0.00176 0.00090 0.00114
O3 -0.00420 -0.01218 0.00671
O4 -0.00776 0.00021 0.00359
O5 0.00064 0.00128 -0.01518
O6 0.00481 0.01349 0.00219
O7 -0.00414 0.00901 -0.00538
O8 -0.00914 0.01890 -0.00536
O9 0.00244 0.00665 0.01644
O10 0.11219 -0.11932 -0.10093
O11 0.00133 0.00050 0.00416
O12 0.34969 -0.49057 0.21177
O13 -0.00156 0.00288 -0.00103
O14 -0.00009 0.00175 -0.00502
O15 -0.02323 -0.17740 0.04726
O16 -0.00056 0.00463 -0.01209
O17 -0.00506 -0.01270 0.00334
O18 -0.00620 0.00315 -0.00284
O19 -0.00758 0.00257 0.00121
O20 0.00118 -0.00019 0.00097
O21 -0.00522 0.01743 0.00680
O22 0.00959 0.01507 0.00123
O23 -0.00560 0.00516 -0.00146
O24 0.00815 0.00519 -0.00183
Mg1 0.00137 0.00331 0.00396
Mg2 0.05303 -0.01803 0.00663
Mg3 -0.00721 0.01781 -0.00815
Mg4 -0.01185 -0.00885 -0.01185
P1 -0.53510 0.91480 -0.15909
P2 0.02195 -0.02827 0.00570
P3 -0.00198 -0.00763 -0.01270
P4 0.00862 -0.00919 0.02022
P5 0.01279 -0.00322 0.00337
P6 -0.01556 -0.01645 0.00151
Sb1 0.02664 -0.07740 -0.03742
Sb2 -0.02401 0.01104 -0.00388

P1 moved by -0.00023 -0.00720 0.01315; energy -38914.006909
O1 0.17430 0.02615 0.27886
O2 0.00429 -0.00254 -0.01197
O3 0.00574 -0.01565 -0.00333
O4 0.00891 0.00008 -0.00245
O5 -0.00627 0.01130 -0.01692
O6 0.00206 0.01799 0.01323
O7 0.00220 0.00347 -0.01089
O8 0.00077 0.00080 0.01595
O9 -0.00577 -0.00554 -0.02000
O10 -0.05495 -0.01918 0.13169
O11 -0.00611 -0.00174 -0.00498
O12 0.23579 -0.35731 0.22821
O13 -0.00187 0.00072 0.00442
O14 0.00702 0.01018 -0.01738
O15 -0.08939 -0.20126 0.11642
O16 0.00009 0.00647 -0.01545
O17 0.00762 -0.00927 0.01649
O18 -0.00002 0.00232 0.00333
O19 0.01787 0.00191 -0.00782
O20 -0.00791 -0.00217 -0.00613
O21 0.00514 0.00462 0.00951
O22 -0.01375 -0.00809 0.00893
O23 -0.00574 0.01029 -0.00185
O24 0.00385 0.00653 -0.00266
Mg1 0.01283 -0.00556 0.03657
Mg2 0.03110 -0.00515 -0.00169
Mg3 -0.01208 -0.00534 0.03022
Mg4 0.00003 0.01630 0.00606
P1 -0.24416 0.53419 -0.81365
P2 0.00443 -0.02109 -0.02091
P3 0.01271 0.00623 0.02078
P4 0.00040 -0.02157 0.03524
P5 -0.01870 -0.00971 0.00980
P6 0.00100 -0.00835 -0.02109
Sb1 0.00040 0.05011 0.01951
Sb2 -0.07181 -0.01015 -0.00606

P1 moved by 0.00023 0.00720 -0.01315; energy -38914.006893
O1 -0.16453 -0.01957 -0.27069
O2 -0.00422 0.00283 0.01126
O3 -0.00607 0.01488 0.00393
O4 -0.00935 0.00044 0.00170
O5 0.00842 -0.01149 0.01696
O6 -0.00174 -0.01822 -0.01452
O7 -0.00178 -0.00265 0.01028
O8 -0.00052 -0.00063 -0.01519
O9 0.00576 0.00465 0.02020
O10 0.05815 0.01581 -0.13459
O11 0.00588 0.00074 0.00518
O12 -0.25824 0.38154 -0.23454
O13 0.00342 -0.00137 -0.00475
O14 -0.00666 -0.00914 0.01704
O15 0.08013 0.18969 -0.11407
O16 0.00000 -0.00561 0.01540
O17 -0.00792 0.00925 -0.01727
O18 -0.00100 -0.00449 -0.00269
O19 -0.01661 0.00019 0.00714
O20 0.00597 0.00234 0.00632
O21 -0.00482 -0.00501 -0.00875
O22 0.01273 0.00642 -0.00841
O23 0.00550 -0.01045 0.00256
O24 -0.00408 -0.00677 0.00182
Mg1 -0.01250 0.00563 -0.03614
Mg2 -0.03132 0.00518 0.00182
Mg3 0.01088 0.00788 -0.03182
Mg4 0.00143 -0.01891 -0.00495
P1 0.26220 -0.54971 0.81161
P2 -0.00400 0.02297 0.01564
P3 -0.01059 -0.00404 -0.02262
P4 -0.00300 0.01937 -0.03353
P5 0.01848 0.00758 -0.00463
P6 -0.00097 0.01081 0.02393
Sb1 -0.00117 -0.05054 -0.01785
Sb2 0.07215 0.01041 0.00420

P2 moved by 0.01500 0.00000 0.00000; energy -38914.007028
O1 -0.00052 0.01124 0.00051
O2 -0.00067 0.00544 -0.00503
O3 -0.00054 -0.01105 -0.00436
O4 0.00705 -0.00240 -0.00366
O5 -0.00880 0.00129 -0.00199
O6 -0.02065 0.00971 0.01910
O7 0.00304 -0.00977 -0.02092
O8 0.12520 0.02897 0.07375
O9 0.00093 -0.00324 -0.00274
O10 -0.00169 0.01027 0.00266
O11 0.00557 -0.00420 -0.00655
O12 -0.00150 0.00683 0.00605
O13 -0.00765 -0.00156 0.00118
O14 -0.00808 0.00074 -0.00199
O15 -0.01149 0.00237 0.00017
O16 -0.02120 -0.00662 -0.02158
O17 -0.00272 -0.00375 0.00851
O18 0.15789 0.12394 -0.05548
O19 0.01752 0.01406 -0.00062
O20 -0.00665 -0.00766 0.00106
O21 0.29707 -0.29994 0.09211
O22 -0.01437 -0.00474 0.00125
O23 0.27042 -0.10766 -0.21602
O24 -0.00011 0.00549 0.01310
Mg1 0.00217 -0.02887 -0.00935
Mg2 -0.00007 0.02518 0.00164
Mg3 -0.00070 0.01210 -0.02560
Mg4 0.03574 -0.02139 0.00785
P1 0.00941 -0.02083 -0.00717
P2 -0.95206 0.24933 0.10048
P3 -0.00336 0.02098 0.00877
P4 0.01394 0.00701 0.02622
P5 -0.00522 -0.00961 0.00065
P6 0.01893 -0.00322 -0.02216
Sb1 0.00060 -0.03017 0.05770
Sb2 0.10256 0.04174 -0.01755

P2 moved by -0.01500 0.00000 0.00000; energy -38914.007023
O1 0.00061 -0.01118 0.00022
O2 0.00079 -0.00512 0.00433
O3 0.00027 0.01031 0.00492
O4 -0.00740 0.00288 0.00298
O5 0.01081 -0.00144 0.00177
O6 0.02094 -0.00967 -0.02004
O7 -0.00266 0.01041 0.02012
O8 -0.12880 -0.03087 -0.08099
O9 -0.00093 0.00233 0.00313
O10 0.00125 -0.01026 -0.00147
O11 -0.00574 0.00330 0.00670
O12 -0.00004 -0.00620 -0.00579
O13 0.00922 0.00093 -0.00137
O14 0.00825 0.00014 0.00175
O15 0.01242 -0.00088 -0.00061
O16 0.02105 0.00736 0.02111
O17 0.00254 0.00367 -0.00920
O18 -0.15370 -0.11578 0.05143
O19 -0.01638 -0.01192 0.00000
O20 0.00466 0.00796 -0.00100
O21 -0.29035 0.28084 -0.08551
O22 0.01322 0.00307 -0.00069
O23 -0.27984 0.11556 0.23418
O24 0.00003 -0.00554 -0.01370
Mg1 -0.00209 0.02894 0.00944
Mg2 0.00014 -0.02526 -0.00169
Mg3 -0.00065 -0.00955 0.02451
Mg4 -0.03407 0.01845 -0.00648
P1 -0.00928 0.01869 0.00453
P2 0.95278 -0.24557 -0.11595
P3 0.00564 -0.01904 -0.01046
P4 -0.01604 -0.00903 -0.02411
P5 0.00500 0.00759 0.00442
P6 -0.01887 0.00552 0.02436
Sb1 -0.00140 0.02970 -0.05626
Sb2 -0.10137 -0.04032 0.01541

P2 moved by -0.00717 0.01318 0.00000; energy -38914.005201
O1 0.00815 -0.01885 0.00255
O2 0.00306 -0.00507 0.00976
O3 -0.00617 -0.01400 -0.00153
O4 -0.00256 0.00174 0.01064
O5 0.00740 -0.00138 -0.00402
O6 0.00316 0.01263 -0.00519
O7 0.00113 -0.00022 0.00038
O8 -0.04047 0.07057 -0.02053
O9 -0.00536 -0.00307 0.00061
O10 0.00340 -0.00147 0.00204
O11 -0.00739 -0.01077 -0.00218
O12 0.00397 -0.01631 -0.00558
O13 0.00016 -0.00019 0.00005
O14 0.00587 -0.00165 -0.00043
O15 0.00550 -0.00432 0.00264
O16 0.00323 0.01189 -0.00402
O17 -0.00038 -0.00474 0.01363
O18 0.01779 0.17043 -0.05234
O19 0.00058 0.00038 0.00457
O20 0.00207 -0.00119 0.00120
O21 -0.37157 0.54190 -0.14936
O22 -0.00478 -0.00235 -0.00311
O23 -0.23685 0.18746 0.22187
O24 -0.00122 -0.00516 -0.01069
Mg1 -0.01257 0.03064 0.01791
Mg2 0.01337 0.00523 0.01239
Mg3 0.00278 -0.01265 0.01515
Mg4 -0.04929 0.01753 -0.00703
P1 -0.01738 0.03055 -0.00867
P2 0.65513 -0.99429 -0.01876
P3 0.01443 0.01393 -0.00207
P4 -0.01018 0.00351 0.00021
P5 -0.00520 0.00212 -0.02082
P6 -0.00016 0.01024 0.00763
Sb1 -0.00583 -0.00236 -0.00950
Sb2 0.02622 -0.01072 0.00257

P2 moved by 0.00717 -0.01318 0.00000; energy -38914.004863
O1 -0.00797 0.01878 -0.00177
O2 -0.00295 0.00534 -0.01046
O3 0.00595 0.01333 0.00210
O4 0.00217 -0.00125 -0.01139
O5 -0.00542 0.00126 0.00390
O6 -0.00288 -0.01263 0.00418
O7 -0.00074 0.00092 -0.00110
O8 0.04245 -0.07015 0.02344
O9 0.00539 0.00213 -0.00023
O10 -0.00383 0.00156 -0.00074
O11 0.00711 0.00974 0.00231
O12 -0.00552 0.01713 0.00596
O13 0.00133 -0.00050 -0.00030
O14 -0.00558 0.00263 0.00018
O15 -0.00447 0.00603 -0.00314
O16 -0.00328 -0.01106 0.00362
O17 0.00018 0.00472 -0.01437
O18 -0.01498 -0.17054 0.05126
O19 0.00054 0.00185 -0.00524
O20 -0.00411 0.00125 -0.00106
O21 0.41284 -0.59809 0.17146
O22 0.00367 0.00071 0.00362
O23 0.22639 -0.18576 -0.20591
O24 0.00111 0.00508 0.00997
Mg1 0.01248 -0.03031 -0.01741
Mg2 -0.01356 -0.00523 -0.01251
Mg3 -0.00424 0.01522 -0.01636
Mg4 0.05123 -0.02025 0.00850
P1 0.01728 -0.03301 0.00586
P2 -0.69131 1.04772 -0.02395
P3 -0.01224 -0.01161 0.00032
P4 0.00797 -0.00574 0.00170
P5 0.00503 -0.00422 0.02590
P6 0.00028 -0.00790 -0.00524
Sb1 0.00515 0.00156 0.01120
Sb2 -0.02545 0.01126 -0.00429

P2 moved by -0.00023 -0.00720 0.01315; energy -38914.006960
O1 -0.00218 0.00702 0.01048
O2 0.00054 0.00460 -0.01247
O3 0.00280 0.01725 0.01118
O4 -0.00913 0.01257 -0.01858
O5 0.01157 -0.00216 -0.00274
O6 0.00472 -0.01486 -0.00283
O7 0.00465 -0.00492 -0.01600
O8 0.06834 -0.01275 0.15912
O9 0.00062 0.00627 -0.00814
O10 -0.00644 0.01183 -0.00180
O11 -0.00647 -0.00023 0.00606
O12 0.00131 0.00624 0.00807
O13 -0.00689 -0.00393 -0.00485
O14 0.01009 -0.00077 -0.00575
O15 0.00048 0.00284 0.00331
O16 0.00695 -0.00858 0.01427
O17 -0.00078 0.00638 -0.01670
O18 -0.09377 -0.20089 0.12986
O19 0.00871 0.01437 -0.01774
O20 -0.00151 0.00507 0.00210
O21 0.21047 -0.35284 0.16814
O22 -0.00831 -0.00210 -0.00451
O23 -0.14942 0.02976 0.24500
O24 -0.00435 -0.00565 -0.01505
Mg1 -0.00082 0.02380 0.00819
Mg2 -0.00314 0.01651 -0.00180
Mg3 -0.01753 -0.00531 0.04331
Mg4 0.03239 -0.00983 0.00121
P1 0.00790 -0.02060 -0.01799
P2 -0.01524 0.54504 -0.79378
P3 0.00328 -0.01423 -0.01176
P4 -0.02036 -0.00156 0.01150
P5 0.00269 -0.02463 0.03712
P6 0.01250 0.00617 0.01653
Sb1 0.02409 -0.02038 0.08431
Sb2 -0.06777 -0.00949 -0.00724

P2 moved by 0.00023 0.00720 -0.01315; energy -38914.007016
O1 0.00232 -0.00701 -0.00980
O2 -0.00059 -0.00422 0.01183
O3 -0.00306 -0.01780 -0.01053
O4 0.00857 -0.01197 0.01766
O5 -0.00955 0.00199 0.00262
O6 -0.00431 0.01489 0.00163
O7 -0.00432 0.00571 0.01538
O8 -0.07456 0.00932 -0.16687
O9 -0.00047 -0.00706 0.00857
O10 0.00619 -0.01192 0.00288
O11 0.00631 -0.00072 -0.00589
O12 -0.00284 -0.00563 -0.00786
O13 0.00843 0.00321 0.00456
O14 -0.00997 0.00177 0.00564
O15 0.00039 -0.00118 -0.00385
O16 -0.00701 0.00937 -0.01452
O17 0.00038 -0.00644 0.01577
O18 0.10416 0.21325 -0.13341
O19 -0.00766 -0.01221 0.01723
O20 -0.00044 -0.00496 -0.00191
O21 -0.19469 0.33369 -0.16642
O22 0.00729 0.00050 0.00494
O23 0.14132 -0.02388 -0.23839
O24 0.00426 0.00550 0.01428
Mg1 0.00081 -0.02384 -0.00825
Mg2 0.00318 -0.01645 0.00187
Mg3 0.01570 0.00798 -0.04408
Mg4 -0.03072 0.00721 -0.00014
P1 -0.00805 0.01840 0.01565
P2 0.00320 -0.54168 0.79481
P3 -0.00122 0.01627 0.00980
P4 0.01829 -0.00052 -0.00982
P5 -0.00243 0.02251 -0.03196
P6 -0.01248 -0.00378 -0.01393
Sb1 -0.02560 0.01957 -0.08317
Sb2 0.06918 0.01011 0.00567

P3 moved by 0.01500 0.00000 0.00000; energy -38914.007739
O1 -0.01773 -0.00758 -0.01697
O2 -0.01744 0.00662 0.01713
O3 0.15295 -0.02701 -0.10237
O4 -0.00721 -0.00128 0.00153
O5 -0.00008 0.00844 0.00425
O6 -0.00187 0.00656 -0.00258
O7 0.00281 0.00890 0.00093
O8 0.00240 0.00053 -0.00255
O9 0.15924 0.05465 0.09855
O10 0.00267 -0.00978 -0.01828
O11 0.26405 0.25348 -0.10304
O12 -0.00921 0.00014 -0.00153
O13 0.00439 -0.00095 -0.00716
O14 -0.00866 0.00871 -0.00285
O15 -0.01059 0.00038 0.00113
O16 0.00161 0.01044 -0.00470
O17 0.00268 0.00636 0.01966
O18 0.01046 0.00221 -0.00820
O19 -0.01184 -0.00251 0.00001
O20 0.22722 -0.23404 0.09560
O21 -0.00405 -0.00534 0.00085
O22 0.01305 0.01124 0.00225
O23 0.00120 -0.00677 -0.00252
O24 -0.00352 -0.00206 0.00445
Mg1 0.04365 0.01840 -0.00722
Mg2 -0.00384 0.01170 -0.01357
Mg3 -0.00059 0.02227 -0.00057
Mg4 0.04235 -0.02296 0.00829
P1 0.01525 0.01046 0.01856
P2 -0.00446 0.01386 0.00691
P3 -0.85911 -0.00716 -0.00453
P4 0.00236 -0.02154 0.00201
P5 0.01483 -0.00315 -0.02023
P6 0.00313 -0.00815 -0.00187
Sb1 -0.00623 -0.03107 0.05397
Sb2 0.00012 -0.06400 -0.01535

P3 moved by -0.01500 0.00000 0.00000; energy -38914.007731
O1 0.01803 0.00780 0.01800
O2 0.01772 -0.00641 -0.01809
O3 -0.14762 0.02224 0.09378
O4 0.00686 0.00169 -0.00232
O5 0.00206 -0.00852 -0.00438
O6 0.00220 -0.00645 0.00149
O7 -0.00240 -0.00816 -0.00146
O8 -0.00209 -0.00039 0.00314
O9 -0.15340 -0.05174 -0.08860
O10 -0.00311 0.00988 0.01964
O11 -0.26837 -0.27011 0.10958
O12 0.00769 0.00055 0.00187
O13 -0.00286 0.00026 0.00688
O14 0.00884 -0.00757 0.00260
O15 0.01173 0.00132 -0.00163
O16 -0.00156 -0.00963 0.00440
O17 -0.00302 -0.00652 -0.02057
O18 -0.01158 -0.00443 0.00877
O19 0.01308 0.00468 -0.00065
O20 -0.23100 0.24668 -0.10053
O21 0.00445 0.00472 -0.00007
O22 -0.01407 -0.01285 -0.00168
O23 -0.00124 0.00647 0.00318
O24 0.00337 0.00198 -0.00521
Mg1 -0.04397 -0.01884 0.00741
Mg2 0.00375 -0.01168 0.01350
Mg3 -0.00093 -0.01966 -0.00062
Mg4 -0.04125 0.02087 -0.00727
P1 -0.01537 -0.01305 -0.02144
P2 0.00454 -0.01161 -0.01201
P3 0.85653 0.01272 0.00097
P4 -0.00468 0.01917 -0.00017
P5 -0.01516 0.00121 0.02570
P6 -0.00307 0.01049 0.00436
Sb1 0.00526 0.03058 -0.05208
Sb2 0.00064 0.06433 0.01354

P3 moved by -0.00717 0.01318 0.00000; energy -38914.005229
O1 0.00865 0.01153 0.00401
O2 0.00876 0.00463 -0.01250
O3 -0.09500 0.10007 0.06539
O4 0.00059 -0.00059 -0.00143
O5 0.00712 -0.01801 -0.00438
O6 0.00430 -0.00850 0.00275
O7 0.00395 -0.00053 0.00367
O8 -0.00478 -0.00339 0.00239
O9 -0.03388 0.07404 -0.02117
O10 0.00146 -0.00060 0.00077
O11 0.09824 0.30972 -0.09742
O12 0.00828 -0.00008 -0.00332
O13 0.00009 -0.00140 0.01401
O14 0.00605 -0.00712 0.00531
O15 0.00914 0.00028 -0.00225
O16 0.00864 -0.01694 0.00472
O17 -0.00373 -0.00745 -0.01885
O18 -0.01083 -0.01689 -0.00060
O19 -0.00425 -0.00005 -0.00487
O20 -0.34378 0.60252 -0.22245
O21 0.00161 -0.00262 0.00216
O22 -0.00025 -0.00239 0.00650
O23 -0.00890 -0.01033 0.00218
O24 0.00078 -0.00277 0.00571
Mg1 0.01089 -0.00442 0.00052
Mg2 0.00632 -0.01671 0.00969
Mg3 0.01050 0.00620 0.01027
Mg4 -0.05116 0.01484 -0.00634
P1 -0.01542 -0.00247 -0.00350
P2 0.01980 0.01720 -0.00983
P3 0.42179 -1.13977 0.25046
P4 -0.02061 0.02974 -0.01225
P5 -0.00028 0.00850 0.01784
P6 -0.00625 0.01122 -0.01482
Sb1 -0.00896 -0.00661 -0.01552
Sb2 -0.02888 0.07913 0.04314

P3 moved by 0.00717 -0.01318 0.00000; energy -38914.005514
O1 -0.00853 -0.01138 -0.00319
O2 -0.00856 -0.00428 0.01167
O3 0.10023 -0.10301 -0.07257
O4 -0.00092 0.00109 0.00069
O5 -0.00511 0.01772 0.00414
O6 -0.00397 0.00864 -0.00382
O7 -0.00359 0.00119 -0.00434
O8 0.00507 0.00352 -0.00177
O9 0.03209 -0.07535 0.01929
O10 -0.00190 0.00063 0.00050
O11 -0.10744 -0.31560 0.10147
O12 -0.00984 0.00079 0.00355
O13 0.00148 0.00069 -0.01421
O14 -0.00599 0.00805 -0.00551
O15 -0.00812 0.00130 0.00177
O16 -0.00869 0.01782 -0.00492
O17 0.00340 0.00731 0.01801
O18 0.00975 0.01473 0.00124
O19 0.00546 0.00219 0.00428
O20 0.30967 -0.54735 0.19614
O21 -0.00118 0.00219 -0.00143
O22 -0.00076 0.00066 -0.00590
O23 0.00879 0.00999 -0.00148
O24 -0.00092 0.00263 -0.00645
Mg1 -0.01091 0.00444 -0.00053
Mg2 -0.00632 0.01667 -0.00967
Mg3 -0.01180 -0.00363 -0.01135
Mg4 0.05201 -0.01728 0.00729
P1 0.01548 0.00011 0.00087
P2 -0.01964 -0.01529 0.00468
P3 -0.38196 1.09451 -0.21872
P4 0.01853 -0.03187 0.01419
P5 -0.00003 -0.01051 -0.01258
P6 0.00626 -0.00877 0.01731
Sb1 0.00795 0.00652 0.01719
Sb2 0.03003 -0.07905 -0.04586

P3 moved by -0.00023 -0.00720 0.01315; energy -38914.006012
O1 0.00039 -0.00804 0.00258
O2 -0.00035 -0.00903 0.00139
O3 -0.06870 -0.03923 0.13143
O4 -0.00937 -0.00243 -0.00590
O5 0.00234 0.00703 0.00791
O6 0.00174 0.00308 -0.00985
O7 -0.00836 0.01278 -0.00404
O8 -0.00089 0.00420 -0.00906
O9 0.05958 -0.02031 0.12786
O10 0.00545 -0.00701 -0.01789
O11 -0.23279 -0.40678 0.21625
O12 0.00576 0.00046 -0.00400
O13 -0.00582 0.01156 -0.01704
O14 -0.00093 0.00489 0.00523
O15 0.01765 0.00003 -0.00866
O16 -0.00154 0.00260 0.01517
O17 -0.00699 -0.00516 -0.02135
O18 -0.01210 -0.00540 0.00896
O19 -0.00890 -0.00164 -0.00483
O20 0.19368 -0.39638 0.21205
O21 -0.00098 0.00235 0.00202
O22 0.00929 0.01286 -0.01866
O23 0.00360 0.00929 0.00759
O24 -0.00017 0.00521 -0.01103
Mg1 -0.03069 -0.00600 -0.00387
Mg2 -0.01193 -0.00755 0.03181
Mg3 -0.00422 0.01782 -0.00285
Mg4 0.02972 -0.00553 -0.00290
P1 -0.01684 -0.00332 0.01600
P2 -0.00095 -0.00791 -0.00987
P3 0.02989 0.84637 -0.77472
P4 0.00971 -0.02501 -0.01685
P5 0.01788 0.00563 0.01777
P6 -0.00298 -0.02387 0.03303
Sb1 0.03234 -0.01643 0.09725
Sb2 0.00648 0.05085 0.00906

P3 moved by 0.00023 0.00720 -0.01315; energy -38914.006052
O1 -0.00029 0.00819 -0.00188
O2 0.00042 0.00933 -0.00202
O3 0.07289 0.03573 -0.13529
O4 0.00900 0.00297 0.00521
O5 -0.00039 -0.00709 -0.00802
O6 -0.00127 -0.00306 0.00867
O7 0.00854 -0.01196 0.00355
O8 0.00107 -0.00418 0.00961
O9 -0.05470 0.02215 -0.12245
O10 -0.00585 0.00695 0.01908
O11 0.21371 0.38048 -0.21133
O12 -0.00736 0.00026 0.00422
O13 0.00753 -0.01234 0.01697
O14 0.00107 -0.00396 -0.00536
O15 -0.01652 0.00154 0.00807
O16 0.00148 -0.00169 -0.01543
O17 0.00666 0.00507 0.02059
O18 0.01099 0.00317 -0.00841
O19 0.01002 0.00374 0.00432
O20 -0.21318 0.42310 -0.21710
O21 0.00132 -0.00283 -0.00134
O22 -0.01025 -0.01452 0.01910
O23 -0.00371 -0.00972 -0.00697
O24 0.00020 -0.00529 0.01037
Mg1 0.03055 0.00600 0.00372
Mg2 0.01224 0.00748 -0.03221
Mg3 0.00271 -0.01533 0.00160
Mg4 -0.02844 0.00295 0.00427
P1 0.01683 0.00090 -0.01845
P2 0.00126 0.01011 0.00497
P3 -0.00133 -0.84555 0.77236
P4 -0.01165 0.02276 0.01843
P5 -0.01809 -0.00771 -0.01275
P6 0.00256 0.02632 -0.03051
Sb1 -0.03238 0.01635 -0.09487
Sb2 -0.00566 -0.05032 -0.01073

Sb1 moved by 0.01500 0.00000 0.00000; energy -38914.009564
O1 -0.00091 0.00288 0.00712
O2 -0.02748 -0.00362 0.01743
O3 0.00341 -0.00400 -0.00661
O4 -0.00194 -0.02877 0.00835
O5 -0.00122 0.00564 -0.00365
O6 -0.02753 0.00374 0.02122
O7 0.02626 -0.00432 -0.00792
O8 0.02647 0.00038 0.01134
O9 0.02745 0.00074 0.01088
O10 0.02445 -0.00973 -0.00768
O11 -0.00118 0.00092 -0.01453
O12 -0.00429 0.00572 -0.00259
O13 -0.00055 -0.02854 0.00987
O14 -0.00112 0.01351 0.00878
O15 -0.00534 0.00905 0.00766
O16 0.00128 0.00309 0.00697
O17 -0.02736 -0.01349 -0.01954
O18 -0.00639 -0.00228 -0.01057
O19 0.21498 0.00947 0.00091
O20 0.00037 0.00292 0.00226
O21 0.00030 0.00146 0.00228
O22 0.18614 0.00217 -0.00509
O23 0.00205 -0.00295 -0.00568
O24 -0.02675 -0.01618 -0.01132
Mg1 0.01536 -0.00313 0.00109
Mg2 -0.01353 0.00153 0.00312
Mg3 -0.01250 0.00304 0.00386
Mg4 0.00668 -0.00100 -0.00827
P1 0.00694 -0.02820 -0.01524
P2 0.00078 -0.00483 0.02257
P3 -0.00438 -0.01153 0.02906
P4 -0.00161 -0.03477 -0.01044
P5 0.10257 0.08409 -0.02733
P6 0.10018 0.08370 -0.03361
Sb1 -0.61390 -0.02935 0.01347
Sb2 0.03231 -0.00737 0.00182

Sb1 moved by -0.01500 0.00000 0.00000; energy -38914.009580
O1 0.00099 -0.00273 -0.00620
O2 0.02755 0.00394 -0.01810
O3 -0.00373 0.00303 0.00698
O4 0.00153 0.02898 -0.00894
O5 0.00330 -0.00580 0.00346
O6 0.02790 -0.00369 -0.02233
O7 -0.02610 0.00580 0.00760
O8 -0.02634 -0.00001 -0.01118
O9 -0.02724 -0.00198 -0.00980
O10 -0.02461 0.00902 0.00859
O11 0.00084 -0.00201 0.01492
O12 0.00262 -0.00501 0.00289
O13 0.00213 0.02812 -0.01026
O14 0.00145 -0.01232 -0.00888
O15 0.00609 -0.00765 -0.00823
O16 -0.00132 -0.00221 -0.00753
O17 0.02707 0.01339 0.01890
O18 0.00553 0.00028 0.01096
O19 -0.19171 -0.00330 -0.00269
O20 -0.00251 -0.00280 -0.00222
O21 0.00026 -0.00193 -0.00148
O22 -0.20883 -0.00776 0.00767
O23 -0.00207 0.00272 0.00650
O24 0.02666 0.01609 0.01056
Mg1 -0.01536 0.00307 -0.00124
Mg2 0.01370 -0.00121 -0.00319
Mg3 0.01088 -0.00076 -0.00503
Mg4 -0.00522 -0.00159 0.00945
P1 -0.00633 0.02590 0.01235
P2 -0.00122 0.00657 -0.02785
P3 0.00712 0.01398 -0.03054
P4 -0.00108 0.03258 0.01260
P5 -0.10135 -0.08568 0.03223
P6 -0.10158 -0.08177 0.03634
Sb1 0.61245 0.02878 -0.01309
Sb2 -0.03148 0.00795 -0.00322

Sb1 moved by -0.00717 0.01318 0.00000; energy -38914.010204
O1 0.00183 -0.01201 -0.02523
O2 0.00917 0.00313 -0.00640
O3 -0.00045 0.00681 0.01159
O4 -0.01440 0.00740 -0.00104
O5 0.02406 -0.02591 -0.00036
O6 0.01001 0.00058 -0.00868
O7 -0.00240 0.10425 0.01243
O8 -0.00605 0.04905 -0.02917
O9 -0.00592 0.05377 -0.04135
O10 -0.00864 0.12225 0.02415
O11 0.00502 0.01140 0.00375
O12 0.02518 -0.02524 0.00024
O13 -0.01339 0.00731 -0.00116
O14 0.01922 0.00047 -0.02023
O15 0.02709 0.00872 -0.01807
O16 -0.00235 -0.00634 -0.02775
O17 0.01190 0.00557 0.00824
O18 0.00776 0.00964 0.00259
O19 -0.07782 0.01934 -0.00474
O20 0.00487 -0.00562 0.00575
O21 0.00753 -0.00656 0.00620
O22 -0.07827 0.01769 -0.00009
O23 0.00026 0.00491 0.01492
O24 0.00986 0.00496 0.00388
Mg1 -0.01075 -0.00516 0.00457
Mg2 0.00505 0.04064 -0.02820
Mg3 0.00342 0.03804 -0.02764
Mg4 -0.00256 0.00761 0.00479
P1 -0.06353 0.05632 0.07912
P2 -0.02677 -0.01256 -0.04404
P3 -0.02321 -0.01413 -0.04358
P4 -0.05731 0.06299 0.08227
P5 -0.01293 -0.03322 0.01236
P6 -0.01089 -0.02876 0.01340
Sb1 0.26710 -0.45670 0.02704
Sb2 -0.02171 -0.01063 0.01044

Sb1 moved by 0.00717 -0.01318 0.00000; energy -38914.010207
O1 -0.00181 0.01202 0.02595
O2 -0.00900 -0.00275 0.00563
O3 0.00022 -0.00772 -0.01117
O4 0.01389 -0.00681 0.00033
O5 -0.02187 0.02566 0.00032
O6 -0.00974 -0.00050 0.00769
O7 0.00363 -0.11515 -0.01759
O8 0.00645 -0.04950 0.03208
O9 0.00599 -0.05417 0.03936
O10 0.00685 -0.11000 -0.01773
O11 -0.00523 -0.01237 -0.00364
O12 -0.02694 0.02604 -0.00009
O13 0.01506 -0.00810 0.00090
O14 -0.01921 0.00049 0.02023
O15 -0.02593 -0.00703 0.01741
O16 0.00237 0.00731 0.02746
O17 -0.01201 -0.00556 -0.00875
O18 -0.00870 -0.01174 -0.00198
O19 0.07985 -0.01601 0.00411
O20 -0.00696 0.00580 -0.00567
O21 -0.00702 0.00605 -0.00543
O22 0.07639 -0.02046 0.00069
O23 -0.00036 -0.00517 -0.01417
O24 -0.01012 -0.00519 -0.00467
Mg1 0.01090 0.00518 -0.00454
Mg2 -0.00530 -0.04112 0.02860
Mg3 -0.00467 -0.03505 0.02608
Mg4 0.00403 -0.01019 -0.00357
P1 0.06362 -0.05783 -0.08110
P2 0.02678 0.01452 0.03885
P3 0.02546 0.01628 0.04204
P4 0.05517 -0.06604 -0.08112
P5 0.01244 0.03068 -0.00719
P6 0.01116 0.03157 -0.01103
Sb1 -0.26763 0.45583 -0.02606
Sb2 0.02223 0.01105 -0.01226

Sb1 moved by -0.00023 -0.00720 0.01315; energy -38914.010394
O1 -0.00381 0.00170 0.00195
O2 -0.00013 -0.00053 0.00090
O3 0.00588 -0.01513 -0.03049
O4 0.01199 0.00724 0.00170
O5 -0.00663 0.00775 0.00058
O6 -0.00046 -0.00136 0.00051
O7 -0.00857 -0.03119 0.03042
O8 -0.00381 -0.07074 0.10160
O9 -0.00844 -0.07613 0.11229
O10 -0.00738 -0.02923 0.02799
O11 -0.02352 -0.01823 -0.01174
O12 -0.00842 0.01001 -0.00006
O13 0.01363 0.00679 0.00089
O14 0.00132 -0.01114 0.00010
O15 0.00358 -0.00539 -0.00118
O16 -0.00508 -0.00088 -0.00139
O17 0.00550 0.00144 0.00726
O18 -0.03010 -0.02296 -0.00393
O19 -0.01630 -0.01416 0.01701
O20 -0.01907 0.01249 -0.02344
O21 -0.01991 0.01124 -0.02187
O22 -0.02448 -0.01700 0.01730
O23 0.00277 -0.00845 -0.03279
O24 0.00591 0.00291 0.00623
Mg1 0.00314 0.00880 0.00160
Mg2 -0.00362 -0.05018 0.00148
Mg3 -0.00417 -0.04364 0.00204
Mg4 0.01103 -0.00649 0.00735
P1 0.01521 0.00306 -0.00780
P2 0.06463 0.02666 0.10758
P3 0.06225 0.02210 0.11545
P4 0.01696 0.01059 -0.01009
P5 -0.03588 -0.01177 -0.00350
P6 -0.03443 -0.00879 -0.00342
Sb1 0.03449 0.28987 -0.41540
Sb2 0.00591 0.02074 0.00487

Sb1 moved by 0.00023 0.00720 -0.01315; energy -38914.010358
O1 0.00391 -0.00158 -0.00106
O2 0.00028 0.00093 -0.00170
O3 -0.00619 0.01431 0.03114
O4 -0.01258 -0.00666 -0.00256
O5 0.00878 -0.00802 -0.00079
O6 0.00075 0.00143 -0.00146
O7 0.00887 0.03274 -0.03096
O8 0.00656 0.06432 -0.08680
O9 0.00638 0.08267 -0.12782
O10 0.00706 0.02825 -0.02695
O11 0.02362 0.01741 0.01199
O12 0.00667 -0.00916 0.00038
O13 -0.01183 -0.00756 -0.00099
O14 -0.00114 0.01223 -0.00038
O15 -0.00273 0.00691 0.00078
O16 0.00501 0.00177 0.00087
O17 -0.00568 -0.00142 -0.00775
O18 0.02874 0.02066 0.00449
O19 0.01599 0.01596 -0.01731
O20 0.01700 -0.01237 0.02357
O21 0.02034 -0.01169 0.02260
O22 0.02460 0.01570 -0.01717
O23 -0.00286 0.00817 0.03336
O24 -0.00608 -0.00317 -0.00702
Mg1 -0.00324 -0.00874 -0.00149
Mg2 0.00362 0.04952 -0.00159
Mg3 0.00269 0.04674 -0.00313
Mg4 -0.00957 0.00390 -0.00613
P1 -0.01488 -0.00553 0.00476
P2 -0.06404 -0.02502 -0.11149
P3 -0.06055 -0.01954 -0.11847
P4 -0.01935 -0.01258 0.01240
P5 0.03561 0.00917 0.00897
P6 0.03446 0.01166 0.00544
Sb1 -0.03535 -0.29098 0.41907
Sb2 -0.00486 -0.02042 -0.00681
```

The force constants are Φ(iα, jβ) = −ΔF(jβ)/Δu(iα), with the forces at rest taken off. In the first cell the force on O1 changes by -0.33634 eV/Å along its shift, so its spring that way is 0.33634/0.015 = 22.422 eV/Å² from this one sense. The two senses are averaged, and symmetry supplies the other atoms.

An exact Φ is symmetric, and each row sums to zero over the atoms, since moving the whole crystal costs nothing. The raw one is asymmetric by 0.0039 eV/Å² in root mean square and 0.049 at most, and its sums miss zero by up to 0.011. Both faults were taken out. That repair, weighted by the masses and applied to a mode's eigenvector, measures the mode's noise, which is taken as no less than the root-mean-square asymmetry divided by the mode's mean mass, weighted by the squared displacements. For the lowest mode its size is 0.000252 eV/Å²/amu, which is worth 521.47 × √0.000252 = 8.3 cm⁻¹. A mode whose frequency is under its own noise can't be told from zero.

Each site's own block of Φ gives the springs that hold it when all other atoms stand still, and the frequencies at which it would rattle alone:

| Site | Atoms | Principal springs (eV/Å²) | Lone frequencies (cm⁻¹) |
| --- | --- | --- | --- |
| O1 | 2 | 7.59 10.73 51.30 | 359 427 934 |
| O2 | 2 | 7.52 10.86 51.30 | 358 430 934 |
| O3 | 2 | 7.11 15.55 35.08 | 348 514 772 |
| O4 | 2 | 7.37 8.49 61.50 | 354 380 1022 |
| O5 | 2 | 7.82 9.81 58.87 | 364 408 1000 |
| O6 | 2 | 6.55 13.63 38.35 | 334 481 807 |
| O8 | 2 | 6.96 14.11 36.70 | 344 490 790 |
| O9 | 2 | 6.69 15.37 36.30 | 337 511 785 |
| O11 | 2 | 8.38 9.97 60.15 | 377 412 1011 |
| O12 | 2 | 7.74 9.53 61.95 | 363 402 1026 |
| O15 | 2 | 7.89 14.02 44.83 | 366 488 873 |
| O18 | 2 | 7.89 14.39 45.26 | 366 495 877 |
| Mg1 | 1 | 7.71 10.32 14.90 | 294 340 408 |
| Mg2 | 1 | 3.47 7.55 18.65 | 197 291 457 |
| Mg3 | 2 | 5.24 7.69 15.01 | 242 293 410 |
| P1 | 2 | 45.12 62.62 82.91 | 629 741 853 |
| P2 | 2 | 44.39 62.79 82.83 | 624 742 853 |
| P3 | 2 | 41.87 57.19 92.38 | 606 709 901 |
| Sb1 | 2 | 29.35 35.78 41.77 | 256 283 305 |

### The modes

Dividing Φ by the square roots of the two masses gives the dynamical matrix, whose eigenvalues are the squared frequencies. Three are the crystal's rigid translations, which leaves 105 optical modes. The matrix was first split by the point group's representations, so that each mode has a label however close two frequencies lie. By symmetry the optical modes are 51Ag, allowed in Raman spectra alone; 54Au, allowed in infrared spectra alone.

For the highest mode the eigenvalue is 6.1475 eV/Å²/amu, and 521.47 × √6.1475 = 1292.9 cm⁻¹. These are transverse frequencies, without the field of a long polar wave. The number of atoms that take part is the inverse of the sum of the squares of their shares of the kinetic energy.

| Mode | cm⁻¹ | THz | Symmetry | Allowed in | Atoms taking part | Kinetic energy and motion |
| --- | --- | --- | --- | --- | --- | --- |
| 1 | 141.8 | 4.25 | Ag | Raman | 5.8 | Sb 57%, O 27% |
| 2 | 145.0 | 4.35 | Ag | Raman | 7.4 | Sb 49%, O 23% |
| 3 | 146.4 | 4.39 | Au | infrared | 4.3 | Mg 52%, Sb 18%, O 18% |
| 4 | 156.4 | 4.69 | Au | infrared | 14.9 | O 49%, Mg 29% |
| 5 | 159.9 | 4.79 | Ag | Raman | 13.5 | O 53%, Sb 23%, P 21% |
| 6 | 164.9 | 4.94 | Ag | Raman | 8.5 | Sb 45%, O 38% |
| 7 | 166.2 | 4.98 | Au | infrared | 25.0 | O 56%, P 21%, Mg 20%; shifts PO₄ groups |
| 8 | 169.9 | 5.09 | Ag | Raman | 18.2 | O 69%, P 18%; shifts PO₄ groups |
| 9 | 172.1 | 5.16 | Au | infrared | 20.7 | O 53%, Mg 23%, P 17% |
| 10 | 174.9 | 5.24 | Au | infrared | 22.2 | O 67%, Mg 17% |
| 11 | 180.9 | 5.42 | Ag | Raman | 10.1 | O 65%, P 24%; shifts PO₄ groups |
| 12 | 182.8 | 5.48 | Ag | Raman | 21.3 | O 59%, Mg 19%, P 17% |
| 13 | 184.6 | 5.53 | Au | infrared | 26.7 | O 67%, Sb 16% |
| 14 | 185.4 | 5.56 | Au | infrared | 20.8 | O 51%, Sb 22%, Mg 18% |
| 15 | 195.9 | 5.87 | Au | infrared | 12.4 | Mg 41%, O 40% |
| 16 | 206.5 | 6.19 | Au | infrared | 17.4 | O 54%, Mg 28%, P 17% |
| 17 | 216.4 | 6.49 | Ag | Raman | 20.8 | O 64% |
| 18 | 217.3 | 6.51 | Au | infrared | 17.0 | O 42%, Mg 37% |
| 19 | 220.6 | 6.61 | Ag | Raman | 17.6 | O 75% |
| 20 | 225.5 | 6.76 | Ag | Raman | 24.2 | O 75% |
| 21 | 231.0 | 6.92 | Au | infrared | 19.4 | O 72%, Mg 19% |
| 22 | 238.4 | 7.15 | Ag | Raman | 14.9 | O 62%, Mg 26% |
| 23 | 240.9 | 7.22 | Au | infrared | 15.3 | O 77%; turns PO₄ groups |
| 24 | 244.1 | 7.32 | Ag | Raman | 12.6 | O 60%, Mg 26% |
| 25 | 244.3 | 7.32 | Au | infrared | 13.8 | O 44%, Mg 42% |
| 26 | 252.7 | 7.58 | Ag | Raman | 21.2 | O 63%, P 20%; shifts PO₄ groups |
| 27 | 257.3 | 7.72 | Au | infrared | 16.7 | O 59%, Mg 25% |
| 28 | 260.8 | 7.82 | Ag | Raman | 22.9 | O 80%, P 19% |
| 29 | 269.5 | 8.08 | Au | infrared | 18.2 | O 84%; turns PO₄ groups |
| 30 | 280.3 | 8.40 | Ag | Raman | 17.5 | O 76%, P 17% |
| 31 | 283.1 | 8.49 | Au | infrared | 8.0 | O 45%, Mg 42% |
| 32 | 293.7 | 8.80 | Au | infrared | 24.2 | O 62%, P 19%, Mg 16%; shifts PO₄ groups |
| 33 | 293.9 | 8.81 | Ag | Raman | 16.2 | O 70% |
| 34 | 295.2 | 8.85 | Ag | Raman | 18.6 | O 66% |
| 35 | 299.9 | 8.99 | Au | infrared | 14.0 | O 56%, Mg 33%; stretches Mg–O |
| 36 | 309.3 | 9.27 | Ag | Raman | 16.4 | O 81% |
| 37 | 311.9 | 9.35 | Au | infrared | 19.5 | O 63%, Mg 25%; stretches Mg–O |
| 38 | 318.3 | 9.54 | Au | infrared | 23.2 | O 68% |
| 39 | 328.6 | 9.85 | Ag | Raman | 15.1 | O 64%, Mg 24%; stretches Mg–O |
| 40 | 331.1 | 9.93 | Au | infrared | 15.8 | O 63%, Mg 24% |
| 41 | 337.6 | 10.12 | Ag | Raman | 25.7 | O 78%; turns PO₄ groups |
| 42 | 339.8 | 10.19 | Au | infrared | 13.9 | O 63%, Mg 26% |
| 43 | 348.7 | 10.45 | Ag | Raman | 15.1 | O 80% |
| 44 | 349.9 | 10.49 | Au | infrared | 8.1 | O 49%, Mg 47% |
| 45 | 355.9 | 10.67 | Ag | Raman | 16.1 | O 85% |
| 46 | 374.3 | 11.22 | Au | infrared | 18.9 | O 71%, Mg 18% |
| 47 | 383.1 | 11.49 | Ag | Raman | 15.5 | O 85% |
| 48 | 393.9 | 11.81 | Ag | Raman | 18.6 | O 85% |
| 49 | 398.2 | 11.94 | Au | infrared | 15.6 | O 58%, Mg 36%; stretches Mg–O |
| 50 | 419.1 | 12.56 | Au | infrared | 11.1 | O 71%, Mg 26%; stretches Mg–O |
| 51 | 444.0 | 13.31 | Au | infrared | 5.2 | O 46%, Mg 43%; stretches Mg–O |
| 52 | 445.1 | 13.34 | Ag | Raman | 19.3 | O 93%; bends PO₄ groups |
| 53 | 453.2 | 13.59 | Ag | Raman | 19.7 | O 80%; bends PO₄ groups |
| 54 | 458.4 | 13.74 | Au | infrared | 19.8 | O 78%; bends PO₄ groups |
| 55 | 461.1 | 13.82 | Au | infrared | 13.7 | O 81%; bends PO₄ groups |
| 56 | 466.2 | 13.98 | Au | infrared | 14.8 | O 85%; bends PO₄ groups |
| 57 | 467.3 | 14.01 | Ag | Raman | 16.8 | O 84%; bends PO₄ groups |
| 58 | 494.2 | 14.82 | Au | infrared | 14.1 | O 70%, Mg 26%; bends PO₄ groups |
| 59 | 496.3 | 14.88 | Ag | Raman | 13.4 | O 88%; bends PO₄ groups |
| 60 | 505.8 | 15.16 | Ag | Raman | 13.1 | O 90%; bends PO₄ groups |
| 61 | 513.9 | 15.41 | Ag | Raman | 16.9 | O 78%, Mg 17%; bends PO₄ groups |
| 62 | 518.2 | 15.54 | Au | infrared | 17.2 | O 80%; bends PO₄ groups |
| 63 | 525.7 | 15.76 | Ag | Raman | 18.0 | O 73%, P 25%; bends PO₄ groups |
| 64 | 529.0 | 15.86 | Au | infrared | 15.7 | O 60%, Mg 21%, P 17%; bends PO₄ groups |
| 65 | 529.7 | 15.88 | Au | infrared | 21.4 | O 70%, P 26%; bends PO₄ groups |
| 66 | 535.4 | 16.05 | Ag | Raman | 21.4 | O 79%, P 19%; bends PO₄ groups |
| 67 | 537.1 | 16.10 | Au | infrared | 15.6 | O 71%, P 23%; bends PO₄ groups |
| 68 | 548.1 | 16.43 | Au | infrared | 20.8 | O 73%, P 19%; bends PO₄ groups |
| 69 | 553.8 | 16.60 | Ag | Raman | 15.5 | O 68%, P 31%; bends PO₄ groups |
| 70 | 565.0 | 16.94 | Ag | Raman | 26.2 | O 65%, P 33%; bends PO₄ groups |
| 71 | 568.8 | 17.05 | Au | infrared | 20.3 | O 68%, P 27%; bends PO₄ groups |
| 72 | 582.0 | 17.45 | Au | infrared | 28.3 | O 62%, P 31%; bends PO₄ groups |
| 73 | 582.6 | 17.47 | Ag | Raman | 23.5 | O 65%, P 27%; bends PO₄ groups |
| 74 | 587.2 | 17.60 | Au | infrared | 17.6 | O 60%, P 31%; bends PO₄ groups |
| 75 | 596.7 | 17.89 | Ag | Raman | 19.4 | O 65%, P 25%; bends PO₄ groups |
| 76 | 644.0 | 19.31 | Ag | Raman | 11.8 | O 79%, P 18%; bends PO₄ groups |
| 77 | 652.2 | 19.55 | Au | infrared | 21.2 | O 70%, P 22%; bends PO₄ groups |
| 78 | 660.5 | 19.80 | Au | infrared | 17.8 | O 66%, P 26%; bends PO₄ groups |
| 79 | 674.4 | 20.22 | Ag | Raman | 21.4 | O 79%, P 21%; bends PO₄ groups |
| 80 | 675.2 | 20.24 | Au | infrared | 28.9 | O 69%, P 22%; bends PO₄ groups |
| 81 | 681.2 | 20.42 | Ag | Raman | 20.3 | O 67%, P 24%; bends PO₄ groups |
| 82 | 792.9 | 23.77 | Ag | Raman | 10.4 | O 70%, P 29%; stretches P–O out of phase |
| 83 | 803.1 | 24.08 | Au | infrared | 9.7 | O 69%, P 31%; stretches P–O out of phase |
| 84 | 831.0 | 24.91 | Ag | Raman | 11.4 | O 73%, P 26%; stretches P–O out of phase |
| 85 | 845.8 | 25.36 | Au | infrared | 10.7 | O 74%, P 25%; stretches P–O out of phase |
| 86 | 880.7 | 26.40 | Ag | Raman | 7.9 | O 83%, P 16%; stretches P–O |
| 87 | 887.9 | 26.62 | Au | infrared | 8.3 | O 85%; stretches P–O |
| 88 | 895.3 | 26.84 | Ag | Raman | 12.3 | O 72%, P 27%; stretches P–O out of phase |
| 89 | 931.9 | 27.94 | Au | infrared | 11.2 | O 81%, P 17%; stretches P–O |
| 90 | 968.8 | 29.04 | Ag | Raman | 8.4 | O 85%; stretches P–O |
| 91 | 971.9 | 29.14 | Au | infrared | 7.4 | O 84%, P 15%; stretches P–O |
| 92 | 983.1 | 29.47 | Ag | Raman | 12.1 | O 93%; stretches P–O |
| 93 | 1024.0 | 30.70 | Au | infrared | 11.2 | O 73%, P 27%; stretches P–O out of phase |
| 94 | 1070.8 | 32.10 | Au | infrared | 8.6 | O 72%, P 28%; stretches P–O |
| 95 | 1077.6 | 32.31 | Ag | Raman | 8.7 | O 68%, P 32%; stretches P–O out of phase |
| 96 | 1092.7 | 32.76 | Au | infrared | 11.2 | O 74%, P 26%; stretches P–O |
| 97 | 1103.7 | 33.09 | Ag | Raman | 14.0 | O 74%, P 26%; stretches P–O |
| 98 | 1130.1 | 33.88 | Au | infrared | 7.1 | O 76%, P 24%; stretches P–O |
| 99 | 1153.3 | 34.57 | Ag | Raman | 15.6 | O 69%, P 31%; stretches P–O out of phase |
| 100 | 1232.3 | 36.94 | Ag | Raman | 8.0 | O 61%, P 39%; stretches P–O out of phase |
| 101 | 1234.6 | 37.01 | Au | infrared | 10.2 | O 60%, P 40%; stretches P–O out of phase |
| 102 | 1244.7 | 37.32 | Au | infrared | 8.1 | O 59%, P 41%; stretches P–O out of phase |
| 103 | 1246.1 | 37.36 | Ag | Raman | 10.1 | O 59%, P 41%; stretches P–O out of phase |
| 104 | 1277.9 | 38.31 | Au | infrared | 6.7 | O 56%, P 44%; stretches P–O out of phase |
| 105 | 1292.9 | 38.76 | Ag | Raman | 6.5 | O 55%, P 45%; stretches P–O out of phase |

The eigenvectors of the lowest and highest modes follow, weighted by mass and of unit length, with one partner of any degenerate set:

| Atom | 142 cm⁻¹ (Ag) | 145 cm⁻¹ (Ag) | 146 cm⁻¹ (Au) | 1278 cm⁻¹ (Au) | 1293 cm⁻¹ (Ag) |
| --- | --- | --- | --- | --- | --- |
| O1 | -0.041 -0.034 0.017 | 0.043 0.092 0.008 | -0.011 -0.016 0.025 | -0.029 -0.017 -0.046 | 0.026 0.000 0.048 |
| O2 | 0.015 0.085 -0.057 | -0.050 -0.029 0.001 | -0.039 0.129 -0.005 | -0.011 0.013 0.028 | 0.010 -0.027 -0.020 |
| O3 | -0.007 0.042 0.002 | 0.067 -0.064 0.006 | -0.004 -0.072 0.069 | -0.007 -0.009 0.006 | 0.000 -0.015 0.011 |
| O4 | -0.114 -0.018 -0.024 | -0.114 -0.054 -0.050 | -0.072 0.079 0.018 | -0.040 0.051 -0.017 | 0.026 -0.037 0.009 |
| O5 | -0.101 -0.064 -0.073 | -0.140 0.016 -0.001 | -0.037 -0.067 -0.059 | 0.171 -0.273 0.122 | -0.168 0.289 -0.113 |
| O6 | -0.025 0.082 -0.057 | 0.029 -0.084 0.011 | 0.014 -0.052 0.001 | 0.000 0.002 -0.012 | -0.002 0.006 -0.007 |
| O7 | 0.007 -0.042 -0.002 | -0.067 0.064 -0.006 | -0.004 -0.072 0.069 | -0.007 -0.009 0.006 | 0.000 0.015 -0.011 |
| O8 | 0.051 -0.117 0.051 | 0.016 -0.027 0.072 | 0.006 0.089 0.015 | 0.002 0.003 -0.003 | 0.004 0.008 0.002 |
| O9 | 0.069 -0.072 0.064 | -0.017 -0.074 0.072 | -0.046 -0.002 -0.020 | -0.007 -0.003 0.008 | 0.001 -0.020 0.001 |
| O10 | 0.025 -0.082 0.057 | -0.029 0.084 -0.011 | 0.014 -0.052 0.001 | 0.000 0.002 -0.012 | 0.002 -0.006 0.007 |
| O11 | -0.015 0.036 -0.013 | -0.017 -0.024 -0.028 | -0.084 -0.009 0.071 | -0.199 -0.289 0.120 | -0.197 -0.284 0.115 |
| O12 | 0.043 -0.009 -0.065 | 0.014 0.112 0.028 | 0.018 -0.053 0.013 | -0.068 0.082 -0.052 | 0.065 -0.076 0.046 |
| O13 | -0.043 0.009 0.065 | -0.014 -0.112 -0.028 | 0.018 -0.053 0.013 | -0.068 0.082 -0.052 | -0.065 0.076 -0.046 |
| O14 | 0.015 -0.036 0.013 | 0.017 0.024 0.028 | -0.084 -0.009 0.071 | -0.199 -0.289 0.120 | 0.197 0.284 -0.115 |
| O15 | -0.120 0.030 -0.018 | 0.058 0.072 -0.028 | 0.039 -0.050 0.027 | 0.003 0.008 -0.013 | 0.002 -0.006 0.010 |
| O16 | -0.069 0.072 -0.064 | 0.017 0.074 -0.072 | -0.046 -0.002 -0.020 | -0.007 -0.003 0.008 | -0.001 0.020 -0.001 |
| O17 | -0.051 0.117 -0.051 | -0.016 0.027 -0.072 | 0.006 0.089 0.015 | 0.002 0.003 -0.003 | -0.004 -0.008 -0.002 |
| O18 | -0.127 0.031 0.000 | 0.052 0.006 -0.044 | 0.031 0.076 0.011 | -0.001 0.008 0.005 | -0.003 0.008 0.004 |
| O19 | 0.127 -0.031 0.000 | -0.052 -0.006 0.044 | 0.031 0.076 0.011 | -0.001 0.008 0.005 | 0.003 -0.008 -0.004 |
| O20 | 0.101 0.064 0.073 | 0.140 -0.016 0.001 | -0.037 -0.067 -0.059 | 0.171 -0.273 0.122 | 0.168 -0.289 0.113 |
| O21 | 0.114 0.018 0.024 | 0.114 0.054 0.050 | -0.072 0.079 0.018 | -0.040 0.051 -0.017 | -0.026 0.037 -0.009 |
| O22 | 0.120 -0.030 0.018 | -0.058 -0.072 0.028 | 0.039 -0.050 0.027 | 0.003 0.008 -0.013 | -0.002 0.006 -0.010 |
| O23 | -0.015 -0.085 0.057 | 0.050 0.029 -0.001 | -0.039 0.129 -0.005 | -0.011 0.013 0.028 | -0.010 0.027 0.020 |
| O24 | 0.041 0.034 -0.017 | -0.043 -0.092 -0.008 | -0.011 -0.016 0.025 | -0.029 -0.017 -0.046 | -0.026 0.000 -0.048 |
| Mg1 | 0.000 0.000 0.000 | 0.000 0.000 0.000 | -0.137 0.124 0.119 | -0.005 0.006 -0.006 | 0.000 0.000 0.000 |
| Mg2 | 0.000 0.000 0.000 | 0.000 0.000 0.000 | 0.062 0.238 0.630 | 0.000 0.002 0.009 | 0.000 0.000 0.000 |
| Mg3 | -0.155 -0.016 0.150 | -0.180 -0.127 -0.154 | -0.071 0.035 -0.039 | 0.000 -0.005 -0.003 | -0.006 -0.006 0.000 |
| Mg4 | 0.155 0.016 -0.150 | 0.180 0.127 0.154 | -0.071 0.035 -0.039 | 0.000 -0.005 -0.003 | 0.006 0.006 0.000 |
| P1 | -0.043 -0.054 0.007 | 0.039 0.171 0.030 | 0.052 -0.073 -0.006 | 0.065 -0.056 0.077 | -0.062 0.053 -0.066 |
| P2 | 0.010 -0.071 0.102 | 0.123 0.032 0.048 | -0.018 0.181 0.035 | 0.033 -0.050 -0.005 | 0.023 -0.044 -0.010 |
| P3 | 0.062 0.038 0.093 | 0.091 -0.099 0.002 | -0.089 -0.076 0.017 | 0.024 0.413 -0.178 | 0.014 0.425 -0.170 |
| P4 | -0.062 -0.038 -0.093 | -0.091 0.099 -0.002 | -0.089 -0.076 0.017 | 0.024 0.413 -0.178 | -0.014 -0.425 0.170 |
| P5 | -0.010 0.071 -0.102 | -0.123 -0.032 -0.048 | -0.018 0.181 0.035 | 0.033 -0.050 -0.005 | -0.023 0.044 0.010 |
| P6 | 0.043 0.054 -0.007 | -0.039 -0.171 -0.030 | 0.052 -0.073 -0.006 | 0.065 -0.056 0.077 | 0.062 -0.053 0.066 |
| Sb1 | 0.428 -0.235 0.220 | -0.207 0.097 0.438 | 0.143 -0.131 -0.233 | 0.007 0.000 0.001 | -0.001 0.002 0.006 |
| Sb2 | -0.428 0.235 -0.220 | 0.207 -0.097 -0.438 | 0.143 -0.131 -0.233 | 0.007 0.000 0.001 | 0.001 -0.002 -0.006 |

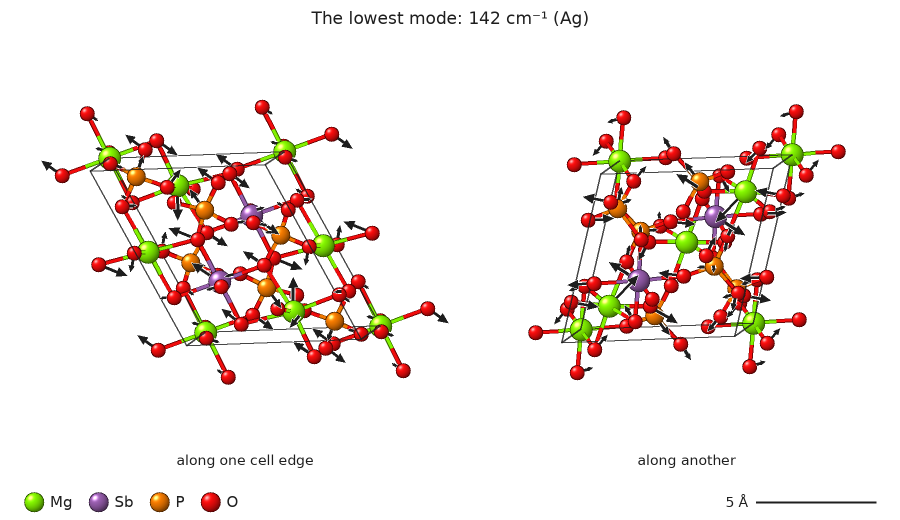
The lowest mode of polymorph F1 of Mg2SbP3O12, at 142 cm⁻¹ (Ag). Its kinetic energy and motion: Sb 57%, O 27%. The arrows give the atoms' displacements, much enlarged and seen along two edges of the cell. Those under 15% of the largest are left out.

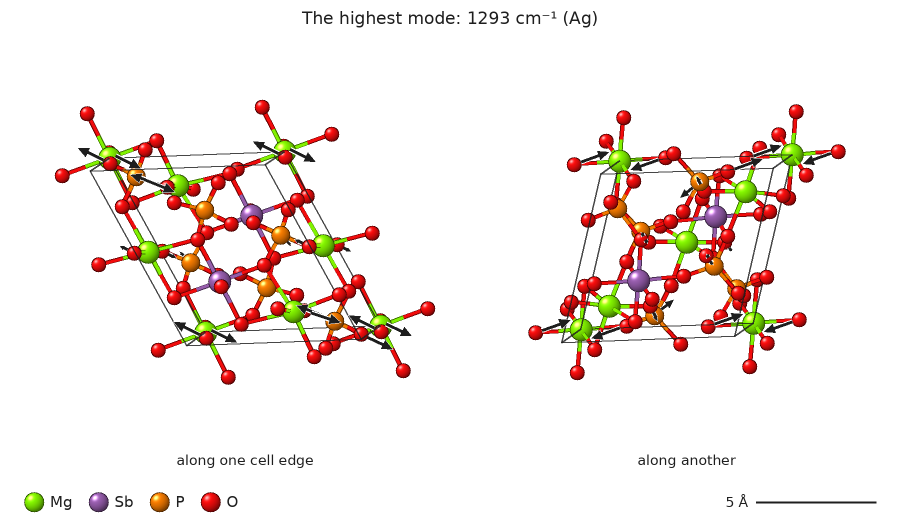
The highest mode of polymorph F1 of Mg2SbP3O12, at 1293 cm⁻¹ (Ag). Its kinetic energy and motion: O 55%, P 45%; stretches P–O out of phase. The arrows give the atoms' displacements, much enlarged and seen along two edges of the cell. Those under 15% of the largest are left out.

### Convergence and error bars

To test the settings, a mode was frozen in, by 0.03 Å for the atom that moves most, in both senses. The table has its normal coordinate Q in Å √amu, and the returned forces projected on it, in eV/(Å √amu). The frequency is 521.47 times the root of (F₋ − F₊)/2Q.

| Mode | k-mesh | Cutoff (eV) | Q | F₊ | F₋ | cm⁻¹ |
| --- | --- | --- | --- | --- | --- | --- |
| 300 cm⁻¹ (Au) | 4×4×3 | 500 | 0.32081 | -0.106186 | 0.106186 | 300.01 |
| 300 cm⁻¹ (Au) | 5×6×5 | 500 | 0.32081 | -0.106186 | 0.106186 | 300.01 |
| 300 cm⁻¹ (Au) | 4×4×3 | 650 | 0.32081 | -0.106115 | 0.106115 | 299.91 |
| 1293 cm⁻¹ (Ag) | 4×4×3 | 500 | 0.32951 | -2.047687 | 2.060533 | 1301.99 |
| 1293 cm⁻¹ (Ag) | 5×6×5 | 500 | 0.32951 | -2.047689 | 2.060532 | 1301.99 |
| 1293 cm⁻¹ (Ag) | 4×4×3 | 650 | 0.32951 | -2.047971 | 2.060508 | 1302.03 |

So the mode at 300 cm⁻¹ (Au) moves by 0.00 for the finer mesh, 0.10 for the higher cutoff, 0.16 for freezing the mode in place of single atoms and 0.28 for the noise in the force constants, which add in quadrature to ±0.4 cm⁻¹.

So the mode at 1293 cm⁻¹ (Ag) moves by 0.00 for the finer mesh, 0.04 for the higher cutoff, 9.04 for freezing the mode in place of single atoms and 0.21 for the noise in the force constants, which add in quadrature to ±9.1 cm⁻¹.

A frozen mode moves its atoms further than the force constants' step does, so in a stiff bond the change from freezing it is largely that longer step's anharmonicity, and overstates the error.

The error bars are numerical, and rounded up. They leave out the functional's own error, which is usually the larger, and all effects of temperature.

### Against the learned potential

The search for structures calculated the same modes in its learned interatomic potential, which is neither PET-MAD nor PET-OMat, and returned the frequencies in the last column.

| Place | DFT (cm⁻¹) | Potential (cm⁻¹) |
| --- | --- | --- |
| 1 | 142 | 140 |
| 2 | 145 | 143 |
| 3 | 146 | 148 |
| 4 | 156 | 155 |
| 5 | 160 | 162 |
| 6 | 165 | 163 |
| 7 | 166 | 164 |
| 8 | 170 | 166 |
| 9 | 172 | 169 |
| 10 | 175 | 173 |
| 11 | 181 | 183 |
| 12 | 183 | 184 |
| 13 | 185 | 185 |
| 14 | 185 | 188 |
| 15 | 196 | 197 |
| 16 | 206 | 205 |
| 17 | 216 | 214 |
| 18 | 217 | 218 |
| 19 | 221 | 220 |
| 20 | 225 | 225 |
| 21 | 231 | 230 |
| 22 | 238 | 235 |
| 23 | 241 | 238 |
| 24 | 244 | 243 |
| 25 | 244 | 243 |
| 26 | 253 | 253 |
| 27 | 257 | 262 |
| 28 | 261 | 263 |
| 29 | 269 | 272 |
| 30 | 280 | 281 |
| 31 | 283 | 285 |
| 32 | 294 | 295 |
| 33 | 294 | 298 |
| 34 | 295 | 300 |
| 35 | 300 | 301 |
| 36 | 309 | 312 |
| 37 | 312 | 313 |
| 38 | 318 | 322 |
| 39 | 329 | 330 |
| 40 | 331 | 335 |
| 41 | 338 | 343 |
| 42 | 340 | 345 |
| 43 | 349 | 353 |
| 44 | 350 | 354 |
| 45 | 356 | 362 |
| 46 | 374 | 382 |
| 47 | 383 | 392 |
| 48 | 394 | 402 |
| 49 | 398 | 405 |
| 50 | 419 | 428 |
| 51 | 444 | 450 |
| 52 | 445 | 458 |
| 53 | 453 | 462 |
| 54 | 458 | 467 |
| 55 | 461 | 470 |
| 56 | 466 | 475 |
| 57 | 467 | 478 |
| 58 | 494 | 506 |
| 59 | 496 | 509 |
| 60 | 506 | 517 |
| 61 | 514 | 527 |
| 62 | 518 | 531 |
| 63 | 526 | 539 |
| 64 | 529 | 542 |
| 65 | 530 | 543 |
| 66 | 535 | 549 |
| 67 | 537 | 550 |
| 68 | 548 | 562 |
| 69 | 554 | 568 |
| 70 | 565 | 579 |
| 71 | 569 | 586 |
| 72 | 582 | 597 |
| 73 | 583 | 599 |
| 74 | 587 | 605 |
| 75 | 597 | 613 |
| 76 | 644 | 660 |
| 77 | 652 | 669 |
| 78 | 661 | 678 |
| 79 | 674 | 690 |
| 80 | 675 | 692 |
| 81 | 681 | 699 |
| 82 | 793 | 816 |
| 83 | 803 | 831 |
| 84 | 831 | 861 |
| 85 | 846 | 875 |
| 86 | 881 | 911 |
| 87 | 888 | 919 |
| 88 | 895 | 927 |
| 89 | 932 | 963 |
| 90 | 969 | 1003 |
| 91 | 972 | 1007 |
| 92 | 983 | 1021 |
| 93 | 1024 | 1067 |
| 94 | 1071 | 1090 |
| 95 | 1078 | 1097 |
| 96 | 1093 | 1112 |
| 97 | 1104 | 1124 |
| 98 | 1130 | 1151 |
| 99 | 1153 | 1179 |
| 100 | 1232 | 1251 |
| 101 | 1235 | 1253 |
| 102 | 1245 | 1264 |
| 103 | 1246 | 1265 |
| 104 | 1278 | 1297 |
| 105 | 1293 | 1313 |

Paired in order of frequency, the learned potential's 105 optical modes differ from DFT's by 15 cm⁻¹ in root mean square, and by 43 at most. Above 100 cm⁻¹ the potential is 1.7% higher at the median. Its lowest is 140 cm⁻¹ and its highest 1313. Each method is on its own relaxed cell.

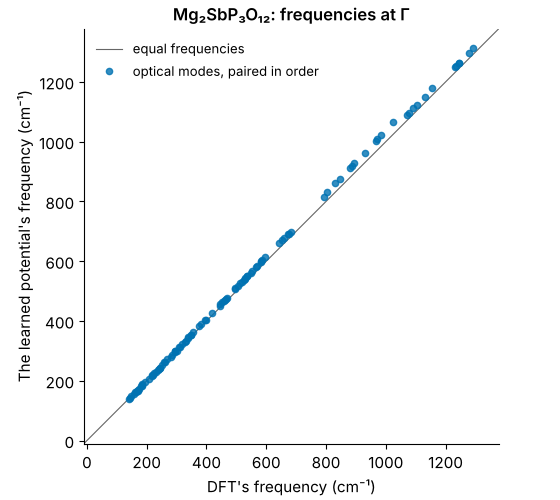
The optical frequencies at Γ of polymorph F1 of Mg2SbP3O12, in the learned potential against DFT, paired in order of frequency and not by symmetry. An imaginary frequency is drawn as negative.


```
Our DFT code, r²SCAN+rVV10, a relaxation of the cell and the atoms: 36 atoms (P-1 at rest), 4×4×3 k-points, 500 eV, 5 s on one NVIDIA H100 GPU
Our DFT code, r²SCAN+rVV10, the forces and stress at rest: 36 atoms (P-1 at rest), 4×4×3 k-points, 500 eV, 3 s on one NVIDIA H100 GPU
Our DFT code, r²SCAN+rVV10, the forces of a displaced cell: 36 atoms (P-1 at rest), 4×4×3 k-points, 500 eV, 4 s (median of 108 runs) on one NVIDIA H100 GPU
Our DFT code, r²SCAN+rVV10, the forces of a frozen mode: 36 atoms (P-1 at rest), 4×4×3 k-points, 500 eV, 3 s (median of 4 runs) on one NVIDIA H100 GPU
Our DFT code, r²SCAN+rVV10, the forces of a frozen mode: 36 atoms (P-1 at rest), 5×6×5 k-points, 500 eV, 4 s (median of 4 runs) on one NVIDIA H100 GPU
Our DFT code, r²SCAN+rVV10, the forces of a frozen mode: 36 atoms (P-1 at rest), 4×4×3 k-points, 650 eV, 4 s (median of 4 runs) on one NVIDIA H100 GPU
```

### Limits

Only Γ was calculated, so these modes say nothing of distortions that enlarge the cell. They are harmonic, at 0 K.

## The vibrations under pressure: polymorph F1 of Mg2SbP3O12

The state of this polymorph that was run is F2-1.

The modes are from r²SCAN+rVV10, in our DFT code.

Pressure shortens bonds and usually raises their frequencies, and a mode that falls instead may point to a coming distortion. The elastic constants and the atoms' shifts under strain, from strained cells, gave the cell and the atoms for a small pressure of each sign. Each of those cells then had its force constants calculated as the relaxed one had, by displacements of 0.015 Å in r²SCAN+rVV10, in our DFT code.

### The squeezed cell

Its vectors, as rows in Å, are:

```
 7.7831  -0.0109   0.0050
-3.7775   6.9199   0.0111
-0.1182  -3.9549   7.2687
```

It returned this stress in GPa, positive in tension:

```
-0.9252  -0.0070   0.0019
-0.0070  -0.9488   0.0052
 0.0019   0.0052  -0.9392
```

So its pressure is +0.9394 GPa from the relaxed cell's -0.0016, at a volume -1.20% from it. The largest force left on an atom is 7.4 meV/Å. Its displaced cells returned these forces in eV/Å, with the shifts in Å:

```
at rest
O1 -0.00123 -0.00082 0.00000
O2 -0.00105 -0.00004 0.00028
O3 -0.00103 -0.00197 0.00188
O4 -0.00125 0.00085 -0.00014
O5 0.00129 -0.00043 0.00011
O6 0.00112 0.00264 -0.00326
O7 0.00103 0.00197 -0.00188
O8 0.00071 0.00190 0.00014
O9 -0.00095 -0.00389 0.00011
O10 -0.00112 -0.00264 0.00326
O11 0.00000 -0.00019 0.00001
O12 -0.00152 0.00074 -0.00018
O13 0.00152 -0.00074 0.00018
O14 0.00000 0.00019 -0.00001
O15 0.00001 0.00107 -0.00027
O16 0.00095 0.00389 -0.00011
O17 -0.00071 -0.00190 -0.00014
O18 0.00030 -0.00108 0.00014
O19 -0.00030 0.00108 -0.00014
O20 -0.00129 0.00043 -0.00011
O21 0.00125 -0.00085 0.00014
O22 -0.00001 -0.00107 0.00027
O23 0.00105 0.00004 -0.00028
O24 0.00123 0.00082 0.00000
Mg1 0.00000 0.00000 0.00000
Mg2 0.00000 0.00000 0.00000
Mg3 0.00135 0.00669 -0.00276
Mg4 -0.00135 -0.00669 0.00276
P1 0.00051 -0.00199 -0.00039
P2 -0.00040 0.00162 -0.00224
P3 0.00123 -0.00048 -0.00068
P4 -0.00123 0.00048 0.00068
P5 0.00040 -0.00162 0.00224
P6 -0.00051 0.00199 0.00039
Sb1 -0.00022 -0.00070 0.00098
Sb2 0.00022 0.00070 -0.00098

O1 moved by 0.01500 -0.00002 0.00001
O1 -0.34095 -0.10013 -0.28832
O2 -0.00473 0.00244 0.00685
O3 0.00608 -0.00503 -0.00380
O4 -0.00110 0.00083 0.00074
O5 0.00107 0.00067 0.00353
O6 0.00180 0.00881 -0.00261
O7 0.00371 -0.00011 -0.00142
O8 0.00056 0.00034 -0.00125
O9 0.00292 -0.00310 0.00356
O10 -0.01189 -0.00430 -0.00261
O11 0.01397 -0.00021 0.00756
O12 0.02356 -0.00396 0.03612
O13 0.00434 0.00372 -0.00383
O14 0.00250 0.00347 -0.00501
O15 0.03632 0.03261 0.01361
O16 0.00330 0.00532 -0.00029
O17 0.00427 -0.00030 0.00430
O18 0.00504 -0.00681 -0.00034
O19 -0.00078 0.00055 0.00068
O20 0.01260 0.00507 0.00544
O21 0.00290 -0.00733 -0.00075
O22 -0.00029 0.00157 0.00212
O23 0.00112 -0.00425 -0.00026
O24 -0.00066 0.00055 0.00091
Mg1 0.00964 0.00355 -0.00450
Mg2 -0.01235 0.00268 0.00117
Mg3 0.00325 0.00617 -0.00485
Mg4 0.00740 -0.01203 0.00241
P1 0.27237 0.06950 0.23286
P2 -0.00090 0.01067 -0.00008
P3 -0.01658 -0.00045 -0.00065
P4 -0.00475 -0.00048 -0.00014
P5 0.00035 -0.00296 -0.00332
P6 0.00364 -0.00545 0.00124
Sb1 -0.00122 0.00074 -0.00266
Sb2 -0.02649 -0.00237 0.00360

O1 moved by -0.01500 0.00002 -0.00001
O1 0.34826 0.10548 0.30768
O2 0.00261 -0.00254 -0.00636
O3 -0.00817 0.00112 0.00760
O4 -0.00142 0.00086 -0.00105
O5 0.00152 -0.00154 -0.00333
O6 0.00043 -0.00362 -0.00394
O7 -0.00164 0.00407 -0.00235
O8 0.00086 0.00346 0.00156
O9 -0.00481 -0.00465 -0.00327
O10 0.00975 -0.00073 0.00953
O11 -0.01382 -0.00023 -0.00736
O12 -0.02714 0.00584 -0.03771
O13 -0.00128 -0.00515 0.00414
O14 -0.00249 -0.00308 0.00505
O15 -0.03705 -0.03156 -0.01463
O16 -0.00139 0.00245 0.00010
O17 -0.00573 -0.00349 -0.00466
O18 -0.00441 0.00452 0.00062
O19 0.00017 0.00162 -0.00096
O20 -0.01502 -0.00406 -0.00556
O21 -0.00038 0.00562 0.00107
O22 0.00029 -0.00368 -0.00160
O23 0.00096 0.00436 -0.00029
O24 0.00311 0.00109 -0.00095
Mg1 -0.00964 -0.00348 0.00448
Mg2 0.01239 -0.00270 -0.00116
Mg3 -0.00055 0.00725 -0.00068
Mg4 -0.01010 -0.00138 0.00316
P1 -0.28048 -0.08001 -0.25187
P2 0.00014 -0.00739 -0.00447
P3 0.01907 -0.00053 -0.00078
P4 0.00226 0.00138 0.00151
P5 0.00047 -0.00024 0.00789
P6 -0.00465 0.00943 -0.00042
Sb1 0.00079 -0.00232 0.00459
Sb2 0.02709 0.00380 -0.00559

O1 moved by -0.00719 0.01317 0.00002
O1 0.07137 -0.13507 0.03333
O2 -0.00181 0.00071 0.00880
O3 -0.00226 -0.00430 0.00343
O4 -0.00309 0.00148 0.00076
O5 0.00203 0.00004 -0.00274
O6 0.00215 0.00930 -0.00395
O7 0.00060 0.00388 -0.00392
O8 -0.00092 0.00577 -0.00015
O9 -0.00137 -0.00400 0.00292
O10 0.00670 0.00057 0.03597
O11 -0.00751 -0.00291 -0.00373
O12 -0.03939 -0.00471 -0.03791
O13 0.00194 -0.00056 -0.00046
O14 0.00274 0.00070 -0.00188
O15 0.03172 0.00508 0.00496
O16 0.00086 0.00592 -0.00145
O17 -0.00125 -0.00355 0.00312
O18 -0.00618 0.00548 0.00012
O19 -0.00239 0.00089 0.00068
O20 0.00323 -0.00210 0.00160
O21 -0.01078 0.01542 0.00059
O22 0.00173 0.00092 -0.00055
O23 -0.00390 0.01278 -0.00176
O24 0.00189 0.00120 -0.00203
Mg1 -0.00363 0.01390 -0.00665
Mg2 0.00883 -0.00169 -0.00041
Mg3 0.00077 0.00860 -0.00265
Mg4 -0.00540 0.02120 0.00851
P1 -0.06144 0.07309 -0.02915
P2 0.00958 -0.01622 -0.00348
P3 0.00303 0.00730 -0.00471
P4 -0.00133 -0.00273 0.00430
P5 0.00527 -0.00349 -0.00193
P6 -0.00330 -0.00017 0.00379
Sb1 0.00267 -0.01218 -0.00146
Sb2 -0.00113 -0.00055 -0.00188

O1 moved by 0.00719 -0.01317 -0.00002
O1 -0.07721 0.12976 -0.03830
O2 -0.00028 -0.00079 -0.00819
O3 0.00023 0.00037 0.00031
O4 0.00059 0.00021 -0.00102
O5 0.00055 -0.00091 0.00298
O6 0.00015 -0.00396 -0.00261
O7 0.00148 0.00005 0.00017
O8 0.00229 -0.00198 0.00036
O9 -0.00051 -0.00376 -0.00264
O10 -0.00901 -0.00552 -0.02956
O11 0.00762 0.00254 0.00382
O12 0.03580 0.00618 0.03681
O13 0.00111 -0.00093 0.00082
O14 -0.00273 -0.00027 0.00183
O15 -0.03151 -0.00270 -0.00537
O16 0.00108 0.00189 0.00125
O17 -0.00014 -0.00022 -0.00340
O18 0.00696 -0.00771 0.00011
O19 0.00177 0.00127 -0.00095
O20 -0.00579 0.00296 -0.00183
O21 0.01305 -0.01682 -0.00027
O22 -0.00173 -0.00301 0.00110
O23 0.00599 -0.01287 0.00131
O24 0.00056 0.00045 0.00204
Mg1 0.00359 -0.01396 0.00732
Mg2 -0.00888 0.00172 0.00042
Mg3 0.00196 0.00482 -0.00295
Mg4 0.00332 -0.03218 -0.00187
P1 0.06592 -0.07638 0.03203
P2 -0.01036 0.01951 -0.00086
P3 -0.00064 -0.00828 0.00334
P4 -0.00116 0.00366 -0.00296
P5 -0.00446 0.00025 0.00636
P6 0.00222 0.00413 -0.00299
Sb1 -0.00306 0.01062 0.00340
Sb2 0.00124 0.00187 -0.00002

O1 moved by -0.00021 -0.00717 0.01317
O1 -0.20350 -0.00186 -0.37949
O2 -0.00555 0.01016 0.01981
O3 0.00188 -0.00028 -0.00175
O4 -0.00467 0.00227 0.00224
O5 0.00167 -0.00402 0.00515
O6 0.00153 -0.00226 -0.00459
O7 -0.00144 -0.00008 0.00448
O8 -0.00040 0.00072 -0.00453
O9 0.00193 -0.00010 0.00768
O10 -0.00151 0.03368 0.03644
O11 0.01484 0.00256 0.00490
O12 0.05226 0.00188 0.02775
O13 -0.00043 -0.00350 0.00247
O14 -0.01345 -0.01048 0.01031
O15 -0.01340 -0.00141 -0.01461
O16 0.00003 0.00197 -0.00108
O17 0.00128 0.00143 0.00388
O18 0.00281 -0.00235 -0.00211
O19 -0.00511 0.00042 0.00303
O20 0.00191 0.00305 -0.00137
O21 0.00388 -0.00470 -0.00366
O22 0.00268 0.00080 0.00118
O23 0.00516 -0.01218 -0.00095
O24 0.00220 -0.00091 0.00556
Mg1 -0.00100 -0.01341 0.02362
Mg2 -0.00977 0.00187 0.00072
Mg3 0.00325 0.00974 -0.01120
Mg4 -0.00131 -0.02038 0.01144
P1 0.16626 0.00937 0.26931
P2 -0.00570 0.01113 0.00942
P3 -0.01032 -0.00952 0.00089
P4 0.00398 0.01087 -0.00718
P5 0.00959 -0.00428 -0.01070
P6 -0.00226 0.00578 -0.00395
Sb1 0.00422 -0.01732 -0.00744
Sb2 -0.00155 0.00133 0.00434

O1 moved by 0.00021 0.00717 -0.01317
O1 0.21130 0.00993 0.38258
O2 0.00345 -0.01009 -0.01906
O3 -0.00392 -0.00368 0.00547
O4 0.00217 -0.00057 -0.00252
O5 0.00090 0.00313 -0.00491
O6 0.00072 0.00760 -0.00190
O7 0.00348 0.00401 -0.00820
O8 0.00182 0.00307 0.00484
O9 -0.00382 -0.00766 -0.00748
O10 -0.00074 -0.03956 -0.03031
O11 -0.01468 -0.00296 -0.00481
O12 -0.05663 -0.00031 -0.02861
O13 0.00350 0.00203 -0.00211
O14 0.01320 0.01073 -0.01015
O15 0.01392 0.00386 0.01421
O16 0.00186 0.00579 0.00080
O17 -0.00266 -0.00523 -0.00410
O18 -0.00221 0.00020 0.00238
O19 0.00452 0.00175 -0.00330
O20 -0.00448 -0.00215 0.00111
O21 -0.00129 0.00291 0.00395
O22 -0.00274 -0.00294 -0.00060
O23 -0.00300 0.01207 0.00039
O24 0.00027 0.00255 -0.00551
Mg1 0.00149 0.01126 -0.01912
Mg2 0.00975 -0.00185 -0.00073
Mg3 -0.00054 0.00368 0.00565
Mg4 -0.00132 0.00671 -0.00576
P1 -0.17493 -0.02019 -0.27762
P2 0.00480 -0.00784 -0.01384
P3 0.01271 0.00853 -0.00220
P4 -0.00640 -0.00984 0.00858
P5 -0.00879 0.00099 0.01513
P6 0.00122 -0.00184 0.00463
Sb1 -0.00465 0.01587 0.00933
Sb2 0.00174 0.00007 -0.00624

O2 moved by 0.01500 -0.00002 0.00001
O1 -0.00490 -0.00367 -0.00671
O2 -0.34126 0.12976 0.27723
O3 0.00257 -0.00330 -0.00123
O4 0.02315 -0.02857 -0.02323
O5 0.00396 0.00674 -0.00003
O6 0.00007 0.00313 -0.00382
O7 0.00144 0.00404 -0.00021
O8 0.00309 0.00345 -0.00255
O9 0.00607 -0.00212 0.00634
O10 0.00398 -0.00503 -0.00115
O11 0.01360 -0.00584 -0.00509
O12 -0.00182 0.00096 -0.00105
O13 0.00211 -0.00422 -0.00181
O14 0.00266 0.00827 0.00089
O15 0.00025 0.00109 -0.00113
O16 0.00130 0.00641 -0.00035
O17 -0.01154 0.00104 0.00496
O18 -0.00152 -0.00336 -0.00212
O19 0.03609 0.01348 -0.03197
O20 0.01283 -0.00044 -0.00694
O21 0.00177 -0.00323 0.00328
O22 0.00497 -0.00438 0.00436
O23 0.00229 -0.00202 -0.00026
O24 0.00128 -0.00476 0.00160
Mg1 0.00845 0.00631 0.00048
Mg2 0.00047 -0.00063 0.00189
Mg3 -0.01020 0.00898 -0.00524
Mg4 0.00830 -0.00931 0.00572
P1 0.00028 -0.00015 0.00541
P2 -0.00134 0.00474 -0.00002
P3 -0.01630 -0.00021 -0.00118
P4 0.00024 -0.00917 -0.00014
P5 0.27283 -0.11376 -0.21443
P6 0.00030 0.00881 -0.00233
Sb1 -0.02777 -0.00518 -0.00232
Sb2 0.00231 0.00215 0.00318

O2 moved by -0.01500 0.00002 -0.00001
O1 0.00243 0.00205 0.00677
O2 0.34896 -0.13841 -0.29543
O3 -0.00462 -0.00067 0.00492
O4 -0.02618 0.03142 0.02353
O5 -0.00137 -0.00754 0.00024
O6 0.00216 0.00216 -0.00269
O7 0.00064 -0.00013 -0.00358
O8 -0.00167 0.00030 0.00294
O9 -0.00799 -0.00566 -0.00617
O10 -0.00626 -0.00020 0.00772
O11 -0.01345 0.00529 0.00501
O12 -0.00124 0.00052 0.00070
O13 0.00092 0.00274 0.00218
O14 -0.00265 -0.00792 -0.00094
O15 -0.00025 0.00105 0.00059
O16 0.00060 0.00136 0.00011
O17 0.01022 -0.00493 -0.00569
O18 0.00215 0.00121 0.00241
O19 -0.03744 -0.01176 0.03280
O20 -0.01526 0.00134 0.00655
O21 0.00078 0.00151 -0.00299
O22 -0.00495 0.00217 -0.00374
O23 -0.00018 0.00211 -0.00029
O24 0.00113 0.00646 -0.00163
Mg1 -0.00844 -0.00625 -0.00052
Mg2 -0.00047 0.00069 -0.00190
Mg3 0.01294 0.00438 -0.00028
Mg4 -0.01102 -0.00414 -0.00021
P1 0.00076 -0.00386 -0.00629
P2 0.00048 -0.00147 -0.00451
P3 0.01879 -0.00071 -0.00011
P4 -0.00272 0.01011 0.00157
P5 -0.28119 0.11863 0.23651
P6 -0.00124 -0.00482 0.00311
Sb1 0.02746 0.00382 0.00428
Sb2 -0.00184 -0.00084 -0.00502

O2 moved by -0.00719 0.01317 0.00002
O1 0.00270 0.00250 0.01445
O2 0.28789 -0.26793 -0.27123
O3 -0.00435 -0.00059 0.00768
O4 -0.06110 0.03300 0.03334
O5 0.00323 0.00222 -0.00059
O6 0.00229 0.00074 -0.00528
O7 0.00190 0.00402 -0.00319
O8 -0.00153 0.00239 -0.00223
O9 -0.00556 -0.00756 -0.00239
O10 -0.00411 -0.00287 0.00774
O11 -0.01704 0.00309 0.00670
O12 0.00096 0.00045 0.00123
O13 -0.00089 0.00392 0.00067
O14 0.00966 0.00890 -0.00012
O15 0.00284 0.00240 0.00088
O16 0.00375 0.00873 -0.00066
O17 0.00591 -0.01211 0.02324
O18 -0.00099 -0.00061 0.00169
O19 0.00786 -0.00911 0.00001
O20 -0.00682 -0.00200 0.00322
O21 -0.00310 0.00262 -0.00567
O22 -0.00533 0.00103 -0.00374
O23 -0.00134 0.00419 -0.00035
O24 -0.00256 0.01420 -0.00702
Mg1 -0.00287 0.01722 0.00275
Mg2 -0.00156 -0.00287 -0.00273
Mg3 0.01523 0.00203 -0.00044
Mg4 -0.00602 0.01084 -0.00998
P1 -0.00445 -0.00638 -0.00794
P2 0.00461 -0.00248 -0.00026
P3 0.01543 0.00697 -0.00536
P4 -0.00769 -0.00849 0.00323
P5 -0.23762 0.18931 0.21848
P6 0.00412 -0.00396 0.01074
Sb1 0.00970 0.00261 0.00235
Sb2 -0.00315 0.00359 -0.00918

O2 moved by 0.00719 -0.01317 -0.00002
O1 -0.00519 -0.00412 -0.01449
O2 -0.27859 0.26878 0.25745
O3 0.00232 -0.00336 -0.00400
O4 0.05662 -0.02997 -0.03259
O5 -0.00070 -0.00313 0.00081
O6 -0.00007 0.00457 -0.00120
O7 0.00020 -0.00008 -0.00056
O8 0.00297 0.00141 0.00250
O9 0.00368 -0.00023 0.00262
O10 0.00187 -0.00245 -0.00120
O11 0.01733 -0.00361 -0.00684
O12 -0.00403 0.00103 -0.00160
O13 0.00397 -0.00539 -0.00027
O14 -0.00971 -0.00848 0.00009
O15 -0.00284 -0.00027 -0.00142
O16 -0.00184 -0.00095 0.00043
O17 -0.00721 0.00809 -0.02378
O18 0.00160 -0.00154 -0.00145
O19 -0.00793 0.01130 -0.00060
O20 0.00427 0.00293 -0.00346
O21 0.00560 -0.00434 0.00591
O22 0.00541 -0.00317 0.00435
O23 0.00346 -0.00414 -0.00026
O24 0.00503 -0.01272 0.00715
Mg1 0.00302 -0.02078 -0.00418
Mg2 0.00154 0.00291 0.00272
Mg3 -0.01241 0.01139 -0.00505
Mg4 0.00358 -0.02445 0.01522
P1 0.00550 0.00239 0.00715
P2 -0.00546 0.00575 -0.00413
P3 -0.01306 -0.00801 0.00407
P4 0.00520 0.00948 -0.00187
P5 0.22785 -0.19040 -0.19832
P6 -0.00520 0.00787 -0.01013
Sb1 -0.01042 -0.00402 -0.00043
Sb2 0.00364 -0.00228 0.00735

O2 moved by -0.00021 -0.00717 0.01317
O1 0.00344 0.00973 0.01976
O2 0.19534 -0.02204 -0.35711
O3 -0.00364 0.00194 0.00897
O4 0.01301 -0.00315 -0.01852
O5 -0.00047 -0.00356 -0.00173
O6 0.00092 0.00054 0.00139
O7 0.00178 -0.00157 -0.00556
O8 0.00253 -0.00156 0.00963
O9 -0.00495 -0.00263 -0.00570
O10 -0.00449 0.00361 0.00959
O11 -0.00384 0.00246 -0.00122
O12 0.00160 0.00133 0.00291
O13 0.00151 -0.00144 0.00182
O14 -0.00103 -0.00192 -0.00298
O15 0.00367 0.00287 0.00183
O16 -0.00041 -0.00243 0.00162
O17 -0.00346 0.02206 0.04567
O18 -0.00175 -0.00539 0.00511
O19 -0.05950 -0.00811 0.02446
O20 -0.01644 0.00396 0.00380
O21 0.01292 -0.01103 0.00948
O22 0.00478 -0.00205 0.00167
O23 0.00202 -0.00169 0.00028
O24 0.00329 -0.00656 0.00189
Mg1 -0.00065 -0.01399 0.00860
Mg2 -0.00146 -0.00514 -0.00203
Mg3 0.00124 0.00796 -0.00055
Mg4 -0.00160 -0.02028 0.02799
P1 -0.00810 -0.00767 -0.01401
P2 -0.00691 0.01075 -0.01191
P3 0.01377 -0.00828 0.00204
P4 -0.00061 0.00845 0.00724
P5 -0.15256 0.03844 0.25205
P6 -0.00368 0.00494 -0.00610
Sb1 0.01746 0.00108 0.00418
Sb2 -0.00372 0.01036 -0.02457

O2 moved by 0.00021 0.00717 -0.01317
O1 -0.00590 -0.01152 -0.01995
O2 -0.18963 0.01251 0.35672
O3 0.00157 -0.00588 -0.00520
O4 -0.01506 0.00451 0.01797
O5 0.00306 0.00270 0.00197
O6 0.00135 0.00473 -0.00797
O7 0.00030 0.00547 0.00178
O8 -0.00114 0.00534 -0.00932
O9 0.00306 -0.00513 0.00592
O10 0.00225 -0.00883 -0.00310
O11 0.00383 -0.00288 0.00129
O12 -0.00466 0.00015 -0.00329
O13 0.00153 -0.00008 -0.00150
O14 0.00112 0.00242 0.00298
O15 -0.00365 -0.00075 -0.00239
O16 0.00236 0.01030 -0.00184
O17 0.00199 -0.02511 -0.04531
O18 0.00234 0.00325 -0.00484
O19 0.05783 0.01012 -0.02437
O20 0.01402 -0.00309 -0.00409
O21 -0.01060 0.00946 -0.00933
O22 -0.00477 -0.00010 -0.00112
O23 0.00006 0.00179 -0.00077
O24 -0.00082 0.00808 -0.00193
Mg1 0.00072 0.01423 -0.00881
Mg2 0.00149 0.00514 0.00207
Mg3 0.00132 0.00544 -0.00502
Mg4 -0.00033 0.00918 -0.02744
P1 0.00913 0.00372 0.01327
P2 0.00615 -0.00758 0.00739
P3 -0.01136 0.00739 -0.00345
P4 -0.00195 -0.00756 -0.00591
P5 0.14556 -0.03503 -0.24184
P6 0.00263 -0.00089 0.00696
Sb1 -0.01797 -0.00251 -0.00216
Sb2 0.00417 -0.00898 0.02264

O3 moved by 0.01500 -0.00002 0.00001
O1 0.00590 0.00166 0.00476
O2 0.00254 -0.00186 -0.00362
O3 -0.23771 0.06171 0.16867
O4 -0.00253 0.00123 -0.00162
O5 0.00211 -0.00439 -0.00122
O6 0.00253 -0.00092 -0.00446
O7 -0.00154 0.00347 -0.00137
O8 0.00143 0.00304 0.00095
O9 -0.01182 -0.00359 -0.00260
O10 0.00380 -0.00477 -0.00234
O11 0.02828 0.00503 -0.03787
O12 0.01263 0.00239 -0.00831
O13 0.00354 -0.00386 0.00378
O14 0.00411 -0.00532 0.00748
O15 0.02088 -0.00686 -0.01018
O16 0.00001 -0.00181 0.00330
O17 -0.00875 -0.00572 -0.01193
O18 0.00273 0.00897 0.00100
O19 -0.00155 0.00055 -0.00090
O20 0.02155 -0.02968 -0.01880
O21 0.00182 0.00385 0.00012
O22 -0.00050 -0.00319 -0.00376
O23 0.00146 0.00121 0.00121
O24 0.00391 0.00178 -0.00222
Mg1 -0.01340 -0.00147 -0.00175
Mg2 0.01041 -0.00529 0.00175
Mg3 0.00118 0.00727 -0.00021
Mg4 -0.01150 -0.00503 0.00101
P1 -0.02102 -0.00897 0.00207
P2 -0.00064 -0.00560 -0.00275
P3 0.15024 -0.02892 -0.09181
P4 0.00159 0.00635 -0.00569
P5 0.00320 0.00097 0.00880
P6 -0.00432 0.00487 0.00409
Sb1 0.00335 0.00088 0.00882
Sb2 0.02608 0.01200 -0.00439

O3 moved by -0.01500 0.00002 -0.00001
O1 -0.00835 -0.00328 -0.00475
O2 -0.00464 0.00180 0.00419
O3 0.24103 -0.07045 -0.17544
O4 0.00002 0.00046 0.00133
O5 0.00046 0.00349 0.00144
O6 -0.00030 0.00625 -0.00206
O7 0.00361 0.00046 -0.00237
O8 -0.00001 0.00072 -0.00066
O9 0.01001 -0.00424 0.00260
O10 -0.00601 -0.00053 0.00879
O11 -0.02888 -0.00585 0.03916
O12 -0.01552 -0.00082 0.00775
O13 -0.00048 0.00239 -0.00345
O14 -0.00406 0.00562 -0.00737
O15 -0.02028 0.00868 0.00939
O16 0.00187 0.00954 -0.00344
O17 0.00727 0.00203 0.01164
O18 -0.00227 -0.01129 -0.00078
O19 0.00096 0.00162 0.00062
O20 -0.02464 0.03163 0.01901
O21 0.00068 -0.00555 0.00017
O22 0.00049 0.00106 0.00431
O23 0.00066 -0.00115 -0.00177
O24 -0.00145 -0.00014 0.00223
Mg1 0.01342 0.00146 0.00174
Mg2 -0.01041 0.00528 -0.00181
Mg3 0.00153 0.00616 -0.00532
Mg4 0.00880 -0.00839 0.00450
P1 0.02202 0.00489 -0.00278
P2 -0.00018 0.00887 -0.00170
P3 -0.15277 0.03198 0.09969
P4 -0.00400 -0.00534 0.00706
P5 -0.00245 -0.00423 -0.00439
P6 0.00328 -0.00087 -0.00333
Sb1 -0.00382 -0.00233 -0.00680
Sb2 -0.02559 -0.00995 0.00258

O3 moved by -0.00719 0.01317 0.00002
O1 -0.00731 -0.00578 -0.00268
O2 -0.00391 0.00156 0.00643
O3 0.17433 -0.29558 -0.17455
O4 0.00223 0.00067 0.00192
O5 -0.00304 0.00467 -0.00070
O6 -0.00271 0.01292 0.00054
O7 0.00356 -0.00123 -0.00515
O8 0.00416 0.00840 0.00008
O9 0.00589 -0.00662 0.03668
O10 -0.00616 -0.00115 0.01230
O11 0.00332 -0.01480 0.00540
O12 -0.00527 -0.00472 0.00293
O13 -0.00520 0.00536 -0.00698
O14 -0.00481 0.00227 -0.00715
O15 -0.02170 0.00119 0.01074
O16 -0.00375 0.01703 -0.00943
O17 0.00817 0.00395 0.02039
O18 0.01210 0.01364 -0.00402
O19 0.00451 0.00310 0.00157
O20 -0.06344 0.04274 0.03283
O21 0.00431 0.00369 -0.00064
O22 -0.00223 -0.00004 0.00341
O23 0.00269 0.00252 -0.00280
O24 -0.00187 0.00128 -0.00053
Mg1 0.00688 0.00137 0.00090
Mg2 -0.00799 0.01267 0.00236
Mg3 0.00043 0.00244 -0.00565
Mg4 0.01243 -0.01147 0.00336
P1 0.01950 0.01770 -0.00756
P2 -0.00961 -0.01397 0.00515
P3 -0.09657 0.10489 0.06154
P4 0.00472 0.00071 0.01775
P5 -0.00983 -0.00825 -0.00938
P6 0.00713 -0.00464 -0.00107
Sb1 -0.00488 0.00398 -0.01426
Sb2 -0.01612 0.09949 0.02626

O3 moved by 0.00719 -0.01317 -0.00002
O1 0.00494 0.00421 0.00273
O2 0.00186 -0.00170 -0.00593
O3 -0.17091 0.30033 0.17505
O4 -0.00480 0.00103 -0.00226
O5 0.00570 -0.00560 0.00098
O6 0.00498 -0.00768 -0.00711
O7 -0.00154 0.00522 0.00146
O8 -0.00276 -0.00464 0.00018
O9 -0.00777 -0.00147 -0.03674
O10 0.00399 -0.00410 -0.00592
O11 -0.00268 0.01446 -0.00586
O12 0.00212 0.00633 -0.00325
O13 0.00824 -0.00684 0.00728
O14 0.00494 -0.00188 0.00729
O15 0.02281 0.00077 -0.01171
O16 0.00580 -0.00975 0.00974
O17 -0.00978 -0.00763 -0.02118
O18 -0.01190 -0.01592 0.00429
O19 -0.00515 -0.00094 -0.00187
O20 0.05915 -0.04036 -0.03215
O21 -0.00184 -0.00544 0.00094
O22 0.00223 -0.00210 -0.00296
O23 -0.00059 -0.00245 0.00231
O24 0.00436 0.00037 0.00046
Mg1 -0.00710 -0.00141 -0.00094
Mg2 0.00817 -0.01262 -0.00285
Mg3 0.00227 0.01101 0.00013
Mg4 -0.01522 -0.00181 0.00214
P1 -0.01871 -0.02217 0.00695
P2 0.00884 0.01735 -0.00968
P3 0.09344 -0.10365 -0.05451
P4 -0.00735 0.00013 -0.01674
P5 0.01071 0.00510 0.01397
P6 -0.00825 0.00869 0.00198
Sb1 0.00451 -0.00546 0.01650
Sb2 0.01730 -0.10937 -0.03273

O3 moved by -0.00021 -0.00717 0.01317
O1 -0.00487 0.00005 -0.00416
O2 -0.00317 0.00393 0.00737
O3 0.12480 0.04697 -0.24604
O4 0.00245 0.00061 0.00343
O5 0.00204 -0.00175 0.00275
O6 0.00186 0.00096 -0.00431
O7 0.00080 0.00023 0.00340
O8 -0.00040 -0.00231 0.00058
O9 -0.00050 0.01503 0.03298
O10 -0.00407 0.00138 0.00984
O11 -0.05317 0.00116 0.03098
O12 -0.01771 0.00277 0.00503
O13 0.01130 -0.01051 0.00758
O14 0.00520 -0.00307 0.00400
O15 -0.01036 0.00616 -0.00063
O16 0.00373 -0.00523 -0.00008
O17 0.00799 0.01572 0.03324
O18 0.00057 -0.00273 -0.00331
O19 0.00485 0.00405 0.00181
O20 0.00943 -0.00106 -0.01505
O21 0.00017 -0.00322 -0.00139
O22 -0.00209 -0.00434 0.00565
O23 0.00153 -0.00214 -0.00323
O24 0.00258 -0.00152 0.00622
Mg1 0.00938 0.00045 0.00140
Mg2 0.00133 0.00068 0.00503
Mg3 -0.00036 0.00306 -0.00514
Mg4 0.00044 -0.00481 0.00533
P1 0.01380 -0.00781 0.00137
P2 0.00060 0.00795 0.00271
P3 -0.07847 -0.02420 0.14165
P4 -0.00411 0.00348 -0.00839
P5 -0.01279 -0.00776 -0.01437
P6 -0.00375 0.00996 -0.00764
Sb1 -0.00451 0.00441 -0.01940
Sb2 -0.00452 -0.04653 0.02075

O3 moved by 0.00021 0.00717 -0.01317
O1 0.00241 -0.00171 0.00417
O2 0.00108 -0.00401 -0.00688
O3 -0.12153 -0.05734 0.24909
O4 -0.00496 0.00110 -0.00373
O5 0.00052 0.00086 -0.00256
O6 0.00036 0.00439 -0.00216
O7 0.00129 0.00370 -0.00720
O8 0.00185 0.00618 -0.00027
O9 -0.00142 -0.02230 -0.03227
O10 0.00181 -0.00668 -0.00327
O11 0.05174 -0.00173 -0.03028
O12 0.01487 -0.00131 -0.00547
O13 -0.00843 0.00918 -0.00736
O14 -0.00511 0.00340 -0.00397
O15 0.01032 -0.00412 0.00022
O16 -0.00181 0.01282 -0.00021
O17 -0.00946 -0.01983 -0.03407
O18 0.00013 0.00075 0.00355
O19 -0.00546 -0.00190 -0.00209
O20 -0.01194 0.00182 0.01467
O21 0.00235 0.00156 0.00168
O22 0.00207 0.00224 -0.00511
O23 0.00058 0.00222 0.00266
O24 -0.00015 0.00317 -0.00624
Mg1 -0.00938 -0.00045 -0.00138
Mg2 -0.00095 0.00094 -0.00795
Mg3 0.00308 0.01033 -0.00037
Mg4 -0.00319 -0.00860 0.00020
P1 -0.01276 0.00401 -0.00221
P2 -0.00150 -0.00485 -0.00713
P3 0.07645 0.02701 -0.13917
P4 0.00166 -0.00243 0.00983
P5 0.01361 0.00451 0.01885
P6 0.00276 -0.00604 0.00838
Sb1 0.00406 -0.00585 0.02131
Sb2 0.00506 0.04897 -0.02325

O4 moved by 0.01500 -0.00002 0.00001
O1 -0.00107 -0.00281 -0.00497
O2 0.02371 -0.05424 -0.01273
O3 -0.00231 0.00135 0.00788
O4 -0.42700 0.37654 -0.12245
O5 0.00782 -0.00122 0.00080
O6 0.00238 -0.00231 -0.00595
O7 0.00161 0.00581 -0.00101
O8 0.00011 0.00289 0.00176
O9 0.01264 0.01013 0.00924
O10 0.01358 0.00159 -0.01359
O11 0.00507 0.00057 0.00111
O12 0.00183 0.00062 -0.00084
O13 -0.00241 -0.00190 -0.00204
O14 -0.00047 -0.00087 0.00044
O15 0.00949 0.00378 -0.00155
O16 0.00194 0.00525 -0.00149
O17 0.02328 -0.02779 0.05235
O18 -0.00574 -0.00524 0.00301
O19 -0.01886 0.01273 -0.00446
O20 0.00225 0.00008 0.00068
O21 -0.00363 -0.00014 0.00219
O22 0.00220 -0.00109 -0.00038
O23 0.00153 -0.00466 0.01051
O24 0.00283 -0.01180 -0.00391
Mg1 -0.00164 0.01333 0.00283
Mg2 -0.00156 -0.00760 -0.00453
Mg3 0.07119 -0.00497 0.00561
Mg4 -0.00235 -0.00908 0.01302
P1 -0.00920 0.00128 0.01170
P2 0.00663 0.00297 -0.01159
P3 -0.00582 -0.00349 -0.01292
P4 -0.00557 -0.00063 -0.00098
P5 0.29828 -0.29936 0.08596
P6 0.00110 0.00925 0.00987
Sb1 -0.00230 -0.01789 0.00560
Sb2 0.00043 0.00894 -0.01917

O4 moved by -0.01500 0.00002 -0.00001
O1 -0.00138 0.00119 0.00499
O2 -0.02554 0.05299 0.01286
O3 0.00024 -0.00526 -0.00412
O4 0.42605 -0.35754 0.11721
O5 -0.00531 0.00039 -0.00059
O6 -0.00013 0.00754 -0.00057
O7 0.00047 -0.00181 -0.00271
O8 0.00133 0.00089 -0.00153
O9 -0.01472 -0.01818 -0.00910
O10 -0.01604 -0.00702 0.02040
O11 -0.00509 -0.00098 -0.00110
O12 -0.00489 0.00088 0.00048
O13 0.00551 0.00031 0.00235
O14 0.00044 0.00129 -0.00043
O15 -0.00947 -0.00165 0.00102
O16 -0.00004 0.00254 0.00126
O17 -0.02450 0.02357 -0.05181
O18 0.00630 0.00304 -0.00276
O19 0.01840 -0.00973 0.00387
O20 -0.00484 0.00080 -0.00090
O21 0.00618 -0.00160 -0.00181
O22 -0.00222 -0.00105 0.00093
O23 0.00055 0.00477 -0.01121
O24 -0.00043 0.01359 0.00396
Mg1 0.00167 -0.01337 -0.00284
Mg2 0.00158 0.00759 0.00455
Mg3 -0.07618 0.02061 -0.01243
Mg4 -0.00031 -0.00433 -0.00751
P1 0.01026 -0.00534 -0.01250
P2 -0.00753 0.00037 0.00725
P3 0.00829 0.00251 0.01160
P4 0.00316 0.00148 0.00232
P5 -0.29108 0.27770 -0.07551
P6 -0.00221 -0.00527 -0.00919
Sb1 0.00141 0.01661 -0.00370
Sb2 0.00008 -0.00753 0.01728

O4 moved by -0.00719 0.01317 0.00002
O1 -0.00132 0.00076 0.00412
O2 -0.03847 0.04219 0.01120
O3 -0.00008 -0.00354 -0.00122
O4 0.50574 -0.65530 0.17910
O5 -0.00342 0.00017 -0.00039
O6 -0.00222 0.00873 0.00008
O7 0.00488 0.00693 -0.00090
O8 0.00251 0.00277 -0.00531
O9 -0.00098 -0.00966 0.00039
O10 -0.00628 -0.00955 0.01039
O11 -0.00288 0.00235 -0.00030
O12 -0.00318 -0.00007 0.00003
O13 0.00217 0.01309 0.01359
O14 0.00145 0.00412 0.00049
O15 -0.00476 0.00064 -0.00025
O16 0.00269 0.00492 -0.00113
O17 -0.01958 0.00669 -0.03492
O18 0.00418 0.00220 -0.00440
O19 0.01227 0.03915 -0.01874
O20 -0.00342 0.00009 0.00167
O21 0.00427 -0.00346 -0.00385
O22 0.00043 0.00320 -0.00078
O23 -0.00129 0.00467 -0.01454
O24 -0.00530 0.02007 0.00512
Mg1 0.00293 -0.01642 -0.00257
Mg2 -0.00463 0.00478 -0.00175
Mg3 -0.04543 0.01979 -0.00940
Mg4 -0.00127 -0.00077 -0.00702
P1 0.00549 -0.00334 -0.00617
P2 -0.00615 0.00140 0.01457
P3 0.00324 -0.00062 0.00150
P4 -0.00383 -0.00370 0.00142
P5 -0.37741 0.54282 -0.14008
P6 0.00250 -0.01716 -0.00785
Sb1 -0.02446 0.00075 0.00152
Sb2 0.00162 -0.00869 0.01634

O4 moved by 0.00719 -0.01317 -0.00002
O1 -0.00115 -0.00242 -0.00418
O2 0.03779 -0.04346 -0.01114
O3 -0.00198 -0.00039 0.00498
O4 -0.54577 0.71299 -0.20055
O5 0.00595 -0.00103 0.00061
O6 0.00446 -0.00343 -0.00657
O7 -0.00283 -0.00305 -0.00286
O8 -0.00109 0.00098 0.00564
O9 -0.00073 0.00203 -0.00009
O10 0.00417 0.00427 -0.00397
O11 0.00298 -0.00272 0.00030
O12 0.00013 0.00154 -0.00039
O13 0.00098 -0.01457 -0.01303
O14 -0.00149 -0.00375 -0.00051
O15 0.00480 0.00149 -0.00031
O16 -0.00081 0.00282 0.00093
O17 0.01824 -0.01033 0.03489
O18 -0.00357 -0.00438 0.00469
O19 -0.01311 -0.03787 0.01902
O20 0.00089 0.00078 -0.00190
O21 -0.00172 0.00169 0.00432
O22 -0.00041 -0.00532 0.00133
O23 0.00331 -0.00456 0.01379
O24 0.00759 -0.01812 -0.00501
Mg1 -0.00292 0.01650 0.00263
Mg2 0.00469 -0.00472 0.00183
Mg3 0.04413 -0.00608 0.00319
Mg4 -0.00135 -0.01272 0.01257
P1 -0.00447 -0.00057 0.00548
P2 0.00519 0.00199 -0.01902
P3 -0.00092 -0.00035 -0.00294
P4 0.00146 0.00470 -0.00005
P5 0.41828 -0.60085 0.16557
P6 -0.00364 0.02117 0.00848
Sb1 0.02409 -0.00234 0.00053
Sb2 -0.00118 0.01009 -0.01829

O4 moved by -0.00021 -0.00717 0.01317
O1 -0.00042 0.00019 0.00224
O2 -0.00780 0.01348 -0.00899
O3 -0.00251 -0.00062 0.00626
O4 -0.28320 0.41488 -0.21323
O5 0.00277 -0.00093 -0.00069
O6 0.00134 -0.00053 -0.00288
O7 -0.00125 -0.00261 -0.00462
O8 0.00216 0.00014 0.00813
O9 -0.00064 0.00019 -0.00367
O10 -0.00932 -0.00139 0.00800
O11 -0.00088 -0.00171 0.00124
O12 -0.00078 0.00307 0.00098
O13 0.00048 0.00471 0.00029
O14 -0.00009 -0.00195 -0.00137
O15 0.00244 0.00081 0.00269
O16 -0.00196 0.00095 0.00330
O17 0.03451 -0.02048 0.03253
O18 -0.00355 -0.00640 0.00570
O19 -0.00326 -0.04629 0.00734
O20 -0.00190 0.00073 0.00026
O21 0.00270 -0.00285 0.01893
O22 -0.00015 -0.00223 -0.00080
O23 0.00486 -0.00545 0.01151
O24 0.00348 -0.00606 -0.00549
Mg1 -0.00212 0.00376 -0.00013
Mg2 -0.00040 -0.00552 -0.00033
Mg3 0.01208 0.00144 0.00409
Mg4 0.00398 -0.01010 -0.00117
P1 -0.00051 -0.00666 -0.00518
P2 -0.00235 0.01098 -0.02183
P3 0.00376 0.00030 -0.00418
P4 0.00193 0.00513 0.00370
P5 0.22247 -0.36211 0.16868
P6 0.00180 0.00624 0.00924
Sb1 0.02119 0.00658 0.00366
Sb2 0.00114 0.01031 -0.02420

O4 moved by 0.00021 0.00717 -0.01317
O1 -0.00201 -0.00182 -0.00220
O2 0.00526 -0.01303 0.00956
O3 0.00041 -0.00328 -0.00245
O4 0.26451 -0.39337 0.21149
O5 -0.00018 0.00005 0.00092
O6 0.00094 0.00575 -0.00367
O7 0.00331 0.00652 0.00086
O8 -0.00078 0.00365 -0.00785
O9 -0.00120 -0.00790 0.00393
O10 0.00701 -0.00386 -0.00148
O11 0.00085 0.00136 -0.00120
O12 -0.00224 -0.00159 -0.00134
O13 0.00258 -0.00622 0.00004
O14 0.00011 0.00236 0.00135
O15 -0.00232 0.00135 -0.00322
O16 0.00392 0.00686 -0.00355
O17 -0.03476 0.01634 -0.03211
O18 0.00412 0.00424 -0.00540
O19 0.00266 0.04699 -0.00756
O20 -0.00070 0.00013 -0.00046
O21 -0.00022 0.00108 -0.01904
O22 0.00012 0.00009 0.00133
O23 -0.00287 0.00561 -0.01216
O24 -0.00105 0.00775 0.00550
Mg1 0.00211 -0.00389 0.00008
Mg2 0.00045 0.00551 0.00036
Mg3 -0.00947 0.01190 -0.00934
Mg4 -0.00671 -0.00321 0.00661
P1 0.00144 0.00266 0.00442
P2 0.00160 -0.00776 0.01731
P3 -0.00126 -0.00127 0.00272
P4 -0.00443 -0.00416 -0.00235
P5 -0.20616 0.34035 -0.16316
P6 -0.00288 -0.00219 -0.00846
Sb1 -0.02149 -0.00809 -0.00162
Sb2 -0.00068 -0.00888 0.02212

O5 moved by 0.01500 -0.00002 0.00001
O1 -0.00147 -0.00010 0.00086
O2 0.00160 0.00361 0.00030
O3 -0.00020 -0.00648 0.00030
O4 0.00535 -0.00093 0.00069
O5 -0.36066 0.30307 -0.12482
O6 -0.00018 0.00693 0.00314
O7 0.02401 -0.05484 -0.02036
O8 0.00013 -0.00001 -0.00645
O9 0.00136 -0.01499 0.00092
O10 0.00060 -0.00862 0.01073
O11 0.00140 -0.00175 -0.00009
O12 -0.00663 0.00061 0.00286
O13 0.00507 -0.00080 0.00149
O14 -0.01756 0.01412 -0.00567
O15 -0.00527 -0.00292 0.00205
O16 0.02441 -0.02383 0.05325
O17 0.00010 -0.00102 -0.00166
O18 0.00991 0.00187 -0.00091
O19 -0.00118 -0.00121 0.00030
O20 -0.00402 -0.00283 -0.00264
O21 0.00481 -0.00138 -0.00075
O22 0.00739 0.00004 -0.00038
O23 0.01520 0.00147 -0.01674
O24 0.01513 0.01359 0.01079
Mg1 -0.00200 -0.00722 0.00200
Mg2 -0.00068 -0.00092 0.00701
Mg3 0.07887 0.00358 -0.00142
Mg4 -0.00239 -0.01320 -0.00142
P1 0.00440 0.00052 -0.00755
P2 -0.01024 0.00366 0.01066
P3 0.00023 0.00611 0.00444
P4 0.22746 -0.24255 0.10011
P5 -0.00544 -0.00145 0.00200
P6 -0.00873 -0.00485 -0.01151
Sb1 -0.00254 0.02447 0.00572
Sb2 0.00176 0.00824 -0.01727

O5 moved by -0.01500 0.00002 -0.00001
O1 -0.00101 -0.00153 -0.00081
O2 -0.00372 -0.00377 0.00021
O3 -0.00185 0.00259 0.00347
O4 -0.00778 0.00259 -0.00097
O5 0.35650 -0.31601 0.13006
O6 0.00243 -0.00168 -0.00965
O7 -0.02210 0.05967 0.01689
O8 0.00129 0.00377 0.00676
O9 -0.00321 0.00711 -0.00078
O10 -0.00282 0.00329 -0.00409
O11 -0.00140 0.00136 0.00009
O12 0.00353 0.00091 -0.00334
O13 -0.00200 -0.00070 -0.00112
O14 0.01768 -0.01438 0.00591
O15 0.00532 0.00509 -0.00256
O16 -0.02267 0.03205 -0.05436
O17 -0.00151 -0.00278 0.00140
O18 -0.00932 -0.00403 0.00117
O19 0.00064 0.00336 -0.00062
O20 0.00138 0.00380 0.00246
O21 -0.00228 -0.00035 0.00105
O22 -0.00744 -0.00217 0.00095
O23 -0.01292 -0.00131 0.01598
O24 -0.01251 -0.01174 -0.01071
Mg1 0.00219 0.00716 -0.00197
Mg2 0.00064 0.00092 -0.00698
Mg3 -0.06789 0.00864 -0.00366
Mg4 -0.00035 -0.00020 0.00692
P1 -0.00328 -0.00459 0.00663
P2 0.00939 -0.00037 -0.01512
P3 0.00227 -0.00704 -0.00571
P4 -0.23166 0.25573 -0.10369
P5 0.00621 -0.00170 0.00251
P6 0.00768 0.00885 0.01223
Sb1 0.00199 -0.02570 -0.00370
Sb2 -0.00140 -0.00686 0.01516

O5 moved by -0.00719 0.01317 0.00002
O1 -0.00015 -0.00014 -0.00340
O2 0.00396 0.00431 0.00053
O3 -0.00488 0.00344 0.00303
O4 -0.00508 0.00191 -0.00093
O5 0.45902 -0.70084 0.24672
O6 0.00193 0.00038 -0.00663
O7 -0.03760 0.05703 0.02010
O8 0.00151 0.00419 0.00620
O9 -0.00769 0.01236 -0.00077
O10 -0.00446 0.00444 -0.00673
O11 -0.00085 0.00416 -0.00118
O12 0.00091 -0.00140 -0.00611
O13 -0.00061 -0.00144 0.00142
O14 -0.00164 0.02586 -0.01632
O15 0.00361 0.00444 -0.00482
O16 -0.01778 0.01183 -0.03536
O17 0.00079 -0.00054 -0.00190
O18 -0.00499 -0.00187 0.00037
O19 0.00210 0.00659 -0.00006
O20 -0.00294 0.01606 0.01294
O21 -0.00076 -0.00111 0.00060
O22 -0.00533 0.00100 0.00116
O23 -0.00654 -0.00350 0.00956
O24 -0.00149 -0.00565 -0.00274
Mg1 -0.00944 0.00098 -0.00009
Mg2 -0.00073 0.00499 -0.00544
Mg3 -0.03447 0.01262 -0.00355
Mg4 -0.00599 -0.00288 0.00035
P1 -0.00246 -0.00505 0.01328
P2 0.00547 -0.00005 -0.01081
P3 0.00919 -0.01751 -0.00347
P4 -0.33965 0.60977 -0.22563
P5 -0.00413 -0.00655 0.00474
P6 0.00340 0.00547 0.00390
Sb1 0.00579 -0.03602 -0.00598
Sb2 0.00199 -0.00726 0.01703

O5 moved by 0.00719 -0.01317 -0.00002
O1 -0.00233 -0.00147 0.00339
O2 -0.00604 -0.00434 0.00000
O3 0.00282 -0.00739 0.00070
O4 0.00262 -0.00021 0.00064
O5 -0.42622 0.64425 -0.21997
O6 0.00030 0.00488 0.00010
O7 0.03829 -0.05159 -0.02319
O8 -0.00005 -0.00038 -0.00577
O9 0.00591 -0.02033 0.00088
O10 0.00230 -0.00978 0.01344
O11 0.00082 -0.00455 0.00118
O12 -0.00402 0.00298 0.00552
O13 0.00360 -0.00005 -0.00107
O14 0.00175 -0.02494 0.01577
O15 -0.00360 -0.00229 0.00427
O16 0.01967 -0.00421 0.03484
O17 -0.00218 -0.00321 0.00159
O18 0.00559 -0.00029 -0.00006
O19 -0.00259 -0.00436 -0.00022
O20 0.00028 -0.01523 -0.01341
O21 0.00326 -0.00057 -0.00030
O22 0.00511 -0.00318 -0.00056
O23 0.00853 0.00362 -0.01000
O24 0.00373 0.00717 0.00261
Mg1 0.00945 -0.00090 0.00005
Mg2 0.00065 -0.00490 0.00547
Mg3 0.04022 0.00091 -0.00175
Mg4 0.00323 -0.01057 0.00510
P1 0.00362 0.00091 -0.01411
P2 -0.00629 0.00323 0.00622
P3 -0.00665 0.01655 0.00225
P4 0.30551 -0.55467 0.20091
P5 0.00481 0.00322 -0.00022
P6 -0.00424 -0.00138 -0.00306
Sb1 -0.00631 0.03442 0.00778
Sb2 -0.00153 0.00866 -0.01901

O5 moved by -0.00021 -0.00717 0.01317
O1 0.00128 -0.00260 0.00605
O2 -0.00462 -0.00416 -0.00215
O3 -0.00036 -0.00512 0.00352
O4 -0.00036 0.00059 -0.00084
O5 -0.24329 0.43956 -0.26504
O6 -0.00047 0.00454 0.00172
O7 -0.00104 0.01134 -0.01094
O8 0.00186 0.00212 0.00283
O9 0.00160 -0.01001 -0.00439
O10 0.00315 -0.00995 0.01089
O11 0.00014 -0.00188 -0.00121
O12 0.00143 -0.00211 0.02895
O13 0.00149 -0.00054 0.00080
O14 0.00969 -0.03594 0.00346
O15 -0.00394 -0.00488 0.00546
O16 0.03533 -0.01297 0.03422
O17 -0.00335 -0.00494 0.00379
O18 0.00328 -0.00105 0.00318
O19 -0.00015 -0.00125 -0.00156
O20 -0.00191 0.00482 -0.00010
O21 0.00205 0.00161 0.00169
O22 -0.00079 -0.00255 0.00137
O23 -0.00464 0.00170 0.00283
O24 0.00364 0.00515 -0.00034
Mg1 0.00915 0.00289 0.00093
Mg2 0.00603 -0.00354 -0.00496
Mg3 0.00207 0.00390 0.00273
Mg4 -0.00142 -0.01232 0.00288
P1 -0.00457 0.01114 -0.01633
P2 -0.00246 -0.00288 -0.00660
P3 0.00108 0.00462 0.00638
P4 0.18940 -0.39906 0.21458
P5 0.00552 0.00270 0.00407
P6 0.00038 0.00153 -0.00468
Sb1 -0.00605 0.00973 0.00304
Sb2 0.00085 0.00980 -0.02625

O5 moved by 0.00021 0.00717 -0.01317
O1 -0.00369 0.00096 -0.00603
O2 0.00253 0.00411 0.00270
O3 -0.00175 0.00125 0.00025
O4 -0.00216 0.00112 0.00054
O5 0.26483 -0.46785 0.27047
O6 0.00274 0.00068 -0.00832
O7 0.00349 -0.00799 0.00712
O8 -0.00047 0.00164 -0.00258
O9 -0.00348 0.00218 0.00461
O10 -0.00530 0.00458 -0.00429
O11 -0.00014 0.00151 0.00124
O12 -0.00443 0.00371 -0.02863
O13 0.00156 -0.00094 -0.00046
O14 -0.00981 0.03766 -0.00346
O15 0.00399 0.00701 -0.00603
O16 -0.03466 0.02109 -0.03522
O17 0.00188 0.00112 -0.00406
O18 -0.00280 -0.00114 -0.00292
O19 -0.00046 0.00339 0.00129
O20 -0.00069 -0.00390 -0.00009
O21 0.00041 -0.00330 -0.00141
O22 0.00080 0.00038 -0.00086
O23 0.00676 -0.00163 -0.00334
O24 -0.00128 -0.00357 0.00025
Mg1 -0.00921 -0.00284 -0.00097
Mg2 -0.00601 0.00348 0.00500
Mg3 0.00032 0.00947 -0.00837
Mg4 -0.00134 -0.00106 0.00261
P1 0.00554 -0.01509 0.01567
P2 0.00178 0.00615 0.00210
P3 0.00145 -0.00566 -0.00775
P4 -0.20953 0.42632 -0.21849
P5 -0.00469 -0.00595 0.00042
P6 -0.00142 0.00246 0.00557
Sb1 0.00564 -0.01090 -0.00103
Sb2 -0.00041 -0.00844 0.02446

O6 moved by 0.01500 -0.00002 0.00001
O1 -0.00055 0.00069 0.00130
O2 -0.00210 0.00073 0.00044
O3 0.00038 -0.00562 0.00078
O4 0.00001 -0.00226 -0.00159
O5 -0.00001 -0.00021 -0.00162
O6 -0.22397 0.08848 0.17081
O7 0.00595 -0.00115 -0.00684
O8 0.00832 0.00411 0.00733
O9 0.00155 -0.00255 -0.00285
O10 -0.00013 -0.00093 0.00496
O11 -0.00022 -0.00229 -0.00325
O12 -0.00125 0.00429 -0.00028
O13 0.02756 -0.03341 -0.01983
O14 -0.00066 -0.00045 -0.00109
O15 0.00270 0.01229 0.00112
O16 -0.00673 -0.00086 -0.01322
O17 -0.00048 -0.00864 0.00383
O18 0.02006 -0.00746 -0.00881
O19 0.00464 -0.00095 0.00403
O20 0.00042 -0.00251 0.00316
O21 0.01596 0.00126 -0.00763
O22 0.04282 0.01345 -0.03625
O23 0.00615 -0.00056 -0.00432
O24 -0.00966 0.00398 0.00117
Mg1 0.00093 0.00058 0.00269
Mg2 -0.00965 0.00253 -0.00154
Mg3 0.00135 0.00704 0.00025
Mg4 0.00808 -0.01232 0.00548
P1 0.00002 -0.00782 -0.00128
P2 -0.02112 -0.00599 -0.00186
P3 -0.00090 0.00315 0.00292
P4 0.00161 0.00396 0.00905
P5 -0.00091 0.00176 -0.00306
P6 0.13330 -0.05306 -0.09542
Sb1 -0.02795 -0.00439 -0.00233
Sb2 0.02450 0.00517 -0.00626

O6 moved by -0.01500 0.00002 -0.00001
O1 -0.00190 -0.00230 -0.00129
O2 0.00000 -0.00081 0.00010
O3 -0.00244 0.00163 0.00296
O4 -0.00251 0.00399 0.00130
O5 0.00261 -0.00066 0.00184
O6 0.22243 -0.07829 -0.16844
O7 -0.00385 0.00504 0.00306
O8 -0.00691 -0.00034 -0.00702
O9 -0.00344 -0.00519 0.00300
O10 -0.00212 -0.00430 0.00159
O11 0.00021 0.00189 0.00326
O12 -0.00178 -0.00281 -0.00008
O13 -0.02399 0.03084 0.01975
O14 0.00067 0.00084 0.00107
O15 -0.00255 -0.01000 -0.00160
O16 0.00873 0.00855 0.01303
O17 -0.00092 0.00490 -0.00422
O18 -0.02005 0.00558 0.00932
O19 -0.00529 0.00318 -0.00439
O20 -0.00302 0.00337 -0.00336
O21 -0.01364 -0.00306 0.00813
O22 -0.04209 -0.01514 0.03563
O23 -0.00409 0.00065 0.00385
O24 0.01197 -0.00215 -0.00088
Mg1 -0.00093 -0.00056 -0.00275
Mg2 0.00965 -0.00251 0.00156
Mg3 0.00134 0.00627 -0.00580
Mg4 -0.01082 -0.00110 0.00018
P1 0.00102 0.00383 0.00045
P2 0.02034 0.00935 -0.00269
P3 0.00340 -0.00413 -0.00423
P4 -0.00406 -0.00298 -0.00761
P5 0.00167 -0.00505 0.00755
P6 -0.13100 0.05280 0.08827
Sb1 0.02742 0.00299 0.00428
Sb2 -0.02403 -0.00432 0.00420

O6 moved by -0.00719 0.01317 0.00002
O1 0.00391 0.00807 -0.00022
O2 -0.00011 -0.00211 -0.00283
O3 -0.00486 0.00836 0.00533
O4 -0.00622 0.00611 -0.00066
O5 0.00573 -0.00073 0.00285
O6 0.17834 -0.32483 -0.21665
O7 -0.00322 0.00396 0.00478
O8 -0.00596 -0.00291 -0.00444
O9 -0.00375 -0.00368 -0.00034
O10 -0.00011 -0.00159 0.00042
O11 -0.00187 0.00169 0.00295
O12 0.00099 0.00509 -0.00147
O13 -0.05986 0.04192 0.03071
O14 0.00311 0.00174 0.00289
O15 0.01497 0.01894 -0.00461
O16 0.00942 0.01061 0.02163
O17 -0.00690 0.01389 -0.01185
O18 -0.02309 -0.00162 0.01087
O19 -0.00589 0.00081 -0.00410
O20 -0.00730 0.00611 -0.00666
O21 -0.00204 -0.00679 0.00256
O22 -0.00808 -0.01795 0.00836
O23 -0.00357 -0.00107 0.00719
O24 0.00475 0.00177 0.03735
Mg1 -0.00222 0.00265 -0.00795
Mg2 0.01423 -0.00663 0.00089
Mg3 -0.00044 -0.00030 -0.00756
Mg4 -0.00983 0.00143 0.01160
P1 -0.01052 -0.01929 0.00709
P2 0.01824 0.02283 -0.00783
P3 0.00797 -0.00775 -0.00222
P4 -0.01133 -0.00662 -0.01352
P5 0.01006 0.00019 0.01882
P6 -0.09100 0.12658 0.07698
Sb1 0.01650 0.00334 0.00254
Sb2 -0.02003 0.11782 0.03706

O6 moved by 0.00719 -0.01317 -0.00002
O1 -0.00636 -0.00970 0.00025
O2 -0.00197 0.00199 0.00331
O3 0.00277 -0.01228 -0.00153
O4 0.00361 -0.00434 0.00031
O5 -0.00309 -0.00014 -0.00259
O6 -0.18182 0.32209 0.21486
O7 0.00522 0.00006 -0.00848
O8 0.00729 0.00664 0.00467
O9 0.00181 -0.00412 0.00063
O10 -0.00213 -0.00370 0.00604
O11 0.00186 -0.00207 -0.00286
O12 -0.00399 -0.00356 0.00110
O13 0.06463 -0.04489 -0.03124
O14 -0.00308 -0.00134 -0.00288
O15 -0.01453 -0.01670 0.00409
O16 -0.00734 -0.00295 -0.02138
O17 0.00531 -0.01715 0.01101
O18 0.02264 -0.00040 -0.01019
O19 0.00517 0.00133 0.00375
O20 0.00474 -0.00523 0.00648
O21 0.00466 0.00497 -0.00232
O22 0.00722 0.01563 -0.00739
O23 0.00560 0.00110 -0.00762
O24 -0.00243 0.00036 -0.03725
Mg1 0.00220 -0.00260 0.00784
Mg2 -0.01419 0.00652 -0.00088
Mg3 0.00313 0.01358 0.00201
Mg4 0.00700 -0.01496 -0.00566
P1 0.01149 0.01517 -0.00782
P2 -0.01882 -0.01912 0.00320
P3 -0.00545 0.00672 0.00073
P4 0.00879 0.00750 0.01475
P5 -0.00905 -0.00331 -0.01401
P6 0.09625 -0.12598 -0.08643
Sb1 -0.01654 -0.00466 -0.00052
Sb2 0.01936 -0.10449 -0.03391

O6 moved by -0.00021 -0.00717 0.01317
O1 -0.00365 -0.00647 -0.00176
O2 -0.00178 -0.00146 0.00533
O3 -0.00038 -0.00337 0.00096
O4 -0.00128 0.00091 0.00200
O5 0.00487 -0.00065 0.00405
O6 0.11130 0.02505 -0.23307
O7 -0.00290 0.00817 0.00587
O8 -0.00375 0.00264 -0.00645
O9 0.00055 -0.00622 0.00833
O10 -0.00047 -0.00566 -0.00072
O11 -0.00074 -0.00194 0.00414
O12 -0.00225 -0.00058 -0.00204
O13 0.01036 -0.00451 -0.01447
O14 0.00391 0.00258 0.00273
O15 -0.00009 -0.00086 -0.00392
O16 0.00829 0.02207 0.03266
O17 0.00196 -0.01099 -0.00011
O18 -0.00966 0.00315 -0.00080
O19 0.00435 0.00089 0.00131
O20 0.00811 -0.00847 0.00677
O21 -0.01605 0.00079 0.00499
O22 -0.05840 -0.01084 0.02714
O23 -0.00175 0.00315 0.00436
O24 -0.00308 0.02911 0.02869
Mg1 -0.00135 0.00252 -0.00831
Mg2 0.00113 0.00176 0.00270
Mg3 -0.00098 0.00095 -0.00664
Mg4 0.00150 0.00083 -0.00488
P1 0.00215 0.00367 0.00687
P2 0.01240 -0.00328 0.00140
P3 -0.00367 0.00490 -0.00893
P4 -0.01332 -0.00565 -0.01781
P5 -0.00262 -0.00109 -0.00653
P6 -0.05743 0.00282 0.14420
Sb1 0.01756 0.00023 0.00359
Sb2 -0.00285 -0.04424 0.01841

O6 moved by 0.00021 0.00717 -0.01317
O1 0.00115 0.00474 0.00175
O2 -0.00034 0.00139 -0.00474
O3 -0.00166 -0.00063 0.00273
O4 -0.00121 0.00080 -0.00226
O5 -0.00227 -0.00023 -0.00382
O6 -0.11368 -0.01318 0.22815
O7 0.00499 -0.00428 -0.00960
O8 0.00518 0.00115 0.00679
O9 -0.00243 -0.00154 -0.00814
O10 -0.00179 0.00041 0.00729
O11 0.00074 0.00152 -0.00412
O12 -0.00081 0.00204 0.00169
O13 -0.00741 0.00319 0.01498
O14 -0.00389 -0.00218 -0.00275
O15 0.00003 0.00281 0.00341
O16 -0.00636 -0.01399 -0.03231
O17 -0.00341 0.00739 -0.00012
O18 0.01027 -0.00524 0.00097
O19 -0.00499 0.00130 -0.00160
O20 -0.01052 0.00921 -0.00687
O21 0.01834 -0.00248 -0.00463
O22 0.05959 0.00893 -0.02713
O23 0.00387 -0.00303 -0.00493
O24 0.00552 -0.02810 -0.02922
Mg1 0.00135 -0.00250 0.00831
Mg2 -0.00107 -0.00174 -0.00270
Mg3 0.00366 0.01241 0.00110
Mg4 -0.00443 -0.01519 0.01199
P1 -0.00101 -0.00754 -0.00771
P2 -0.01324 0.00639 -0.00583
P3 0.00612 -0.00579 0.00762
P4 0.01081 0.00659 0.01917
P5 0.00343 -0.00224 0.01094
P6 0.06027 -0.00321 -0.14692
Sb1 -0.01799 -0.00165 -0.00172
Sb2 0.00324 0.04457 -0.01989

O8 moved by 0.01500 -0.00002 0.00001
O1 -0.00138 -0.00274 -0.00230
O2 0.00132 -0.00131 0.00172
O3 -0.00031 0.00240 0.00298
O4 -0.00187 0.00257 0.00245
O5 0.00072 0.00013 0.00174
O6 0.00874 -0.00075 -0.01006
O7 -0.00693 0.00776 0.01111
O8 -0.22169 -0.05878 -0.17635
O9 -0.00160 -0.00477 0.00327
O10 -0.00089 -0.00945 0.00261
O11 -0.00004 0.00211 0.00317
O12 0.00155 -0.00600 -0.00121
O13 0.01620 0.00673 0.00436
O14 -0.00101 -0.00026 0.00153
O15 0.00459 -0.00404 -0.00176
O16 0.00587 0.00528 0.00560
O17 0.00119 -0.00067 -0.00127
O18 0.04404 0.03549 0.01674
O19 0.00190 0.00727 -0.00854
O20 -0.00048 0.00257 -0.00190
O21 0.02543 -0.00967 0.03586
O22 0.01983 0.00093 0.01068
O23 -0.00990 0.00157 -0.00288
O24 0.00620 0.00290 0.00343
Mg1 -0.00003 -0.00052 -0.00264
Mg2 0.00945 -0.00488 0.00321
Mg3 0.00312 0.00644 -0.00705
Mg4 -0.01147 -0.00443 0.00357
P1 -0.00194 0.00727 0.00523
P2 0.12903 0.02503 0.09910
P3 0.00368 -0.00497 -0.00407
P4 0.00160 -0.00204 -0.00841
P5 -0.00232 -0.00342 0.00055
P6 -0.02145 -0.00377 0.00566
Sb1 0.02593 0.00639 -0.00038
Sb2 -0.02707 -0.00037 0.00423

O8 moved by -0.01500 0.00002 -0.00001
O1 -0.00107 0.00110 0.00231
O2 -0.00343 0.00123 -0.00117
O3 -0.00175 -0.00625 0.00080
O4 -0.00065 -0.00085 -0.00276
O5 0.00188 -0.00101 -0.00152
O6 -0.00650 0.00600 0.00354
O7 0.00909 -0.00391 -0.01483
O8 0.21942 0.05997 0.16722
O9 -0.00030 -0.00303 -0.00300
O10 -0.00135 0.00428 0.00394
O11 0.00004 -0.00250 -0.00315
O12 -0.00461 0.00748 0.00082
O13 -0.01334 -0.00843 -0.00408
O14 0.00102 0.00065 -0.00154
O15 -0.00463 0.00628 0.00122
O16 -0.00394 0.00249 -0.00577
O17 -0.00261 -0.00310 0.00094
O18 -0.04269 -0.03650 -0.01592
O19 -0.00237 -0.00504 0.00810
O20 -0.00209 -0.00169 0.00169
O21 -0.02243 0.00751 -0.03454
O22 -0.02043 -0.00303 -0.01049
O23 0.01186 -0.00157 0.00200
O24 -0.00380 -0.00130 -0.00351
Mg1 0.00004 0.00059 0.00266
Mg2 -0.00947 0.00478 -0.00327
Mg3 -0.00042 0.00692 0.00158
Mg4 0.00877 -0.00896 0.00194
P1 0.00295 -0.01131 -0.00595
P2 -0.12657 -0.01949 -0.09523
P3 -0.00120 0.00398 0.00271
P4 -0.00405 0.00296 0.00970
P5 0.00316 0.00021 0.00393
P6 0.02045 0.00788 -0.00490
Sb1 -0.02640 -0.00806 0.00270
Sb2 0.02743 0.00176 -0.00619

O8 moved by -0.00719 0.01317 0.00002
O1 -0.00250 0.00323 0.00166
O2 -0.00081 0.00182 -0.00316
O3 -0.00037 0.00301 0.00099
O4 -0.00008 0.00141 -0.00240
O5 -0.00009 0.00067 0.00027
O6 -0.00060 0.00055 -0.00123
O7 0.00147 0.00299 0.01168
O8 0.05446 -0.13844 0.07277
O9 -0.00141 -0.00313 -0.00471
O10 -0.00719 0.01318 0.00090
O11 0.00067 0.00015 -0.00118
O12 -0.01384 0.01622 0.00041
O13 0.00777 -0.00369 0.00294
O14 -0.00155 0.00000 0.00053
O15 -0.00674 0.00644 0.00115
O16 0.00041 0.00286 0.00244
O17 -0.00057 0.00009 -0.00063
O18 0.02551 -0.00037 0.00599
O19 0.00373 0.00355 -0.00272
O20 -0.00090 0.00118 -0.00130
O21 -0.03240 -0.00054 -0.03713
O22 -0.00770 -0.00694 -0.00374
O23 0.00886 -0.00949 0.01972
O24 0.00022 -0.00110 0.00118
Mg1 0.00058 -0.00145 0.00020
Mg2 -0.00611 0.00545 -0.00211
Mg3 0.00081 0.00680 -0.00046
Mg4 0.00646 -0.00879 0.00316
P1 0.01263 -0.01944 -0.00927
P2 -0.03548 0.07518 -0.01280
P3 0.00049 -0.00163 0.00357
P4 0.00311 -0.00264 -0.00233
P5 -0.00149 -0.00725 0.00591
P6 0.00350 0.01426 -0.00648
Sb1 -0.01257 0.04554 -0.04099
Sb2 0.00172 0.00034 -0.00282

O8 moved by 0.00719 -0.01317 -0.00002
O1 0.00009 -0.00486 -0.00155
O2 -0.00129 -0.00189 0.00368
O3 -0.00174 -0.00701 0.00278
O4 -0.00242 0.00031 0.00206
O5 0.00270 -0.00154 -0.00010
O6 0.00278 0.00472 -0.00524
O7 0.00065 0.00074 -0.01569
O8 -0.05171 0.14525 -0.06802
O9 -0.00051 -0.00466 0.00491
O10 0.00485 -0.01792 0.00548
O11 -0.00070 -0.00059 0.00117
O12 0.01095 -0.01496 -0.00077
O13 -0.00469 0.00222 -0.00254
O14 0.00158 0.00038 -0.00056
O15 0.00654 -0.00424 -0.00161
O16 0.00143 0.00490 -0.00272
O17 -0.00088 -0.00389 0.00035
O18 -0.02529 -0.00219 -0.00581
O19 -0.00414 -0.00140 0.00243
O20 -0.00168 -0.00029 0.00107
O21 0.03538 -0.00123 0.03808
O22 0.00722 0.00472 0.00414
O23 -0.00677 0.00933 -0.02055
O24 0.00221 0.00270 -0.00125
Mg1 -0.00061 0.00158 -0.00017
Mg2 0.00572 -0.00725 0.00153
Mg3 0.00184 0.00649 -0.00488
Mg4 -0.00907 -0.00465 0.00235
P1 -0.01152 0.01534 0.00822
P2 0.03357 -0.07255 0.00681
P3 0.00203 0.00071 -0.00488
P4 -0.00562 0.00361 0.00382
P5 0.00229 0.00396 -0.00136
P6 -0.00439 -0.01010 0.00717
Sb1 0.01209 -0.04688 0.04087
Sb2 -0.00086 0.00113 0.00079

O8 moved by -0.00021 -0.00717 0.01317
O1 -0.00172 -0.00341 -0.00543
O2 -0.00423 -0.00439 0.00913
O3 -0.00090 -0.00560 0.00265
O4 -0.00028 -0.00459 0.00578
O5 -0.00357 0.00161 0.00369
O6 0.00622 0.00361 -0.00956
O7 -0.00730 0.01455 0.02848
O8 -0.12093 0.07908 -0.39595
O9 0.00202 -0.00782 0.01291
O10 0.00552 -0.01845 -0.00035
O11 0.00223 0.00096 0.00349
O12 0.00494 -0.00625 -0.00517
O13 0.00190 0.00342 -0.00464
O14 -0.00462 0.00071 0.00504
O15 0.00255 0.00100 -0.00358
O16 0.00485 0.00755 0.00793
O17 -0.00226 -0.00430 -0.00414
O18 0.00262 0.00749 -0.01382
O19 -0.01953 -0.02301 0.01559
O20 -0.00309 -0.00306 0.00358
O21 0.05952 -0.00880 0.03889
O22 0.01925 0.00699 0.00290
O23 0.00449 0.03113 0.04947
O24 0.00432 0.00665 0.00538
Mg1 0.00258 -0.01099 -0.00621
Mg2 0.00250 -0.00422 0.01572
Mg3 0.00527 0.01272 -0.01820
Mg4 -0.01351 -0.00334 0.00121
P1 -0.00964 0.00816 0.02020
P2 0.05571 -0.02716 0.15473
P3 -0.00150 0.00244 -0.01115
P4 0.01331 -0.00595 -0.02071
P5 0.00983 0.02004 -0.00553
P6 -0.01493 -0.01633 0.01184
Sb1 0.00803 -0.05115 0.10030
Sb2 -0.00967 0.00070 0.00552

O8 moved by 0.00021 0.00717 -0.01317
O1 -0.00074 0.00179 0.00547
O2 0.00219 0.00435 -0.00866
O3 -0.00117 0.00156 0.00104
O4 -0.00222 0.00636 -0.00612
O5 0.00620 -0.00252 -0.00350
O6 -0.00405 0.00168 0.00313
O7 0.00949 -0.01121 -0.03295
O8 0.11714 -0.08598 0.40191
O9 -0.00394 0.00004 -0.01274
O10 -0.00797 0.01376 0.00702
O11 -0.00224 -0.00139 -0.00353
O12 -0.00812 0.00789 0.00483
O13 0.00129 -0.00490 0.00512
O14 0.00465 -0.00033 -0.00511
O15 -0.00254 0.00111 0.00306
O16 -0.00303 0.00021 -0.00832
O17 0.00090 0.00057 0.00396
O18 -0.00290 -0.01024 0.01393
O19 0.01973 0.02564 -0.01635
O20 0.00048 0.00391 -0.00381
O21 -0.05576 0.00692 -0.03798
O22 -0.02003 -0.00926 -0.00249
O23 -0.00233 -0.03029 -0.04947
O24 -0.00190 -0.00508 -0.00539
Mg1 -0.00261 0.01106 0.00627
Mg2 -0.00256 0.00417 -0.01599
Mg3 -0.00259 0.00059 0.01277
Mg4 0.01090 -0.01009 0.00435
P1 0.01090 -0.01226 -0.02121
P2 -0.04976 0.03430 -0.15061
P3 0.00399 -0.00332 0.00995
P4 -0.01589 0.00701 0.02232
P5 -0.00918 -0.02357 0.01006
P6 0.01404 0.02064 -0.01129
Sb1 -0.01085 0.05617 -0.11211
Sb2 0.01052 0.00071 -0.00757

O9 moved by 0.01500 -0.00002 0.00001
O1 0.00264 0.00079 0.00421
O2 0.00598 -0.00145 -0.00495
O3 -0.01190 -0.00006 0.00333
O4 0.01250 0.00827 0.00441
O5 0.00358 -0.00696 -0.00049
O6 0.00361 0.00083 -0.00250
O7 0.00010 -0.00405 -0.00198
O8 0.00006 0.00103 0.00305
O9 -0.24128 -0.07569 -0.17040
O10 -0.00889 0.00271 0.01433
O11 0.02790 0.03015 0.02302
O12 -0.00210 0.00105 0.00131
O13 0.00126 0.00052 0.00363
O14 0.00392 -0.00932 -0.00161
O15 -0.00162 0.00026 0.00095
O16 -0.00072 0.00270 -0.00238
O17 0.00422 0.00022 0.00559
O18 0.00069 0.00210 0.00363
O19 0.02087 0.00287 0.01238
O20 0.02203 -0.00789 0.03496
O21 0.00224 0.00169 -0.00180
O22 0.00165 0.00392 -0.00624
O23 0.00140 0.00339 0.00000
O24 0.00357 0.00197 -0.00037
Mg1 -0.01310 -0.00029 0.00240
Mg2 0.00195 -0.00004 -0.00408
Mg3 0.00941 0.00014 -0.00054
Mg4 -0.01207 -0.00525 0.00419
P1 0.00278 -0.00348 -0.00772
P2 0.00076 -0.00406 -0.00462
P3 0.15567 0.04550 0.08983
P4 0.00045 0.01129 0.00468
P5 -0.02072 -0.00926 0.00555
P6 -0.00518 -0.00003 -0.00075
Sb1 0.02686 0.00770 -0.00315
Sb2 0.00147 -0.00127 -0.00786

O9 moved by -0.01500 0.00002 -0.00001
O1 -0.00509 -0.00244 -0.00422
O2 -0.00808 0.00138 0.00549
O3 0.00993 -0.00376 0.00064
O4 -0.01484 -0.00637 -0.00462
O5 -0.00100 0.00609 0.00074
O6 -0.00137 0.00445 -0.00402
O7 0.00196 0.00789 -0.00180
O8 0.00135 0.00278 -0.00280
O9 0.24489 0.07197 0.18190
O10 0.00657 -0.00791 -0.00787
O11 -0.02848 -0.03173 -0.02361
O12 -0.00096 0.00044 -0.00167
O13 0.00180 -0.00202 -0.00327
O14 -0.00387 0.00957 0.00157
O15 0.00165 0.00188 -0.00150
O16 0.00263 0.00508 0.00215
O17 -0.00560 -0.00397 -0.00582
O18 -0.00009 -0.00426 -0.00336
O19 -0.02089 -0.00076 -0.01226
O20 -0.02513 0.00924 -0.03628
O21 0.00026 -0.00339 0.00208
O22 -0.00180 -0.00612 0.00692
O23 0.00069 -0.00334 -0.00054
O24 -0.00112 -0.00034 0.00038
Mg1 0.01312 0.00030 -0.00238
Mg2 -0.00196 0.00006 0.00407
Mg3 -0.00668 0.01334 -0.00494
Mg4 0.00937 -0.00814 0.00136
P1 -0.00180 -0.00047 0.00700
P2 -0.00156 0.00734 0.00012
P3 -0.15836 -0.05027 -0.10090
P4 -0.00288 -0.01029 -0.00338
P5 0.02150 0.00590 -0.00105
P6 0.00414 0.00399 0.00153
Sb1 -0.02729 -0.00868 0.00446
Sb2 -0.00104 0.00257 0.00589

O9 moved by -0.00719 0.01317 0.00002
O1 -0.00237 -0.00133 0.00196
O2 -0.00283 -0.00217 0.00249
O3 0.00442 -0.00507 0.01874
O4 0.00462 -0.00172 0.00242
O5 -0.00956 0.01382 0.00017
O6 0.00108 0.00435 -0.00545
O7 -0.00345 0.01525 -0.00505
O8 0.00027 0.00267 -0.00496
O9 0.04962 -0.14781 0.07610
O10 -0.00161 -0.00057 0.01854
O11 0.02837 -0.00093 0.01027
O12 -0.00351 0.00191 -0.00016
O13 0.00250 -0.00013 -0.00269
O14 -0.00675 0.01020 0.00147
O15 -0.00196 0.00047 0.00060
O16 0.00068 0.00723 0.00149
O17 -0.00181 -0.00322 0.00068
O18 0.00160 0.00013 -0.00102
O19 -0.00674 -0.00451 -0.00436
O20 -0.03722 -0.00076 -0.03776
O21 0.00197 -0.00037 -0.00092
O22 0.00236 0.00037 -0.00149
O23 0.00313 0.00452 -0.00344
O24 0.00137 0.00297 -0.00025
Mg1 -0.00037 -0.00046 -0.00071
Mg2 -0.00084 0.00026 0.00287
Mg3 -0.00469 0.00389 -0.00625
Mg4 0.00564 -0.00772 0.00216
P1 0.00627 -0.00471 -0.00386
P2 -0.00352 0.00035 0.00356
P3 -0.02595 0.07728 -0.01038
P4 0.00666 -0.01740 -0.00561
P5 0.00434 0.01018 -0.00400
P6 -0.00179 -0.00317 0.00354
Sb1 -0.01195 0.05044 -0.04663
Sb2 0.00200 -0.00420 -0.00205

O9 moved by 0.00719 -0.01317 -0.00002
O1 -0.00003 -0.00029 -0.00188
O2 0.00078 0.00210 -0.00198
O3 -0.00658 0.00146 -0.01478
O4 -0.00714 0.00342 -0.00274
O5 0.01198 -0.01453 0.00005
O6 0.00116 0.00092 -0.00105
O7 0.00558 -0.01180 0.00144
O8 0.00116 0.00113 0.00529
O9 -0.05278 0.13735 -0.07994
O10 -0.00070 -0.00451 -0.01173
O11 -0.02828 0.00084 -0.01009
O12 0.00044 -0.00043 -0.00016
O13 0.00054 -0.00137 0.00310
O14 0.00698 -0.01001 -0.00159
O15 0.00194 0.00166 -0.00113
O16 0.00116 0.00055 -0.00182
O17 0.00044 -0.00052 -0.00088
O18 -0.00097 -0.00223 0.00133
O19 0.00658 0.00675 0.00425
O20 0.03419 0.00173 0.03686
O21 0.00054 -0.00133 0.00122
O22 -0.00253 -0.00251 0.00205
O23 -0.00098 -0.00437 0.00286
O24 0.00111 -0.00132 0.00024
Mg1 0.00017 0.00044 0.00075
Mg2 0.00088 -0.00019 -0.00300
Mg3 0.00757 0.01079 0.00109
Mg4 -0.00845 -0.00563 0.00338
P1 -0.00520 0.00073 0.00296
P2 0.00264 0.00285 -0.00808
P3 0.02993 -0.07735 0.01033
P4 -0.00913 0.01852 0.00720
P5 -0.00369 -0.01359 0.00853
P6 0.00076 0.00718 -0.00282
Sb1 0.01140 -0.05179 0.05069
Sb2 -0.00147 0.00537 0.00003

O9 moved by -0.00021 -0.00717 0.01317
O1 0.00139 0.00344 0.00791
O2 0.00354 0.00203 -0.00500
O3 -0.00334 0.03452 0.04417
O4 -0.00021 0.00489 -0.00400
O5 0.00734 -0.00685 -0.00448
O6 -0.00215 0.00028 0.00494
O7 0.00679 -0.01204 -0.00439
O8 0.00388 -0.00163 0.01324
O9 -0.11460 0.09380 -0.38743
O10 -0.01037 0.01030 0.03293
O11 -0.00445 0.00557 -0.01561
O12 -0.00540 0.00210 0.00311
O13 0.00203 -0.00530 0.00654
O14 0.00206 -0.00083 -0.00432
O15 -0.00671 0.00007 0.00420
O16 -0.00045 0.00298 -0.00495
O17 0.00357 0.00360 0.00895
O18 0.00286 0.00119 0.00284
O19 0.01868 0.00897 0.00361
O20 0.05829 -0.00582 0.04048
O21 -0.00060 -0.00350 0.00376
O22 -0.01617 -0.02151 0.01277
O23 -0.00036 -0.00392 0.00276
O24 0.00032 -0.00214 -0.00154
Mg1 -0.00360 0.00060 0.00278
Mg2 0.00283 0.00466 -0.01149
Mg3 0.00362 0.00666 0.01278
Mg4 -0.01286 -0.00577 0.00292
P1 0.01540 -0.00644 -0.02011
P2 -0.00157 0.00310 -0.01400
P3 0.05387 -0.03229 0.11721
P4 -0.01012 0.00989 0.01995
P5 -0.01483 -0.02009 0.01133
P6 0.00744 0.02068 -0.00816
Sb1 0.00864 -0.07093 0.13927
Sb2 0.00525 -0.02027 -0.01295

O9 moved by 0.00021 0.00717 -0.01317
O1 -0.00376 -0.00504 -0.00774
O2 -0.00556 -0.00209 0.00545
O3 0.00119 -0.03894 -0.04064
O4 -0.00241 -0.00318 0.00359
O5 -0.00463 0.00582 0.00467
O6 0.00434 0.00498 -0.01137
O7 -0.00454 0.01538 0.00048
O8 -0.00244 0.00541 -0.01287
O9 0.11657 -0.09111 0.37706
O10 0.00797 -0.01498 -0.02565
O11 0.00509 -0.00544 0.01591
O12 0.00229 -0.00058 -0.00342
O13 0.00101 0.00374 -0.00611
O14 -0.00204 0.00125 0.00425
O15 0.00668 0.00206 -0.00469
O16 0.00234 0.00480 0.00471
O17 -0.00495 -0.00731 -0.00924
O18 -0.00227 -0.00331 -0.00249
O19 -0.01845 -0.00667 -0.00371
O20 -0.06219 0.00693 -0.04137
O21 0.00315 0.00182 -0.00346
O22 0.01547 0.01896 -0.01184
O23 0.00248 0.00409 -0.00326
O24 0.00210 0.00372 0.00145
Mg1 0.00339 -0.00061 -0.00273
Mg2 -0.00280 -0.00459 0.01140
Mg3 -0.00085 0.00689 -0.01808
Mg4 0.01000 -0.00757 0.00259
P1 -0.01425 0.00238 0.01907
P2 0.00073 0.00006 0.00936
P3 -0.05641 0.02809 -0.12400
P4 0.00743 -0.00882 -0.01832
P5 0.01546 0.01650 -0.00662
P6 -0.00835 -0.01642 0.00887
Sb1 -0.00706 0.06229 -0.12205
Sb2 -0.00471 0.02150 0.01081

O11 moved by 0.01500 -0.00002 0.00001
O1 0.01257 -0.00184 0.01634
O2 0.01238 -0.01211 -0.01045
O3 0.02776 0.01745 -0.04750
O4 0.00382 0.00029 -0.00134
O5 0.00269 -0.00065 0.00018
O6 0.00091 0.00040 -0.00530
O7 0.00514 -0.00140 0.00228
O8 0.00066 0.00264 0.00310
O9 0.02745 0.04435 0.02124
O10 -0.00179 0.00050 0.00940
O11 -0.40593 -0.33734 0.13751
O12 0.00515 0.00023 0.00164
O13 -0.00207 0.00047 -0.00144
O14 0.00726 0.00089 -0.00036
O15 0.00526 0.00234 -0.00104
O16 0.00487 -0.00187 -0.00083
O17 -0.00172 -0.00423 -0.00669
O18 -0.00664 -0.00224 0.00323
O19 0.00511 0.00292 -0.00066
O20 -0.01904 -0.01150 0.00456
O21 0.00080 0.00058 0.00079
O22 -0.00743 -0.00427 -0.00113
O23 0.00366 0.01241 0.00529
O24 0.00370 0.00529 -0.01257
Mg1 0.06773 0.00270 -0.00105
Mg2 0.00048 -0.00386 0.00550
Mg3 -0.00072 -0.00451 -0.00300
Mg4 -0.00241 0.00123 0.00068
P1 -0.00882 -0.00861 -0.01102
P2 0.00522 -0.00372 -0.01214
P3 0.26748 0.26786 -0.10973
P4 -0.00998 0.00283 0.00050
P5 -0.00777 0.00053 0.01464
P6 0.00625 0.00585 0.01038
Sb1 -0.00109 0.00451 -0.02300
Sb2 -0.00094 0.02190 0.01202

O11 moved by -0.01500 0.00002 -0.00001
O1 -0.01521 0.00028 -0.01657
O2 -0.01466 0.01226 0.01111
O3 -0.02945 -0.02084 0.05015
O4 -0.00634 0.00143 0.00107
O5 -0.00012 -0.00026 0.00002
O6 0.00135 0.00488 -0.00119
O7 -0.00304 0.00528 -0.00597
O8 0.00075 0.00114 -0.00281
O9 -0.02898 -0.05096 -0.02062
O10 -0.00046 -0.00580 -0.00289
O11 0.41024 0.32203 -0.13138
O12 -0.00823 0.00126 -0.00203
O13 0.00514 -0.00194 0.00186
O14 -0.00733 -0.00053 0.00036
O15 -0.00526 -0.00023 0.00049
O16 -0.00293 0.00954 0.00058
O17 0.00031 0.00043 0.00642
O18 0.00727 0.00019 -0.00285
O19 -0.00572 -0.00077 0.00040
O20 0.01628 0.01176 -0.00453
O21 0.00171 -0.00227 -0.00052
O22 0.00744 0.00214 0.00153
O23 -0.00165 -0.01251 -0.00591
O24 -0.00130 -0.00371 0.01274
Mg1 -0.07596 -0.00379 0.00149
Mg2 -0.00045 0.00384 -0.00553
Mg3 0.00347 0.01792 -0.00251
Mg4 -0.00046 -0.01467 0.00487
P1 0.00988 0.00468 0.01028
P2 -0.00608 0.00696 0.00776
P3 -0.26117 -0.25395 0.10232
P4 0.00756 -0.00177 0.00086
P5 0.00859 -0.00377 -0.01023
P6 -0.00740 -0.00193 -0.00973
Sb1 0.00075 -0.00585 0.02499
Sb2 0.00147 -0.02047 -0.01405

O11 moved by -0.00719 0.01317 0.00002
O1 -0.00788 -0.00305 -0.00662
O2 -0.01254 0.00656 0.00846
O3 -0.01021 -0.02321 0.02040
O4 -0.00302 0.00403 0.00050
O5 -0.00073 0.00326 0.00033
O6 -0.00061 0.00460 -0.00356
O7 -0.00565 0.00301 -0.00738
O8 0.00275 0.00301 0.00074
O9 0.01271 -0.01291 0.00357
O10 -0.00137 -0.00292 0.00335
O11 -0.09850 -0.34681 0.09721
O12 -0.00416 0.00175 -0.00104
O13 0.00134 -0.00027 -0.00297
O14 -0.00287 -0.00088 -0.00003
O15 -0.00190 -0.00028 0.00004
O16 -0.00907 0.01210 0.00204
O17 -0.00061 -0.00117 0.00332
O18 0.00192 0.00897 0.01369
O19 -0.00123 -0.00005 0.00237
O20 0.01997 0.03896 -0.02172
O21 0.00051 0.00189 -0.00048
O22 0.00102 -0.00412 0.00058
O23 0.00688 0.00663 0.00182
O24 0.00289 0.00074 -0.00334
Mg1 -0.03349 0.00350 0.00034
Mg2 -0.00135 0.00055 0.00072
Mg3 -0.00040 0.00330 -0.00300
Mg4 0.00955 -0.01346 0.00506
P1 0.00460 -0.00002 0.00281
P2 -0.00657 -0.00800 -0.00377
P3 0.10828 0.31600 -0.10282
P4 0.01027 -0.00437 0.00331
P5 0.00462 -0.00469 -0.00618
P6 0.00104 0.00146 0.00605
Sb1 0.00156 0.00943 0.00168
Sb2 0.01223 -0.00352 -0.01549

O11 moved by 0.00719 -0.01317 -0.00002
O1 0.00539 0.00138 0.00657
O2 0.01020 -0.00650 -0.00778
O3 0.00782 0.01922 -0.01644
O4 0.00048 -0.00233 -0.00078
O5 0.00333 -0.00414 -0.00008
O6 0.00286 0.00069 -0.00299
O7 0.00784 0.00090 0.00376
O8 -0.00135 0.00078 -0.00046
O9 -0.01462 0.00485 -0.00338
O10 -0.00087 -0.00236 0.00316
O11 0.08987 0.34127 -0.09245
O12 0.00110 -0.00027 0.00070
O13 0.00171 -0.00121 0.00330
O14 0.00289 0.00129 0.00001
O15 0.00193 0.00244 -0.00059
O16 0.01123 -0.00453 -0.00234
O17 -0.00079 -0.00260 -0.00357
O18 -0.00141 -0.01118 -0.01368
O19 0.00062 0.00222 -0.00265
O20 -0.02205 -0.03666 0.02064
O21 0.00197 -0.00359 0.00076
O22 -0.00104 0.00201 -0.00015
O23 -0.00481 -0.00655 -0.00237
O24 -0.00045 0.00092 0.00333
Mg1 0.03298 -0.00411 -0.00027
Mg2 0.00134 -0.00050 -0.00079
Mg3 0.00309 0.01015 -0.00253
Mg4 -0.01217 0.00009 0.00050
P1 -0.00358 -0.00398 -0.00359
P2 0.00578 0.01123 -0.00074
P3 -0.09678 -0.31187 0.09752
P4 -0.01281 0.00530 -0.00202
P5 -0.00381 0.00144 0.01060
P6 -0.00209 0.00246 -0.00524
Sb1 -0.00195 -0.01096 0.00036
Sb2 -0.01182 0.00470 0.01367

O11 moved by -0.00021 -0.00717 0.01317
O1 0.00511 0.00046 0.00393
O2 -0.00297 0.00408 -0.00018
O3 -0.03725 -0.00848 0.02804
O4 -0.00074 -0.00052 0.00119
O5 0.00193 -0.00362 -0.00191
O6 -0.00075 0.00354 0.00229
O7 0.01019 -0.00138 0.00216
O8 0.00239 0.00142 0.00275
O9 0.00415 0.00901 -0.01138
O10 -0.00174 -0.00099 0.00552
O11 0.27235 0.42529 -0.26358
O12 -0.00331 -0.00003 0.00267
O13 0.00413 -0.00469 0.00596
O14 -0.00075 0.00041 -0.00191
O15 -0.00207 0.00341 0.00185
O16 0.00400 0.00172 -0.00499
O17 0.00086 -0.00038 0.00554
O18 0.00309 0.00799 0.00280
O19 -0.00054 0.00143 0.00039
O20 -0.01290 -0.03515 0.00330
O21 0.00216 -0.00202 -0.00066
O22 0.00124 0.00217 0.02657
O23 -0.00207 -0.00665 -0.00576
O24 -0.00490 -0.00471 0.01321
Mg1 -0.00190 -0.00303 0.00608
Mg2 -0.00005 0.00459 -0.00929
Mg3 0.00435 0.01106 -0.00155
Mg4 -0.01053 -0.00409 0.00373
P1 0.00242 -0.00448 -0.00611
P2 -0.00441 0.00289 0.00430
P3 -0.21182 -0.38277 0.21169
P4 -0.00759 0.00663 0.00697
P5 -0.00129 -0.00173 -0.00299
P6 0.00137 0.00876 -0.01855
Sb1 -0.01401 -0.01117 -0.00694
Sb2 0.00186 -0.01899 -0.00512

O11 moved by 0.00021 0.00717 -0.01317
O1 -0.00758 -0.00210 -0.00389
O2 0.00096 -0.00423 0.00065
O3 0.03647 0.00473 -0.02496
O4 -0.00178 0.00218 -0.00150
O5 0.00065 0.00275 0.00214
O6 0.00296 0.00175 -0.00880
O7 -0.00795 0.00527 -0.00583
O8 -0.00096 0.00238 -0.00245
O9 -0.00648 -0.01724 0.01152
O10 -0.00048 -0.00429 0.00098
O11 -0.29238 -0.45154 0.26817
O12 0.00031 0.00150 -0.00303
O13 -0.00109 0.00320 -0.00562
O14 0.00077 -0.00001 0.00190
O15 0.00215 -0.00126 -0.00241
O16 -0.00212 0.00608 0.00479
O17 -0.00230 -0.00343 -0.00591
O18 -0.00253 -0.01019 -0.00250
O19 -0.00006 0.00075 -0.00069
O20 0.01050 0.03735 -0.00353
O21 0.00035 0.00033 0.00095
O22 -0.00129 -0.00407 -0.02537
O23 0.00415 0.00672 0.00518
O24 0.00717 0.00626 -0.01306
Mg1 0.00218 0.00301 -0.00621
Mg2 0.00004 -0.00461 0.00933
Mg3 -0.00166 0.00241 -0.00397
Mg4 0.00788 -0.00924 0.00176
P1 -0.00151 0.00047 0.00533
P2 0.00356 0.00030 -0.00876
P3 0.23295 0.40660 -0.21781
P4 0.00513 -0.00570 -0.00558
P5 0.00211 -0.00149 0.00757
P6 -0.00235 -0.00476 0.01939
Sb1 0.01350 0.00960 0.00907
Sb2 -0.00128 0.02050 0.00314

O12 moved by 0.01500 -0.00002 0.00001
O1 0.02423 -0.03021 0.04716
O2 -0.00134 0.00264 0.00528
O3 0.01296 0.00148 -0.01441
O4 0.00210 0.00080 0.00071
O5 -0.00376 -0.00043 0.00346
O6 0.00139 0.00564 -0.00244
O7 0.00302 -0.00459 0.00575
O8 0.00376 -0.01052 0.00090
O9 -0.00153 -0.00643 -0.00568
O10 0.02472 -0.05997 -0.01731
O11 0.00668 0.00046 -0.00157
O12 -0.45415 0.35589 -0.17399
O13 0.00882 -0.00246 0.00100
O14 -0.00361 -0.00200 0.00170
O15 -0.01900 0.01163 -0.00471
O16 0.00070 0.00485 0.00098
O17 0.01397 0.01312 0.00864
O18 0.00298 -0.00076 -0.00037
O19 0.00718 0.00204 -0.00062
O20 0.00224 -0.00002 -0.00034
O21 -0.00268 -0.00241 -0.00197
O22 -0.00115 -0.00372 0.00088
O23 0.00165 -0.00241 -0.00160
O24 0.00403 0.00284 -0.00111
Mg1 0.00005 0.00411 -0.00913
Mg2 0.09504 -0.01379 0.00241
Mg3 0.00065 0.00543 0.00463
Mg4 -0.00271 -0.01669 -0.00290
P1 0.29932 -0.27344 0.14918
P2 -0.00120 0.00687 0.00288
P3 -0.00726 0.00526 0.00981
P4 0.00226 0.00174 -0.00629
P5 -0.00794 -0.00686 -0.00949
P6 -0.00639 0.00116 -0.00289
Sb1 -0.00361 0.02713 0.00733
Sb2 -0.00142 -0.01635 0.00415

O12 moved by -0.01500 0.00002 -0.00001
O1 -0.02639 0.02801 -0.04600
O2 -0.00075 -0.00271 -0.00475
O3 -0.01520 -0.00554 0.01841
O4 -0.00462 0.00091 -0.00101
O5 0.00640 -0.00048 -0.00312
O6 0.00086 -0.00030 -0.00404
O7 -0.00099 0.00859 -0.00965
O8 -0.00239 0.01442 -0.00052
O9 -0.00039 -0.00132 0.00587
O10 -0.02676 0.05377 0.02352
O11 -0.00671 -0.00086 0.00161
O12 0.45431 -0.33821 0.16498
O13 -0.00586 0.00102 -0.00065
O14 0.00361 0.00237 -0.00176
O15 0.01915 -0.00863 0.00380
O16 0.00124 0.00292 -0.00125
O17 -0.01559 -0.01720 -0.00902
O18 -0.00239 -0.00142 0.00067
O19 -0.00775 0.00012 0.00032
O20 -0.00483 0.00091 0.00012
O21 0.00524 0.00058 0.00219
O22 0.00107 0.00159 -0.00031
O23 0.00045 0.00248 0.00106
O24 -0.00158 -0.00117 0.00108
Mg1 -0.00003 -0.00409 0.00916
Mg2 -0.10480 0.01622 -0.00300
Mg3 0.00210 0.00795 -0.01017
Mg4 0.00004 0.00329 0.00846
P1 -0.29155 0.25186 -0.14125
P2 0.00031 -0.00361 -0.00749
P3 0.00975 -0.00626 -0.01117
P4 -0.00480 -0.00072 0.00781
P5 0.00875 0.00358 0.01404
P6 0.00543 0.00274 0.00363
Sb1 0.00325 -0.02866 -0.00540
Sb2 0.00142 0.01786 -0.00616

O12 moved by -0.00719 0.01317 0.00002
O1 -0.01764 0.00543 -0.02538
O2 -0.00071 -0.00150 -0.00163
O3 -0.00632 -0.00842 0.00916
O4 -0.00296 0.00001 0.00130
O5 0.00363 -0.00276 -0.00544
O6 0.00411 0.00722 -0.00163
O7 -0.00270 0.00977 -0.01302
O8 -0.00673 0.02035 -0.00057
O9 -0.00043 -0.00136 0.00489
O10 -0.04091 0.05192 0.02366
O11 -0.00365 0.00026 0.00040
O12 0.50307 -0.60166 0.24282
O13 -0.00355 0.00063 0.00008
O14 0.00279 0.00227 -0.00419
O15 0.01234 0.03895 -0.02207
O16 0.00221 0.00465 -0.00444
O17 -0.00103 -0.00840 0.00029
O18 0.00031 0.00254 -0.00101
O19 -0.00479 0.00365 0.00047
O20 -0.00303 -0.00007 -0.00019
O21 0.00224 0.01317 0.01392
O22 0.00163 0.00432 0.00073
O23 -0.00229 0.00420 0.00127
O24 0.00374 0.00214 -0.00091
Mg1 0.00058 -0.00397 0.00788
Mg2 -0.06301 0.01280 -0.00244
Mg3 0.00080 0.01161 -0.00813
Mg4 -0.00501 0.00022 0.00286
P1 -0.36259 0.48869 -0.22079
P2 0.00572 -0.01451 -0.00620
P3 0.00513 -0.00372 -0.00580
P4 -0.00359 -0.00120 0.01527
P5 0.00317 0.00033 0.00395
P6 -0.00283 -0.00334 -0.00029
Sb1 0.00611 -0.03710 -0.00490
Sb2 -0.02383 0.00289 0.00006

O12 moved by 0.00719 -0.01317 -0.00002
O1 0.01508 -0.00681 0.02559
O2 -0.00137 0.00143 0.00217
O3 0.00439 0.00446 -0.00552
O4 0.00050 0.00169 -0.00159
O5 -0.00098 0.00179 0.00588
O6 -0.00188 -0.00198 -0.00490
O7 0.00467 -0.00575 0.00906
O8 0.00800 -0.01632 0.00099
O9 -0.00151 -0.00644 -0.00478
O10 0.04011 -0.05865 -0.01775
O11 0.00365 -0.00065 -0.00042
O12 -0.53963 0.65068 -0.27109
O13 0.00654 -0.00212 0.00027
O14 -0.00277 -0.00190 0.00417
O15 -0.01256 -0.03762 0.02219
O16 -0.00029 0.00311 0.00425
O17 -0.00017 0.00478 -0.00049
O18 0.00032 -0.00468 0.00130
O19 0.00439 -0.00144 -0.00079
O20 0.00044 0.00092 -0.00003
O21 0.00037 -0.01486 -0.01343
O22 -0.00175 -0.00651 -0.00018
O23 0.00439 -0.00411 -0.00179
O24 -0.00135 -0.00056 0.00092
Mg1 -0.00058 0.00396 -0.00784
Mg2 0.05849 -0.01269 0.00210
Mg3 0.00198 0.00170 0.00256
Mg4 0.00235 -0.01355 0.00274
P1 0.40026 -0.53872 0.24752
P2 -0.00663 0.01776 0.00158
P3 -0.00266 0.00285 0.00456
P4 0.00099 0.00231 -0.01385
P5 -0.00254 -0.00366 0.00045
P6 0.00192 0.00740 0.00107
Sb1 -0.00650 0.03588 0.00702
Sb2 0.02432 -0.00169 -0.00191

O12 moved by -0.00021 -0.00717 0.01317
O1 0.03376 -0.01602 0.01928
O2 -0.00193 0.00102 0.00358
O3 -0.00909 -0.00017 0.00713
O4 -0.00182 0.00121 -0.00007
O5 0.00412 -0.00365 0.02842
O6 -0.00068 -0.00204 -0.00698
O7 0.00560 -0.00581 0.00656
O8 0.00297 -0.00452 -0.00458
O9 0.00023 -0.00385 0.00276
O10 -0.00370 0.00472 -0.00566
O11 0.00178 -0.00061 0.00311
O12 -0.31997 0.43473 -0.28765
O13 0.00299 -0.00071 -0.00155
O14 -0.00199 -0.00427 0.00543
O15 -0.00352 -0.04611 0.01076
O16 0.00335 0.00195 0.00765
O17 -0.00078 0.00234 -0.00500
O18 0.00040 -0.00256 -0.00064
O19 -0.00158 -0.00096 0.00082
O20 -0.00015 0.00270 0.00167
O21 -0.00008 0.00417 0.00002
O22 0.00035 -0.00330 -0.00156
O23 0.00096 -0.00206 0.00062
O24 -0.00440 -0.00301 0.00162
Mg1 0.00052 0.00421 -0.01069
Mg2 0.00784 -0.00404 0.00380
Mg3 0.00728 0.00334 -0.00743
Mg4 -0.00182 -0.01435 0.00052
P1 0.26128 -0.38017 0.23747
P2 0.00169 0.00599 0.00502
P3 -0.00007 -0.00456 -0.00730
P4 -0.00716 0.01192 -0.01668
P5 0.00229 -0.00046 0.00020
P6 0.00396 0.00681 0.00743
Sb1 -0.00519 0.01023 0.00158
Sb2 0.02257 0.00787 0.00033

O12 moved by 0.00021 0.00717 -0.01317
O1 -0.03498 0.01414 -0.01882
O2 -0.00019 -0.00108 -0.00299
O3 0.00695 -0.00372 -0.00335
O4 -0.00069 0.00047 -0.00021
O5 -0.00158 0.00267 -0.02888
O6 0.00291 0.00728 0.00043
O7 -0.00365 0.00985 -0.01041
O8 -0.00158 0.00837 0.00488
O9 -0.00211 -0.00391 -0.00250
O10 0.00107 -0.00945 0.01225
O11 -0.00174 0.00023 -0.00309
O12 0.29507 -0.40864 0.28097
O13 0.00008 -0.00078 0.00190
O14 0.00198 0.00468 -0.00542
O15 0.00355 0.04668 -0.01114
O16 -0.00149 0.00583 -0.00787
O17 -0.00055 -0.00605 0.00473
O18 0.00019 0.00038 0.00091
O19 0.00096 0.00316 -0.00108
O20 -0.00240 -0.00184 -0.00188
O21 0.00259 -0.00593 0.00022
O22 -0.00034 0.00120 0.00209
O23 0.00117 0.00210 -0.00117
O24 0.00693 0.00469 -0.00166
Mg1 -0.00053 -0.00420 0.01064
Mg2 -0.00749 0.00394 -0.00356
Mg3 -0.00459 0.01010 0.00187
Mg4 -0.00083 0.00093 0.00502
P1 -0.23966 0.35301 -0.23187
P2 -0.00255 -0.00264 -0.00951
P3 0.00246 0.00360 0.00592
P4 0.00474 -0.01101 0.01792
P5 -0.00147 -0.00278 0.00419
P6 -0.00501 -0.00282 -0.00664
Sb1 0.00472 -0.01185 0.00030
Sb2 -0.02193 -0.00657 -0.00219

O15 moved by 0.01500 -0.00002 0.00001
O1 0.03571 0.05581 0.01571
O2 -0.00080 0.00330 0.00624
O3 0.01931 -0.01570 -0.01704
O4 0.00818 0.00059 0.00254
O5 -0.00395 0.00079 -0.00376
O6 0.00369 0.02043 0.00642
O7 0.00056 -0.00082 -0.00573
O8 0.00533 -0.00322 0.00035
O9 -0.00258 -0.00698 -0.00918
O10 0.04159 0.01227 -0.05582
O11 0.00524 0.00050 -0.00191
O12 -0.02068 0.00395 -0.00223
O13 0.00044 0.00056 0.00125
O14 -0.00738 -0.00266 -0.00036
O15 -0.46323 -0.21432 0.08863
O16 0.00265 0.00752 -0.01564
O17 0.01917 0.00068 0.02349
O18 0.01227 0.00218 -0.00076
O19 0.00769 0.00370 -0.00153
O20 0.00609 -0.00143 -0.00192
O21 0.00345 0.00079 0.00092
O22 -0.01001 -0.00695 0.00155
O23 0.00601 -0.00341 0.00341
O24 0.00092 0.00261 0.00402
Mg1 -0.00225 0.00207 -0.01271
Mg2 0.00547 0.00668 -0.00142
Mg3 0.00041 0.00198 0.00416
Mg4 -0.00504 -0.02309 -0.00133
P1 0.15766 0.11197 -0.03648
P2 -0.01243 0.00107 -0.00287
P3 -0.00990 0.00329 0.02049
P4 0.01200 0.00796 0.01609
P5 -0.01328 -0.01391 -0.01354
P6 0.01289 -0.00221 -0.01636
Sb1 -0.00580 0.02628 0.01930
Sb2 0.19063 0.01771 -0.01400

O15 moved by -0.01500 0.00002 -0.00001
O1 -0.03773 -0.05628 -0.01536
O2 -0.00130 -0.00342 -0.00576
O3 -0.02185 0.01247 0.02117
O4 -0.01077 0.00114 -0.00288
O5 0.00662 -0.00166 0.00409
O6 -0.00157 -0.01596 -0.01333
O7 0.00155 0.00479 0.00205
O8 -0.00389 0.00690 -0.00010
O9 0.00068 -0.00079 0.00947
O10 -0.04334 -0.01692 0.06119
O11 -0.00529 -0.00090 0.00197
O12 0.01748 -0.00343 0.00226
O13 0.00265 -0.00206 -0.00093
O14 0.00749 0.00310 0.00011
O15 0.47905 0.20888 -0.08677
O16 -0.00081 0.00001 0.01617
O17 -0.02108 -0.00423 -0.02454
O18 -0.01167 -0.00438 0.00105
O19 -0.00836 -0.00158 0.00125
O20 -0.00873 0.00236 0.00172
O21 -0.00097 -0.00256 -0.00067
O22 0.01004 0.00504 -0.00083
O23 -0.00391 0.00344 -0.00390
O24 0.00151 -0.00099 -0.00409
Mg1 0.00230 -0.00207 0.01276
Mg2 -0.00575 -0.00674 0.00145
Mg3 0.00234 0.01139 -0.00974
Mg4 0.00239 0.00987 0.00690
P1 -0.15093 -0.10546 0.03174
P2 0.01174 0.00233 -0.00162
P3 0.01255 -0.00431 -0.02207
P4 -0.01484 -0.00721 -0.01505
P5 0.01429 0.01079 0.01821
P6 -0.01418 0.00620 0.01747
Sb1 0.00547 -0.02772 -0.01746
Sb2 -0.21120 -0.02004 0.01405

O15 moved by -0.00719 0.01317 0.00002
O1 0.00938 -0.00847 0.00088
O2 -0.00116 -0.00031 -0.00006
O3 -0.01799 0.00141 0.01429
O4 -0.00341 0.00186 -0.00119
O5 0.00032 0.00043 -0.00321
O6 0.00961 0.01693 0.00285
O7 -0.00059 0.00334 -0.00331
O8 -0.00596 0.00714 0.00145
O9 -0.00088 -0.00338 0.00307
O10 -0.00910 -0.01958 0.01629
O11 -0.00141 -0.00128 0.00289
O12 0.01679 0.04282 -0.02224
O13 -0.00027 0.00277 -0.00038
O14 0.00076 -0.00302 0.00066
O15 0.03779 -0.23073 0.04587
O16 0.00450 0.00595 -0.01041
O17 -0.00866 -0.00797 -0.00625
O18 -0.00271 -0.00223 0.00043
O19 -0.00159 -0.00018 -0.00003
O20 -0.00389 0.00398 0.00075
O21 0.00018 0.00259 0.00092
O22 -0.00050 0.00933 0.01554
O23 -0.00416 0.00220 -0.00273
O24 0.00367 0.00317 0.00170
Mg1 0.00085 0.00325 -0.00057
Mg2 0.01043 -0.00546 0.00198
Mg3 0.00030 0.00657 -0.00162
Mg4 -0.00252 -0.01139 0.00319
P1 0.03519 0.18304 -0.05042
P2 0.00697 -0.00241 -0.00230
P3 0.00627 -0.00309 -0.01223
P4 0.00282 0.00105 0.00941
P5 0.00360 0.00092 0.00670
P6 -0.00215 -0.00928 -0.00570
Sb1 0.00996 -0.00200 -0.00753
Sb2 -0.09245 0.01201 0.00130

O15 moved by 0.00719 -0.01317 -0.00002
O1 -0.01180 0.00670 -0.00080
O2 -0.00095 0.00023 0.00060
O3 0.01541 -0.00508 -0.01026
O4 0.00090 -0.00016 0.00091
O5 0.00227 -0.00129 0.00341
O6 -0.00748 -0.01190 -0.00950
O7 0.00267 0.00061 -0.00046
O8 0.00750 -0.00344 -0.00119
O9 -0.00102 -0.00438 -0.00281
O10 0.00667 0.01427 -0.00973
O11 0.00139 0.00089 -0.00286
O12 -0.01941 -0.03993 0.02098
O13 0.00332 -0.00425 0.00074
O14 -0.00073 0.00342 -0.00081
O15 -0.04171 0.23122 -0.04378
O16 -0.00266 0.00180 0.01036
O17 0.00713 0.00416 0.00580
O18 0.00332 0.00008 -0.00016
O19 0.00099 0.00235 -0.00025
O20 0.00127 -0.00308 -0.00096
O21 0.00232 -0.00429 -0.00062
O22 0.00041 -0.01151 -0.01527
O23 0.00632 -0.00214 0.00223
O24 -0.00122 -0.00153 -0.00173
Mg1 -0.00083 -0.00326 0.00060
Mg2 -0.01038 0.00545 -0.00196
Mg3 0.00239 0.00684 -0.00393
Mg4 -0.00018 -0.00196 0.00234
P1 -0.02909 -0.18468 0.04790
P2 -0.00774 0.00564 -0.00220
P3 -0.00378 0.00210 0.01077
P4 -0.00534 -0.00018 -0.00805
P5 -0.00279 -0.00418 -0.00223
P6 0.00107 0.01324 0.00647
Sb1 -0.01039 0.00047 0.00946
Sb2 0.09218 -0.01221 -0.00304

O15 moved by -0.00021 -0.00717 0.01317
O1 -0.00476 -0.00024 -0.01235
O2 -0.00182 -0.00008 0.00131
O3 -0.00614 0.00670 0.00339
O4 -0.00379 -0.00021 0.00230
O5 0.00530 -0.00471 0.00689
O6 -0.00309 -0.01401 -0.01508
O7 -0.00151 0.00326 0.00599
O8 0.00179 0.00109 -0.00359
O9 0.00052 -0.00187 0.00629
O10 -0.03951 -0.00676 0.03341
O11 -0.00136 0.00015 0.00106
O12 -0.00986 -0.04621 0.00983
O13 0.00333 -0.00228 -0.00123
O14 0.00046 0.00252 0.02575
O15 0.17932 0.26550 -0.18693
O16 -0.00743 -0.00335 0.01970
O17 0.00733 0.00188 0.00001
O18 -0.00278 -0.00179 -0.00073
O19 -0.00273 0.00310 0.00199
O20 -0.00250 -0.00044 0.00131
O21 0.00064 -0.00455 -0.00230
O22 0.00403 0.01086 0.00412
O23 0.00612 -0.00231 0.00038
O24 0.00162 -0.00089 -0.00111
Mg1 -0.00354 -0.00344 0.00147
Mg2 -0.01167 0.00210 0.00087
Mg3 0.00113 0.01091 -0.01107
Mg4 0.00208 0.00242 0.00450
P1 -0.09388 -0.19441 0.11219
P2 -0.00077 0.00705 0.00335
P3 0.00278 -0.00145 -0.00932
P4 -0.00542 0.00531 -0.02336
P5 0.00325 -0.00260 -0.00228
P6 -0.01001 0.00466 0.01451
Sb1 0.00284 -0.02142 -0.00799
Sb2 -0.00998 -0.01450 0.01669

O15 moved by 0.00021 0.00717 -0.01317
O1 0.00212 -0.00161 0.01254
O2 -0.00028 0.00001 -0.00075
O3 0.00419 -0.01060 0.00024
O4 0.00134 0.00192 -0.00258
O5 -0.00271 0.00382 -0.00668
O6 0.00528 0.01912 0.00841
O7 0.00353 0.00071 -0.00972
O8 -0.00040 0.00272 0.00392
O9 -0.00244 -0.00592 -0.00614
O10 0.03855 0.00165 -0.02768
O11 0.00136 -0.00053 -0.00106
O12 0.00690 0.04937 -0.01039
O13 -0.00028 0.00079 0.00160
O14 -0.00045 -0.00192 -0.02519
O15 -0.19139 -0.27751 0.18856
O16 0.00902 0.01088 -0.01943
O17 -0.00881 -0.00563 -0.00027
O18 0.00343 -0.00036 0.00101
O19 0.00219 -0.00091 -0.00228
O20 -0.00006 0.00128 -0.00156
O21 0.00185 0.00286 0.00261
O22 -0.00410 -0.01306 -0.00353
O23 -0.00398 0.00240 -0.00091
O24 0.00086 0.00254 0.00109
Mg1 0.00355 0.00344 -0.00141
Mg2 0.01175 -0.00206 -0.00090
Mg3 0.00155 0.00246 0.00559
Mg4 -0.00481 -0.01575 0.00104
P1 0.10539 0.20309 -0.11512
P2 0.00003 -0.00384 -0.00787
P3 -0.00033 0.00051 0.00810
P4 0.00289 -0.00438 0.02475
P5 -0.00255 -0.00074 0.00670
P6 0.00893 -0.00074 -0.01374
Sb1 -0.00319 0.02014 0.00995
Sb2 0.01107 0.01587 -0.01887

O18 moved by 0.01500 -0.00002 0.00001
O1 0.00349 -0.00568 0.00029
O2 -0.00291 -0.00253 -0.00347
O3 0.00152 0.01340 0.01051
O4 -0.00730 0.00199 -0.00403
O5 0.01094 -0.00124 0.00332
O6 0.02142 -0.01278 -0.02268
O7 -0.00022 0.00680 0.00661
O8 0.04383 0.05384 0.03237
O9 -0.00056 -0.00222 0.00397
O10 0.00384 -0.00622 0.00667
O11 -0.00701 -0.00221 0.00197
O12 0.00118 0.00223 0.00079
O13 0.00901 -0.00192 -0.00178
O14 0.00545 0.00212 0.00085
O15 0.01198 0.00419 -0.00193
O16 0.02207 0.00754 0.02379
O17 0.00148 0.00393 -0.01974
O18 -0.48790 -0.21008 0.08326
O19 -0.01060 -0.00396 0.00341
O20 -0.00222 0.00261 0.00125
O21 -0.01730 0.00384 -0.00135
O22 0.00805 0.00186 -0.00083
O23 0.03763 0.02892 -0.05002
O24 0.00075 -0.00181 -0.00696
Mg1 -0.00230 0.01081 0.00772
Mg2 -0.00369 -0.01553 -0.00114
Mg3 -0.00006 0.00314 0.00792
Mg4 0.00430 -0.00058 0.00256
P1 -0.01193 -0.00223 -0.00031
P2 0.15224 0.09964 -0.05340
P3 0.01235 -0.00644 -0.01687
P4 -0.01383 -0.01191 -0.01709
P5 0.01743 0.00772 0.01711
P6 -0.01295 0.00453 0.02132
Sb1 -0.00614 0.00530 -0.02938
Sb2 0.21798 0.02290 -0.00474

O18 moved by -0.01500 0.00002 -0.00001
O1 -0.00596 0.00416 -0.00023
O2 0.00077 0.00242 0.00391
O3 -0.00348 -0.01661 -0.00640
O4 0.00471 -0.00029 0.00364
O5 -0.00827 0.00033 -0.00305
O6 -0.01868 0.01736 0.01578
O7 0.00229 -0.00282 -0.01031
O8 -0.04292 -0.05130 -0.03248
O9 -0.00134 -0.00555 -0.00370
O10 -0.00609 0.00098 -0.00020
O11 0.00690 0.00161 -0.00209
O12 -0.00420 -0.00068 -0.00112
O13 -0.00591 0.00038 0.00211
O14 -0.00538 -0.00169 -0.00085
O15 -0.01196 -0.00202 0.00137
O16 -0.01968 -0.00001 -0.02325
O17 -0.00280 -0.00742 0.01861
O18 0.47213 0.21533 -0.08663
O19 0.00995 0.00610 -0.00341
O20 -0.00041 -0.00172 -0.00143
O21 0.01998 -0.00459 0.00126
O22 -0.00800 -0.00397 0.00134
O23 -0.03597 -0.02944 0.05055
O24 0.00170 0.00342 0.00686
Mg1 0.00226 -0.01078 -0.00767
Mg2 0.00363 0.01540 0.00112
Mg3 0.00273 0.01024 -0.01334
Mg4 -0.00674 -0.01276 0.00296
P1 0.01284 -0.00192 -0.00047
P2 -0.15865 -0.10669 0.05339
P3 -0.00960 0.00549 0.01518
P4 0.01116 0.01276 0.01826
P5 -0.01628 -0.01077 -0.01232
P6 0.01175 -0.00050 -0.02031
Sb1 0.00555 -0.00672 0.03123
Sb2 -0.19600 -0.01773 0.00169

O18 moved by -0.00719 0.01317 0.00002
O1 -0.00851 0.00546 0.00064
O2 -0.00218 0.00052 -0.00263
O3 0.00673 0.01058 0.00696
O4 -0.00200 0.00161 -0.00295
O5 -0.00072 0.00056 -0.00099
O6 -0.01398 0.00600 0.00789
O7 0.00116 0.00143 -0.00200
O8 0.01153 -0.00509 0.00381
O9 0.00166 -0.00199 0.00205
O10 -0.00533 -0.00216 0.00068
O11 0.00230 0.01022 0.01337
O12 -0.00251 0.00381 -0.00006
O13 -0.00119 0.00280 0.00070
O14 -0.00097 -0.00097 -0.00018
O15 -0.00285 -0.00001 0.00008
O16 -0.00738 -0.00268 -0.00604
O17 0.00370 0.00086 -0.01226
O18 0.04510 -0.22549 0.05355
O19 0.00021 -0.00228 0.00005
O20 -0.00286 0.00378 -0.00072
O21 0.01989 0.04029 -0.02134
O22 -0.00153 -0.00246 0.00282
O23 -0.00549 -0.01805 0.01266
O24 0.00098 0.00162 0.00238
Mg1 0.00422 -0.00042 -0.00352
Mg2 -0.00164 -0.00432 0.00048
Mg3 0.00068 0.00616 -0.00229
Mg4 0.00869 -0.01213 0.00499
P1 0.00720 -0.00576 0.00091
P2 0.02807 0.17952 -0.05694
P3 -0.00121 -0.01200 -0.00492
P4 0.00163 0.00361 0.00497
P5 0.00372 -0.00056 0.01166
P6 0.00477 -0.00114 -0.00989
Sb1 0.00149 0.00648 -0.00072
Sb2 -0.09340 0.01220 -0.00320

O18 moved by 0.00719 -0.01317 -0.00002
O1 0.00594 -0.00701 -0.00061
O2 0.00007 -0.00061 0.00318
O3 -0.00869 -0.01426 -0.00308
O4 -0.00052 0.00008 0.00267
O5 0.00332 -0.00143 0.00121
O6 0.01672 -0.00099 -0.01468
O7 0.00090 0.00252 -0.00174
O8 -0.01011 0.00900 -0.00353
O9 -0.00356 -0.00578 -0.00181
O10 0.00304 -0.00311 0.00579
O11 -0.00225 -0.01060 -0.01314
O12 -0.00053 -0.00233 -0.00032
O13 0.00428 -0.00431 -0.00035
O14 0.00098 0.00135 0.00017
O15 0.00286 0.00213 -0.00062
O16 0.00942 0.01047 0.00600
O17 -0.00506 -0.00461 0.01177
O18 -0.04096 0.22460 -0.05588
O19 -0.00082 0.00443 -0.00020
O20 0.00028 -0.00291 0.00050
O21 -0.01782 -0.04348 0.02244
O22 0.00154 0.00034 -0.00229
O23 0.00775 0.01825 -0.01324
O24 0.00146 0.00000 -0.00243
Mg1 -0.00423 0.00047 0.00354
Mg2 0.00164 0.00427 -0.00047
Mg3 0.00203 0.00720 -0.00318
Mg4 -0.01144 -0.00125 0.00051
P1 -0.00621 0.00180 -0.00166
P2 -0.03359 -0.17820 0.05423
P3 0.00374 0.01107 0.00354
P4 -0.00411 -0.00264 -0.00362
P5 -0.00285 -0.00262 -0.00718
P6 -0.00583 0.00516 0.01077
Sb1 -0.00199 -0.00783 0.00261
Sb2 0.09460 -0.00918 0.00109

O18 moved by -0.00021 -0.00717 0.01317
O1 0.00101 -0.00310 -0.00279
O2 -0.00191 0.00080 0.00806
O3 -0.00512 -0.01652 -0.00857
O4 0.00333 -0.00305 0.00632
O5 -0.00120 -0.00105 0.00271
O6 -0.00407 0.01108 -0.00169
O7 0.00064 0.00229 -0.00146
O8 -0.00265 0.00513 -0.01702
O9 0.00058 -0.00490 0.00099
O10 0.00347 -0.00381 0.00418
O11 0.00337 0.00982 0.00315
O12 -0.00218 -0.00274 -0.00207
O13 0.00053 -0.00194 0.00161
O14 -0.00144 0.00256 0.00162
O15 -0.00255 0.00065 -0.00096
O16 0.01065 0.00801 0.00139
O17 -0.01084 -0.01140 0.02367
O18 0.19066 0.28377 -0.20135
O19 0.00522 0.00590 0.02427
O20 0.00021 -0.00169 -0.00141
O21 -0.00763 -0.04654 0.00847
O22 -0.00262 -0.00167 0.00100
O23 -0.03462 -0.01353 0.02251
O24 0.00221 0.00232 0.00445
Mg1 0.00083 -0.00856 -0.00350
Mg2 0.00393 0.00876 0.00161
Mg3 0.00122 0.01061 -0.01360
Mg4 -0.01245 -0.00394 0.00234
P1 -0.00041 0.00296 0.00357
P2 -0.11332 -0.20953 0.13386
P3 -0.00782 0.00254 0.01191
P4 0.00098 -0.00224 -0.00388
P5 -0.00619 0.00016 -0.02199
P6 0.00127 0.00224 -0.00768
Sb1 -0.00913 -0.00911 0.00400
Sb2 -0.00398 -0.01424 0.01630

O18 moved by 0.00021 0.00717 -0.01317
O1 -0.00342 0.00143 0.00278
O2 -0.00016 -0.00090 -0.00755
O3 0.00310 0.01272 0.01246
O4 -0.00584 0.00476 -0.00659
O5 0.00372 0.00018 -0.00250
O6 0.00618 -0.00580 -0.00469
O7 0.00142 0.00163 -0.00230
O8 0.00427 -0.00114 0.01717
O9 -0.00251 -0.00290 -0.00076
O10 -0.00576 -0.00145 0.00233
O11 -0.00336 -0.01020 -0.00317
O12 -0.00086 0.00421 0.00169
O13 0.00249 0.00049 -0.00122
O14 0.00140 -0.00218 -0.00163
O15 0.00251 0.00147 0.00042
O16 -0.00867 -0.00027 -0.00164
O17 0.00979 0.00791 -0.02454
O18 -0.17661 -0.27065 0.19869
O19 -0.00584 -0.00395 -0.02519
O20 -0.00280 0.00254 0.00118
O21 0.01003 0.04328 -0.00811
O22 0.00258 -0.00048 -0.00044
O23 0.03545 0.01332 -0.02239
O24 0.00025 -0.00065 -0.00440
Mg1 -0.00087 0.00850 0.00349
Mg2 -0.00391 -0.00880 -0.00161
Mg3 0.00151 0.00280 0.00800
Mg4 0.00965 -0.00948 0.00321
P1 0.00138 -0.00692 -0.00433
P2 0.10082 0.19889 -0.13482
P3 0.01035 -0.00338 -0.01329
P4 -0.00332 0.00328 0.00531
P5 0.00705 -0.00337 0.02644
P6 -0.00227 0.00172 0.00831
Sb1 0.00869 0.00771 -0.00216
Sb2 0.00356 0.01569 -0.01814

Mg1 moved by 0.01500 -0.00002 0.00001
O1 0.00841 0.00023 -0.00051
O2 0.00739 0.00106 0.00029
O3 -0.01447 -0.00133 0.01268
O4 -0.00294 0.00330 -0.00125
O5 -0.00081 -0.01230 0.00401
O6 0.00205 0.00065 -0.00586
O7 -0.01236 0.00258 0.00892
O8 0.00067 0.00255 0.00344
O9 -0.01408 -0.01134 -0.00814
O10 -0.00019 -0.00468 0.00060
O11 0.07600 0.00175 -0.00070
O12 -0.00153 0.00143 0.00076
O13 0.00159 -0.00005 0.00116
O14 0.06769 0.00086 -0.00021
O15 -0.00230 0.00076 -0.00447
O16 -0.01214 -0.00357 -0.00835
O17 -0.00074 -0.00123 0.00322
O18 -0.00197 0.00251 0.00302
O19 -0.00261 0.00461 0.00273
O20 -0.00340 -0.01154 0.00385
O21 -0.00039 0.00159 -0.00098
O22 -0.00227 -0.00133 -0.00398
O23 0.00948 0.00139 -0.00019
O24 0.01086 0.00201 -0.00075
Mg1 -0.21945 -0.01749 0.00698
Mg2 0.00258 0.00044 -0.00358
Mg3 -0.00651 0.00851 -0.00184
Mg4 -0.00928 -0.00503 0.00373
P1 -0.00041 -0.00417 0.01292
P2 0.00155 -0.01159 -0.01017
P3 0.04545 0.03587 -0.01503
P4 0.04242 0.03669 -0.01361
P5 0.00257 -0.01480 -0.00583
P6 -0.00167 -0.00032 0.01361
Sb1 0.01519 -0.00468 0.00280
Sb2 0.01563 -0.00334 0.00070

Mg1 moved by -0.00719 0.01317 0.00002
O1 -0.00276 0.01435 -0.00369
O2 0.00027 0.02308 -0.00109
O3 0.00413 -0.00157 -0.00253
O4 0.01122 -0.01038 -0.00110
O5 -0.00400 0.00275 -0.00037
O6 0.00117 0.00649 0.00207
O7 0.00615 0.00235 -0.00621
O8 0.00025 -0.00016 -0.01339
O9 0.00511 -0.00087 0.00436
O10 -0.00105 0.00119 0.00857
O11 -0.03125 0.00478 0.00016
O12 0.00201 -0.00158 0.00250
O13 0.00512 -0.00308 0.00288
O14 -0.03181 0.00468 0.00018
O15 0.00289 0.00543 0.00064
O16 0.00695 0.00683 0.00411
O17 -0.00119 -0.00399 -0.01377
O18 0.01083 0.00193 -0.00700
O19 0.01035 0.00414 -0.00734
O20 -0.00660 0.00367 -0.00059
O21 0.01378 -0.01210 -0.00076
O22 0.00290 0.00331 0.00121
O23 0.00272 0.01979 -0.00297
O24 -0.00028 0.01579 -0.00312
Mg1 0.08954 -0.13181 0.01085
Mg2 -0.00165 0.00332 0.00183
Mg3 0.00471 0.02911 -0.01764
Mg4 0.00216 0.01603 -0.01235
P1 -0.00908 -0.00959 -0.01729
P2 -0.02674 0.02483 0.03408
P3 -0.00355 -0.01356 0.00294
P4 -0.00583 -0.01234 0.00422
P5 -0.02597 0.02190 0.03887
P6 -0.01019 -0.00564 -0.01662
Sb1 -0.01045 -0.00525 0.00513
Sb2 -0.00987 -0.00383 0.00324

Mg1 moved by -0.00021 -0.00717 0.01317
O1 -0.00729 -0.01754 0.01613
O2 -0.00376 -0.00845 0.01210
O3 -0.00165 -0.00226 0.00265
O4 -0.00516 0.00509 -0.00005
O5 0.00654 0.00195 0.00078
O6 0.00323 -0.00550 -0.01735
O7 0.00036 0.00165 -0.00101
O8 -0.00137 0.00177 -0.00027
O9 0.00150 -0.00301 0.00312
O10 0.00098 -0.01074 -0.01073
O11 -0.00396 -0.00349 0.00604
O12 -0.01149 0.00532 -0.01079
O13 -0.00846 0.00385 -0.01047
O14 -0.00340 -0.00301 0.00594
O15 -0.01206 -0.00789 -0.00199
O16 0.00336 0.00469 0.00284
O17 -0.00276 -0.00202 -0.00050
O18 0.00193 -0.00354 -0.00007
O19 0.00133 -0.00140 -0.00030
O20 0.00389 0.00287 0.00050
O21 -0.00256 0.00332 0.00019
O22 -0.01224 -0.01012 -0.00145
O23 -0.00164 -0.00820 0.01154
O24 -0.00429 -0.01794 0.02058
Mg1 0.01777 0.09112 -0.11956
Mg2 0.00444 -0.00234 0.00267
Mg3 -0.00015 -0.02049 -0.00110
Mg4 -0.00286 -0.03349 0.00449
P1 0.02843 0.01081 0.04679
P2 0.00508 0.00602 -0.00439
P3 -0.01478 -0.00645 -0.00430
P4 -0.01720 -0.00525 -0.00315
P5 0.00604 0.00270 -0.00019
P6 0.02760 0.01472 0.04807
Sb1 0.00215 0.00787 0.00253
Sb2 0.00250 0.00935 0.00070

Mg2 moved by 0.01500 -0.00002 0.00001
O1 -0.01360 0.00254 -0.00947
O2 -0.00059 -0.00154 -0.00224
O3 0.00938 -0.00547 0.00139
O4 -0.00284 -0.00528 -0.00398
O5 0.00065 -0.00162 0.00635
O6 -0.00850 0.01355 0.00378
O7 0.01145 -0.00160 -0.00226
O8 0.01017 0.00025 0.00233
O9 0.00099 -0.00378 0.00339
O10 -0.01079 0.00830 0.01030
O11 0.00045 -0.00146 -0.00073
O12 0.10340 -0.01530 0.00251
O13 0.09645 -0.01421 0.00221
O14 0.00050 -0.00108 -0.00077
O15 0.00567 0.01608 -0.00542
O16 0.00291 0.00395 0.00315
O17 0.00876 -0.00344 0.00204
O18 -0.00335 -0.00494 0.00245
O19 -0.00395 -0.00276 0.00214
O20 -0.00197 -0.00072 0.00606
O21 -0.00030 -0.00706 -0.00373
O22 0.00559 0.01381 -0.00481
O23 0.00152 -0.00146 -0.00274
O24 -0.01113 0.00417 -0.00950
Mg1 0.00257 -0.00048 0.00484
Mg2 -0.26049 0.04707 -0.01368
Mg3 0.00855 0.00826 -0.00274
Mg4 0.00585 -0.00511 0.00284
P1 0.04017 -0.04136 0.01425
P2 -0.00080 0.01693 0.00236
P3 -0.00261 0.00473 -0.01179
P4 -0.00527 0.00581 -0.01039
P5 0.00020 0.01361 0.00697
P6 0.03860 -0.03717 0.01498
Sb1 -0.01400 -0.00245 -0.00405
Sb2 -0.01366 -0.00078 -0.00606

Mg2 moved by -0.00719 0.01317 0.00002
O1 0.00706 -0.00287 0.00625
O2 -0.00184 -0.00251 -0.00541
O3 -0.01065 0.00973 0.00754
O4 -0.00716 0.00490 -0.00330
O5 0.00082 0.00460 -0.00393
O6 0.00795 -0.00793 -0.00776
O7 -0.00857 0.01387 0.00355
O8 -0.00794 0.00755 -0.00272
O9 -0.00195 -0.00372 0.00325
O10 0.00569 -0.01327 -0.00126
O11 -0.00362 -0.00090 0.00418
O12 -0.06049 0.01327 -0.00232
O13 -0.06144 0.01198 -0.00224
O14 -0.00358 -0.00052 0.00414
O15 0.00319 -0.00834 0.00311
O16 -0.00003 0.00403 0.00302
O17 -0.00956 0.00205 -0.00344
O18 -0.01156 -0.01096 0.00121
O19 -0.01211 -0.00877 0.00096
O20 -0.00176 0.00553 -0.00418
O21 -0.00467 0.00324 -0.00302
O22 0.00319 -0.01046 0.00369
O23 0.00024 -0.00244 -0.00598
O24 0.00951 -0.00118 0.00618
Mg1 -0.00085 0.00376 -0.00272
Mg2 0.16575 -0.13697 0.03174
Mg3 -0.00109 0.00408 -0.00098
Mg4 -0.00382 -0.00931 0.00453
P1 -0.03698 0.02437 -0.00856
P2 0.02200 0.01187 0.02227
P3 0.01348 -0.01427 -0.00880
P4 0.01089 -0.01323 -0.00731
P5 0.02268 0.00863 0.02665
P6 -0.03846 0.02816 -0.00783
Sb1 0.00773 0.04252 -0.02447
Sb2 0.00792 0.04350 -0.02602

Mg2 moved by -0.00021 -0.00717 0.01317
O1 -0.00128 -0.00052 0.00010
O2 0.00093 -0.00009 0.00103
O3 0.00271 -0.00474 0.00874
O4 -0.00159 -0.00362 0.00005
O5 0.00782 -0.00494 -0.00540
O6 -0.00132 0.00559 0.00004
O7 0.00514 0.00067 0.00226
O8 0.00572 -0.00053 0.01697
O9 -0.00453 -0.00299 -0.01351
O10 -0.00353 0.00023 0.00651
O11 0.00671 0.00397 -0.00945
O12 0.00621 -0.00298 0.00352
O13 0.00996 -0.00466 0.00403
O14 0.00667 0.00434 -0.00944
O15 -0.00456 0.00333 0.00089
O16 -0.00262 0.00480 -0.01364
O17 0.00429 -0.00442 0.01669
O18 0.00679 0.00531 0.00049
O19 0.00613 0.00741 0.00018
O20 0.00536 -0.00413 -0.00565
O21 0.00091 -0.00535 0.00038
O22 -0.00452 0.00126 0.00135
O23 0.00302 -0.00002 0.00052
O24 0.00111 0.00116 -0.00001
Mg1 -0.00340 -0.00181 0.00284
Mg2 -0.03055 0.08710 -0.07454
Mg3 0.00035 0.00875 -0.00176
Mg4 -0.00239 -0.00467 0.00371
P1 0.01662 -0.00860 -0.00362
P2 -0.01108 0.00537 -0.01126
P3 -0.01645 0.00867 0.04127
P4 -0.01874 0.00967 0.04223
P5 -0.01015 0.00219 -0.00654
P6 0.01564 -0.00487 -0.00264
Sb1 0.00210 -0.05082 0.00293
Sb2 0.00255 -0.05004 0.00074

Mg3 moved by 0.01500 -0.00002 0.00001
O1 0.00067 -0.00045 0.00239
O2 -0.01264 0.00940 0.00516
O3 -0.00121 -0.00310 -0.00070
O4 0.07637 -0.01117 0.00810
O5 0.07049 -0.00229 0.00066
O6 0.00113 0.00063 -0.00696
O7 -0.00908 0.01215 0.00557
O8 0.00248 0.00224 0.00481
O9 0.00709 -0.00647 0.00138
O10 0.00831 -0.00707 0.00436
O11 -0.00210 -0.00332 0.00168
O12 -0.00227 -0.00033 0.00594
O13 0.00019 -0.00572 -0.00309
O14 -0.00097 0.01200 -0.00403
O15 -0.00097 -0.00064 -0.00146
O16 -0.00973 0.00608 -0.01208
O17 -0.01084 0.00147 -0.01240
O18 -0.00106 -0.00260 -0.00090
O19 0.00527 0.01566 -0.00477
O20 -0.00233 -0.00534 -0.00331
O21 0.00027 -0.00141 0.00595
O22 -0.00370 -0.00441 0.00231
O23 0.01070 -0.00025 -0.00080
O24 0.00997 0.00047 0.00001
Mg1 -0.00788 -0.00052 -0.00201
Mg2 0.00719 0.00115 -0.00040
Mg3 -0.21026 0.03727 -0.01770
Mg4 0.00563 -0.00543 0.00199
P1 -0.00364 0.00317 -0.01084
P2 -0.00085 0.00577 -0.01889
P3 0.00133 0.01243 0.00240
P4 0.04044 -0.03540 0.01487
P5 0.03593 -0.03991 0.01793
P6 0.00223 0.01823 0.00837
Sb1 -0.01224 -0.00242 -0.00396
Sb2 0.00608 0.00015 0.01039

Mg3 moved by -0.01500 0.00002 -0.00001
O1 -0.00314 -0.00115 -0.00235
O2 0.01050 -0.00947 -0.00464
O3 -0.00086 -0.00083 0.00444
O4 -0.07101 0.01058 -0.00710
O5 -0.07629 0.00283 -0.00099
O6 0.00111 0.00466 0.00051
O7 0.01122 -0.00826 -0.00934
O8 -0.00104 0.00150 -0.00456
O9 -0.00901 -0.00128 -0.00116
O10 -0.01059 0.00181 0.00216
O11 0.00207 0.00292 -0.00168
O12 -0.00082 0.00185 -0.00637
O13 0.00292 0.00417 0.00344
O14 0.00097 -0.01173 0.00406
O15 0.00095 0.00278 0.00094
O16 0.01169 0.00168 0.01190
O17 0.00939 -0.00524 0.01208
O18 0.00171 0.00044 0.00116
O19 -0.00580 -0.01336 0.00443
O20 -0.00029 0.00628 0.00312
O21 0.00230 -0.00034 -0.00560
O22 0.00370 0.00228 -0.00174
O23 -0.00863 0.00021 0.00046
O24 -0.00754 0.00095 -0.00008
Mg1 0.00791 0.00035 0.00206
Mg2 -0.00720 -0.00113 0.00045
Mg3 0.21376 -0.02267 0.01125
Mg4 -0.00834 -0.00798 0.00348
P1 0.00487 -0.00727 0.01001
P2 -0.00022 -0.00240 0.01447
P3 0.00131 -0.01343 -0.00365
P4 -0.04351 0.03652 -0.01356
P5 -0.03463 0.03643 -0.01332
P6 -0.00348 -0.01421 -0.00772
Sb1 0.01168 0.00127 0.00588
Sb2 -0.00564 0.00123 -0.01237

Mg3 moved by -0.00719 0.01317 0.00002
O1 -0.00262 0.00064 0.00276
O2 0.00650 -0.00817 -0.00274
O3 -0.00046 -0.00542 -0.00268
O4 -0.04594 0.01267 -0.00517
O5 -0.03729 0.00542 -0.00064
O6 0.00145 -0.00316 -0.01086
O7 0.00737 -0.00692 -0.00572
O8 -0.00035 0.00173 0.00392
O9 -0.01059 -0.00984 -0.00439
O10 -0.01055 0.00487 0.01372
O11 -0.00884 -0.00748 -0.00141
O12 -0.00227 0.00563 -0.00417
O13 -0.00660 0.00375 -0.00490
O14 0.00750 -0.00844 0.00302
O15 -0.00366 -0.00049 0.00315
O16 0.00736 0.00251 0.00635
O17 0.00612 -0.00450 0.00859
O18 -0.00211 -0.00257 0.00323
O19 0.00238 -0.00839 0.00353
O20 -0.00650 0.00392 -0.00387
O21 -0.00031 0.00420 -0.00346
O22 -0.01272 -0.01209 0.00126
O23 -0.00574 0.01654 -0.00582
O24 -0.00732 0.02638 0.00007
Mg1 0.00544 0.02377 -0.01333
Mg2 -0.00207 -0.00240 0.00126
Mg3 0.12812 -0.12040 0.02062
Mg4 -0.00357 -0.00928 0.00527
P1 0.01325 -0.01553 -0.00780
P2 0.00915 -0.00916 -0.00541
P3 0.01976 0.00858 0.02340
P4 -0.04087 0.02313 -0.00770
P5 -0.03366 0.02568 -0.00874
P6 0.02492 0.01658 0.02700
Sb1 0.00704 0.03844 -0.02181
Sb2 -0.00230 0.00985 -0.00660

Mg3 moved by 0.00719 -0.01317 -0.00002
O1 0.00015 -0.00227 -0.00273
O2 -0.00861 0.00801 0.00326
O3 -0.00160 0.00151 0.00648
O4 0.04696 -0.01136 0.00546
O5 0.03735 -0.00631 0.00069
O6 0.00079 0.00840 0.00434
O7 -0.00528 0.01092 0.00196
O8 0.00178 0.00202 -0.00368
O9 0.00870 0.00090 0.00440
O10 0.00834 -0.01039 -0.00703
O11 0.00887 0.00712 0.00145
O12 -0.00079 -0.00411 0.00379
O13 0.00962 -0.00520 0.00523
O14 -0.00736 0.00886 -0.00300
O15 0.00367 0.00264 -0.00368
O16 -0.00544 0.00532 -0.00660
O17 -0.00754 0.00069 -0.00885
O18 0.00277 0.00041 -0.00299
O19 -0.00299 0.01055 -0.00384
O20 0.00394 -0.00311 0.00368
O21 0.00284 -0.00597 0.00378
O22 0.01270 0.00995 -0.00075
O23 0.00798 -0.01647 0.00504
O24 0.01032 -0.02215 0.00100
Mg1 -0.00527 -0.02346 0.01310
Mg2 0.00206 0.00240 -0.00126
Mg3 -0.12698 0.13310 -0.02745
Mg4 0.00089 -0.00410 0.00025
P1 -0.01212 0.01149 0.00689
P2 -0.01018 0.01257 0.00117
P3 -0.01744 -0.00953 -0.02493
P4 0.03786 -0.02245 0.00905
P5 0.03490 -0.02881 0.01329
P6 -0.02592 -0.01256 -0.02620
Sb1 -0.00769 -0.04020 0.02415
Sb2 0.00273 -0.00847 0.00463

Mg3 moved by -0.00021 -0.00717 0.01317
O1 -0.00282 -0.00256 -0.01110
O2 -0.00414 0.00285 0.00335
O3 0.00095 -0.00143 0.00181
O4 0.01157 -0.00464 0.00632
O5 0.00270 -0.00335 0.00563
O6 0.00359 0.00302 -0.00370
O7 -0.00117 0.00382 0.00060
O8 -0.00298 0.00204 -0.01864
O9 0.00400 -0.00296 0.01621
O10 0.00367 0.00396 -0.00500
O11 0.00515 0.00426 0.00132
O12 0.00565 -0.00343 -0.00524
O13 0.00134 -0.00450 0.00009
O14 -0.00558 0.00294 0.00108
O15 0.00845 0.00693 -0.00761
O16 0.00164 0.00414 -0.00016
O17 -0.00090 -0.00062 -0.00260
O18 0.01134 0.00570 -0.00888
O19 -0.00348 0.00437 -0.00011
O20 -0.00183 -0.00425 0.00050
O21 0.01135 -0.00831 -0.00586
O22 0.00436 0.00436 0.00001
O23 0.00513 -0.01906 0.02205
O24 0.00331 -0.00741 0.01156
Mg1 0.00008 -0.02712 0.00159
Mg2 -0.00083 0.00279 0.00136
Mg3 -0.02292 0.08437 -0.09146
Mg4 -0.00269 -0.00346 0.00302
P1 -0.01853 0.00449 0.03880
P2 -0.02750 0.01021 0.04987
P3 -0.00874 0.00234 -0.01056
P4 0.01556 -0.00525 -0.00383
P5 0.01558 -0.00996 0.00200
P6 -0.00645 0.00714 -0.00123
Sb1 0.00297 -0.04734 0.00342
Sb2 -0.00785 -0.00415 0.00555

Mg3 moved by 0.00021 0.00717 -0.01317
O1 0.00037 0.00089 0.01103
O2 0.00208 -0.00301 -0.00284
O3 -0.00301 -0.00250 0.00192
O4 -0.01430 0.00648 -0.00682
O5 0.00046 0.00241 -0.00538
O6 -0.00136 0.00227 -0.00275
O7 0.00321 0.00019 -0.00431
O8 0.00440 0.00173 0.01902
O9 -0.00592 -0.00495 -0.01595
O10 -0.00612 -0.01006 0.01297
O11 -0.00521 -0.00470 -0.00134
O12 -0.00858 0.00486 0.00486
O13 0.00173 0.00297 0.00033
O14 0.00566 -0.00251 -0.00117
O15 -0.00832 -0.00474 0.00702
O16 0.00022 0.00368 -0.00016
O17 -0.00046 -0.00320 0.00241
O18 -0.01080 -0.00790 0.00920
O19 0.00283 -0.00226 -0.00010
O20 -0.00074 0.00514 -0.00077
O21 -0.00897 0.00668 0.00618
O22 -0.00429 -0.00640 0.00056
O23 -0.00216 0.02136 -0.02756
O24 -0.00083 0.00889 -0.01158
Mg1 -0.00006 0.02750 -0.00151
Mg2 0.00078 -0.00280 -0.00141
Mg3 0.02457 -0.07210 0.08995
Mg4 0.00003 -0.00989 0.00256
P1 0.01931 -0.00850 -0.03914
P2 0.02686 -0.00681 -0.05485
P3 0.01131 -0.00323 0.00940
P4 -0.01799 0.00595 0.00542
P5 -0.01479 0.00692 0.00228
P6 0.00524 -0.00325 0.00170
Sb1 -0.00341 0.04537 -0.00170
Sb2 0.00828 0.00552 -0.00751

P1 moved by 0.01500 -0.00002 0.00001
O1 0.27988 0.08026 0.25054
O2 -0.00129 -0.00578 -0.01263
O3 -0.02250 0.00801 0.02200
O4 -0.01099 0.00124 -0.00118
O5 0.00512 -0.00180 -0.00635
O6 0.00060 -0.01021 -0.00845
O7 -0.00279 0.00868 -0.00201
O8 -0.00171 0.01433 -0.00474
O9 0.00129 0.00384 0.02106
O10 0.13301 -0.03917 -0.08399
O11 -0.00935 -0.00066 0.00181
O12 0.29060 -0.26436 0.13688
O13 -0.00439 -0.00677 0.00199
O14 0.00682 0.00571 0.00519
O15 0.15175 0.11648 -0.04320
O16 -0.00376 -0.00013 0.00664
O17 -0.02161 -0.00874 -0.02068
O18 -0.01212 -0.00012 -0.00063
O19 -0.01251 0.00042 0.00129
O20 -0.00950 0.00029 0.00067
O21 0.00288 0.00360 0.00525
O22 0.01344 0.00447 -0.00724
O23 0.00183 0.00580 -0.00075
O24 0.00541 -0.00006 -0.00240
Mg1 -0.00112 -0.01159 0.02564
Mg2 0.03930 -0.02132 0.00722
Mg3 -0.00293 0.01888 -0.01775
Mg4 0.00147 0.02387 0.01278
P1 -0.96334 0.10479 -0.25269
P2 0.00877 -0.01368 -0.00096
P3 0.01669 -0.00967 -0.02443
P4 0.00210 -0.00492 -0.00517
P5 0.01913 0.00825 0.02220
P6 -0.00765 0.01692 0.00842
Sb1 0.00609 -0.06949 -0.01922
Sb2 0.10134 0.04262 -0.01508

P1 moved by -0.01500 0.00002 -0.00001
O1 -0.27297 -0.07550 -0.23216
O2 -0.00082 0.00577 0.01328
O3 0.02053 -0.01189 -0.01840
O4 0.00847 0.00051 0.00095
O5 -0.00255 0.00089 0.00655
O6 0.00161 0.01534 0.00187
O7 0.00480 -0.00473 -0.00173
O8 0.00316 -0.01059 0.00517
O9 -0.00328 -0.01166 -0.02119
O10 -0.13133 0.02987 0.08312
O11 0.00935 0.00024 -0.00188
O12 -0.30025 0.28368 -0.14619
O13 0.00745 0.00510 -0.00156
O14 -0.00684 -0.00530 -0.00521
O15 -0.15689 -0.12484 0.04645
O16 0.00557 0.00787 -0.00676
O17 0.02026 0.00511 0.02044
O18 0.01264 -0.00190 0.00086
O19 0.01218 0.00182 -0.00157
O20 0.00690 0.00054 -0.00096
O21 -0.00042 -0.00524 -0.00494
O22 -0.01363 -0.00670 0.00780
O23 0.00029 -0.00569 0.00018
O24 -0.00290 0.00168 0.00238
Mg1 0.00101 0.01160 -0.02552
Mg2 -0.03953 0.02171 -0.00740
Mg3 0.00555 -0.00547 0.01217
Mg4 -0.00427 -0.03715 -0.00719
P1 0.96402 -0.11784 0.24617
P2 -0.00966 0.01670 -0.00350
P3 -0.01420 0.00890 0.02340
P4 -0.00455 0.00587 0.00652
P5 -0.01841 -0.01173 -0.01795
P6 0.00643 -0.01268 -0.00768
Sb1 -0.00653 0.06790 0.02096
Sb2 -0.10121 -0.04220 0.01349

P1 moved by -0.00719 0.01317 0.00002
O1 -0.06948 0.07209 -0.04126
O2 0.00069 -0.00076 -0.00110
O3 0.00328 0.00991 -0.00481
O4 0.00634 0.00090 -0.00415
O5 0.00169 -0.00157 0.01536
O6 -0.00381 -0.01133 -0.00616
O7 0.00534 -0.00651 0.00332
O8 0.01002 -0.01703 0.00595
O9 -0.00341 -0.01106 -0.01649
O10 -0.10782 0.11309 0.09585
O11 -0.00137 -0.00120 -0.00412
O12 -0.39168 0.54351 -0.24095
O13 0.00367 -0.00364 0.00100
O14 0.00015 -0.00109 0.00503
O15 0.01958 0.17793 -0.04621
O16 0.00137 -0.00040 0.01187
O17 0.00424 0.01086 -0.00371
O18 0.00602 -0.00541 0.00335
O19 0.00792 -0.00054 -0.00159
O20 -0.00337 0.00064 -0.00101
O21 0.00683 -0.01875 -0.00653
O22 -0.01028 -0.01705 -0.00068
O23 0.00666 -0.00536 0.00146
O24 -0.00731 -0.00447 0.00171
Mg1 -0.00150 -0.00312 -0.00415
Mg2 -0.05353 0.01783 -0.00688
Mg3 0.00791 -0.01019 0.00507
Mg4 0.01163 0.00107 0.01562
P1 0.57838 -0.96339 0.19986
P2 -0.02243 0.03147 -0.01049
P3 0.00412 0.00844 0.01143
P4 -0.01096 0.00859 -0.01882
P5 -0.01240 0.00062 0.00131
P6 0.01587 0.01963 0.00014
Sb1 -0.02686 0.07674 0.03858
Sb2 0.02450 -0.01043 0.00218

P1 moved by 0.00719 -0.01317 -0.00002
O1 0.06334 -0.07442 0.03697
O2 -0.00281 0.00070 0.00166
O3 -0.00523 -0.01374 0.00847
O4 -0.00884 0.00083 0.00382
O5 0.00092 0.00066 -0.01511
O6 0.00598 0.01642 -0.00041
O7 -0.00332 0.01052 -0.00707
O8 -0.00859 0.02083 -0.00543
O9 0.00145 0.00325 0.01644
O10 0.11180 -0.12176 -0.09917
O11 0.00136 0.00077 0.00410
O12 0.35126 -0.49479 0.21241
O13 -0.00058 0.00219 -0.00065
O14 -0.00016 0.00145 -0.00502
O15 -0.02377 -0.17835 0.04728
O16 0.00046 0.00809 -0.01196
O17 -0.00566 -0.01459 0.00339
O18 -0.00557 0.00315 -0.00305
O19 -0.00838 0.00268 0.00133
O20 0.00082 0.00024 0.00077
O21 -0.00432 0.01686 0.00675
O22 0.01016 0.01488 0.00126
O23 -0.00454 0.00542 -0.00212
O24 0.00974 0.00611 -0.00175
Mg1 0.00141 0.00322 0.00423
Mg2 0.05304 -0.01770 0.00659
Mg3 -0.00524 0.02354 -0.01052
Mg4 -0.01414 -0.01443 -0.00998
P1 -0.53805 0.91933 -0.15892
P2 0.02169 -0.02813 0.00603
P3 -0.00166 -0.00928 -0.01263
P4 0.00846 -0.00760 0.02019
P5 0.01322 -0.00390 0.00317
P6 -0.01693 -0.01573 0.00067
Sb1 0.02665 -0.07847 -0.03756
Sb2 -0.02395 0.01175 -0.00416

P1 moved by -0.00021 -0.00717 0.01317
O1 0.17676 0.02623 0.28224
O2 0.00322 -0.00279 -0.01157
O3 0.00468 -0.01721 -0.00151
O4 0.00791 0.00074 -0.00234
O5 -0.00610 0.01085 -0.01681
O6 0.00314 0.02058 0.01075
O7 0.00305 0.00501 -0.01254
O8 0.00119 0.00268 0.01598
O9 -0.00675 -0.00902 -0.02031
O10 -0.05665 -0.02135 0.13587
O11 -0.00607 -0.00145 -0.00514
O12 0.23632 -0.35958 0.22818
O13 -0.00089 0.00022 0.00497
O14 0.00699 0.00993 -0.01739
O15 -0.08953 -0.20171 0.11642
O16 0.00106 0.00993 -0.01538
O17 0.00698 -0.01119 0.01664
O18 0.00060 0.00230 0.00329
O19 0.01711 0.00179 -0.00767
O20 -0.00830 -0.00181 -0.00632
O21 0.00609 0.00405 0.00941
O22 -0.01315 -0.00817 0.00903
O23 -0.00468 0.01063 -0.00268
O24 0.00539 0.00767 -0.00256
Mg1 0.01287 -0.00575 0.03730
Mg2 0.03093 -0.00493 -0.00184
Mg3 -0.01013 0.00007 0.02901
Mg4 -0.00207 0.01116 0.00822
P1 -0.24798 0.53474 -0.81932
P2 0.00424 -0.02072 -0.02069
P3 0.01309 0.00474 0.02110
P4 0.00029 -0.02015 0.03522
P5 -0.01831 -0.01023 0.00976
P6 -0.00038 -0.00800 -0.02215
Sb1 0.00082 0.05014 0.01949
Sb2 -0.07173 -0.00943 -0.00666

P1 moved by 0.00021 0.00717 -0.01317
O1 -0.16923 -0.02128 -0.27453
O2 -0.00530 0.00268 0.01207
O3 -0.00678 0.01337 0.00537
O4 -0.01046 0.00101 0.00201
O5 0.00886 -0.01180 0.01721
O6 -0.00095 -0.01565 -0.01746
O7 -0.00086 -0.00112 0.00868
O8 0.00020 0.00114 -0.01551
O9 0.00479 0.00126 0.02033
O10 0.05807 0.01276 -0.13346
O11 0.00602 0.00101 0.00521
O12 -0.26025 0.38475 -0.23503
O13 0.00392 -0.00170 -0.00468
O14 -0.00681 -0.00945 0.01721
O15 0.07950 0.19068 -0.11416
O16 0.00097 -0.00220 0.01550
O17 -0.00842 0.00752 -0.01714
O18 -0.00004 -0.00450 -0.00296
O19 -0.01742 0.00034 0.00730
O20 0.00576 0.00274 0.00615
O21 -0.00366 -0.00567 -0.00907
O22 0.01297 0.00598 -0.00847
O23 0.00660 -0.01039 0.00219
O24 -0.00309 -0.00618 0.00244
Mg1 -0.01254 0.00583 -0.03687
Mg2 -0.03114 0.00496 0.00198
Mg3 0.01311 0.01326 -0.03493
Mg4 -0.00065 -0.02458 -0.00281
P1 0.26650 -0.55212 0.81882
P2 -0.00480 0.02382 0.01595
P3 -0.01059 -0.00564 -0.02255
P4 -0.00328 0.02104 -0.03391
P5 0.01908 0.00687 -0.00513
P6 -0.00057 0.01214 0.02327
Sb1 -0.00121 -0.05150 -0.01757
Sb2 0.07170 0.01063 0.00454

P2 moved by 0.01500 -0.00002 0.00001
O1 -0.00174 0.01027 0.00005
O2 -0.00192 0.00522 -0.00436
O3 -0.00125 -0.01251 -0.00268
O4 0.00584 -0.00172 -0.00370
O5 -0.00851 0.00089 -0.00176
O6 -0.01964 0.01233 0.01639
O7 0.00391 -0.00827 -0.02251
O8 0.12660 0.03108 0.07492
O9 0.00019 -0.00675 -0.00275
O10 -0.00244 0.00762 0.00538
O11 0.00565 -0.00411 -0.00658
O12 -0.00226 0.00736 0.00583
O13 -0.00683 -0.00204 0.00150
O14 -0.00818 0.00051 -0.00193
O15 -0.01203 0.00280 0.00008
O16 -0.02019 -0.00312 -0.02147
O17 -0.00340 -0.00552 0.00855
O18 0.15831 0.12384 -0.05585
O19 0.01665 0.01404 -0.00039
O20 -0.00713 -0.00774 0.00106
O21 0.29908 -0.30322 0.09315
O22 -0.01393 -0.00498 0.00126
O23 0.27337 -0.10954 -0.21853
O24 0.00116 0.00632 0.01350
Mg1 0.00208 -0.02888 -0.00932
Mg2 -0.00025 0.02526 0.00164
Mg3 0.00112 0.01758 -0.02770
Mg4 0.03406 -0.02672 0.00993
P1 0.00978 -0.02205 -0.00610
P2 -0.95566 0.25446 0.10037
P3 -0.00361 0.02018 0.00861
P4 0.01384 0.00855 0.02597
P5 -0.00426 -0.01035 0.00056
P6 0.01832 -0.00233 -0.02308
Sb1 0.00034 -0.03065 0.05770
Sb2 0.10297 0.04217 -0.01773

P2 moved by -0.01500 0.00002 -0.00001
O1 -0.00070 -0.01194 -0.00004
O2 -0.00012 -0.00530 0.00486
O3 -0.00079 0.00869 0.00650
O4 -0.00830 0.00344 0.00344
O5 0.01112 -0.00179 0.00191
O6 0.02181 -0.00713 -0.02275
O7 -0.00175 0.01198 0.01847
O8 -0.12904 -0.02935 -0.08250
O9 -0.00214 -0.00103 0.00297
O10 0.00013 -0.01276 0.00123
O11 -0.00564 0.00376 0.00658
O12 -0.00076 -0.00591 -0.00619
O13 0.00988 0.00058 -0.00107
O14 0.00817 -0.00018 0.00184
O15 0.01212 -0.00079 -0.00056
O16 0.02199 0.01074 0.02118
O17 0.00209 0.00179 -0.00894
O18 -0.15264 -0.11581 0.05152
O19 -0.01709 -0.01187 0.00008
O20 0.00455 0.00880 -0.00137
O21 -0.29027 0.28278 -0.08691
O22 0.01363 0.00279 -0.00066
O23 -0.28066 0.11795 0.23559
O24 0.00129 -0.00465 -0.01338
Mg1 -0.00200 0.02894 0.00942
Mg2 0.00032 -0.02534 -0.00168
Mg3 0.00171 -0.00422 0.02229
Mg4 -0.03656 0.01296 -0.00424
P1 -0.00866 0.01824 0.00518
P2 0.95550 -0.24940 -0.11543
P3 0.00628 -0.02135 -0.00991
P4 -0.01633 -0.00747 -0.02424
P5 0.00502 0.00711 0.00398
P6 -0.01925 0.00629 0.02353
Sb1 -0.00075 0.02924 -0.05599
Sb2 -0.10215 -0.03980 0.01533

P2 moved by -0.00719 0.01317 0.00002
O1 0.00697 -0.01976 0.00227
O2 0.00213 -0.00522 0.01020
O3 -0.00725 -0.01589 0.00001
O4 -0.00352 0.00244 0.01107
O5 0.00778 -0.00175 -0.00385
O6 0.00429 0.01519 -0.00812
O7 0.00201 0.00131 -0.00124
O8 -0.03990 0.07214 -0.02047
O9 -0.00653 -0.00651 0.00072
O10 0.00244 -0.00401 0.00483
O11 -0.00747 -0.01053 -0.00225
O12 0.00343 -0.01598 -0.00601
O13 0.00089 -0.00064 0.00037
O14 0.00588 -0.00199 -0.00036
O15 0.00532 -0.00408 0.00266
O16 0.00443 0.01544 -0.00375
O17 -0.00096 -0.00658 0.01378
O18 0.01839 0.17079 -0.05283
O19 -0.00017 0.00041 0.00476
O20 0.00157 -0.00046 0.00101
O21 -0.37225 0.54513 -0.15142
O22 -0.00439 -0.00259 -0.00313
O23 -0.23917 0.18979 0.22488
O24 0.00004 -0.00433 -0.01049
Mg1 -0.01259 0.03110 0.01819
Mg2 0.01346 0.00547 0.01269
Mg3 0.00504 -0.00747 0.01300
Mg4 -0.05147 0.01170 -0.00460
P1 -0.01726 0.03012 -0.00808
P2 0.65983 -1.00002 -0.02075
P3 0.01539 0.01241 -0.00203
P4 -0.01058 0.00507 -0.00003
P5 -0.00502 0.00161 -0.02112
P6 -0.00063 0.01115 0.00696
Sb1 -0.00557 -0.00286 -0.00960
Sb2 0.02544 -0.01060 0.00272

P2 moved by 0.00719 -0.01317 -0.00002
O1 -0.00933 0.01796 -0.00220
O2 -0.00417 0.00509 -0.00970
O3 0.00526 0.01216 0.00381
O4 0.00102 -0.00071 -0.01139
O5 -0.00520 0.00087 0.00409
O6 -0.00215 -0.01004 0.00169
O7 0.00014 0.00247 -0.00273
O8 0.04303 -0.06805 0.02311
O9 0.00461 -0.00130 -0.00051
O10 -0.00475 -0.00105 0.00189
O11 0.00737 0.01006 0.00223
O12 -0.00647 0.01762 0.00577
O13 0.00208 -0.00087 0.00000
O14 -0.00576 0.00241 0.00026
O15 -0.00513 0.00630 -0.00320
O16 -0.00254 -0.00774 0.00352
O17 -0.00037 0.00291 -0.01423
O18 -0.01403 -0.17095 0.05145
O19 -0.00029 0.00186 -0.00512
O20 -0.00422 0.00127 -0.00123
O21 0.41567 -0.60287 0.17333
O22 0.00413 0.00043 0.00368
O23 0.23061 -0.18754 -0.20980
O24 0.00239 0.00598 0.01049
Mg1 0.01250 -0.03076 -0.01769
Mg2 -0.01365 -0.00547 -0.01281
Mg3 -0.00232 0.02084 -0.01853
Mg4 0.04923 -0.02523 0.01038
P1 0.01815 -0.03424 0.00699
P2 -0.69675 1.05483 -0.02200
P3 -0.01281 -0.01317 0.00067
P4 0.00798 -0.00420 0.00155
P5 0.00583 -0.00494 0.02566
P6 -0.00025 -0.00713 -0.00631
Sb1 0.00528 0.00112 0.01156
Sb2 -0.02507 0.01207 -0.00468

P2 moved by -0.00021 -0.00717 0.01317
O1 -0.00357 0.00608 0.01026
O2 -0.00059 0.00438 -0.01185
O3 0.00200 0.01591 0.01306
O4 -0.01031 0.01311 -0.01840
O5 0.01181 -0.00245 -0.00265
O6 0.00545 -0.01229 -0.00530
O7 0.00557 -0.00346 -0.01785
O8 0.07017 -0.00990 0.16019
O9 -0.00026 0.00309 -0.00859
O10 -0.00731 0.00928 0.00063
O11 -0.00626 0.00019 0.00601
O12 0.00056 0.00661 0.00792
O13 -0.00621 -0.00436 -0.00457
O14 0.00998 -0.00110 -0.00573
O15 -0.00006 0.00306 0.00343
O16 0.00774 -0.00529 0.01428
O17 -0.00133 0.00458 -0.01663
O18 -0.09289 -0.20158 0.13061
O19 0.00803 0.01447 -0.01777
O20 -0.00147 0.00554 0.00208
O21 0.21303 -0.35637 0.16922
O22 -0.00792 -0.00230 -0.00460
O23 -0.14948 0.03168 0.24518
O24 -0.00306 -0.00473 -0.01473
Mg1 -0.00072 0.02378 0.00816
Mg2 -0.00315 0.01684 -0.00166
Mg3 -0.01546 0.00005 0.04173
Mg4 0.03019 -0.01484 0.00298
P1 0.00864 -0.02155 -0.01712
P2 -0.01723 0.54628 -0.79902
P3 0.00296 -0.01636 -0.01164
P4 -0.02060 0.00003 0.01160
P5 0.00331 -0.02537 0.03705
P6 0.01210 0.00693 0.01570
Sb1 0.02424 -0.02123 0.08592
Sb2 -0.06787 -0.00872 -0.00792

P2 moved by 0.00021 0.00717 -0.01317
O1 0.00118 -0.00779 -0.01031
O2 -0.00162 -0.00440 0.01241
O3 -0.00403 -0.01954 -0.00916
O4 0.00763 -0.01127 0.01791
O5 -0.00919 0.00153 0.00290
O6 -0.00317 0.01747 -0.00132
O7 -0.00346 0.00733 0.01399
O8 -0.07536 0.01007 -0.16839
O9 -0.00154 -0.01075 0.00884
O10 0.00519 -0.01454 0.00587
O11 0.00628 -0.00058 -0.00599
O12 -0.00356 -0.00519 -0.00833
O13 0.00923 0.00282 0.00490
O14 -0.01004 0.00155 0.00576
O15 0.00009 -0.00089 -0.00402
O16 -0.00585 0.01295 -0.01435
O17 -0.00021 -0.00830 0.01600
O18 0.10483 0.21393 -0.13448
O19 -0.00856 -0.01227 0.01756
O20 -0.00108 -0.00467 -0.00225
O21 -0.19505 0.33578 -0.16790
O22 0.00776 0.00019 0.00507
O23 0.14355 -0.02535 -0.23985
O24 0.00549 0.00631 0.01468
Mg1 0.00071 -0.02382 -0.00821
Mg2 0.00319 -0.01677 0.00173
Mg3 0.01781 0.01343 -0.04680
Mg4 -0.03270 0.00142 0.00239
P1 -0.00781 0.01768 0.01652
P2 0.00427 -0.54150 0.80083
P3 -0.00051 0.01530 0.01005
P4 0.01814 0.00097 -0.01030
P5 -0.00206 0.02203 -0.03244
P6 -0.01307 -0.00286 -0.01484
Sb1 -0.02537 0.01948 -0.08454
Sb2 0.06889 0.01028 0.00610

P3 moved by 0.01500 -0.00002 0.00001
O1 -0.01895 -0.00838 -0.01738
O2 -0.01848 0.00651 0.01775
O3 0.15329 -0.02946 -0.10221
O4 -0.00829 -0.00066 0.00174
O5 0.00028 0.00808 0.00450
O6 -0.00104 0.00913 -0.00534
O7 0.00389 0.01032 -0.00057
O8 0.00317 0.00236 -0.00269
O9 0.15896 0.05166 0.09960
O10 0.00168 -0.01242 -0.01569
O11 0.26238 0.25286 -0.10295
O12 -0.01001 0.00056 -0.00182
O13 0.00503 -0.00142 -0.00694
O14 -0.00875 0.00868 -0.00288
O15 -0.01108 0.00071 0.00109
O16 0.00267 0.01378 -0.00461
O17 0.00208 0.00457 0.01988
O18 0.01120 0.00207 -0.00829
O19 -0.01266 -0.00245 0.00014
O20 0.22742 -0.23621 0.09664
O21 -0.00311 -0.00633 0.00079
O22 0.01335 0.01092 0.00229
O23 0.00255 -0.00646 -0.00303
O24 -0.00232 -0.00119 0.00471
Mg1 0.04374 0.01844 -0.00724
Mg2 -0.00397 0.01178 -0.01371
Mg3 0.00135 0.02792 -0.00263
Mg4 0.04045 -0.02842 0.01049
P1 0.01588 0.00955 0.01952
P2 -0.00542 0.01506 0.00688
P3 -0.85873 -0.00464 -0.00554
P4 0.00182 -0.02034 0.00189
P5 0.01543 -0.00387 -0.02058
P6 0.00286 -0.00727 -0.00252
Sb1 -0.00641 -0.03173 0.05402
Sb2 -0.00026 -0.06371 -0.01532

P3 moved by -0.01500 0.00002 -0.00001
O1 0.01672 0.00688 0.01770
O2 0.01661 -0.00670 -0.01751
O3 -0.14973 0.02157 0.09679
O4 0.00583 0.00231 -0.00211
O5 0.00231 -0.00891 -0.00427
O6 0.00324 -0.00386 -0.00116
O7 -0.00170 -0.00651 -0.00321
O8 -0.00171 0.00143 0.00299
O9 -0.15508 -0.05561 -0.08979
O10 -0.00399 0.00736 0.02246
O11 -0.26628 -0.26867 0.10925
O12 0.00701 0.00096 0.00155
O13 -0.00202 -0.00009 0.00728
O14 0.00876 -0.00809 0.00278
O15 0.01137 0.00151 -0.00163
O16 -0.00067 -0.00610 0.00449
O17 -0.00356 -0.00839 -0.02050
O18 -0.01075 -0.00433 0.00855
O19 0.01233 0.00465 -0.00048
O20 -0.23173 0.24967 -0.10197
O21 0.00563 0.00446 -0.00043
O22 -0.01352 -0.01305 -0.00168
O23 -0.00043 0.00655 0.00249
O24 0.00470 0.00284 -0.00475
Mg1 -0.04407 -0.01889 0.00743
Mg2 0.00388 -0.01177 0.01364
Mg3 0.00130 -0.01450 -0.00287
Mg4 -0.04353 0.01553 -0.00516
P1 -0.01501 -0.01382 -0.02067
P2 0.00450 -0.01159 -0.01144
P3 0.85624 0.00680 0.00253
P4 -0.00453 0.02106 -0.00044
P5 -0.01478 0.00072 0.02552
P6 -0.00378 0.01128 0.00328
Sb1 0.00582 0.03031 -0.05190
Sb2 0.00063 0.06499 0.01327

P3 moved by -0.00719 0.01317 0.00002
O1 0.00739 0.01068 0.00370
O2 0.00767 0.00442 -0.01193
O3 -0.09757 0.09885 0.06871
O4 -0.00050 0.00000 -0.00121
O5 0.00756 -0.01847 -0.00435
O6 0.00531 -0.00596 0.00014
O7 0.00484 0.00095 0.00211
O8 -0.00440 -0.00164 0.00251
O9 -0.03485 0.07049 -0.02108
O10 0.00054 -0.00322 0.00345
O11 0.09814 0.31129 -0.09815
O12 0.00763 0.00034 -0.00367
O13 0.00090 -0.00161 0.01441
O14 0.00615 -0.00756 0.00550
O15 0.00883 0.00047 -0.00228
O16 0.00961 -0.01368 0.00474
O17 -0.00429 -0.00933 -0.01884
O18 -0.01029 -0.01704 -0.00074
O19 -0.00505 0.00000 -0.00475
O20 -0.34537 0.60739 -0.22506
O21 0.00243 -0.00296 0.00192
O22 0.00017 -0.00261 0.00658
O23 -0.00817 -0.01046 0.00154
O24 0.00205 -0.00189 0.00605
Mg1 0.01076 -0.00449 0.00059
Mg2 0.00646 -0.01692 0.00976
Mg3 0.01279 0.01180 0.00851
Mg4 -0.05329 0.00947 -0.00420
P1 -0.01506 -0.00322 -0.00259
P2 0.02022 0.01793 -0.00985
P3 0.42469 -1.14830 0.25145
P4 -0.02087 0.03194 -0.01249
P5 0.00018 0.00797 0.01769
P6 -0.00681 0.01200 -0.01581
Sb1 -0.00879 -0.00721 -0.01578
Sb2 -0.02901 0.08058 0.04340

P3 moved by 0.00719 -0.01317 -0.00002
O1 -0.00980 -0.01225 -0.00360
O2 -0.00961 -0.00447 0.01230
O3 0.10113 -0.10491 -0.07278
O4 -0.00195 0.00174 0.00089
O5 -0.00493 0.01742 0.00447
O6 -0.00312 0.01126 -0.00663
O7 -0.00271 0.00279 -0.00604
O8 0.00582 0.00543 -0.00218
O9 0.03110 -0.07867 0.01901
O10 -0.00286 -0.00190 0.00324
O11 -0.10720 -0.31672 0.10211
O12 -0.01067 0.00118 0.00328
O13 0.00216 0.00008 -0.01399
O14 -0.00626 0.00795 -0.00555
O15 -0.00866 0.00163 0.00176
O16 -0.00771 0.02144 -0.00476
O17 0.00283 0.00552 0.01830
O18 0.01079 0.01484 0.00108
O19 0.00468 0.00217 0.00446
O20 0.31070 -0.55115 0.19813
O21 0.00011 0.00129 -0.00162
O22 -0.00032 0.00035 -0.00595
O23 0.01021 0.01051 -0.00204
O24 0.00034 0.00348 -0.00607
Mg1 -0.01077 0.00451 -0.00060
Mg2 -0.00647 0.01688 -0.00973
Mg3 -0.00991 0.00158 -0.01389
Mg4 0.04996 -0.02272 0.00946
P1 0.01611 -0.00082 0.00170
P2 -0.02105 -0.01480 0.00525
P3 -0.38456 1.09981 -0.21896
P4 0.01839 -0.03099 0.01405
P5 0.00049 -0.01120 -0.01297
P6 0.00583 -0.00788 0.01657
Sb1 0.00815 0.00618 0.01769
Sb2 0.02977 -0.07957 -0.04638

P3 moved by -0.00021 -0.00717 0.01317
O1 -0.00094 -0.00894 0.00220
O2 -0.00140 -0.00928 0.00206
O3 -0.07059 -0.03992 0.13420
O4 -0.01048 -0.00188 -0.00571
O5 0.00261 0.00659 0.00822
O6 0.00261 0.00575 -0.01266
O7 -0.00744 0.01436 -0.00592
O8 -0.00021 0.00626 -0.00954
O9 0.06001 -0.02273 0.12873
O10 0.00448 -0.00965 -0.01540
O11 -0.23181 -0.40761 0.21714
O12 0.00504 0.00091 -0.00438
O13 -0.00520 0.01108 -0.01682
O14 -0.00115 0.00467 0.00545
O15 0.01718 0.00018 -0.00870
O16 -0.00070 0.00621 0.01537
O17 -0.00753 -0.00699 -0.02135
O18 -0.01116 -0.00528 0.00882
O19 -0.00968 -0.00154 -0.00480
O20 0.19463 -0.39935 0.21359
O21 0.00035 0.00172 0.00197
O22 0.00984 0.01268 -0.01873
O23 0.00487 0.00962 0.00722
O24 0.00106 0.00609 -0.01071
Mg1 -0.03062 -0.00596 -0.00409
Mg2 -0.01208 -0.00754 0.03256
Mg3 -0.00216 0.02369 -0.00490
Mg4 0.02762 -0.01097 -0.00087
P1 -0.01631 -0.00407 0.01707
P2 -0.00206 -0.00776 -0.00962
P3 0.02749 0.84752 -0.78101
P4 0.00968 -0.02372 -0.01704
P5 0.01839 0.00500 0.01766
P6 -0.00337 -0.02321 0.03234
Sb1 0.03252 -0.01728 0.09884
Sb2 0.00649 0.05136 0.00880

P3 moved by 0.00021 0.00717 -0.01317
O1 -0.00149 0.00736 -0.00222
O2 -0.00069 0.00917 -0.00149
O3 0.07306 0.03331 -0.13483
O4 0.00799 0.00365 0.00544
O5 -0.00006 -0.00740 -0.00797
O6 -0.00027 -0.00057 0.00606
O7 0.00939 -0.01047 0.00219
O8 0.00152 -0.00259 0.00981
O9 -0.05698 0.01777 -0.12341
O10 -0.00676 0.00444 0.02201
O11 0.21301 0.38178 -0.21235
O12 -0.00812 0.00064 0.00399
O13 0.00840 -0.01268 0.01736
O14 0.00111 -0.00430 -0.00544
O15 -0.01690 0.00191 0.00808
O16 0.00259 0.00158 -0.01546
O17 0.00607 0.00325 0.02089
O18 0.01162 0.00301 -0.00858
O19 0.00922 0.00367 0.00460
O20 -0.21479 0.42710 -0.21906
O21 0.00211 -0.00344 -0.00171
O22 -0.00994 -0.01485 0.01922
O23 -0.00282 -0.00965 -0.00781
O24 0.00150 -0.00444 0.01077
Mg1 0.03048 0.00596 0.00395
Mg2 0.01239 0.00746 -0.03297
Mg3 0.00483 -0.01040 -0.00067
Mg4 -0.03051 -0.00242 0.00655
P1 0.01729 -0.00002 -0.01779
P2 0.00139 0.01119 0.00527
P3 0.00127 -0.85000 0.77898
P4 -0.01201 0.02456 0.01824
P5 -0.01762 -0.00829 -0.01319
P6 0.00195 0.02733 -0.03156
Sb1 -0.03217 0.01626 -0.09619
Sb2 -0.00606 -0.04988 -0.01071

Sb1 moved by 0.01500 -0.00002 0.00001
O1 -0.00224 0.00193 0.00663
O2 -0.02867 -0.00369 0.01800
O3 0.00254 -0.00543 -0.00489
O4 -0.00314 -0.02797 0.00856
O5 -0.00095 0.00524 -0.00352
O6 -0.02657 0.00627 0.01852
O7 0.02678 -0.00278 -0.00949
O8 0.02677 0.00213 0.01126
O9 0.02619 -0.00274 0.01073
O10 0.02323 -0.01229 -0.00491
O11 -0.00102 0.00124 -0.01473
O12 -0.00503 0.00613 -0.00296
O13 0.00010 -0.02885 0.01005
O14 -0.00113 0.01334 0.00890
O15 -0.00571 0.00944 0.00769
O16 0.00220 0.00653 0.00696
O17 -0.02797 -0.01525 -0.01938
O18 -0.00550 -0.00224 -0.01084
O19 0.21796 0.00883 0.00147
O20 0.00019 0.00332 0.00212
O21 0.00149 0.00085 0.00212
O22 0.18985 0.00135 -0.00507
O23 0.00314 -0.00265 -0.00617
O24 -0.02558 -0.01514 -0.01101
Mg1 0.01541 -0.00318 0.00110
Mg2 -0.01375 0.00144 0.00316
Mg3 -0.01068 0.00831 0.00173
Mg4 0.00452 -0.00636 -0.00614
P1 0.00717 -0.02907 -0.01413
P2 -0.00011 -0.00442 0.02277
P3 -0.00451 -0.01333 0.02919
P4 -0.00195 -0.03333 -0.01042
P5 0.10374 0.08346 -0.02782
P6 0.10014 0.08480 -0.03434
Sb1 -0.61918 -0.02889 0.01319
Sb2 0.03226 -0.00697 0.00166

Sb1 moved by -0.01500 0.00002 -0.00001
O1 -0.00021 -0.00350 -0.00643
O2 0.02658 0.00360 -0.01747
O3 -0.00463 0.00138 0.00851
O4 0.00061 0.02943 -0.00872
O5 0.00363 -0.00616 0.00369
O6 0.02882 -0.00106 -0.02505
O7 -0.02485 0.00737 0.00593
O8 -0.02552 0.00192 -0.01143
O9 -0.02792 -0.00540 -0.00979
O10 -0.02526 0.00638 0.01122
O11 0.00085 -0.00177 0.01497
O12 0.00188 -0.00459 0.00264
O13 0.00297 0.02761 -0.00983
O14 0.00129 -0.01270 -0.00885
O15 0.00561 -0.00753 -0.00829
O16 -0.00030 0.00122 -0.00735
O17 0.02654 0.01150 0.01904
O18 0.00622 0.00020 0.01092
O19 -0.19599 -0.00268 -0.00290
O20 -0.00293 -0.00244 -0.00244
O21 0.00118 -0.00256 -0.00174
O22 -0.21195 -0.00740 0.00768
O23 -0.00101 0.00283 0.00579
O24 0.02802 0.01679 0.01098
Mg1 -0.01541 0.00312 -0.00125
Mg2 0.01391 -0.00110 -0.00324
Mg3 0.01324 0.00477 -0.00722
Mg4 -0.00723 -0.00703 0.01164
P1 -0.00556 0.02509 0.01296
P2 -0.00131 0.00738 -0.02751
P3 0.00764 0.01270 -0.03028
P4 -0.00114 0.03424 0.01221
P5 -0.10152 -0.08627 0.03218
P6 -0.10254 -0.08119 0.03534
Sb1 0.61811 0.02740 -0.01259
Sb2 -0.03181 0.00849 -0.00331

Sb1 moved by -0.00719 0.01317 0.00002
O1 0.00056 -0.01280 -0.02549
O2 0.00829 0.00289 -0.00592
O3 -0.00130 0.00509 0.01311
O4 -0.01554 0.00794 -0.00086
O5 0.02448 -0.02644 -0.00008
O6 0.01111 0.00310 -0.01154
O7 -0.00113 0.10818 0.01166
O8 -0.00535 0.05120 -0.03032
O9 -0.00660 0.05073 -0.04211
O10 -0.00910 0.12153 0.02728
O11 0.00495 0.01173 0.00367
O12 0.02448 -0.02489 -0.00005
O13 -0.01274 0.00682 -0.00083
O14 0.01912 0.00002 -0.02030
O15 0.02660 0.00877 -0.01817
O16 -0.00130 -0.00302 -0.02748
O17 0.01151 0.00368 0.00859
O18 0.00837 0.00953 0.00251
O19 -0.08095 0.01937 -0.00474
O20 0.00449 -0.00525 0.00557
O21 0.00841 -0.00713 0.00594
O22 -0.08016 0.01739 0.00000
O23 0.00135 0.00500 0.01424
O24 0.01128 0.00571 0.00437
Mg1 -0.01084 -0.00494 0.00449
Mg2 0.00516 0.04138 -0.02873
Mg3 0.00564 0.04449 -0.03049
Mg4 -0.00461 0.00205 0.00705
P1 -0.06277 0.05599 0.08044
P2 -0.02694 -0.01183 -0.04379
P3 -0.02290 -0.01573 -0.04351
P4 -0.05752 0.06537 0.08221
P5 -0.01300 -0.03424 0.01229
P6 -0.01173 -0.02829 0.01261
Sb1 0.27078 -0.46375 0.02821
Sb2 -0.02208 -0.00964 0.01017

Sb1 moved by 0.00719 -0.01317 -0.00002
O1 -0.00307 0.01108 0.02548
O2 -0.01028 -0.00292 0.00636
O3 -0.00071 -0.00908 -0.00945
O4 0.01293 -0.00611 0.00057
O5 -0.02168 0.02544 0.00040
O6 -0.00896 0.00215 0.00513
O7 0.00407 -0.11614 -0.02012
O8 0.00685 -0.04798 0.03292
O9 0.00476 -0.05802 0.03996
O10 0.00553 -0.11434 -0.01543
O11 -0.00499 -0.01215 -0.00371
O12 -0.02772 0.02651 -0.00042
O13 0.01589 -0.00843 0.00119
O14 -0.01929 0.00038 0.02045
O15 -0.02630 -0.00657 0.01748
O16 0.00328 0.01086 0.02736
O17 -0.01276 -0.00733 -0.00881
O18 -0.00773 -0.01166 -0.00220
O19 0.08151 -0.01595 0.00442
O20 -0.00718 0.00619 -0.00585
O21 -0.00579 0.00538 -0.00560
O22 0.07903 -0.02072 0.00065
O23 0.00071 -0.00485 -0.01468
O24 -0.00900 -0.00422 -0.00444
Mg1 0.01099 0.00496 -0.00445
Mg2 -0.00541 -0.04187 0.02914
Mg3 -0.00271 -0.03068 0.02460
Mg4 0.00191 -0.01543 -0.00152
P1 0.06387 -0.05916 -0.08068
P2 0.02597 0.01501 0.03914
P3 0.02554 0.01478 0.04236
P4 0.05498 -0.06534 -0.08144
P5 0.01348 0.03049 -0.00766
P6 0.01101 0.03278 -0.01198
Sb1 -0.27094 0.46196 -0.02693
Sb2 0.02221 0.01100 -0.01223

Sb1 moved by -0.00021 -0.00717 0.01317
O1 -0.00511 0.00080 0.00147
O2 -0.00136 -0.00078 0.00168
O3 0.00500 -0.01649 -0.02894
O4 0.01101 0.00771 0.00199
O5 -0.00643 0.00741 0.00078
O6 0.00033 0.00129 -0.00206
O7 -0.00771 -0.02955 0.02868
O8 -0.00338 -0.07052 0.10500
O9 -0.00977 -0.08100 0.11467
O10 -0.00836 -0.03177 0.03087
O11 -0.02342 -0.01790 -0.01212
O12 -0.00929 0.01045 -0.00033
O13 0.01437 0.00628 0.00129
O14 0.00133 -0.01155 0.00010
O15 0.00332 -0.00517 -0.00125
O16 -0.00420 0.00261 -0.00154
O17 0.00481 -0.00046 0.00745
O18 -0.02933 -0.02282 -0.00433
O19 -0.01644 -0.01400 0.01705
O20 -0.01917 0.01308 -0.02386
O21 -0.01864 0.01073 -0.02227
O22 -0.02366 -0.01706 0.01711
O23 0.00390 -0.00813 -0.03353
O24 0.00707 0.00369 0.00664
Mg1 0.00320 0.00862 0.00167
Mg2 -0.00354 -0.05108 0.00152
Mg3 -0.00199 -0.03938 -0.00024
Mg4 0.00880 -0.01173 0.00949
P1 0.01577 0.00246 -0.00708
P2 0.06400 0.02688 0.10911
P3 0.06243 0.02009 0.11687
P4 0.01683 0.01232 -0.01022
P5 -0.03523 -0.01186 -0.00426
P6 -0.03474 -0.00761 -0.00476
Sb1 0.03384 0.29365 -0.42163
Sb2 0.00577 0.02078 0.00500

Sb1 moved by 0.00021 0.00717 -0.01317
O1 0.00268 -0.00241 -0.00130
O2 -0.00065 0.00077 -0.00128
O3 -0.00708 0.01259 0.03284
O4 -0.01371 -0.00589 -0.00243
O5 0.00919 -0.00844 -0.00063
O6 0.00183 0.00395 -0.00430
O7 0.00978 0.03421 -0.03246
O8 0.00722 0.06762 -0.09018
O9 0.00582 0.08081 -0.13060
O10 0.00617 0.02561 -0.02440
O11 0.02370 0.01762 0.01223
O12 0.00606 -0.00878 0.00004
O13 -0.01109 -0.00787 -0.00077
O14 -0.00132 0.01210 -0.00024
O15 -0.00331 0.00721 0.00081
O16 0.00607 0.00515 0.00120
O17 -0.00613 -0.00318 -0.00764
O18 0.02954 0.02049 0.00458
O19 0.01450 0.01584 -0.01706
O20 0.01650 -0.01220 0.02362
O21 0.02119 -0.01243 0.02258
O22 0.02469 0.01525 -0.01695
O23 -0.00183 0.00825 0.03289
O24 -0.00471 -0.00222 -0.00671
Mg1 -0.00329 -0.00856 -0.00157
Mg2 0.00354 0.05041 -0.00162
Mg3 0.00469 0.05332 -0.00516
Mg4 -0.01152 -0.00167 -0.00396
P1 -0.01445 -0.00661 0.00577
P2 -0.06439 -0.02402 -0.11247
P3 -0.06033 -0.02061 -0.11951
P4 -0.01962 -0.01121 0.01216
P5 0.03593 0.00804 0.00919
P6 0.03379 0.01215 0.00505
Sb1 -0.03432 -0.29573 0.42547
Sb2 -0.00511 -0.01952 -0.00719
```

### The stretched cell

Its vectors, as rows in Å, are:

```
 7.8517   0.0125  -0.0058
-3.7899   6.9888  -0.0116
-0.1413  -4.0306   7.3117
```

It returned this stress in GPa, positive in tension:

```
 0.9060  -0.0064   0.0017
-0.0064   0.8833   0.0049
 0.0017   0.0049   0.8927
```

So its pressure is -0.8923 GPa from the relaxed cell's -0.0016, at a volume +1.20% from it. The largest force left on an atom is 7.0 meV/Å. Its displaced cells returned these forces in eV/Å, with the shifts in Å:

```
at rest
O1 -0.00114 -0.00080 -0.00015
O2 -0.00094 0.00000 0.00029
O3 -0.00102 -0.00165 0.00192
O4 -0.00103 0.00029 -0.00028
O5 0.00109 0.00017 0.00015
O6 0.00115 0.00222 -0.00312
O7 0.00102 0.00165 -0.00192
O8 0.00071 0.00185 0.00033
O9 -0.00100 -0.00364 0.00000
O10 -0.00115 -0.00222 0.00312
O11 -0.00004 -0.00040 -0.00005
O12 -0.00115 0.00018 0.00004
O13 0.00115 -0.00018 -0.00004
O14 0.00004 0.00040 0.00005
O15 0.00027 0.00083 -0.00037
O16 0.00100 0.00364 0.00000
O17 -0.00071 -0.00185 -0.00033
O18 0.00000 -0.00090 0.00024
O19 0.00000 0.00090 -0.00024
O20 -0.00109 -0.00017 -0.00015
O21 0.00103 -0.00029 0.00028
O22 -0.00027 -0.00083 0.00037
O23 0.00094 0.00000 -0.00029
O24 0.00114 0.00080 0.00015
Mg1 0.00000 0.00000 0.00000
Mg2 0.00000 0.00000 0.00000
Mg3 0.00143 0.00626 -0.00268
Mg4 -0.00143 -0.00626 0.00268
P1 0.00028 -0.00110 -0.00056
P2 -0.00017 0.00065 -0.00240
P3 0.00117 0.00045 -0.00050
P4 -0.00117 -0.00045 0.00050
P5 0.00017 -0.00065 0.00240
P6 -0.00028 0.00110 0.00056
Sb1 -0.00024 -0.00065 0.00093
Sb2 0.00024 0.00065 -0.00093

O1 moved by 0.01500 0.00002 -0.00001
O1 -0.33415 -0.10005 -0.28179
O2 -0.00467 0.00245 0.00695
O3 0.00615 -0.00467 -0.00377
O4 -0.00089 0.00029 0.00064
O5 0.00080 0.00122 0.00344
O6 0.00189 0.00835 -0.00237
O7 0.00354 -0.00045 -0.00149
O8 0.00049 0.00028 -0.00111
O9 0.00292 -0.00286 0.00343
O10 -0.01204 -0.00397 -0.00270
O11 0.01370 -0.00029 0.00713
O12 0.02400 -0.00442 0.03636
O13 0.00362 0.00366 -0.00337
O14 0.00235 0.00358 -0.00487
O15 0.03645 0.03221 0.01318
O16 0.00331 0.00505 -0.00024
O17 0.00430 -0.00023 0.00414
O18 0.00437 -0.00599 -0.00020
O19 -0.00049 0.00036 0.00059
O20 0.01254 0.00406 0.00527
O21 0.00231 -0.00635 -0.00064
O22 -0.00057 0.00160 0.00221
O23 0.00101 -0.00426 -0.00028
O24 -0.00053 0.00058 0.00114
Mg1 0.00983 0.00373 -0.00477
Mg2 -0.01221 0.00285 0.00114
Mg3 0.00335 0.00577 -0.00466
Mg4 0.00751 -0.01202 0.00198
P1 0.26720 0.07070 0.22644
P2 -0.00076 0.00937 -0.00007
P3 -0.01674 0.00051 -0.00040
P4 -0.00458 -0.00136 -0.00020
P5 0.00010 -0.00200 -0.00325
P6 0.00330 -0.00594 0.00101
Sb1 -0.00113 0.00083 -0.00260
Sb2 -0.02631 -0.00257 0.00373

O1 moved by -0.01500 -0.00002 0.00001
O1 0.34145 0.10540 0.30036
O2 0.00276 -0.00247 -0.00643
O3 -0.00821 0.00140 0.00766
O4 -0.00120 0.00028 -0.00122
O5 0.00139 -0.00088 -0.00316
O6 0.00040 -0.00400 -0.00390
O7 -0.00149 0.00378 -0.00237
O8 0.00095 0.00344 0.00178
O9 -0.00489 -0.00438 -0.00336
O10 0.00983 -0.00020 0.00935
O11 -0.01365 -0.00056 -0.00707
O12 -0.02684 0.00518 -0.03750
O13 -0.00129 -0.00398 0.00325
O14 -0.00225 -0.00278 0.00502
O15 -0.03665 -0.03163 -0.01437
O16 -0.00131 0.00221 0.00028
O17 -0.00577 -0.00348 -0.00487
O18 -0.00434 0.00408 0.00068
O19 0.00047 0.00143 -0.00106
O20 -0.01458 -0.00427 -0.00548
O21 -0.00022 0.00577 0.00122
O22 0.00005 -0.00322 -0.00150
O23 0.00085 0.00429 -0.00029
O24 0.00279 0.00102 -0.00086
Mg1 -0.00983 -0.00367 0.00478
Mg2 0.01224 -0.00288 -0.00114
Mg3 -0.00049 0.00678 -0.00070
Mg4 -0.01037 -0.00047 0.00344
P1 -0.27559 -0.07942 -0.24541
P2 0.00046 -0.00802 -0.00481
P3 0.01910 0.00037 -0.00068
P4 0.00220 0.00041 0.00122
P5 0.00025 0.00073 0.00815
P6 -0.00386 0.00813 0.00017
Sb1 0.00067 -0.00231 0.00443
Sb2 0.02693 0.00389 -0.00562

O1 moved by -0.00715 0.01319 -0.00002
O1 0.06864 -0.13078 0.03038
O2 -0.00174 0.00064 0.00871
O3 -0.00222 -0.00395 0.00345
O4 -0.00288 0.00090 0.00064
O5 0.00183 0.00074 -0.00260
O6 0.00211 0.00829 -0.00369
O7 0.00069 0.00356 -0.00393
O8 -0.00098 0.00569 -0.00008
O9 -0.00138 -0.00374 0.00286
O10 0.00653 0.00124 0.03598
O11 -0.00731 -0.00317 -0.00351
O12 -0.03885 -0.00551 -0.03752
O13 0.00138 0.00019 -0.00070
O14 0.00295 0.00105 -0.00196
O15 0.03153 0.00471 0.00482
O16 0.00096 0.00557 -0.00131
O17 -0.00122 -0.00350 0.00293
O18 -0.00578 0.00510 0.00008
O19 -0.00211 0.00066 0.00058
O20 0.00339 -0.00275 0.00158
O21 -0.01083 0.01606 0.00065
O22 0.00140 0.00118 -0.00043
O23 -0.00413 0.01232 -0.00157
O24 0.00173 0.00121 -0.00178
Mg1 -0.00364 0.01341 -0.00523
Mg2 0.00881 -0.00187 -0.00035
Mg3 0.00089 0.00808 -0.00254
Mg4 -0.00592 0.01755 0.00650
P1 -0.05902 0.07570 -0.02656
P2 0.01010 -0.01686 -0.00355
P3 0.00288 0.00816 -0.00455
P4 -0.00135 -0.00373 0.00405
P5 0.00506 -0.00244 -0.00178
P6 -0.00273 -0.00113 0.00370
Sb1 0.00277 -0.01216 -0.00155
Sb2 -0.00156 -0.00044 -0.00171

O1 moved by 0.00715 -0.01319 0.00002
O1 -0.07420 0.12567 -0.03549
O2 -0.00013 -0.00064 -0.00807
O3 0.00021 0.00064 0.00038
O4 0.00080 -0.00034 -0.00118
O5 0.00035 -0.00040 0.00293
O6 0.00023 -0.00380 -0.00260
O7 0.00136 -0.00026 0.00009
O8 0.00237 -0.00198 0.00066
O9 -0.00059 -0.00351 -0.00280
O10 -0.00890 -0.00534 -0.02985
O11 0.00733 0.00239 0.00348
O12 0.03601 0.00585 0.03688
O13 0.00093 -0.00056 0.00061
O14 -0.00285 -0.00022 0.00204
O15 -0.03081 -0.00281 -0.00543
O16 0.00106 0.00172 0.00133
O17 -0.00018 -0.00019 -0.00358
O18 0.00594 -0.00695 0.00034
O19 0.00208 0.00114 -0.00105
O20 -0.00555 0.00241 -0.00189
O21 0.01268 -0.01633 -0.00006
O22 -0.00192 -0.00279 0.00117
O23 0.00600 -0.01248 0.00109
O24 0.00055 0.00038 0.00211
Mg1 0.00362 -0.01348 0.00590
Mg2 -0.00886 0.00190 0.00036
Mg3 0.00200 0.00448 -0.00289
Mg4 0.00365 -0.02791 -0.00016
P1 0.06295 -0.07714 0.02904
P2 -0.01042 0.01821 -0.00111
P3 -0.00062 -0.00728 0.00353
P4 -0.00101 0.00281 -0.00306
P5 -0.00472 0.00114 0.00654
P6 0.00213 0.00330 -0.00255
Sb1 -0.00318 0.01070 0.00340
Sb2 0.00169 0.00166 -0.00010

O1 moved by -0.00025 -0.00724 0.01313
O1 -0.19610 -0.00325 -0.36701
O2 -0.00540 0.00994 0.01921
O3 0.00177 0.00009 -0.00152
O4 -0.00443 0.00170 0.00203
O5 0.00140 -0.00357 0.00507
O6 0.00156 -0.00226 -0.00439
O7 -0.00153 -0.00037 0.00425
O8 -0.00037 0.00071 -0.00416
O9 0.00185 0.00008 0.00735
O10 -0.00197 0.03435 0.03558
O11 0.01437 0.00247 0.00445
O12 0.05235 0.00149 0.02788
O13 -0.00013 -0.00249 0.00182
O14 -0.01342 -0.01036 0.01044
O15 -0.01355 -0.00180 -0.01464
O16 0.00001 0.00171 -0.00092
O17 0.00122 0.00144 0.00353
O18 0.00227 -0.00210 -0.00183
O19 -0.00479 0.00022 0.00288
O20 0.00191 0.00238 -0.00143
O21 0.00381 -0.00442 -0.00346
O22 0.00253 0.00127 0.00116
O23 0.00514 -0.01179 -0.00111
O24 0.00216 -0.00082 0.00547
Mg1 -0.00116 -0.01183 0.01976
Mg2 -0.00985 0.00209 0.00063
Mg3 0.00333 0.00919 -0.01074
Mg4 -0.00140 -0.01927 0.01177
P1 0.15940 0.00857 0.26210
P2 -0.00546 0.01008 0.00884
P3 -0.01007 -0.00855 0.00104
P4 0.00419 0.01002 -0.00717
P5 0.00918 -0.00312 -0.01024
P6 -0.00208 0.00428 -0.00333
Sb1 0.00436 -0.01718 -0.00734
Sb2 -0.00111 0.00110 0.00406

O1 moved by 0.00025 0.00724 -0.01313
O1 0.20347 0.01098 0.36959
O2 0.00352 -0.00980 -0.01844
O3 -0.00378 -0.00342 0.00533
O4 0.00236 -0.00112 -0.00258
O5 0.00077 0.00388 -0.00475
O6 0.00075 0.00675 -0.00182
O7 0.00354 0.00367 -0.00806
O8 0.00181 0.00299 0.00483
O9 -0.00384 -0.00733 -0.00737
O10 -0.00033 -0.03936 -0.02969
O11 -0.01430 -0.00327 -0.00449
O12 -0.05595 -0.00106 -0.02828
O13 0.00246 0.00214 -0.00190
O14 0.01325 0.01102 -0.01015
O15 0.01458 0.00376 0.01404
O16 0.00197 0.00555 0.00087
O17 -0.00262 -0.00515 -0.00412
O18 -0.00227 0.00031 0.00229
O19 0.00479 0.00158 -0.00334
O20 -0.00408 -0.00269 0.00109
O21 -0.00167 0.00376 0.00402
O22 -0.00311 -0.00293 -0.00040
O23 -0.00320 0.01160 0.00053
O24 0.00013 0.00241 -0.00511
Mg1 0.00167 0.00981 -0.01557
Mg2 0.00982 -0.00207 -0.00065
Mg3 -0.00046 0.00336 0.00537
Mg4 -0.00139 0.00651 -0.00626
P1 -0.16797 -0.01740 -0.27025
P2 0.00503 -0.00873 -0.01359
P3 0.01234 0.00941 -0.00199
P4 -0.00648 -0.01084 0.00821
P5 -0.00885 0.00178 0.01499
P6 0.00151 -0.00213 0.00437
Sb1 -0.00481 0.01582 0.00913
Sb2 0.00132 0.00019 -0.00586

O2 moved by 0.01500 0.00002 -0.00001
O1 -0.00486 -0.00373 -0.00691
O2 -0.33583 0.12536 0.27278
O3 0.00261 -0.00300 -0.00117
O4 0.02363 -0.02920 -0.02340
O5 0.00343 0.00642 -0.00004
O6 0.00016 0.00270 -0.00365
O7 0.00151 0.00376 -0.00027
O8 0.00292 0.00346 -0.00248
O9 0.00608 -0.00185 0.00621
O10 0.00399 -0.00460 -0.00135
O11 0.01317 -0.00562 -0.00493
O12 -0.00144 0.00038 -0.00086
O13 0.00174 -0.00354 -0.00190
O14 0.00254 0.00819 0.00101
O15 0.00050 0.00082 -0.00122
O16 0.00146 0.00607 -0.00015
O17 -0.01170 0.00095 0.00465
O18 -0.00184 -0.00312 -0.00197
O19 0.03627 0.01349 -0.03171
O20 0.01279 -0.00127 -0.00662
O21 0.00110 -0.00238 0.00310
O22 0.00435 -0.00379 0.00402
O23 0.00204 -0.00208 -0.00024
O24 0.00120 -0.00486 0.00175
Mg1 0.00868 0.00683 0.00063
Mg2 0.00049 -0.00066 0.00179
Mg3 -0.00997 0.00877 -0.00527
Mg4 0.00845 -0.00892 0.00609
P1 0.00001 0.00083 0.00530
P2 -0.00075 0.00359 -0.00009
P3 -0.01643 0.00080 -0.00111
P4 -0.00020 -0.00963 -0.00051
P5 0.26885 -0.10853 -0.21017
P6 0.00034 0.00770 -0.00216
Sb1 -0.02758 -0.00538 -0.00228
Sb2 0.00229 0.00205 0.00313

O2 moved by -0.01500 -0.00002 0.00001
O1 0.00257 0.00216 0.00666
O2 0.34375 -0.13367 -0.29068
O3 -0.00463 -0.00033 0.00494
O4 -0.02622 0.03092 0.02343
O5 -0.00124 -0.00603 0.00033
O6 0.00213 0.00174 -0.00258
O7 0.00055 -0.00048 -0.00360
O8 -0.00149 0.00020 0.00323
O9 -0.00810 -0.00543 -0.00627
O10 -0.00633 0.00022 0.00764
O11 -0.01312 0.00468 0.00474
O12 -0.00089 -0.00001 0.00095
O13 0.00056 0.00318 0.00183
O14 -0.00245 -0.00742 -0.00094
O15 0.00002 0.00083 0.00049
O16 0.00053 0.00120 0.00015
O17 0.01036 -0.00475 -0.00576
O18 0.00187 0.00134 0.00245
O19 -0.03703 -0.01214 0.03233
O20 -0.01483 0.00097 0.00616
O21 0.00102 0.00178 -0.00252
O22 -0.00486 0.00208 -0.00322
O23 -0.00015 0.00208 -0.00034
O24 0.00103 0.00651 -0.00147
Mg1 -0.00867 -0.00680 -0.00068
Mg2 -0.00049 0.00072 -0.00180
Mg3 0.01287 0.00372 -0.00008
Mg4 -0.01133 -0.00365 -0.00080
P1 0.00056 -0.00305 -0.00653
P2 0.00035 -0.00227 -0.00476
P3 0.01879 0.00013 0.00017
P4 -0.00215 0.00871 0.00159
P5 -0.27763 0.11513 0.23239
P6 -0.00082 -0.00550 0.00329
Sb1 0.02725 0.00412 0.00415
Sb2 -0.00180 -0.00085 -0.00487

O2 moved by -0.00715 0.01319 -0.00002
O1 0.00277 0.00243 0.01397
O2 0.28014 -0.25690 -0.26344
O3 -0.00430 -0.00032 0.00762
O4 -0.06081 0.03220 0.03315
O5 0.00260 0.00273 -0.00060
O6 0.00230 0.00037 -0.00510
O7 0.00192 0.00354 -0.00330
O8 -0.00147 0.00235 -0.00207
O9 -0.00551 -0.00725 -0.00238
O10 -0.00408 -0.00249 0.00748
O11 -0.01647 0.00241 0.00638
O12 0.00129 -0.00013 0.00145
O13 -0.00117 0.00436 0.00030
O14 0.00973 0.00920 -0.00006
O15 0.00302 0.00213 0.00079
O16 0.00377 0.00812 -0.00028
O17 0.00612 -0.01244 0.02282
O18 -0.00121 -0.00042 0.00175
O19 0.00845 -0.00921 -0.00030
O20 -0.00641 -0.00252 0.00302
O21 -0.00316 0.00323 -0.00549
O22 -0.00515 0.00103 -0.00325
O23 -0.00141 0.00413 -0.00040
O24 -0.00267 0.01378 -0.00666
Mg1 -0.00265 0.01314 0.00099
Mg2 -0.00159 -0.00276 -0.00265
Mg3 0.01528 0.00126 -0.00015
Mg4 -0.00630 0.01070 -0.00837
P1 -0.00452 -0.00545 -0.00799
P2 0.00475 -0.00347 -0.00041
P3 0.01513 0.00777 -0.00509
P4 -0.00753 -0.00912 0.00311
P5 -0.23117 0.18594 0.21129
P6 0.00437 -0.00467 0.01074
Sb1 0.00922 0.00272 0.00230
Sb2 -0.00329 0.00362 -0.00916

O2 moved by 0.00715 -0.01319 0.00002
O1 -0.00508 -0.00400 -0.01433
O2 -0.27112 0.25786 0.25020
O3 0.00229 -0.00300 -0.00385
O4 0.05680 -0.03033 -0.03268
O5 -0.00046 -0.00242 0.00090
O6 -0.00002 0.00410 -0.00110
O7 0.00014 -0.00023 -0.00054
O8 0.00293 0.00137 0.00270
O9 0.00354 -0.00003 0.00238
O10 0.00178 -0.00198 -0.00122
O11 0.01665 -0.00332 -0.00662
O12 -0.00362 0.00049 -0.00137
O13 0.00352 -0.00472 -0.00033
O14 -0.00971 -0.00839 0.00015
O15 -0.00250 -0.00048 -0.00152
O16 -0.00178 -0.00085 0.00028
O17 -0.00744 0.00851 -0.02375
O18 0.00123 -0.00137 -0.00131
O19 -0.00794 0.01104 -0.00048
O20 0.00425 0.00223 -0.00335
O21 0.00522 -0.00382 0.00601
O22 0.00471 -0.00269 0.00404
O23 0.00331 -0.00416 -0.00024
O24 0.00497 -0.01235 0.00710
Mg1 0.00284 -0.01645 -0.00230
Mg2 0.00156 0.00281 0.00264
Mg3 -0.01231 0.01129 -0.00517
Mg4 0.00368 -0.02343 0.01346
P1 0.00511 0.00324 0.00684
P2 -0.00513 0.00480 -0.00431
P3 -0.01288 -0.00695 0.00415
P4 0.00517 0.00825 -0.00211
P5 0.22143 -0.18538 -0.19146
P6 -0.00498 0.00679 -0.00977
Sb1 -0.00996 -0.00403 -0.00047
Sb2 0.00381 -0.00242 0.00743

O2 moved by -0.00025 -0.00724 0.01313
O1 0.00360 0.00976 0.01917
O2 0.19261 -0.02204 -0.34956
O3 -0.00368 0.00226 0.00900
O4 0.01318 -0.00348 -0.01866
O5 -0.00043 -0.00278 -0.00145
O6 0.00102 0.00014 0.00124
O7 0.00169 -0.00182 -0.00543
O8 0.00258 -0.00159 0.00963
O9 -0.00503 -0.00244 -0.00571
O10 -0.00460 0.00400 0.00947
O11 -0.00391 0.00221 -0.00121
O12 0.00199 0.00083 0.00310
O13 0.00118 -0.00081 0.00154
O14 -0.00106 -0.00185 -0.00286
O15 0.00398 0.00270 0.00164
O16 -0.00036 -0.00217 0.00155
O17 -0.00323 0.02202 0.04523
O18 -0.00209 -0.00533 0.00515
O19 -0.05857 -0.00843 0.02401
O20 -0.01600 0.00354 0.00349
O21 0.01258 -0.01063 0.00971
O22 0.00407 -0.00153 0.00143
O23 0.00196 -0.00174 0.00028
O24 0.00322 -0.00617 0.00191
Mg1 -0.00072 -0.01357 0.00897
Mg2 -0.00155 -0.00505 -0.00192
Mg3 0.00126 0.00758 -0.00056
Mg4 -0.00130 -0.01803 0.02311
P1 -0.00827 -0.00692 -0.01398
P2 -0.00687 0.01000 -0.01200
P3 0.01376 -0.00730 0.00211
P4 -0.00057 0.00730 0.00662
P5 -0.15070 0.03595 0.25063
P6 -0.00355 0.00382 -0.00548
Sb1 0.01766 0.00139 0.00394
Sb2 -0.00384 0.01013 -0.02411

O2 moved by 0.00025 0.00724 -0.01313
O1 -0.00587 -0.01149 -0.01967
O2 -0.18668 0.01288 0.34870
O3 0.00164 -0.00557 -0.00513
O4 -0.01479 0.00370 0.01784
O5 0.00263 0.00312 0.00176
O6 0.00130 0.00428 -0.00754
O7 0.00036 0.00510 0.00156
O8 -0.00118 0.00528 -0.00896
O9 0.00305 -0.00482 0.00570
O10 0.00231 -0.00838 -0.00325
O11 0.00382 -0.00304 0.00115
O12 -0.00431 -0.00047 -0.00303
O13 0.00112 0.00041 -0.00166
O14 0.00123 0.00275 0.00298
O15 -0.00344 -0.00106 -0.00238
O16 0.00239 0.00953 -0.00154
O17 0.00175 -0.02499 -0.04526
O18 0.00209 0.00355 -0.00470
O19 0.05750 0.01008 -0.02412
O20 0.01397 -0.00389 -0.00386
O21 -0.01070 0.01019 -0.00929
O22 -0.00459 -0.00014 -0.00070
O23 -0.00011 0.00176 -0.00080
O24 -0.00093 0.00765 -0.00164
Mg1 0.00080 0.01376 -0.00918
Mg2 0.00158 0.00505 0.00196
Mg3 0.00145 0.00496 -0.00483
Mg4 -0.00077 0.00763 -0.02236
P1 0.00884 0.00476 0.01288
P2 0.00658 -0.00877 0.00716
P3 -0.01147 0.00826 -0.00317
P4 -0.00186 -0.00827 -0.00563
P5 0.14321 -0.03068 -0.23996
P6 0.00296 -0.00156 0.00669
Sb1 -0.01819 -0.00271 -0.00202
Sb2 0.00431 -0.00886 0.02227

O3 moved by 0.01500 0.00002 -0.00001
O1 0.00605 0.00173 0.00455
O2 0.00268 -0.00179 -0.00366
O3 -0.23353 0.06029 0.16483
O4 -0.00231 0.00066 -0.00178
O5 0.00195 -0.00371 -0.00104
O6 0.00248 -0.00139 -0.00436
O7 -0.00147 0.00318 -0.00135
O8 0.00148 0.00300 0.00114
O9 -0.01203 -0.00336 -0.00290
O10 0.00384 -0.00433 -0.00248
O11 0.02835 0.00468 -0.03745
O12 0.01236 0.00168 -0.00759
O13 0.00274 -0.00299 0.00322
O14 0.00391 -0.00466 0.00695
O15 0.02092 -0.00664 -0.01015
O16 0.00005 -0.00210 0.00348
O17 -0.00887 -0.00572 -0.01201
O18 0.00235 0.00894 0.00119
O19 -0.00130 0.00033 -0.00099
O20 0.02175 -0.02997 -0.01869
O21 0.00147 0.00392 0.00021
O22 -0.00078 -0.00287 -0.00362
O23 0.00142 0.00127 0.00118
O24 0.00365 0.00177 -0.00215
Mg1 -0.01342 -0.00159 -0.00171
Mg2 0.01038 -0.00561 0.00253
Mg3 0.00127 0.00682 -0.00025
Mg4 -0.01157 -0.00452 0.00090
P1 -0.02130 -0.00831 0.00202
P2 -0.00074 -0.00634 -0.00299
P3 0.14774 -0.02588 -0.08856
P4 0.00126 0.00514 -0.00605
P5 0.00302 0.00197 0.00896
P6 -0.00389 0.00392 0.00436
Sb1 0.00331 0.00084 0.00875
Sb2 0.02676 0.01162 -0.00448

O3 moved by -0.01500 -0.00002 0.00001
O1 -0.00831 -0.00330 -0.00485
O2 -0.00456 0.00181 0.00425
O3 0.23685 -0.06826 -0.17128
O4 0.00023 -0.00009 0.00122
O5 0.00022 0.00402 0.00134
O6 -0.00019 0.00587 -0.00188
O7 0.00351 0.00013 -0.00248
O8 -0.00005 0.00069 -0.00048
O9 0.01014 -0.00398 0.00266
O10 -0.00610 -0.00012 0.00865
O11 -0.02904 -0.00590 0.03861
O12 -0.01452 -0.00124 0.00749
O13 -0.00042 0.00264 -0.00332
O14 -0.00378 0.00537 -0.00674
O15 -0.01980 0.00800 0.00918
O16 0.00192 0.00933 -0.00340
O17 0.00737 0.00211 0.01135
O18 -0.00247 -0.01088 -0.00077
O19 0.00130 0.00147 0.00052
O20 -0.02445 0.03070 0.01882
O21 0.00059 -0.00450 0.00035
O22 0.00026 0.00123 0.00436
O23 0.00047 -0.00129 -0.00176
O24 -0.00138 -0.00019 0.00247
Mg1 0.01345 0.00159 0.00169
Mg2 -0.01037 0.00562 -0.00263
Mg3 0.00159 0.00574 -0.00510
Mg4 0.00870 -0.00803 0.00443
P1 0.02183 0.00602 -0.00308
P2 0.00039 0.00766 -0.00178
P3 -0.15039 0.03071 0.09666
P4 -0.00355 -0.00599 0.00706
P5 -0.00273 -0.00329 -0.00422
P6 0.00331 -0.00170 -0.00325
Sb1 -0.00380 -0.00218 -0.00681
Sb2 -0.02625 -0.00976 0.00272

O3 moved by -0.00715 0.01319 -0.00002
O1 -0.00717 -0.00570 -0.00271
O2 -0.00381 0.00153 0.00643
O3 0.17026 -0.28598 -0.17078
O4 0.00238 0.00009 0.00179
O5 -0.00325 0.00522 -0.00091
O6 -0.00272 0.01240 0.00078
O7 0.00353 -0.00160 -0.00523
O8 0.00419 0.00794 0.00051
O9 0.00612 -0.00674 0.03674
O10 -0.00620 -0.00077 0.01203
O11 0.00332 -0.01494 0.00515
O12 -0.00451 -0.00518 0.00292
O13 -0.00531 0.00593 -0.00702
O14 -0.00451 0.00209 -0.00653
O15 -0.02070 0.00049 0.01037
O16 -0.00386 0.01654 -0.00942
O17 0.00811 0.00381 0.01975
O18 0.01156 0.01373 -0.00389
O19 0.00477 0.00289 0.00147
O20 -0.06279 0.04132 0.03249
O21 0.00363 0.00396 -0.00055
O22 -0.00247 0.00014 0.00348
O23 0.00256 0.00228 -0.00280
O24 -0.00191 0.00124 -0.00036
Mg1 0.00679 0.00146 0.00086
Mg2 -0.00827 0.01124 0.00481
Mg3 0.00053 0.00212 -0.00539
Mg4 0.01238 -0.01111 0.00336
P1 0.01903 0.01850 -0.00777
P2 -0.00929 -0.01436 0.00491
P3 -0.09344 0.10484 0.05806
P4 0.00521 0.00018 0.01783
P5 -0.00997 -0.00722 -0.00904
P6 0.00739 -0.00554 -0.00091
Sb1 -0.00508 0.00426 -0.01446
Sb2 -0.01651 0.09491 0.02404

O3 moved by 0.00715 -0.01319 0.00002
O1 0.00498 0.00418 0.00245
O2 0.00198 -0.00159 -0.00591
O3 -0.16713 0.29117 0.17156
O4 -0.00452 0.00048 -0.00240
O5 0.00552 -0.00495 0.00128
O6 0.00505 -0.00801 -0.00708
O7 -0.00153 0.00496 0.00145
O8 -0.00278 -0.00427 0.00011
O9 -0.00808 -0.00085 -0.03705
O10 0.00398 -0.00364 -0.00593
O11 -0.00277 0.01419 -0.00572
O12 0.00211 0.00567 -0.00280
O13 0.00760 -0.00630 0.00688
O14 0.00471 -0.00128 0.00678
O15 0.02232 0.00101 -0.01152
O16 0.00601 -0.00976 0.00995
O17 -0.00974 -0.00739 -0.02090
O18 -0.01196 -0.01567 0.00436
O19 -0.00481 -0.00110 -0.00196
O20 0.05893 -0.04018 -0.03191
O21 -0.00159 -0.00459 0.00112
O22 0.00195 -0.00180 -0.00284
O23 -0.00069 -0.00228 0.00228
O24 0.00421 0.00037 0.00060
Mg1 -0.00701 -0.00151 -0.00089
Mg2 0.00842 -0.01117 -0.00526
Mg3 0.00233 0.01048 0.00004
Mg4 -0.01533 -0.00131 0.00197
P1 -0.01871 -0.02119 0.00681
P2 0.00900 0.01581 -0.00977
P3 0.09036 -0.10182 -0.05095
P4 -0.00772 -0.00119 -0.01718
P5 0.01039 0.00601 0.01396
P6 -0.00804 0.00781 0.00218
Sb1 0.00470 -0.00565 0.01661
Sb2 0.01786 -0.10462 -0.03031

O3 moved by -0.00025 -0.00724 0.01313
O1 -0.00480 0.00001 -0.00421
O2 -0.00303 0.00392 0.00734
O3 0.12144 0.04463 -0.23564
O4 0.00270 0.00006 0.00326
O5 0.00196 -0.00105 0.00274
O6 0.00191 0.00059 -0.00416
O7 0.00084 -0.00002 0.00309
O8 -0.00039 -0.00204 0.00070
O9 -0.00042 0.01531 0.03271
O10 -0.00418 0.00177 0.00965
O11 -0.05229 0.00121 0.03009
O12 -0.01681 0.00231 0.00494
O13 0.01058 -0.00984 0.00717
O14 0.00475 -0.00231 0.00344
O15 -0.01030 0.00580 -0.00058
O16 0.00395 -0.00539 0.00005
O17 0.00802 0.01569 0.03264
O18 0.00022 -0.00272 -0.00314
O19 0.00523 0.00396 0.00162
O20 0.00960 -0.00157 -0.01498
O21 0.00008 -0.00256 -0.00110
O22 -0.00234 -0.00414 0.00568
O23 0.00137 -0.00220 -0.00310
O24 0.00250 -0.00149 0.00622
Mg1 0.00943 0.00054 0.00133
Mg2 0.00203 0.00372 -0.00102
Mg3 -0.00035 0.00282 -0.00493
Mg4 0.00037 -0.00441 0.00510
P1 0.01368 -0.00663 0.00102
P2 0.00087 0.00687 0.00212
P3 -0.07655 -0.02520 0.13947
P4 -0.00445 0.00209 -0.00832
P5 -0.01301 -0.00681 -0.01391
P6 -0.00356 0.00894 -0.00745
Sb1 -0.00460 0.00428 -0.01910
Sb2 -0.00448 -0.04615 0.02126

O3 moved by 0.00025 0.00724 -0.01313
O1 0.00253 -0.00163 0.00391
O2 0.00116 -0.00391 -0.00682
O3 -0.11822 -0.05401 0.23841
O4 -0.00478 0.00052 -0.00383
O5 0.00021 0.00137 -0.00246
O6 0.00036 0.00390 -0.00204
O7 0.00122 0.00331 -0.00698
O8 0.00186 0.00582 -0.00002
O9 -0.00158 -0.02208 -0.03224
O10 0.00186 -0.00621 -0.00336
O11 0.05081 -0.00218 -0.02954
O12 0.01470 -0.00197 -0.00494
O13 -0.00844 0.00962 -0.00739
O14 -0.00459 0.00306 -0.00331
O15 0.01079 -0.00425 -0.00003
O16 -0.00194 0.01249 -0.00012
O17 -0.00951 -0.01971 -0.03383
O18 -0.00012 0.00110 0.00356
O19 -0.00524 -0.00217 -0.00208
O20 -0.01172 0.00112 0.01452
O21 0.00200 0.00203 0.00165
O22 0.00180 0.00252 -0.00496
O23 0.00052 0.00219 0.00250
O24 -0.00025 0.00309 -0.00593
Mg1 -0.00944 -0.00053 -0.00131
Mg2 -0.00170 -0.00241 -0.00130
Mg3 0.00323 0.00971 -0.00041
Mg4 -0.00328 -0.00814 0.00025
P1 -0.01311 0.00461 -0.00222
P2 -0.00130 -0.00571 -0.00686
P3 0.07447 0.02980 -0.13666
P4 0.00212 -0.00290 0.00940
P5 0.01336 0.00551 0.01871
P6 0.00303 -0.00681 0.00855
Sb1 0.00413 -0.00561 0.02092
Sb2 0.00504 0.04841 -0.02368

O4 moved by 0.01500 0.00002 -0.00001
O1 -0.00098 -0.00280 -0.00514
O2 0.02417 -0.05392 -0.01286
O3 -0.00230 0.00161 0.00795
O4 -0.42334 0.37281 -0.12113
O5 0.00761 -0.00091 0.00096
O6 0.00249 -0.00273 -0.00579
O7 0.00147 0.00490 -0.00122
O8 0.00006 0.00283 0.00186
O9 0.01190 0.00990 0.00870
O10 0.01293 0.00203 -0.01312
O11 0.00499 0.00035 0.00102
O12 0.00220 0.00006 -0.00064
O13 -0.00269 -0.00088 -0.00192
O14 -0.00050 -0.00086 0.00056
O15 0.00962 0.00353 -0.00159
O16 0.00189 0.00473 -0.00088
O17 0.02357 -0.02760 0.05187
O18 -0.00602 -0.00506 0.00313
O19 -0.01883 0.01243 -0.00450
O20 0.00243 -0.00052 0.00065
O21 -0.00380 0.00047 0.00185
O22 0.00192 -0.00073 -0.00035
O23 0.00098 -0.00470 0.01031
O24 0.00239 -0.01179 -0.00365
Mg1 -0.00171 0.01330 0.00287
Mg2 -0.00170 -0.00752 -0.00443
Mg3 0.07170 -0.00718 0.00691
Mg4 -0.00256 -0.00868 0.01288
P1 -0.00950 0.00216 0.01141
P2 0.00714 0.00187 -0.01148
P3 -0.00584 -0.00250 -0.01267
P4 -0.00530 -0.00091 -0.00143
P5 0.29610 -0.29328 0.08359
P6 0.00144 0.00802 0.01017
Sb1 -0.00207 -0.01743 0.00555
Sb2 0.00014 0.00899 -0.01947

O4 moved by -0.01500 -0.00002 0.00001
O1 -0.00129 0.00123 0.00484
O2 -0.02577 0.05275 0.01301
O3 0.00025 -0.00489 -0.00411
O4 0.42256 -0.35535 0.11587
O5 -0.00551 0.00129 -0.00066
O6 -0.00019 0.00712 -0.00046
O7 0.00058 -0.00154 -0.00259
O8 0.00140 0.00086 -0.00126
O9 -0.01405 -0.01743 -0.00879
O10 -0.01543 -0.00662 0.01963
O11 -0.00509 -0.00117 -0.00114
O12 -0.00452 0.00032 0.00072
O13 0.00505 0.00041 0.00179
O14 0.00057 0.00168 -0.00043
O15 -0.00908 -0.00188 0.00088
O16 0.00009 0.00256 0.00088
O17 -0.02479 0.02346 -0.05170
O18 0.00599 0.00323 -0.00268
O19 0.01896 -0.00978 0.00370
O20 -0.00462 0.00019 -0.00096
O21 0.00590 -0.00108 -0.00121
O22 -0.00246 -0.00093 0.00110
O23 0.00089 0.00473 -0.01103
O24 -0.00016 0.01353 0.00401
Mg1 0.00174 -0.01334 -0.00288
Mg2 0.00173 0.00752 0.00445
Mg3 -0.07639 0.02215 -0.01368
Mg4 -0.00026 -0.00386 -0.00756
P1 0.01009 -0.00443 -0.01256
P2 -0.00758 -0.00047 0.00681
P3 0.00820 0.00338 0.01171
P4 0.00301 -0.00009 0.00241
P5 -0.28929 0.27372 -0.07292
P6 -0.00208 -0.00583 -0.00914
Sb1 0.00115 0.01625 -0.00373
Sb2 0.00040 -0.00769 0.01767

O4 moved by -0.00715 0.01319 -0.00002
O1 -0.00121 0.00078 0.00395
O2 -0.03857 0.04175 0.01145
O3 -0.00008 -0.00321 -0.00119
O4 0.50389 -0.65043 0.17792
O5 -0.00387 0.00117 -0.00047
O6 -0.00222 0.00838 0.00033
O7 0.00449 0.00638 -0.00102
O8 0.00251 0.00277 -0.00528
O9 -0.00102 -0.00935 0.00034
O10 -0.00597 -0.00909 0.00992
O11 -0.00287 0.00201 -0.00035
O12 -0.00279 -0.00066 0.00029
O13 0.00211 0.01315 0.01232
O14 0.00140 0.00443 0.00055
O15 -0.00448 0.00038 -0.00033
O16 0.00250 0.00472 -0.00092
O17 -0.01993 0.00673 -0.03507
O18 0.00394 0.00248 -0.00434
O19 0.01261 0.04028 -0.01924
O20 -0.00321 -0.00052 0.00157
O21 0.00405 -0.00268 -0.00374
O22 0.00035 0.00344 -0.00067
O23 -0.00096 0.00478 -0.01459
O24 -0.00490 0.02029 0.00516
Mg1 0.00303 -0.01635 -0.00251
Mg2 -0.00459 0.00474 -0.00175
Mg3 -0.04714 0.02093 -0.01033
Mg4 -0.00131 -0.00035 -0.00704
P1 0.00528 -0.00240 -0.00632
P2 -0.00611 0.00031 0.01444
P3 0.00314 0.00033 0.00177
P4 -0.00325 -0.00514 0.00125
P5 -0.37402 0.53619 -0.13621
P6 0.00236 -0.01798 -0.00797
Sb1 -0.02498 0.00061 0.00172
Sb2 0.00180 -0.00887 0.01635

O4 moved by 0.00715 -0.01319 0.00002
O1 -0.00107 -0.00239 -0.00431
O2 0.03810 -0.04290 -0.01136
O3 -0.00196 -0.00008 0.00504
O4 -0.54317 0.70625 -0.19905
O5 0.00600 -0.00083 0.00077
O6 0.00452 -0.00393 -0.00655
O7 -0.00247 -0.00313 -0.00283
O8 -0.00106 0.00091 0.00598
O9 -0.00080 0.00222 -0.00027
O10 0.00379 0.00465 -0.00378
O11 0.00288 -0.00279 0.00024
O12 0.00047 0.00101 -0.00020
O13 0.00030 -0.01352 -0.01222
O14 -0.00137 -0.00365 -0.00045
O15 0.00503 0.00128 -0.00043
O16 -0.00053 0.00252 0.00093
O17 0.01858 -0.01028 0.03469
O18 -0.00393 -0.00429 0.00482
O19 -0.01286 -0.03942 0.01934
O20 0.00108 0.00018 -0.00188
O21 -0.00194 0.00204 0.00448
O22 -0.00085 -0.00508 0.00141
O23 0.00277 -0.00475 0.01383
O24 0.00702 -0.01840 -0.00475
Mg1 -0.00302 0.01643 0.00257
Mg2 0.00465 -0.00468 0.00183
Mg3 0.04581 -0.00796 0.00420
Mg4 -0.00148 -0.01228 0.01242
P1 -0.00473 0.00027 0.00527
P2 0.00562 0.00113 -0.01923
P3 -0.00093 0.00056 -0.00285
P4 0.00100 0.00428 -0.00023
P5 0.41430 -0.59164 0.16158
P6 -0.00303 0.02021 0.00896
Sb1 0.02459 -0.00209 0.00024
Sb2 -0.00133 0.01017 -0.01821

O4 moved by -0.00025 -0.00724 0.01313
O1 -0.00031 0.00025 0.00205
O2 -0.00760 0.01351 -0.00907
O3 -0.00251 -0.00030 0.00625
O4 -0.28212 0.41109 -0.20843
O5 0.00283 -0.00052 -0.00052
O6 0.00154 -0.00117 -0.00301
O7 -0.00108 -0.00273 -0.00447
O8 0.00208 0.00012 0.00829
O9 -0.00082 0.00036 -0.00376
O10 -0.00891 -0.00094 0.00757
O11 -0.00094 -0.00186 0.00116
O12 -0.00040 0.00248 0.00113
O13 0.00024 0.00440 -0.00056
O14 0.00007 -0.00173 -0.00127
O15 0.00275 0.00067 0.00244
O16 -0.00143 0.00098 0.00292
O17 0.03440 -0.02018 0.03186
O18 -0.00390 -0.00626 0.00577
O19 -0.00288 -0.04756 0.00748
O20 -0.00174 0.00017 0.00017
O21 0.00209 -0.00257 0.01771
O22 -0.00054 -0.00207 -0.00064
O23 0.00437 -0.00563 0.01162
O24 0.00322 -0.00636 -0.00530
Mg1 -0.00211 0.00376 -0.00019
Mg2 -0.00030 -0.00535 -0.00016
Mg3 0.01389 0.00037 0.00469
Mg4 0.00385 -0.00965 -0.00109
P1 -0.00078 -0.00575 -0.00517
P2 -0.00168 0.00979 -0.02211
P3 0.00371 0.00117 -0.00400
P4 0.00141 0.00421 0.00324
P5 0.21920 -0.35530 0.16624
P6 0.00200 0.00571 0.00943
Sb1 0.02145 0.00669 0.00337
Sb2 0.00099 0.01022 -0.02362

O4 moved by 0.00025 0.00724 -0.01313
O1 -0.00194 -0.00183 -0.00232
O2 0.00528 -0.01298 0.00967
O3 0.00044 -0.00297 -0.00235
O4 0.26414 -0.39107 0.20644
O5 -0.00064 0.00084 0.00083
O6 0.00080 0.00554 -0.00326
O7 0.00311 0.00601 0.00061
O8 -0.00069 0.00358 -0.00764
O9 -0.00111 -0.00757 0.00379
O10 0.00655 -0.00346 -0.00132
O11 0.00084 0.00109 -0.00124
O12 -0.00188 -0.00212 -0.00104
O13 0.00208 -0.00481 0.00045
O14 0.00003 0.00254 0.00137
O15 -0.00212 0.00100 -0.00315
O16 0.00346 0.00631 -0.00294
O17 -0.03469 0.01614 -0.03184
O18 0.00389 0.00447 -0.00528
O19 0.00288 0.04788 -0.00789
O20 -0.00047 -0.00051 -0.00046
O21 -0.00003 0.00194 -0.01751
O22 0.00000 0.00041 0.00137
O23 -0.00259 0.00571 -0.01229
O24 -0.00097 0.00800 0.00562
Mg1 0.00210 -0.00388 0.00014
Mg2 0.00035 0.00534 0.00019
Mg3 -0.01122 0.01211 -0.00974
Mg4 -0.00673 -0.00280 0.00635
P1 0.00125 0.00354 0.00405
P2 0.00139 -0.00851 0.01727
P3 -0.00133 -0.00028 0.00290
P4 -0.00378 -0.00510 -0.00224
P5 -0.20351 0.33584 -0.16046
P6 -0.00261 -0.00345 -0.00829
Sb1 -0.02177 -0.00810 -0.00142
Sb2 -0.00052 -0.00889 0.02165

O5 moved by 0.01500 0.00002 -0.00001
O1 -0.00145 -0.00011 0.00059
O2 0.00139 0.00298 0.00022
O3 -0.00015 -0.00614 0.00045
O4 0.00557 -0.00179 0.00070
O5 -0.35708 0.29871 -0.12189
O6 -0.00017 0.00648 0.00324
O7 0.02409 -0.05456 -0.02038
O8 0.00010 -0.00002 -0.00631
O9 0.00098 -0.01431 0.00101
O10 0.00011 -0.00790 0.01005
O11 0.00142 -0.00180 -0.00021
O12 -0.00624 0.00004 0.00249
O13 0.00470 -0.00022 0.00132
O14 -0.01786 0.01457 -0.00571
O15 -0.00495 -0.00314 0.00196
O16 0.02464 -0.02385 0.05293
O17 0.00001 -0.00125 -0.00133
O18 0.00952 0.00212 -0.00080
O19 -0.00108 -0.00159 0.00031
O20 -0.00377 -0.00306 -0.00227
O21 0.00458 -0.00083 -0.00067
O22 0.00716 0.00040 -0.00034
O23 0.01482 0.00142 -0.01647
O24 0.01477 0.01334 0.01075
Mg1 -0.00202 -0.00716 0.00208
Mg2 -0.00076 -0.00094 0.00680
Mg3 0.07834 0.00275 -0.00119
Mg4 -0.00261 -0.01264 -0.00135
P1 0.00430 0.00138 -0.00738
P2 -0.00998 0.00259 0.01060
P3 0.00007 0.00664 0.00452
P4 0.22649 -0.23864 0.09757
P5 -0.00535 0.00015 0.00175
P6 -0.00854 -0.00591 -0.01131
Sb1 -0.00254 0.02416 0.00590
Sb2 0.00149 0.00811 -0.01762

O5 moved by -0.01500 -0.00002 0.00001
O1 -0.00086 -0.00148 -0.00085
O2 -0.00329 -0.00305 0.00031
O3 -0.00188 0.00289 0.00341
O4 -0.00756 0.00231 -0.00125
O5 0.35276 -0.31029 0.12711
O6 0.00247 -0.00207 -0.00948
O7 -0.02220 0.05875 0.01683
O8 0.00134 0.00370 0.00699
O9 -0.00293 0.00694 -0.00109
O10 -0.00239 0.00343 -0.00369
O11 -0.00150 0.00100 0.00009
O12 0.00388 0.00036 -0.00252
O13 -0.00236 -0.00015 -0.00139
O14 0.01806 -0.01444 0.00608
O15 0.00552 0.00483 -0.00265
O16 -0.02282 0.03156 -0.05380
O17 -0.00143 -0.00247 0.00069
O18 -0.00953 -0.00392 0.00126
O19 0.00113 0.00338 -0.00082
O20 0.00153 0.00282 0.00201
O21 -0.00248 0.00023 0.00123
O22 -0.00773 -0.00205 0.00109
O23 -0.01277 -0.00134 0.01570
O24 -0.01233 -0.01155 -0.01036
Mg1 0.00221 0.00711 -0.00205
Mg2 0.00071 0.00094 -0.00678
Mg3 -0.06728 0.00855 -0.00370
Mg4 -0.00028 0.00010 0.00667
P1 -0.00365 -0.00365 0.00612
P2 0.00960 -0.00124 -0.01538
P3 0.00231 -0.00572 -0.00545
P4 -0.23073 0.24990 -0.10145
P5 0.00564 -0.00136 0.00309
P6 0.00795 0.00812 0.01239
Sb1 0.00197 -0.02530 -0.00396
Sb2 -0.00111 -0.00683 0.01561

O5 moved by -0.00715 0.01319 -0.00002
O1 -0.00010 -0.00004 -0.00365
O2 0.00343 0.00413 0.00050
O3 -0.00484 0.00373 0.00312
O4 -0.00511 0.00174 -0.00118
O5 0.45486 -0.69112 0.24335
O6 0.00196 -0.00006 -0.00647
O7 -0.03738 0.05565 0.01992
O8 0.00155 0.00411 0.00642
O9 -0.00724 0.01210 -0.00126
O10 -0.00398 0.00475 -0.00628
O11 -0.00084 0.00387 -0.00124
O12 0.00125 -0.00159 -0.00626
O13 -0.00096 -0.00090 0.00113
O14 -0.00159 0.02732 -0.01678
O15 0.00386 0.00429 -0.00494
O16 -0.01791 0.01142 -0.03493
O17 0.00055 -0.00048 -0.00192
O18 -0.00532 -0.00179 0.00054
O19 0.00228 0.00646 -0.00012
O20 -0.00246 0.01529 0.01198
O21 -0.00096 -0.00055 0.00079
O22 -0.00560 0.00102 0.00128
O23 -0.00666 -0.00354 0.00954
O24 -0.00177 -0.00580 -0.00265
Mg1 -0.00963 0.00104 -0.00003
Mg2 -0.00077 0.00490 -0.00518
Mg3 -0.03425 0.01253 -0.00346
Mg4 -0.00602 -0.00269 0.00031
P1 -0.00257 -0.00452 0.01297
P2 0.00572 -0.00095 -0.01116
P3 0.00920 -0.01624 -0.00311
P4 -0.33669 0.59995 -0.22099
P5 -0.00375 -0.00612 0.00477
P6 0.00371 0.00478 0.00417
Sb1 0.00590 -0.03543 -0.00614
Sb2 0.00213 -0.00725 0.01696

O5 moved by 0.00715 -0.01319 0.00002
O1 -0.00220 -0.00152 0.00333
O2 -0.00528 -0.00408 0.00006
O3 0.00280 -0.00706 0.00070
O4 0.00309 -0.00116 0.00062
O5 -0.42247 0.63634 -0.21701
O6 0.00033 0.00447 0.00021
O7 0.03807 -0.05089 -0.02310
O8 -0.00008 -0.00039 -0.00563
O9 0.00534 -0.01954 0.00115
O10 0.00174 -0.00925 0.01271
O11 0.00073 -0.00467 0.00111
O12 -0.00362 0.00206 0.00612
O13 0.00322 0.00053 -0.00122
O14 0.00180 -0.02595 0.01634
O15 -0.00333 -0.00262 0.00420
O16 0.01988 -0.00430 0.03463
O17 -0.00196 -0.00319 0.00125
O18 0.00533 0.00000 -0.00004
O19 -0.00219 -0.00460 -0.00036
O20 0.00020 -0.01567 -0.01251
O21 0.00303 -0.00001 -0.00021
O22 0.00487 -0.00272 -0.00050
O23 0.00843 0.00359 -0.01000
O24 0.00384 0.00727 0.00283
Mg1 0.00964 -0.00096 -0.00002
Mg2 0.00069 -0.00482 0.00521
Mg3 0.04019 0.00012 -0.00166
Mg4 0.00311 -0.00990 0.00497
P1 0.00326 0.00217 -0.01415
P2 -0.00606 0.00220 0.00624
P3 -0.00679 0.01713 0.00224
P4 0.30262 -0.54734 0.19640
P5 0.00396 0.00474 0.00007
P6 -0.00410 -0.00248 -0.00298
Sb1 -0.00643 0.03394 0.00785
Sb2 -0.00166 0.00855 -0.01885

O5 moved by -0.00025 -0.00724 0.01313
O1 0.00128 -0.00257 0.00588
O2 -0.00414 -0.00392 -0.00189
O3 -0.00023 -0.00497 0.00335
O4 0.00009 -0.00017 -0.00085
O5 -0.24053 0.43491 -0.25880
O6 -0.00047 0.00413 0.00175
O7 -0.00098 0.01103 -0.01088
O8 0.00189 0.00210 0.00293
O9 0.00135 -0.00964 -0.00422
O10 0.00260 -0.00934 0.01028
O11 0.00004 -0.00209 -0.00121
O12 0.00124 -0.00336 0.02801
O13 0.00110 0.00005 0.00055
O14 0.00986 -0.03699 0.00389
O15 -0.00367 -0.00519 0.00535
O16 0.03503 -0.01277 0.03347
O17 -0.00286 -0.00454 0.00302
O18 0.00306 -0.00072 0.00309
O19 0.00030 -0.00137 -0.00167
O20 -0.00152 0.00335 -0.00074
O21 0.00183 0.00212 0.00176
O22 -0.00107 -0.00223 0.00145
O23 -0.00435 0.00171 0.00249
O24 0.00355 0.00516 -0.00013
Mg1 0.00932 0.00286 0.00084
Mg2 0.00596 -0.00340 -0.00479
Mg3 0.00227 0.00342 0.00299
Mg4 -0.00137 -0.01152 0.00299
P1 -0.00471 0.01199 -0.01644
P2 -0.00229 -0.00385 -0.00655
P3 0.00085 0.00578 0.00633
P4 0.18670 -0.39324 0.21094
P5 0.00457 0.00367 0.00403
P6 0.00060 0.00053 -0.00452
Sb1 -0.00604 0.00951 0.00288
Sb2 0.00072 0.00956 -0.02558

O5 moved by 0.00025 0.00724 -0.01313
O1 -0.00351 0.00098 -0.00617
O2 0.00227 0.00394 0.00247
O3 -0.00186 0.00173 0.00051
O4 -0.00217 0.00075 0.00028
O5 0.26152 -0.46152 0.26423
O6 0.00280 0.00026 -0.00808
O7 0.00340 -0.00831 0.00697
O8 -0.00049 0.00158 -0.00230
O9 -0.00332 0.00231 0.00423
O10 -0.00482 0.00483 -0.00396
O11 -0.00013 0.00130 0.00112
O12 -0.00352 0.00381 -0.02728
O13 0.00121 -0.00041 -0.00066
O14 -0.00988 0.03916 -0.00378
O15 0.00424 0.00684 -0.00611
O16 -0.03422 0.02037 -0.03421
O17 0.00139 0.00081 -0.00366
O18 -0.00318 -0.00111 -0.00264
O19 -0.00033 0.00315 0.00121
O20 -0.00068 -0.00363 0.00046
O21 0.00020 -0.00268 -0.00120
O22 0.00056 0.00054 -0.00075
O23 0.00623 -0.00172 -0.00303
O24 -0.00136 -0.00362 0.00036
Mg1 -0.00937 -0.00281 -0.00088
Mg2 -0.00595 0.00334 0.00483
Mg3 0.00030 0.00908 -0.00846
Mg4 -0.00155 -0.00099 0.00233
P1 0.00522 -0.01416 0.01541
P2 0.00207 0.00518 0.00172
P3 0.00156 -0.00496 -0.00735
P4 -0.20659 0.41814 -0.21508
P5 -0.00421 -0.00498 0.00078
P6 -0.00118 0.00167 0.00577
Sb1 0.00560 -0.01058 -0.00096
Sb2 -0.00026 -0.00830 0.02387

O6 moved by 0.01500 0.00002 -0.00001
O1 -0.00038 0.00071 0.00115
O2 -0.00192 0.00078 0.00052
O3 0.00032 -0.00536 0.00080
O4 0.00030 -0.00280 -0.00155
O5 -0.00022 0.00037 -0.00163
O6 -0.22213 0.08823 0.16856
O7 0.00601 -0.00148 -0.00700
O8 0.00843 0.00414 0.00748
O9 0.00137 -0.00226 -0.00311
O10 -0.00014 -0.00044 0.00486
O11 -0.00028 -0.00243 -0.00330
O12 -0.00098 0.00330 -0.00008
O13 0.02748 -0.03276 -0.01975
O14 -0.00066 -0.00025 -0.00104
O15 0.00276 0.01177 0.00116
O16 -0.00675 -0.00114 -0.01314
O17 -0.00042 -0.00874 0.00378
O18 0.01974 -0.00675 -0.00870
O19 0.00478 -0.00088 0.00360
O20 0.00014 -0.00272 0.00269
O21 0.01514 0.00178 -0.00702
O22 0.04287 0.01369 -0.03579
O23 0.00608 -0.00054 -0.00438
O24 -0.00988 0.00372 0.00076
Mg1 0.00095 0.00050 0.00275
Mg2 -0.00959 0.00273 -0.00155
Mg3 0.00144 0.00673 0.00033
Mg4 0.00752 -0.01229 0.00617
P1 -0.00046 -0.00657 -0.00160
P2 -0.02099 -0.00737 -0.00193
P3 -0.00074 0.00400 0.00324
P4 0.00179 0.00307 0.00902
P5 -0.00151 0.00255 -0.00312
P6 0.13294 -0.05342 -0.09354
Sb1 -0.02802 -0.00464 -0.00233
Sb2 0.02502 0.00479 -0.00633

O6 moved by -0.01500 -0.00002 0.00001
O1 -0.00189 -0.00228 -0.00144
O2 0.00005 -0.00078 0.00004
O3 -0.00236 0.00200 0.00303
O4 -0.00237 0.00341 0.00099
O5 0.00242 -0.00004 0.00194
O6 0.22051 -0.07886 -0.16595
O7 -0.00394 0.00474 0.00312
O8 -0.00700 -0.00046 -0.00681
O9 -0.00335 -0.00498 0.00304
O10 -0.00218 -0.00395 0.00142
O11 0.00018 0.00162 0.00319
O12 -0.00132 -0.00294 0.00016
O13 -0.02464 0.03132 0.01924
O14 0.00076 0.00105 0.00114
O15 -0.00211 -0.00998 -0.00182
O16 0.00884 0.00833 0.01318
O17 -0.00100 0.00509 -0.00454
O18 -0.02033 0.00522 0.00940
O19 -0.00482 0.00274 -0.00415
O20 -0.00235 0.00238 -0.00299
O21 -0.01324 -0.00245 0.00777
O22 -0.04266 -0.01491 0.03537
O23 -0.00424 0.00055 0.00389
O24 0.01200 -0.00193 -0.00015
Mg1 -0.00095 -0.00047 -0.00280
Mg2 0.00960 -0.00271 0.00156
Mg3 0.00141 0.00571 -0.00570
Mg4 -0.01044 -0.00029 -0.00067
P1 0.00104 0.00437 0.00041
P2 0.02069 0.00879 -0.00295
P3 0.00311 -0.00313 -0.00421
P4 -0.00411 -0.00394 -0.00793
P5 0.00180 -0.00390 0.00793
P6 -0.13003 0.05128 0.08671
Sb1 0.02746 0.00334 0.00419
Sb2 -0.02454 -0.00396 0.00440

O6 moved by -0.00715 0.01319 -0.00002
O1 0.00393 0.00749 -0.00023
O2 -0.00004 -0.00203 -0.00285
O3 -0.00488 0.00858 0.00543
O4 -0.00606 0.00560 -0.00107
O5 0.00551 -0.00016 0.00291
O6 0.17739 -0.31822 -0.21531
O7 -0.00322 0.00360 0.00472
O8 -0.00594 -0.00295 -0.00409
O9 -0.00374 -0.00349 -0.00038
O10 -0.00010 -0.00147 0.00017
O11 -0.00191 0.00140 0.00292
O12 0.00096 0.00438 -0.00132
O13 -0.06021 0.04221 0.02992
O14 0.00314 0.00188 0.00295
O15 0.01518 0.01878 -0.00470
O16 0.00940 0.01008 0.02117
O17 -0.00708 0.01370 -0.01202
O18 -0.02282 -0.00200 0.01078
O19 -0.00542 0.00044 -0.00389
O20 -0.00669 0.00535 -0.00635
O21 -0.00183 -0.00616 0.00246
O22 -0.00866 -0.01780 0.00849
O23 -0.00366 -0.00117 0.00714
O24 0.00466 0.00211 0.03824
Mg1 -0.00236 0.00284 -0.00813
Mg2 0.01428 -0.00694 0.00095
Mg3 -0.00042 -0.00087 -0.00745
Mg4 -0.01004 -0.00007 0.01331
P1 -0.01062 -0.01783 0.00726
P2 0.01830 0.02196 -0.00799
P3 0.00785 -0.00671 -0.00221
P4 -0.01118 -0.00738 -0.01357
P5 0.01016 0.00127 0.01915
P6 -0.08973 0.12569 0.07550
Sb1 0.01647 0.00369 0.00242
Sb2 -0.02062 0.11424 0.03556

O6 moved by 0.00715 -0.01319 0.00002
O1 -0.00619 -0.00906 -0.00006
O2 -0.00182 0.00199 0.00335
O3 0.00280 -0.01188 -0.00154
O4 0.00388 -0.00497 0.00044
O5 -0.00326 0.00049 -0.00256
O6 -0.18074 0.31487 0.21381
O7 0.00520 -0.00022 -0.00850
O8 0.00728 0.00660 0.00468
O9 0.00171 -0.00381 0.00045
O10 -0.00220 -0.00298 0.00601
O11 0.00181 -0.00218 -0.00295
O12 -0.00322 -0.00397 0.00139
O13 0.06422 -0.04402 -0.03086
O14 -0.00302 -0.00107 -0.00281
O15 -0.01421 -0.01701 0.00399
O16 -0.00723 -0.00292 -0.02070
O17 0.00545 -0.01688 0.01081
O18 0.02180 0.00032 -0.00992
O19 0.00529 0.00133 0.00335
O20 0.00451 -0.00568 0.00608
O21 0.00401 0.00547 -0.00194
O22 0.00727 0.01596 -0.00734
O23 0.00547 0.00111 -0.00760
O24 -0.00252 -0.00001 -0.03784
Mg1 0.00233 -0.00279 0.00802
Mg2 -0.01423 0.00683 -0.00094
Mg3 0.00327 0.01329 0.00206
Mg4 0.00707 -0.01261 -0.00760
P1 0.01113 0.01550 -0.00834
P2 -0.01841 -0.02018 0.00304
P3 -0.00546 0.00753 0.00107
P4 0.00877 0.00641 0.01444
P5 -0.00961 -0.00245 -0.01401
P6 0.09552 -0.12694 -0.08453
Sb1 -0.01652 -0.00490 -0.00050
Sb2 0.01982 -0.10123 -0.03237

O6 moved by -0.00025 -0.00724 0.01313
O1 -0.00347 -0.00598 -0.00185
O2 -0.00163 -0.00135 0.00508
O3 -0.00037 -0.00295 0.00104
O4 -0.00101 0.00042 0.00177
O5 0.00463 -0.00001 0.00401
O6 0.10858 0.02112 -0.22094
O7 -0.00291 0.00776 0.00575
O8 -0.00374 0.00253 -0.00612
O9 0.00047 -0.00588 0.00794
O10 -0.00051 -0.00520 -0.00069
O11 -0.00078 -0.00213 0.00397
O12 -0.00178 -0.00111 -0.00164
O13 0.01025 -0.00419 -0.01470
O14 0.00394 0.00277 0.00268
O15 0.00014 -0.00123 -0.00395
O16 0.00825 0.02139 0.03168
O17 0.00203 -0.01063 -0.00044
O18 -0.01018 0.00319 -0.00045
O19 0.00431 0.00096 0.00090
O20 0.00773 -0.00872 0.00635
O21 -0.01573 0.00138 0.00481
O22 -0.05772 -0.01031 0.02641
O23 -0.00192 0.00300 0.00431
O24 -0.00307 0.02909 0.02792
Mg1 -0.00137 0.00233 -0.00804
Mg2 0.00105 0.00177 0.00257
Mg3 -0.00100 0.00065 -0.00650
Mg4 0.00230 0.00437 -0.01004
P1 0.00177 0.00442 0.00608
P2 0.01266 -0.00389 0.00102
P3 -0.00369 0.00560 -0.00859
P4 -0.01303 -0.00646 -0.01759
P5 -0.00300 -0.00033 -0.00596
P6 -0.05593 0.00073 0.14135
Sb1 0.01748 0.00043 0.00350
Sb2 -0.00277 -0.04362 0.01843

O6 moved by 0.00025 0.00724 -0.01313
O1 0.00116 0.00430 0.00153
O2 -0.00027 0.00136 -0.00447
O3 -0.00166 -0.00042 0.00274
O4 -0.00105 0.00017 -0.00231
O5 -0.00242 0.00034 -0.00369
O6 -0.11077 -0.01054 0.21652
O7 0.00498 -0.00450 -0.00958
O8 0.00519 0.00118 0.00682
O9 -0.00244 -0.00137 -0.00798
O10 -0.00180 0.00080 0.00698
O11 0.00068 0.00131 -0.00407
O12 -0.00054 0.00145 0.00174
O13 -0.00804 0.00398 0.01476
O14 -0.00383 -0.00196 -0.00258
O15 0.00032 0.00271 0.00325
O16 -0.00623 -0.01383 -0.03112
O17 -0.00349 0.00710 -0.00015
O18 0.01018 -0.00491 0.00082
O19 -0.00435 0.00087 -0.00138
O20 -0.00976 0.00826 -0.00654
O21 0.01760 -0.00195 -0.00418
O22 0.05835 0.00886 -0.02619
O23 0.00381 -0.00297 -0.00489
O24 0.00533 -0.02812 -0.02812
Mg1 0.00136 -0.00230 0.00804
Mg2 -0.00099 -0.00176 -0.00256
Mg3 0.00384 0.01185 0.00114
Mg4 -0.00531 -0.01754 0.01644
P1 -0.00110 -0.00650 -0.00728
P2 -0.01302 0.00506 -0.00579
P3 0.00602 -0.00464 0.00762
P4 0.01064 0.00554 0.01860
P5 0.00334 -0.00106 0.01070
P6 0.05909 -0.00279 -0.14352
Sb1 -0.01793 -0.00175 -0.00171
Sb2 0.00318 0.04391 -0.01982

O8 moved by 0.01500 0.00002 -0.00001
O1 -0.00137 -0.00282 -0.00251
O2 0.00127 -0.00129 0.00175
O3 -0.00026 0.00278 0.00307
O4 -0.00171 0.00197 0.00220
O5 0.00048 0.00075 0.00182
O6 0.00886 -0.00115 -0.00992
O7 -0.00705 0.00737 0.01113
O8 -0.21864 -0.05732 -0.17273
O9 -0.00152 -0.00451 0.00322
O10 -0.00086 -0.00909 0.00246
O11 -0.00005 0.00184 0.00308
O12 0.00157 -0.00606 -0.00101
O13 0.01557 0.00694 0.00398
O14 -0.00099 -0.00005 0.00160
O15 0.00455 -0.00372 -0.00178
O16 0.00597 0.00508 0.00581
O17 0.00112 -0.00061 -0.00147
O18 0.04364 0.03537 0.01651
O19 0.00198 0.00687 -0.00846
O20 -0.00037 0.00165 -0.00157
O21 0.02543 -0.00923 0.03584
O22 0.01920 0.00137 0.01028
O23 -0.01017 0.00164 -0.00258
O24 0.00614 0.00291 0.00359
Mg1 0.00002 -0.00057 -0.00260
Mg2 0.00937 -0.00573 0.00285
Mg3 0.00324 0.00604 -0.00696
Mg4 -0.01148 -0.00378 0.00335
P1 -0.00232 0.00798 0.00532
P2 0.12770 0.02339 0.09604
P3 0.00324 -0.00388 -0.00408
P4 0.00171 -0.00299 -0.00868
P5 -0.00234 -0.00233 0.00076
P6 -0.02134 -0.00467 0.00587
Sb1 0.02638 0.00653 -0.00048
Sb2 -0.02699 -0.00069 0.00433

O8 moved by -0.01500 -0.00002 0.00001
O1 -0.00091 0.00122 0.00221
O2 -0.00315 0.00129 -0.00117
O3 -0.00177 -0.00600 0.00079
O4 -0.00037 -0.00138 -0.00277
O5 0.00172 -0.00042 -0.00152
O6 -0.00657 0.00556 0.00367
O7 0.00919 -0.00415 -0.01493
O8 0.21634 0.05848 0.16412
O9 -0.00047 -0.00278 -0.00317
O10 -0.00143 0.00477 0.00382
O11 -0.00005 -0.00265 -0.00319
O12 -0.00389 0.00643 0.00107
O13 -0.01344 -0.00752 -0.00414
O14 0.00108 0.00084 -0.00149
O15 -0.00406 0.00547 0.00106
O16 -0.00396 0.00218 -0.00575
O17 -0.00256 -0.00308 0.00078
O18 -0.04288 -0.03604 -0.01550
O19 -0.00187 -0.00501 0.00784
O20 -0.00181 -0.00198 0.00127
O21 -0.02286 0.00820 -0.03426
O22 -0.02032 -0.00299 -0.00989
O23 0.01190 -0.00172 0.00167
O24 -0.00392 -0.00137 -0.00335
Mg1 -0.00002 0.00064 0.00262
Mg2 -0.00940 0.00560 -0.00292
Mg3 -0.00038 0.00645 0.00167
Mg4 0.00862 -0.00874 0.00199
P1 0.00286 -0.01023 -0.00640
P2 -0.12471 -0.01983 -0.09254
P3 -0.00089 0.00473 0.00306
P4 -0.00404 0.00205 0.00962
P5 0.00271 0.00106 0.00405
P6 0.02081 0.00700 -0.00475
Sb1 -0.02688 -0.00806 0.00263
Sb2 0.02737 0.00197 -0.00620

O8 moved by -0.00715 0.01319 -0.00002
O1 -0.00240 0.00326 0.00156
O2 -0.00056 0.00189 -0.00317
O3 -0.00040 0.00288 0.00112
O4 0.00015 0.00091 -0.00245
O5 -0.00022 0.00125 0.00031
O6 -0.00055 0.00013 -0.00116
O7 0.00151 0.00256 0.01145
O8 0.05466 -0.13189 0.07294
O9 -0.00152 -0.00289 -0.00478
O10 -0.00746 0.01336 0.00097
O11 0.00054 -0.00010 -0.00120
O12 -0.01306 0.01526 0.00060
O13 0.00734 -0.00319 0.00272
O14 -0.00147 0.00018 0.00057
O15 -0.00592 0.00557 0.00093
O16 0.00050 0.00262 0.00252
O17 -0.00052 0.00002 -0.00077
O18 0.02462 -0.00042 0.00598
O19 0.00419 0.00369 -0.00302
O20 -0.00090 0.00062 -0.00126
O21 -0.03280 0.00015 -0.03688
O22 -0.00754 -0.00670 -0.00326
O23 0.00872 -0.01005 0.01911
O24 0.00015 -0.00113 0.00131
Mg1 0.00055 -0.00126 0.00017
Mg2 -0.00675 0.00085 -0.00356
Mg3 0.00091 0.00628 -0.00041
Mg4 0.00642 -0.00863 0.00324
P1 0.01273 -0.01820 -0.00966
P2 -0.03505 0.07483 -0.01331
P3 0.00063 -0.00064 0.00350
P4 0.00303 -0.00352 -0.00240
P5 -0.00195 -0.00640 0.00600
P6 0.00372 0.01326 -0.00625
Sb1 -0.01284 0.04498 -0.03878
Sb2 0.00156 0.00050 -0.00267

O8 moved by 0.00715 -0.01319 0.00002
O1 0.00016 -0.00484 -0.00177
O2 -0.00132 -0.00188 0.00371
O3 -0.00169 -0.00624 0.00274
O4 -0.00221 -0.00031 0.00184
O5 0.00244 -0.00091 -0.00005
O6 0.00278 0.00430 -0.00503
O7 0.00059 0.00055 -0.01555
O8 -0.05195 0.13825 -0.06796
O9 -0.00049 -0.00439 0.00475
O10 0.00504 -0.01726 0.00514
O11 -0.00065 -0.00074 0.00106
O12 0.01088 -0.01510 -0.00052
O13 -0.00500 0.00284 -0.00277
O14 0.00158 0.00061 -0.00048
O15 0.00626 -0.00387 -0.00158
O16 0.00144 0.00463 -0.00258
O17 -0.00093 -0.00373 0.00013
O18 -0.02500 -0.00177 -0.00560
O19 -0.00400 -0.00189 0.00254
O20 -0.00129 -0.00094 0.00095
O21 0.03534 -0.00080 0.03810
O22 0.00654 0.00495 0.00385
O23 -0.00685 0.00980 -0.01998
O24 0.00210 0.00268 -0.00107
Mg1 -0.00059 0.00139 -0.00014
Mg2 0.00643 -0.00237 0.00310
Mg3 0.00190 0.00615 -0.00475
Mg4 -0.00918 -0.00395 0.00211
P1 -0.01208 0.01589 0.00824
P2 0.03366 -0.07412 0.00707
P3 0.00177 0.00157 -0.00445
P4 -0.00541 0.00263 0.00355
P5 0.00227 0.00504 -0.00113
P6 -0.00414 -0.01088 0.00730
Sb1 0.01228 -0.04616 0.03853
Sb2 -0.00067 0.00086 0.00073

O8 moved by -0.00025 -0.00724 0.01313
O1 -0.00164 -0.00351 -0.00549
O2 -0.00422 -0.00436 0.00892
O3 -0.00089 -0.00484 0.00271
O4 -0.00012 -0.00532 0.00549
O5 -0.00380 0.00224 0.00364
O6 0.00612 0.00330 -0.00914
O7 -0.00712 0.01396 0.02782
O8 -0.11806 0.07639 -0.38410
O9 0.00201 -0.00738 0.01238
O10 0.00575 -0.01778 -0.00072
O11 0.00224 0.00099 0.00323
O12 0.00539 -0.00704 -0.00479
O13 0.00124 0.00390 -0.00491
O14 -0.00456 0.00092 0.00497
O15 0.00273 0.00081 -0.00350
O16 0.00482 0.00729 0.00791
O17 -0.00230 -0.00419 -0.00417
O18 0.00197 0.00753 -0.01368
O19 -0.01896 -0.02317 0.01540
O20 -0.00229 -0.00315 0.00304
O21 0.05895 -0.00829 0.03852
O22 0.01821 0.00728 0.00255
O23 0.00432 0.03110 0.04932
O24 0.00420 0.00660 0.00540
Mg1 0.00269 -0.01101 -0.00604
Mg2 0.00263 -0.00257 0.01599
Mg3 0.00552 0.01226 -0.01790
Mg4 -0.01362 -0.00254 0.00086
P1 -0.01006 0.00913 0.01980
P2 0.05344 -0.02995 0.15181
P3 -0.00159 0.00274 -0.01041
P4 0.01318 -0.00675 -0.02046
P5 0.00975 0.02095 -0.00505
P6 -0.01441 -0.01715 0.01181
Sb1 0.00790 -0.04866 0.09366
Sb2 -0.00942 0.00027 0.00516

O8 moved by 0.00025 0.00724 -0.01313
O1 -0.00064 0.00194 0.00522
O2 0.00240 0.00440 -0.00843
O3 -0.00117 0.00144 0.00107
O4 -0.00194 0.00597 -0.00611
O5 0.00603 -0.00194 -0.00337
O6 -0.00390 0.00114 0.00298
O7 0.00929 -0.01124 -0.03237
O8 0.11456 -0.08294 0.39009
O9 -0.00402 0.00010 -0.01243
O10 -0.00826 0.01393 0.00712
O11 -0.00234 -0.00183 -0.00339
O12 -0.00782 0.00755 0.00489
O13 0.00120 -0.00426 0.00494
O14 0.00468 -0.00014 -0.00492
O15 -0.00220 0.00083 0.00280
O16 -0.00291 -0.00004 -0.00807
O17 0.00093 0.00054 0.00363
O18 -0.00283 -0.00991 0.01399
O19 0.01974 0.02545 -0.01636
O20 0.00008 0.00281 -0.00335
O21 -0.05565 0.00754 -0.03736
O22 -0.01949 -0.00908 -0.00194
O23 -0.00239 -0.03034 -0.04935
O24 -0.00195 -0.00507 -0.00509
Mg1 -0.00272 0.01108 0.00610
Mg2 -0.00269 0.00247 -0.01624
Mg3 -0.00268 0.00019 0.01264
Mg4 0.01085 -0.01003 0.00452
P1 0.01084 -0.01144 -0.02117
P2 -0.04721 0.03502 -0.14828
P3 0.00395 -0.00177 0.00956
P4 -0.01564 0.00594 0.02172
P5 -0.00956 -0.02254 0.00991
P6 0.01398 0.01967 -0.01090
Sb1 -0.01083 0.05351 -0.10494
Sb2 0.01029 0.00104 -0.00711

O9 moved by 0.01500 0.00002 -0.00001
O1 0.00277 0.00087 0.00408
O2 0.00615 -0.00131 -0.00492
O3 -0.01206 0.00043 0.00360
O4 0.01202 0.00728 0.00399
O5 0.00304 -0.00590 -0.00048
O6 0.00352 0.00040 -0.00243
O7 0.00008 -0.00448 -0.00196
O8 0.00018 0.00101 0.00325
O9 -0.23843 -0.07384 -0.16768
O10 -0.00898 0.00307 0.01411
O11 0.02815 0.02953 0.02282
O12 -0.00174 0.00050 0.00155
O13 0.00081 0.00101 0.00329
O14 0.00382 -0.00849 -0.00149
O15 -0.00142 0.00002 0.00085
O16 -0.00075 0.00243 -0.00234
O17 0.00427 0.00033 0.00541
O18 0.00041 0.00223 0.00367
O19 0.02112 0.00304 0.01193
O20 0.02233 -0.00849 0.03453
O21 0.00193 0.00192 -0.00128
O22 0.00128 0.00402 -0.00614
O23 0.00140 0.00340 0.00003
O24 0.00345 0.00199 -0.00026
Mg1 -0.01318 -0.00042 0.00243
Mg2 0.00200 0.00002 -0.00405
Mg3 0.00915 -0.00099 -0.00073
Mg4 -0.01217 -0.00473 0.00409
P1 0.00265 -0.00262 -0.00791
P2 0.00055 -0.00486 -0.00492
P3 0.15419 0.04576 0.08730
P4 0.00035 0.01023 0.00481
P5 -0.02098 -0.00871 0.00576
P6 -0.00483 -0.00078 -0.00048
Sb1 0.02739 0.00757 -0.00275
Sb2 0.00158 -0.00144 -0.00769

O9 moved by -0.01500 -0.00002 0.00001
O1 -0.00503 -0.00247 -0.00441
O2 -0.00802 0.00133 0.00548
O3 0.01011 -0.00362 0.00046
O4 -0.01394 -0.00653 -0.00448
O5 -0.00086 0.00623 0.00081
O6 -0.00122 0.00403 -0.00382
O7 0.00195 0.00769 -0.00191
O8 0.00124 0.00272 -0.00263
O9 0.24206 0.07057 0.17880
O10 0.00661 -0.00743 -0.00792
O11 -0.02882 -0.03151 -0.02353
O12 -0.00058 -0.00014 -0.00147
O13 0.00150 -0.00139 -0.00337
O14 -0.00369 0.00916 0.00158
O15 0.00197 0.00165 -0.00159
O16 0.00275 0.00484 0.00234
O17 -0.00566 -0.00399 -0.00600
O18 -0.00040 -0.00402 -0.00321
O19 -0.02054 -0.00128 -0.01201
O20 -0.02504 0.00863 -0.03592
O21 0.00013 -0.00250 0.00184
O22 -0.00193 -0.00572 0.00701
O23 0.00047 -0.00344 -0.00059
O24 -0.00117 -0.00041 0.00058
Mg1 0.01320 0.00043 -0.00242
Mg2 -0.00200 0.00000 0.00403
Mg3 -0.00624 0.01363 -0.00456
Mg4 0.00931 -0.00779 0.00129
P1 -0.00213 0.00045 0.00683
P2 -0.00088 0.00620 0.00010
P3 -0.15705 -0.04864 -0.09798
P4 -0.00266 -0.01109 -0.00386
P5 0.02129 0.00729 -0.00093
P6 0.00426 0.00296 0.00161
Sb1 -0.02784 -0.00848 0.00405
Sb2 -0.00112 0.00263 0.00581

O9 moved by -0.00715 0.01319 -0.00002
O1 -0.00230 -0.00134 0.00172
O2 -0.00272 -0.00212 0.00246
O3 0.00451 -0.00528 0.01845
O4 0.00478 -0.00228 0.00231
O5 -0.00927 0.01389 0.00021
O6 0.00122 0.00389 -0.00526
O7 -0.00355 0.01475 -0.00516
O8 0.00020 0.00261 -0.00467
O9 0.05002 -0.13916 0.07640
O10 -0.00160 -0.00036 0.01791
O11 0.02762 -0.00162 0.00997
O12 -0.00311 0.00135 0.00004
O13 0.00214 0.00050 -0.00285
O14 -0.00632 0.00954 0.00144
O15 -0.00164 0.00021 0.00049
O16 0.00074 0.00687 0.00166
O17 -0.00179 -0.00318 0.00052
O18 0.00117 0.00022 -0.00087
O19 -0.00606 -0.00472 -0.00413
O20 -0.03709 -0.00141 -0.03743
O21 0.00156 0.00027 -0.00074
O22 0.00215 0.00077 -0.00147
O23 0.00287 0.00404 -0.00318
O24 0.00129 0.00283 -0.00012
Mg1 -0.00037 -0.00035 -0.00067
Mg2 -0.00085 0.00015 0.00289
Mg3 -0.00503 -0.00160 -0.00732
Mg4 0.00562 -0.00736 0.00211
P1 0.00590 -0.00377 -0.00390
P2 -0.00291 -0.00061 0.00305
P3 -0.02618 0.07834 -0.01059
P4 0.00703 -0.01783 -0.00614
P5 0.00398 0.01108 -0.00377
P6 -0.00163 -0.00412 0.00366
Sb1 -0.01233 0.04973 -0.04493
Sb2 0.00196 -0.00391 -0.00208

O9 moved by 0.00715 -0.01319 0.00002
O1 0.00008 -0.00024 -0.00195
O2 0.00089 0.00214 -0.00193
O3 -0.00665 0.00231 -0.01438
O4 -0.00687 0.00285 -0.00290
O5 0.01132 -0.01341 0.00009
O6 0.00108 0.00054 -0.00097
O7 0.00567 -0.01194 0.00146
O8 0.00124 0.00111 0.00536
O9 -0.05319 0.12958 -0.08033
O10 -0.00076 -0.00387 -0.01137
O11 -0.02760 0.00111 -0.00992
O12 0.00078 -0.00099 0.00009
O13 0.00017 -0.00088 0.00282
O14 0.00661 -0.00891 -0.00142
O15 0.00214 0.00144 -0.00120
O16 0.00119 0.00041 -0.00176
O17 0.00041 -0.00048 -0.00107
O18 -0.00113 -0.00195 0.00137
O19 0.00650 0.00660 0.00382
O20 0.03445 0.00117 0.03645
O21 0.00051 -0.00085 0.00131
O22 -0.00286 -0.00243 0.00223
O23 -0.00095 -0.00398 0.00258
O24 0.00100 -0.00123 0.00042
Mg1 0.00017 0.00032 0.00071
Mg2 0.00090 -0.00008 -0.00303
Mg3 0.00800 0.01509 0.00222
Mg4 -0.00860 -0.00513 0.00326
P1 -0.00530 0.00158 0.00264
P2 0.00250 0.00187 -0.00789
P3 0.02999 -0.07659 0.01081
P4 -0.00938 0.01710 0.00739
P5 -0.00381 -0.01256 0.00863
P6 0.00107 0.00635 -0.00259
Sb1 0.01182 -0.05101 0.04891
Sb2 -0.00140 0.00496 0.00015

O9 moved by -0.00025 -0.00724 0.01313
O1 0.00144 0.00350 0.00760
O2 0.00357 0.00213 -0.00479
O3 -0.00349 0.03509 0.04431
O4 -0.00026 0.00422 -0.00412
O5 0.00717 -0.00641 -0.00431
O6 -0.00226 -0.00006 0.00479
O7 0.00693 -0.01227 -0.00444
O8 0.00396 -0.00153 0.01298
O9 -0.11240 0.09030 -0.37759
O10 -0.01034 0.01031 0.03161
O11 -0.00475 0.00530 -0.01572
O12 -0.00497 0.00151 0.00325
O13 0.00158 -0.00492 0.00621
O14 0.00207 -0.00054 -0.00411
O15 -0.00645 -0.00015 0.00400
O16 -0.00045 0.00278 -0.00484
O17 0.00358 0.00362 0.00865
O18 0.00272 0.00165 0.00273
O19 0.01841 0.00896 0.00311
O20 0.05801 -0.00620 0.03960
O21 -0.00026 -0.00254 0.00346
O22 -0.01634 -0.02131 0.01291
O23 -0.00036 -0.00346 0.00258
O24 0.00017 -0.00212 -0.00131
Mg1 -0.00352 0.00041 0.00263
Mg2 0.00290 0.00468 -0.01130
Mg3 0.00380 0.00840 0.01267
Mg4 -0.01302 -0.00523 0.00279
P1 0.01507 -0.00547 -0.01978
P2 -0.00156 0.00161 -0.01351
P3 0.05169 -0.03292 0.11569
P4 -0.01017 0.00896 0.01975
P5 -0.01482 -0.01917 0.01132
P6 0.00788 0.01985 -0.00778
Sb1 0.00903 -0.06837 0.13359
Sb2 0.00543 -0.02061 -0.01262

O9 moved by 0.00025 0.00724 -0.01313
O1 -0.00364 -0.00506 -0.00774
O2 -0.00537 -0.00211 0.00527
O3 0.00137 -0.03888 -0.04068
O4 -0.00192 -0.00364 0.00343
O5 -0.00487 0.00661 0.00458
O6 0.00451 0.00448 -0.01094
O7 -0.00469 0.01498 0.00045
O8 -0.00251 0.00522 -0.01224
O9 0.11399 -0.08754 0.36727
O10 0.00788 -0.01416 -0.02464
O11 0.00532 -0.00558 0.01589
O12 0.00260 -0.00111 -0.00312
O13 0.00072 0.00448 -0.00622
O14 -0.00197 0.00137 0.00417
O15 0.00694 0.00180 -0.00468
O16 0.00243 0.00449 0.00483
O17 -0.00497 -0.00725 -0.00930
O18 -0.00272 -0.00341 -0.00219
O19 -0.01761 -0.00702 -0.00341
O20 -0.06148 0.00608 -0.04054
O21 0.00235 0.00198 -0.00289
O22 0.01511 0.01923 -0.01177
O23 0.00225 0.00354 -0.00310
O24 0.00207 0.00365 0.00153
Mg1 0.00330 -0.00042 -0.00258
Mg2 -0.00287 -0.00461 0.01120
Mg3 -0.00087 0.00434 -0.01782
Mg4 0.01001 -0.00725 0.00254
P1 -0.01439 0.00320 0.01838
P2 0.00117 -0.00040 0.00855
P3 -0.05421 0.03072 -0.12198
P4 0.00761 -0.00974 -0.01846
P5 0.01498 0.01752 -0.00629
P6 -0.00832 -0.01737 0.00884
Sb1 -0.00734 0.06012 -0.11691
Sb2 -0.00487 0.02172 0.01057

O11 moved by 0.01500 0.00002 -0.00001
O1 0.01246 -0.00164 0.01588
O2 0.01212 -0.01162 -0.01028
O3 0.02783 0.01752 -0.04655
O4 0.00400 -0.00023 -0.00149
O5 0.00254 0.00005 0.00021
O6 0.00093 -0.00003 -0.00519
O7 0.00487 -0.00152 0.00178
O8 0.00071 0.00254 0.00332
O9 0.02765 0.04381 0.02085
O10 -0.00186 0.00090 0.00927
O11 -0.40577 -0.34034 0.13805
O12 0.00541 -0.00033 0.00189
O13 -0.00244 0.00105 -0.00172
O14 0.00729 0.00123 -0.00036
O15 0.00551 0.00212 -0.00113
O16 0.00476 -0.00171 -0.00055
O17 -0.00176 -0.00417 -0.00690
O18 -0.00698 -0.00233 0.00316
O19 0.00538 0.00275 -0.00075
O20 -0.01909 -0.01206 0.00445
O21 0.00050 0.00101 0.00099
O22 -0.00773 -0.00404 -0.00076
O23 0.00339 0.01235 0.00527
O24 0.00340 0.00529 -0.01247
Mg1 0.06541 0.00288 -0.00121
Mg2 0.00035 -0.00391 0.00552
Mg3 -0.00079 -0.00478 -0.00282
Mg4 -0.00236 0.00165 0.00056
P1 -0.00903 -0.00782 -0.01123
P2 0.00547 -0.00436 -0.01244
P3 0.27139 0.27118 -0.11007
P4 -0.00987 0.00150 0.00038
P5 -0.00798 0.00135 0.01479
P6 0.00665 0.00510 0.01063
Sb1 -0.00129 0.00477 -0.02305
Sb2 -0.00108 0.02184 0.01195

O11 moved by -0.01500 -0.00002 0.00001
O1 -0.01491 0.00012 -0.01641
O2 -0.01418 0.01183 0.01096
O3 -0.02950 -0.02028 0.04930
O4 -0.00608 0.00083 0.00094
O5 -0.00037 0.00025 0.00007
O6 0.00139 0.00446 -0.00103
O7 -0.00280 0.00478 -0.00556
O8 0.00071 0.00117 -0.00266
O9 -0.02927 -0.04993 -0.02046
O10 -0.00044 -0.00535 -0.00303
O11 0.40932 0.32415 -0.13189
O12 -0.00775 0.00071 -0.00184
O13 0.00477 -0.00140 0.00169
O14 -0.00727 -0.00047 0.00048
O15 -0.00499 -0.00050 0.00039
O16 -0.00274 0.00889 0.00053
O17 0.00033 0.00046 0.00626
O18 0.00701 0.00064 -0.00259
O19 -0.00540 -0.00097 0.00029
O20 0.01673 0.01108 -0.00450
O21 0.00158 -0.00157 -0.00044
O22 0.00721 0.00240 0.00134
O23 -0.00159 -0.01253 -0.00592
O24 -0.00118 -0.00376 0.01296
Mg1 -0.07345 -0.00402 0.00167
Mg2 -0.00032 0.00388 -0.00554
Mg3 0.00370 0.01733 -0.00251
Mg4 -0.00068 -0.01423 0.00482
P1 0.00962 0.00568 0.01013
P2 -0.00587 0.00566 0.00774
P3 -0.26472 -0.25486 0.10281
P4 0.00757 -0.00230 0.00063
P5 0.00833 -0.00265 -0.01006
P6 -0.00733 -0.00297 -0.00963
Sb1 0.00093 -0.00601 0.02495
Sb2 0.00164 -0.02051 -0.01389

O11 moved by -0.00715 0.01319 -0.00002
O1 -0.00757 -0.00310 -0.00649
O2 -0.01184 0.00606 0.00819
O3 -0.01011 -0.02272 0.01997
O4 -0.00279 0.00330 0.00035
O5 -0.00083 0.00382 0.00040
O6 -0.00051 0.00411 -0.00347
O7 -0.00518 0.00243 -0.00679
O8 0.00268 0.00292 0.00111
O9 0.01222 -0.01295 0.00341
O10 -0.00138 -0.00254 0.00319
O11 -0.10170 -0.34411 0.09672
O12 -0.00372 0.00116 -0.00077
O13 0.00096 0.00037 -0.00324
O14 -0.00267 -0.00065 0.00003
O15 -0.00157 -0.00053 -0.00007
O16 -0.00845 0.01109 0.00189
O17 -0.00060 -0.00117 0.00310
O18 0.00131 0.00906 0.01359
O19 -0.00089 -0.00023 0.00224
O20 0.02041 0.03963 -0.02224
O21 0.00016 0.00253 -0.00033
O22 0.00072 -0.00383 0.00030
O23 0.00659 0.00659 0.00178
O24 0.00283 0.00079 -0.00332
Mg1 -0.03194 0.00360 0.00044
Mg2 -0.00129 0.00054 0.00063
Mg3 -0.00035 0.00295 -0.00283
Mg4 0.00967 -0.01296 0.00504
P1 0.00429 0.00089 0.00259
P2 -0.00598 -0.00890 -0.00414
P3 0.10838 0.31403 -0.10120
P4 0.00991 -0.00503 0.00303
P5 0.00429 -0.00358 -0.00584
P6 0.00126 0.00048 0.00629
Sb1 0.00158 0.00922 0.00139
Sb2 0.01211 -0.00327 -0.01495

O11 moved by 0.00715 -0.01319 0.00002
O1 0.00526 0.00148 0.00614
O2 0.00974 -0.00593 -0.00749
O3 0.00775 0.01936 -0.01592
O4 0.00069 -0.00273 -0.00091
O5 0.00303 -0.00348 -0.00006
O6 0.00282 0.00033 -0.00281
O7 0.00733 0.00085 0.00307
O8 -0.00126 0.00079 -0.00046
O9 -0.01423 0.00541 -0.00344
O10 -0.00092 -0.00189 0.00304
O11 0.09299 0.33826 -0.09217
O12 0.00139 -0.00080 0.00087
O13 0.00135 -0.00073 0.00314
O14 0.00277 0.00147 0.00007
O15 0.00212 0.00221 -0.00067
O16 0.01068 -0.00400 -0.00196
O17 -0.00081 -0.00252 -0.00372
O18 -0.00138 -0.01092 -0.01339
O19 0.00087 0.00204 -0.00271
O20 -0.02209 -0.03851 0.02107
O21 0.00189 -0.00311 0.00089
O22 -0.00126 0.00221 0.00032
O23 -0.00474 -0.00661 -0.00236
O24 -0.00058 0.00082 0.00362
Mg1 0.03149 -0.00418 -0.00036
Mg2 0.00127 -0.00048 -0.00069
Mg3 0.00320 0.00962 -0.00253
Mg4 -0.01246 0.00046 0.00034
P1 -0.00374 -0.00310 -0.00373
P2 0.00566 0.01019 -0.00069
P3 -0.09707 -0.30823 0.09637
P4 -0.01233 0.00410 -0.00209
P5 -0.00395 0.00226 0.01059
P6 -0.00184 0.00166 -0.00513
Sb1 -0.00199 -0.01064 0.00056
Sb2 -0.01167 0.00435 0.01321

O11 moved by -0.00025 -0.00724 0.01313
O1 0.00478 0.00060 0.00336
O2 -0.00288 0.00412 -0.00005
O3 -0.03670 -0.00785 0.02730
O4 -0.00054 -0.00101 0.00104
O5 0.00162 -0.00304 -0.00183
O6 -0.00073 0.00320 0.00237
O7 0.00945 -0.00129 0.00142
O8 0.00239 0.00145 0.00263
O9 0.00384 0.00899 -0.01156
O10 -0.00177 -0.00056 0.00527
O11 0.27455 0.42407 -0.26007
O12 -0.00292 -0.00049 0.00272
O13 0.00379 -0.00417 0.00576
O14 -0.00085 0.00053 -0.00173
O15 -0.00186 0.00311 0.00170
O16 0.00384 0.00167 -0.00468
O17 0.00086 -0.00032 0.00525
O18 0.00280 0.00791 0.00248
O19 -0.00027 0.00124 0.00023
O20 -0.01280 -0.03697 0.00358
O21 0.00209 -0.00146 -0.00049
O22 0.00139 0.00228 0.02594
O23 -0.00203 -0.00674 -0.00570
O24 -0.00484 -0.00482 0.01349
Mg1 -0.00233 -0.00315 0.00618
Mg2 0.00000 0.00456 -0.00898
Mg3 0.00446 0.01067 -0.00148
Mg4 -0.01084 -0.00369 0.00359
P1 0.00224 -0.00350 -0.00603
P2 -0.00439 0.00187 0.00423
P3 -0.21335 -0.37968 0.20997
P4 -0.00714 0.00555 0.00648
P5 -0.00145 -0.00080 -0.00283
P6 0.00142 0.00757 -0.01836
Sb1 -0.01371 -0.01095 -0.00613
Sb2 0.00186 -0.01891 -0.00507

O11 moved by 0.00025 0.00724 -0.01313
O1 -0.00706 -0.00220 -0.00363
O2 0.00108 -0.00418 0.00055
O3 0.03592 0.00473 -0.02411
O4 -0.00154 0.00155 -0.00163
O5 0.00057 0.00338 0.00215
O6 0.00299 0.00124 -0.00861
O7 -0.00726 0.00456 -0.00520
O8 -0.00094 0.00227 -0.00197
O9 -0.00626 -0.01671 0.01149
O10 -0.00051 -0.00388 0.00095
O11 -0.29478 -0.45061 0.26451
O12 0.00065 0.00085 -0.00264
O13 -0.00149 0.00380 -0.00586
O14 0.00095 0.00028 0.00184
O15 0.00246 -0.00144 -0.00244
O16 -0.00187 0.00562 0.00470
O17 -0.00231 -0.00340 -0.00598
O18 -0.00283 -0.00974 -0.00198
O19 0.00027 0.00057 -0.00072
O20 0.01080 0.03800 -0.00390
O21 -0.00002 0.00089 0.00106
O22 -0.00194 -0.00371 -0.02458
O23 0.00388 0.00672 0.00510
O24 0.00694 0.00632 -0.01304
Mg1 0.00257 0.00314 -0.00632
Mg2 -0.00001 -0.00457 0.00902
Mg3 -0.00160 0.00193 -0.00387
Mg4 0.00802 -0.00878 0.00173
P1 -0.00179 0.00128 0.00489
P2 0.00401 -0.00062 -0.00901
P3 0.23454 0.40519 -0.21569
P4 0.00480 -0.00648 -0.00544
P5 0.00180 -0.00048 0.00773
P6 -0.00193 -0.00536 0.01956
Sb1 0.01317 0.00948 0.00816
Sb2 -0.00126 0.02032 0.00319

O12 moved by 0.01500 0.00002 -0.00001
O1 0.02447 -0.02975 0.04692
O2 -0.00121 0.00265 0.00532
O3 0.01233 0.00176 -0.01378
O4 0.00232 0.00026 0.00061
O5 -0.00394 0.00018 0.00281
O6 0.00133 0.00473 -0.00243
O7 0.00260 -0.00477 0.00533
O8 0.00344 -0.01020 0.00129
O9 -0.00159 -0.00616 -0.00575
O10 0.02505 -0.05927 -0.01728
O11 0.00652 0.00025 -0.00160
O12 -0.44982 0.35027 -0.17313
O13 0.00845 -0.00221 0.00090
O14 -0.00355 -0.00178 0.00177
O15 -0.01901 0.01139 -0.00487
O16 0.00067 0.00457 0.00096
O17 0.01368 0.01290 0.00816
O18 0.00271 -0.00041 -0.00034
O19 0.00754 0.00199 -0.00079
O20 0.00243 -0.00063 -0.00041
O21 -0.00281 -0.00141 -0.00145
O22 -0.00166 -0.00375 0.00104
O23 0.00153 -0.00235 -0.00153
O24 0.00359 0.00239 -0.00042
Mg1 -0.00013 0.00416 -0.00927
Mg2 0.09550 -0.01561 0.00258
Mg3 0.00061 0.00496 0.00447
Mg4 -0.00292 -0.01618 -0.00289
P1 0.29651 -0.26620 0.14771
P2 -0.00092 0.00543 0.00254
P3 -0.00721 0.00610 0.00993
P4 0.00251 0.00071 -0.00617
P5 -0.00834 -0.00595 -0.00931
P6 -0.00575 0.00100 -0.00289
Sb1 -0.00368 0.02695 0.00765
Sb2 -0.00125 -0.01604 0.00434

O12 moved by -0.01500 -0.00002 0.00001
O1 -0.02646 0.02760 -0.04609
O2 -0.00066 -0.00264 -0.00477
O3 -0.01453 -0.00519 0.01785
O4 -0.00440 0.00032 -0.00118
O5 0.00617 0.00012 -0.00240
O6 0.00098 -0.00024 -0.00377
O7 -0.00058 0.00814 -0.00930
O8 -0.00204 0.01401 -0.00054
O9 -0.00042 -0.00109 0.00572
O10 -0.02714 0.05392 0.02321
O11 -0.00663 -0.00106 0.00151
O12 0.45056 -0.33421 0.16460
O13 -0.00623 0.00189 -0.00099
O14 0.00364 0.00256 -0.00171
O15 0.01969 -0.00885 0.00376
O16 0.00136 0.00269 -0.00101
O17 -0.01531 -0.01689 -0.00889
O18 -0.00270 -0.00140 0.00083
O19 -0.00752 -0.00020 0.00029
O20 -0.00463 0.00031 0.00010
O21 0.00493 0.00071 0.00195
O22 0.00106 0.00210 -0.00027
O23 0.00035 0.00233 0.00097
O24 -0.00133 -0.00078 0.00071
Mg1 0.00015 -0.00414 0.00930
Mg2 -0.10519 0.01824 -0.00319
Mg3 0.00230 0.00756 -0.00983
Mg4 0.00009 0.00365 0.00828
P1 -0.28915 0.24667 -0.14015
P2 0.00050 -0.00411 -0.00747
P3 0.00957 -0.00524 -0.01094
P4 -0.00493 -0.00154 0.00733
P5 0.00868 0.00461 0.01419
P6 0.00526 0.00111 0.00398
Sb1 0.00329 -0.02838 -0.00582
Sb2 0.00127 0.01744 -0.00625

O12 moved by -0.00715 0.01319 -0.00002
O1 -0.01761 0.00507 -0.02545
O2 -0.00062 -0.00148 -0.00159
O3 -0.00606 -0.00805 0.00896
O4 -0.00272 -0.00059 0.00110
O5 0.00339 -0.00180 -0.00570
O6 0.00380 0.00668 -0.00155
O7 -0.00227 0.00954 -0.01272
O8 -0.00616 0.01994 -0.00075
O9 -0.00046 -0.00111 0.00472
O10 -0.04107 0.05187 0.02320
O11 -0.00364 0.00002 0.00038
O12 0.49960 -0.59398 0.24375
O13 -0.00418 0.00159 -0.00029
O14 0.00284 0.00256 -0.00415
O15 0.01274 0.03970 -0.02291
O16 0.00222 0.00443 -0.00447
O17 -0.00116 -0.00844 0.00012
O18 0.00008 0.00267 -0.00091
O19 -0.00453 0.00326 0.00044
O20 -0.00281 -0.00069 -0.00022
O21 0.00235 0.01325 0.01298
O22 0.00134 0.00463 0.00080
O23 -0.00230 0.00406 0.00127
O24 0.00330 0.00222 -0.00063
Mg1 0.00067 -0.00398 0.00780
Mg2 -0.06479 0.01430 -0.00252
Mg3 0.00083 0.01102 -0.00770
Mg4 -0.00495 0.00066 0.00281
P1 -0.35821 0.48029 -0.21911
P2 0.00575 -0.01519 -0.00625
P3 0.00499 -0.00276 -0.00565
P4 -0.00347 -0.00241 0.01502
P5 0.00310 0.00145 0.00417
P6 -0.00204 -0.00473 0.00000
Sb1 0.00622 -0.03677 -0.00520
Sb2 -0.02415 0.00276 0.00023

O12 moved by 0.00715 -0.01319 0.00002
O1 0.01522 -0.00639 0.02534
O2 -0.00123 0.00149 0.00216
O3 0.00414 0.00472 -0.00523
O4 0.00070 0.00117 -0.00166
O5 -0.00114 0.00203 0.00621
O6 -0.00152 -0.00229 -0.00470
O7 0.00424 -0.00615 0.00868
O8 0.00748 -0.01601 0.00152
O9 -0.00157 -0.00618 -0.00483
O10 0.04020 -0.05772 -0.01754
O11 0.00355 -0.00082 -0.00053
O12 -0.53488 0.64082 -0.27134
O13 0.00644 -0.00195 0.00020
O14 -0.00274 -0.00178 0.00425
O15 -0.01245 -0.03887 0.02287
O16 -0.00021 0.00282 0.00451
O17 -0.00005 0.00489 -0.00069
O18 -0.00004 -0.00445 0.00139
O19 0.00472 -0.00141 -0.00095
O20 0.00062 0.00034 -0.00010
O21 -0.00018 -0.01382 -0.01224
O22 -0.00197 -0.00635 -0.00007
O23 0.00418 -0.00405 -0.00182
O24 -0.00108 -0.00067 0.00094
Mg1 -0.00067 0.00397 -0.00776
Mg2 0.06007 -0.01410 0.00216
Mg3 0.00211 0.00143 0.00231
Mg4 0.00213 -0.01313 0.00261
P1 0.39509 -0.52757 0.24527
P2 -0.00619 0.01649 0.00130
P3 -0.00264 0.00374 0.00475
P4 0.00100 0.00166 -0.01396
P5 -0.00293 -0.00283 0.00055
P6 0.00159 0.00700 0.00114
Sb1 -0.00663 0.03566 0.00723
Sb2 0.02467 -0.00167 -0.00199

O12 moved by -0.00025 -0.00724 0.01313
O1 0.03372 -0.01551 0.01901
O2 -0.00183 0.00106 0.00351
O3 -0.00859 0.00018 0.00685
O4 -0.00163 0.00069 -0.00025
O5 0.00346 -0.00374 0.02731
O6 -0.00047 -0.00236 -0.00665
O7 0.00519 -0.00615 0.00624
O8 0.00277 -0.00455 -0.00412
O9 0.00020 -0.00361 0.00259
O10 -0.00340 0.00472 -0.00587
O11 0.00175 -0.00074 0.00289
O12 -0.31846 0.43092 -0.28488
O13 0.00285 -0.00038 -0.00158
O14 -0.00197 -0.00415 0.00547
O15 -0.00325 -0.04766 0.01148
O16 0.00333 0.00170 0.00778
O17 -0.00086 0.00235 -0.00520
O18 -0.00003 -0.00240 -0.00046
O19 -0.00127 -0.00109 0.00069
O20 0.00006 0.00205 0.00158
O21 -0.00022 0.00388 -0.00048
O22 0.00027 -0.00298 -0.00142
O23 0.00094 -0.00216 0.00046
O24 -0.00361 -0.00264 0.00131
Mg1 0.00045 0.00419 -0.01041
Mg2 0.00872 -0.00432 0.00389
Mg3 0.00735 0.00311 -0.00721
Mg4 -0.00187 -0.01382 0.00050
P1 0.25853 -0.37365 0.23693
P2 0.00183 0.00522 0.00459
P3 -0.00012 -0.00354 -0.00694
P4 -0.00704 0.01095 -0.01678
P5 0.00199 0.00041 0.00042
P6 0.00336 0.00591 0.00710
Sb1 -0.00515 0.01028 0.00150
Sb2 0.02299 0.00783 0.00014

O12 moved by 0.00025 0.00724 -0.01313
O1 -0.03479 0.01370 -0.01887
O2 -0.00007 -0.00105 -0.00290
O3 0.00648 -0.00345 -0.00299
O4 -0.00045 -0.00013 -0.00030
O5 -0.00131 0.00400 -0.02766
O6 0.00275 0.00676 0.00038
O7 -0.00324 0.00956 -0.01018
O8 -0.00136 0.00832 0.00478
O9 -0.00217 -0.00364 -0.00256
O10 0.00073 -0.00861 0.01218
O11 -0.00180 -0.00006 -0.00298
O12 0.29431 -0.40614 0.27840
O13 -0.00053 0.00001 0.00150
O14 0.00205 0.00497 -0.00534
O15 0.00380 0.04770 -0.01202
O16 -0.00137 0.00557 -0.00777
O17 -0.00049 -0.00597 0.00456
O18 0.00002 0.00058 0.00093
O19 0.00124 0.00292 -0.00114
O20 -0.00221 -0.00239 -0.00188
O21 0.00229 -0.00452 0.00099
O22 -0.00078 0.00135 0.00213
O23 0.00097 0.00212 -0.00104
O24 0.00594 0.00426 -0.00103
Mg1 -0.00045 -0.00418 0.01037
Mg2 -0.00840 0.00420 -0.00364
Mg3 -0.00450 0.00946 0.00183
Mg4 -0.00095 0.00126 0.00486
P1 -0.23735 0.34851 -0.23151
P2 -0.00222 -0.00382 -0.00941
P3 0.00239 0.00444 0.00591
P4 0.00474 -0.01189 0.01768
P5 -0.00165 -0.00171 0.00430
P6 -0.00395 -0.00371 -0.00595
Sb1 0.00465 -0.01179 0.00028
Sb2 -0.02232 -0.00664 -0.00191

O15 moved by 0.01500 0.00002 -0.00001
O1 0.03559 0.05507 0.01513
O2 -0.00070 0.00327 0.00631
O3 0.01910 -0.01478 -0.01696
O4 0.00828 -0.00003 0.00247
O5 -0.00411 0.00141 -0.00374
O6 0.00352 0.01990 0.00660
O7 0.00053 -0.00114 -0.00582
O8 0.00503 -0.00278 0.00069
O9 -0.00269 -0.00672 -0.00935
O10 0.04185 0.01208 -0.05522
O11 0.00518 0.00034 -0.00199
O12 -0.02057 0.00362 -0.00209
O13 -0.00019 0.00097 0.00115
O14 -0.00738 -0.00251 0.00006
O15 -0.45536 -0.21562 0.08957
O16 0.00257 0.00721 -0.01556
O17 0.01881 0.00101 0.02273
O18 0.01187 0.00246 -0.00069
O19 0.00801 0.00354 -0.00164
O20 0.00632 -0.00205 -0.00199
O21 0.00321 0.00156 0.00103
O22 -0.01030 -0.00712 0.00146
O23 0.00555 -0.00312 0.00306
O24 0.00082 0.00252 0.00429
Mg1 -0.00240 0.00214 -0.01272
Mg2 0.00577 0.00641 -0.00138
Mg3 0.00034 0.00157 0.00401
Mg4 -0.00539 -0.02256 -0.00156
P1 0.15810 0.11299 -0.03709
P2 -0.01194 -0.00030 -0.00301
P3 -0.00982 0.00413 0.02079
P4 0.01235 0.00720 0.01595
P5 -0.01353 -0.01287 -0.01339
P6 0.01356 -0.00269 -0.01643
Sb1 -0.00597 0.02647 0.01915
Sb2 0.18398 0.01842 -0.01384

O15 moved by -0.01500 -0.00002 0.00001
O1 -0.03743 -0.05551 -0.01511
O2 -0.00118 -0.00331 -0.00581
O3 -0.02162 0.01216 0.02117
O4 -0.01043 0.00064 -0.00308
O5 0.00639 -0.00108 0.00415
O6 -0.00133 -0.01627 -0.01323
O7 0.00156 0.00447 0.00205
O8 -0.00359 0.00638 -0.00006
O9 0.00071 -0.00054 0.00943
O10 -0.04365 -0.01590 0.06033
O11 -0.00532 -0.00114 0.00192
O12 0.01811 -0.00423 0.00258
O13 0.00255 -0.00134 -0.00127
O14 0.00756 0.00335 -0.00019
O15 0.47092 0.20967 -0.08780
O16 -0.00063 -0.00018 0.01632
O17 -0.02073 -0.00448 -0.02413
O18 -0.01185 -0.00430 0.00118
O19 -0.00808 -0.00179 0.00117
O20 -0.00857 0.00178 0.00171
O21 -0.00117 -0.00220 -0.00050
O22 0.00981 0.00569 -0.00055
O23 -0.00367 0.00308 -0.00358
O24 0.00144 -0.00096 -0.00405
Mg1 0.00245 -0.00214 0.01278
Mg2 -0.00606 -0.00646 0.00141
Mg3 0.00257 0.01094 -0.00941
Mg4 0.00257 0.01020 0.00695
P1 -0.15159 -0.10449 0.03189
P2 0.01172 0.00176 -0.00180
P3 0.01235 -0.00331 -0.02202
P4 -0.01507 -0.00831 -0.01526
P5 0.01407 0.01169 0.01838
P6 -0.01439 0.00489 0.01789
Sb1 0.00561 -0.02781 -0.01740
Sb2 -0.20402 -0.02096 0.01399

O15 moved by -0.00715 0.01319 -0.00002
O1 0.00951 -0.00825 0.00092
O2 -0.00106 -0.00026 0.00000
O3 -0.01738 0.00114 0.01399
O4 -0.00312 0.00129 -0.00126
O5 0.00008 0.00113 -0.00324
O6 0.00947 0.01657 0.00304
O7 -0.00052 0.00298 -0.00346
O8 -0.00533 0.00653 0.00145
O9 -0.00090 -0.00317 0.00293
O10 -0.00897 -0.01898 0.01569
O11 -0.00140 -0.00150 0.00278
O12 0.01711 0.04314 -0.02275
O13 -0.00077 0.00336 -0.00058
O14 0.00079 -0.00274 0.00032
O15 0.03230 -0.22840 0.04711
O16 0.00448 0.00575 -0.01047
O17 -0.00828 -0.00795 -0.00595
O18 -0.00285 -0.00198 0.00051
O19 -0.00122 -0.00036 -0.00014
O20 -0.00358 0.00321 0.00071
O21 0.00007 0.00313 0.00105
O22 -0.00114 0.00918 0.01516
O23 -0.00382 0.00193 -0.00234
O24 0.00339 0.00311 0.00203
Mg1 0.00085 0.00325 -0.00071
Mg2 0.01065 -0.00550 0.00198
Mg3 0.00041 0.00605 -0.00153
Mg4 -0.00260 -0.01094 0.00307
P1 0.03413 0.18113 -0.05033
P2 0.00677 -0.00333 -0.00251
P3 0.00600 -0.00203 -0.01177
P4 0.00292 0.00004 0.00932
P5 0.00329 0.00177 0.00666
P6 -0.00141 -0.00995 -0.00572
Sb1 0.00973 -0.00163 -0.00716
Sb2 -0.08759 0.01225 0.00121

O15 moved by 0.00715 -0.01319 0.00002
O1 -0.01174 0.00653 -0.00114
O2 -0.00082 0.00026 0.00057
O3 0.01486 -0.00420 -0.00989
O4 0.00104 -0.00071 0.00071
O5 0.00210 -0.00079 0.00353
O6 -0.00729 -0.01240 -0.00941
O7 0.00258 0.00034 -0.00040
O8 0.00686 -0.00290 -0.00082
O9 -0.00108 -0.00409 -0.00290
O10 0.00649 0.01452 -0.00940
O11 0.00130 0.00069 -0.00287
O12 -0.01899 -0.04136 0.02191
O13 0.00308 -0.00372 0.00050
O14 -0.00069 0.00357 -0.00034
O15 -0.03587 0.22841 -0.04521
O16 -0.00255 0.00149 0.01066
O17 0.00675 0.00422 0.00515
O18 0.00286 0.00019 -0.00004
O19 0.00121 0.00217 -0.00033
O20 0.00137 -0.00352 -0.00101
O21 0.00199 -0.00370 -0.00048
O22 0.00054 -0.01089 -0.01469
O23 0.00575 -0.00195 0.00181
O24 -0.00112 -0.00152 -0.00176
Mg1 -0.00082 -0.00327 0.00073
Mg2 -0.01060 0.00549 -0.00196
Mg3 0.00245 0.00650 -0.00384
Mg4 -0.00027 -0.00155 0.00229
P1 -0.02855 -0.18108 0.04748
P2 -0.00708 0.00462 -0.00231
P3 -0.00363 0.00289 0.01067
P4 -0.00532 -0.00102 -0.00831
P5 -0.00295 -0.00309 -0.00187
P6 0.00080 0.01212 0.00684
Sb1 -0.01018 0.00021 0.00900
Sb2 0.08751 -0.01247 -0.00286

O15 moved by -0.00025 -0.00724 0.01313
O1 -0.00519 -0.00063 -0.01253
O2 -0.00168 -0.00002 0.00117
O3 -0.00625 0.00696 0.00365
O4 -0.00355 -0.00070 0.00197
O5 0.00514 -0.00416 0.00697
O6 -0.00284 -0.01448 -0.01495
O7 -0.00149 0.00299 0.00597
O8 0.00160 0.00112 -0.00323
O9 0.00049 -0.00161 0.00613
O10 -0.03927 -0.00579 0.03268
O11 -0.00143 -0.00006 0.00096
O12 -0.00936 -0.04803 0.01082
O13 0.00317 -0.00171 -0.00143
O14 0.00082 0.00259 0.02507
O15 0.18174 0.26591 -0.18563
O16 -0.00726 -0.00363 0.01997
O17 0.00670 0.00199 -0.00069
O18 -0.00318 -0.00171 -0.00055
O19 -0.00251 0.00287 0.00186
O20 -0.00242 -0.00095 0.00127
O21 0.00031 -0.00405 -0.00212
O22 0.00383 0.01076 0.00367
O23 0.00546 -0.00211 0.00001
O24 0.00162 -0.00086 -0.00120
Mg1 -0.00343 -0.00350 0.00177
Mg2 -0.01205 0.00226 0.00077
Mg3 0.00129 0.01048 -0.01065
Mg4 0.00209 0.00284 0.00444
P1 -0.09409 -0.19209 0.11174
P2 -0.00025 0.00616 0.00293
P3 0.00282 -0.00057 -0.00928
P4 -0.00560 0.00408 -0.02354
P5 0.00310 -0.00145 -0.00172
P6 -0.01025 0.00363 0.01473
Sb1 0.00289 -0.02147 -0.00814
Sb2 -0.01094 -0.01505 0.01712

O15 moved by 0.00025 0.00724 -0.01313
O1 0.00274 -0.00117 0.01241
O2 -0.00019 0.00003 -0.00058
O3 0.00432 -0.01023 0.00006
O4 0.00153 0.00127 -0.00252
O5 -0.00294 0.00448 -0.00667
O6 0.00509 0.01874 0.00854
O7 0.00349 0.00035 -0.00979
O8 -0.00020 0.00261 0.00393
O9 -0.00250 -0.00568 -0.00620
O10 0.03823 0.00152 -0.02721
O11 0.00135 -0.00073 -0.00108
O12 0.00714 0.05012 -0.01096
O13 -0.00085 0.00134 0.00136
O14 -0.00072 -0.00159 -0.02441
O15 -0.19335 -0.27848 0.18721
O16 0.00896 0.01065 -0.01948
O17 -0.00818 -0.00566 0.00007
O18 0.00324 -0.00007 0.00102
O19 0.00257 -0.00104 -0.00234
O20 0.00026 0.00058 -0.00160
O21 0.00174 0.00349 0.00270
O22 -0.00442 -0.01247 -0.00289
O23 -0.00356 0.00211 -0.00057
O24 0.00068 0.00247 0.00149
Mg1 0.00344 0.00350 -0.00171
Mg2 0.01213 -0.00221 -0.00079
Mg3 0.00155 0.00202 0.00535
Mg4 -0.00497 -0.01531 0.00093
P1 0.10531 0.20261 -0.11513
P2 -0.00003 -0.00489 -0.00778
P3 -0.00050 0.00149 0.00842
P4 0.00320 -0.00500 0.02458
P5 -0.00287 0.00006 0.00646
P6 0.00963 -0.00150 -0.01361
Sb1 -0.00327 0.02029 0.01001
Sb2 0.01192 0.01631 -0.01922

O18 moved by 0.01500 0.00002 -0.00001
O1 0.00321 -0.00504 0.00018
O2 -0.00282 -0.00242 -0.00353
O3 0.00143 0.01344 0.01046
O4 -0.00709 0.00151 -0.00424
O5 0.01067 -0.00073 0.00344
O6 0.02144 -0.01268 -0.02257
O7 -0.00028 0.00644 0.00669
O8 0.04371 0.05296 0.03225
O9 -0.00059 -0.00210 0.00399
O10 0.00365 -0.00567 0.00622
O11 -0.00709 -0.00276 0.00173
O12 0.00157 0.00176 0.00093
O13 0.00871 -0.00139 -0.00200
O14 0.00547 0.00234 0.00092
O15 0.01213 0.00402 -0.00206
O16 0.02207 0.00770 0.02366
O17 0.00124 0.00398 -0.01974
O18 -0.47921 -0.21165 0.08354
O19 -0.01020 -0.00417 0.00357
O20 -0.00223 0.00180 0.00128
O21 -0.01776 0.00453 -0.00127
O22 0.00780 0.00216 -0.00076
O23 0.03733 0.02877 -0.04934
O24 0.00065 -0.00188 -0.00684
Mg1 -0.00239 0.01077 0.00767
Mg2 -0.00393 -0.01538 -0.00113
Mg3 -0.00018 0.00270 0.00822
Mg4 0.00446 -0.00051 0.00261
P1 -0.01200 -0.00158 -0.00027
P2 0.15303 0.09920 -0.05342
P3 0.01239 -0.00504 -0.01686
P4 -0.01370 -0.01278 -0.01742
P5 0.01738 0.00868 0.01724
P6 -0.01285 0.00364 0.02149
Sb1 -0.00640 0.00557 -0.02941
Sb2 0.21035 0.02379 -0.00525

O18 moved by -0.01500 -0.00002 0.00001
O1 -0.00549 0.00355 -0.00044
O2 0.00090 0.00239 0.00399
O3 -0.00339 -0.01602 -0.00626
O4 0.00494 -0.00093 0.00358
O5 -0.00840 0.00103 -0.00308
O6 -0.01864 0.01643 0.01595
O7 0.00232 -0.00309 -0.01048
O8 -0.04278 -0.05049 -0.03199
O9 -0.00141 -0.00517 -0.00394
O10 -0.00595 0.00128 -0.00001
O11 0.00690 0.00175 -0.00197
O12 -0.00384 -0.00133 -0.00082
O13 -0.00635 0.00097 0.00189
O14 -0.00532 -0.00150 -0.00079
O15 -0.01159 -0.00233 0.00132
O16 -0.01959 -0.00066 -0.02291
O17 -0.00259 -0.00738 0.01825
O18 0.46359 0.21729 -0.08668
O19 0.01015 0.00595 -0.00378
O20 -0.00001 -0.00212 -0.00154
O21 0.02000 -0.00414 0.00145
O22 -0.00828 -0.00379 0.00146
O23 -0.03589 -0.02938 0.04983
O24 0.00161 0.00344 0.00705
Mg1 0.00235 -0.01073 -0.00762
Mg2 0.00387 0.01525 0.00111
Mg3 0.00301 0.00981 -0.01346
Mg4 -0.00706 -0.01197 0.00274
P1 0.01244 -0.00079 -0.00087
P2 -0.15918 -0.10840 0.05314
P3 -0.00976 0.00594 0.01552
P4 0.01115 0.01177 0.01824
P5 -0.01670 -0.00980 -0.01213
P6 0.01211 -0.00139 -0.02013
Sb1 0.00578 -0.00689 0.03116
Sb2 -0.18890 -0.01859 0.00222

O18 moved by -0.00715 0.01319 -0.00002
O1 -0.00769 0.00491 0.00041
O2 -0.00202 0.00054 -0.00276
O3 0.00658 0.01091 0.00698
O4 -0.00183 0.00111 -0.00311
O5 -0.00079 0.00113 -0.00086
O6 -0.01341 0.00501 0.00769
O7 0.00114 0.00111 -0.00199
O8 0.01147 -0.00504 0.00417
O9 0.00155 -0.00179 0.00213
O10 -0.00506 -0.00186 0.00091
O11 0.00201 0.00997 0.01312
O12 -0.00201 0.00324 0.00022
O13 -0.00146 0.00322 0.00045
O14 -0.00089 -0.00077 -0.00012
O15 -0.00242 -0.00017 -0.00004
O16 -0.00698 -0.00297 -0.00550
O17 0.00361 0.00105 -0.01266
O18 0.03832 -0.22470 0.05399
O19 0.00040 -0.00246 -0.00045
O20 -0.00276 0.00324 -0.00074
O21 0.01951 0.04203 -0.02155
O22 -0.00174 -0.00223 0.00290
O23 -0.00510 -0.01781 0.01200
O24 0.00089 0.00156 0.00247
Mg1 0.00417 -0.00024 -0.00337
Mg2 -0.00169 -0.00435 0.00046
Mg3 0.00079 0.00567 -0.00219
Mg4 0.00887 -0.01174 0.00503
P1 0.00650 -0.00491 0.00052
P2 0.02813 0.17740 -0.05635
P3 -0.00102 -0.01097 -0.00495
P4 0.00154 0.00252 0.00457
P5 0.00354 0.00046 0.01195
P6 0.00485 -0.00195 -0.00933
Sb1 0.00145 0.00652 -0.00116
Sb2 -0.08846 0.01234 -0.00285

O18 moved by 0.00715 -0.01319 0.00002
O1 0.00532 -0.00644 -0.00070
O2 0.00013 -0.00055 0.00334
O3 -0.00852 -0.01396 -0.00301
O4 -0.00025 -0.00054 0.00256
O5 0.00299 -0.00080 0.00116
O6 0.01618 -0.00082 -0.01419
O7 0.00091 0.00220 -0.00184
O8 -0.01004 0.00886 -0.00352
O9 -0.00354 -0.00548 -0.00211
O10 0.00271 -0.00256 0.00529
O11 -0.00204 -0.01075 -0.01302
O12 -0.00030 -0.00288 -0.00015
O13 0.00381 -0.00361 -0.00055
O14 0.00098 0.00157 0.00023
O15 0.00295 0.00181 -0.00069
O16 0.00910 0.01026 0.00567
O17 -0.00499 -0.00471 0.01179
O18 -0.03453 0.22433 -0.05611
O19 -0.00040 0.00424 0.00011
O20 0.00057 -0.00358 0.00044
O21 -0.01787 -0.04413 0.02293
O22 0.00123 0.00058 -0.00218
O23 0.00714 0.01793 -0.01260
O24 0.00138 0.00002 -0.00221
Mg1 -0.00418 0.00029 0.00338
Mg2 0.00169 0.00430 -0.00045
Mg3 0.00208 0.00683 -0.00311
Mg4 -0.01178 -0.00078 0.00030
P1 -0.00598 0.00274 -0.00163
P2 -0.03322 -0.17804 0.05330
P3 0.00342 0.01189 0.00392
P4 -0.00390 -0.00341 -0.00356
P5 -0.00314 -0.00171 -0.00714
P6 -0.00545 0.00418 0.01056
Sb1 -0.00197 -0.00777 0.00296
Sb2 0.08949 -0.00950 0.00083

O18 moved by -0.00025 -0.00724 0.01313
O1 0.00085 -0.00307 -0.00281
O2 -0.00175 0.00085 0.00814
O3 -0.00495 -0.01614 -0.00841
O4 0.00362 -0.00367 0.00619
O5 -0.00146 -0.00031 0.00253
O6 -0.00430 0.01066 -0.00117
O7 0.00066 0.00197 -0.00170
O8 -0.00315 0.00469 -0.01700
O9 0.00049 -0.00456 0.00054
O10 0.00302 -0.00320 0.00369
O11 0.00330 0.00934 0.00267
O12 -0.00194 -0.00336 -0.00180
O13 0.00002 -0.00127 0.00139
O14 -0.00143 0.00271 0.00160
O15 -0.00241 0.00031 -0.00097
O16 0.01010 0.00781 0.00098
O17 -0.01054 -0.01146 0.02346
O18 0.19214 0.28446 -0.19800
O19 0.00582 0.00556 0.02321
O20 0.00062 -0.00220 -0.00144
O21 -0.00756 -0.04705 0.00885
O22 -0.00293 -0.00146 0.00105
O23 -0.03449 -0.01349 0.02231
O24 0.00213 0.00233 0.00461
Mg1 0.00087 -0.00857 -0.00352
Mg2 0.00403 0.00879 0.00159
Mg3 0.00141 0.01018 -0.01347
Mg4 -0.01282 -0.00333 0.00193
P1 -0.00027 0.00393 0.00320
P2 -0.11279 -0.20897 0.13194
P3 -0.00812 0.00333 0.01220
P4 0.00116 -0.00298 -0.00358
P5 -0.00674 0.00083 -0.02169
P6 0.00172 0.00125 -0.00773
Sb1 -0.00879 -0.00916 0.00471
Sb2 -0.00553 -0.01474 0.01651

O18 moved by 0.00025 0.00724 -0.01313
O1 -0.00309 0.00144 0.00249
O2 -0.00010 -0.00086 -0.00760
O3 0.00295 0.01298 0.01240
O4 -0.00570 0.00426 -0.00674
O5 0.00358 0.00065 -0.00224
O6 0.00647 -0.00624 -0.00494
O7 0.00138 0.00132 -0.00216
O8 0.00478 -0.00080 0.01751
O9 -0.00251 -0.00273 -0.00053
O10 -0.00536 -0.00122 0.00255
O11 -0.00338 -0.01014 -0.00282
O12 -0.00036 0.00370 0.00187
O13 0.00226 0.00094 -0.00145
O14 0.00147 -0.00193 -0.00149
O15 0.00289 0.00133 0.00024
O16 -0.00805 -0.00058 -0.00101
O17 0.00947 0.00806 -0.02470
O18 -0.17875 -0.27099 0.19554
O19 -0.00586 -0.00397 -0.02430
O20 -0.00281 0.00185 0.00113
O21 0.00954 0.04489 -0.00822
O22 0.00237 -0.00021 -0.00031
O23 0.03512 0.01319 -0.02222
O24 0.00015 -0.00072 -0.00426
Mg1 -0.00091 0.00852 0.00351
Mg2 -0.00401 -0.00883 -0.00159
Mg3 0.00149 0.00237 0.00805
Mg4 0.00986 -0.00922 0.00344
P1 0.00078 -0.00610 -0.00431
P2 0.10071 0.19641 -0.13325
P3 0.01053 -0.00232 -0.01323
P4 -0.00338 0.00216 0.00466
P5 0.00713 -0.00209 0.02646
P6 -0.00225 0.00092 0.00872
Sb1 0.00832 0.00787 -0.00296
Sb2 0.00527 0.01609 -0.01824

Mg1 moved by 0.01500 0.00002 -0.00001
O1 0.00870 0.00038 -0.00085
O2 0.00774 0.00151 0.00042
O3 -0.01447 -0.00106 0.01277
O4 -0.00276 0.00278 -0.00133
O5 -0.00102 -0.01187 0.00409
O6 0.00210 0.00010 -0.00581
O7 -0.01239 0.00223 0.00891
O8 0.00074 0.00251 0.00373
O9 -0.01420 -0.01111 -0.00827
O10 -0.00020 -0.00439 0.00038
O11 0.07346 0.00181 -0.00096
O12 -0.00132 0.00086 0.00093
O13 0.00107 0.00050 0.00088
O14 0.06542 0.00129 -0.00032
O15 -0.00217 0.00045 -0.00451
O16 -0.01217 -0.00384 -0.00826
O17 -0.00069 -0.00118 0.00315
O18 -0.00234 0.00262 0.00312
O19 -0.00238 0.00434 0.00263
O20 -0.00320 -0.01233 0.00385
O21 -0.00065 0.00219 -0.00079
O22 -0.00266 -0.00117 -0.00384
O23 0.00962 0.00171 -0.00010
O24 0.01097 0.00209 -0.00074
Mg1 -0.21499 -0.01910 0.00750
Mg2 0.00264 0.00042 -0.00357
Mg3 -0.00634 0.00818 -0.00182
Mg4 -0.00928 -0.00450 0.00357
P1 -0.00039 -0.00300 0.01274
P2 0.00192 -0.01237 -0.01045
P3 0.04514 0.03672 -0.01478
P4 0.04223 0.03569 -0.01371
P5 0.00247 -0.01364 -0.00579
P6 -0.00119 -0.00094 0.01379
Sb1 0.01507 -0.00455 0.00272
Sb2 0.01554 -0.00331 0.00072

Mg1 moved by -0.00715 0.01319 -0.00002
O1 -0.00261 0.01395 -0.00249
O2 0.00070 0.01883 -0.00287
O3 0.00400 -0.00119 -0.00237
O4 0.01148 -0.01093 -0.00127
O5 -0.00417 0.00351 -0.00034
O6 0.00110 0.00632 0.00223
O7 0.00601 0.00209 -0.00615
O8 0.00018 -0.00008 -0.01326
O9 0.00494 -0.00058 0.00406
O10 -0.00117 0.00187 0.00845
O11 -0.02983 0.00462 0.00016
O12 0.00255 -0.00213 0.00279
O13 0.00492 -0.00251 0.00274
O14 -0.03024 0.00496 0.00031
O15 0.00331 0.00528 0.00050
O16 0.00687 0.00662 0.00403
O17 -0.00128 -0.00383 -0.01401
O18 0.01051 0.00227 -0.00683
O19 0.01061 0.00411 -0.00736
O20 -0.00637 0.00322 -0.00064
O21 0.01360 -0.01152 -0.00066
O22 0.00279 0.00364 0.00125
O23 0.00295 0.01571 -0.00467
O24 -0.00029 0.01532 -0.00161
Mg1 0.08580 -0.12104 0.01127
Mg2 -0.00171 0.00346 0.00178
Mg3 0.00472 0.02829 -0.01730
Mg4 0.00200 0.01606 -0.01218
P1 -0.00949 -0.00902 -0.01744
P2 -0.02659 0.02299 0.03374
P3 -0.00339 -0.01244 0.00306
P4 -0.00555 -0.01307 0.00399
P5 -0.02630 0.02199 0.03885
P6 -0.01013 -0.00686 -0.01641
Sb1 -0.01027 -0.00562 0.00524
Sb2 -0.00966 -0.00431 0.00344

Mg1 moved by -0.00025 -0.00724 0.01313
O1 -0.00750 -0.01601 0.01242
O2 -0.00379 -0.00801 0.01247
O3 -0.00149 -0.00198 0.00253
O4 -0.00497 0.00463 -0.00020
O5 0.00641 0.00264 0.00078
O6 0.00334 -0.00619 -0.01705
O7 0.00051 0.00130 -0.00123
O8 -0.00129 0.00164 0.00011
O9 0.00158 -0.00271 0.00301
O10 0.00103 -0.01058 -0.01070
O11 -0.00437 -0.00377 0.00611
O12 -0.01129 0.00458 -0.01041
O13 -0.00900 0.00423 -0.01054
O14 -0.00377 -0.00288 0.00613
O15 -0.01180 -0.00824 -0.00189
O16 0.00353 0.00449 0.00296
O17 -0.00270 -0.00206 -0.00049
O18 0.00155 -0.00334 0.00006
O19 0.00154 -0.00157 -0.00037
O20 0.00416 0.00236 0.00041
O21 -0.00281 0.00398 0.00032
O22 -0.01249 -0.00999 -0.00115
O23 -0.00190 -0.00789 0.01188
O24 -0.00467 -0.01631 0.01685
Mg1 0.01915 0.08630 -0.11198
Mg2 0.00456 -0.00249 0.00266
Mg3 -0.00006 -0.02048 -0.00108
Mg4 -0.00293 -0.03262 0.00434
P1 0.02814 0.01241 0.04553
P2 0.00541 0.00481 -0.00475
P3 -0.01494 -0.00578 -0.00372
P4 -0.01724 -0.00643 -0.00292
P5 0.00590 0.00344 -0.00022
P6 0.02779 0.01455 0.04715
Sb1 0.00203 0.00831 0.00235
Sb2 0.00241 0.00967 0.00061

Mg2 moved by 0.01500 0.00002 -0.00001
O1 -0.01338 0.00261 -0.00973
O2 -0.00046 -0.00153 -0.00237
O3 0.00934 -0.00549 0.00212
O4 -0.00277 -0.00586 -0.00409
O5 0.00038 -0.00106 0.00631
O6 -0.00843 0.01321 0.00393
O7 0.01140 -0.00222 -0.00167
O8 0.01010 -0.00058 0.00220
O9 0.00100 -0.00352 0.00341
O10 -0.01078 0.00880 0.01018
O11 0.00025 -0.00168 -0.00072
O12 0.10416 -0.01783 0.00295
O13 0.09655 -0.01544 0.00219
O14 0.00039 -0.00089 -0.00064
O15 0.00619 0.01616 -0.00568
O16 0.00301 0.00371 0.00340
O17 0.00865 -0.00424 0.00154
O18 -0.00392 -0.00496 0.00255
O19 -0.00392 -0.00314 0.00206
O20 -0.00185 -0.00135 0.00593
O21 -0.00066 -0.00652 -0.00356
O22 0.00560 0.01437 -0.00488
O23 0.00143 -0.00154 -0.00290
O24 -0.01108 0.00419 -0.00946
Mg1 0.00265 -0.00049 0.00498
Mg2 -0.26189 0.05349 -0.01503
Mg3 0.00865 0.00784 -0.00255
Mg4 0.00578 -0.00466 0.00285
P1 0.03934 -0.04072 0.01426
P2 -0.00017 0.01595 0.00239
P3 -0.00239 0.00537 -0.01151
P4 -0.00492 0.00459 -0.01047
P5 0.00035 0.01457 0.00732
P6 0.03824 -0.03831 0.01535
Sb1 -0.01360 -0.00219 -0.00438
Sb2 -0.01323 -0.00064 -0.00630

Mg2 moved by -0.00715 0.01319 -0.00002
O1 0.00722 -0.00296 0.00630
O2 -0.00177 -0.00238 -0.00525
O3 -0.01092 0.00860 0.00964
O4 -0.00682 0.00433 -0.00333
O5 0.00060 0.00513 -0.00371
O6 0.00814 -0.00859 -0.00774
O7 -0.00888 0.01214 0.00557
O8 -0.00867 0.00262 -0.00367
O9 -0.00194 -0.00354 0.00315
O10 0.00583 -0.01309 -0.00152
O11 -0.00365 -0.00113 0.00408
O12 -0.06174 0.01410 -0.00222
O13 -0.06362 0.01402 -0.00259
O14 -0.00353 -0.00034 0.00416
O15 0.00312 -0.00888 0.00315
O16 0.00007 0.00370 0.00313
O17 -0.01024 -0.00250 -0.00465
O18 -0.01161 -0.01060 0.00131
O19 -0.01156 -0.00878 0.00086
O20 -0.00159 0.00484 -0.00405
O21 -0.00477 0.00381 -0.00279
O22 0.00260 -0.01053 0.00391
O23 0.00009 -0.00240 -0.00585
O24 0.00949 -0.00131 0.00655
Mg1 -0.00089 0.00389 -0.00286
Mg2 0.17196 -0.12430 0.02887
Mg3 -0.00101 0.00351 -0.00085
Mg4 -0.00389 -0.00902 0.00449
P1 -0.03712 0.02591 -0.00893
P2 0.02195 0.01038 0.02138
P3 0.01320 -0.01294 -0.00881
P4 0.01075 -0.01376 -0.00767
P5 0.02216 0.00908 0.02607
P6 -0.03813 0.02791 -0.00784
Sb1 0.00747 0.04107 -0.02339
Sb2 0.00770 0.04198 -0.02487

Mg2 moved by -0.00025 -0.00724 0.01313
O1 -0.00128 -0.00040 -0.00019
O2 0.00096 -0.00004 0.00116
O3 0.00359 -0.00069 0.00246
O4 -0.00125 -0.00409 0.00005
O5 0.00745 -0.00416 -0.00518
O6 -0.00139 0.00534 0.00013
O7 0.00597 0.00387 -0.00367
O8 0.00584 0.00065 0.01717
O9 -0.00459 -0.00271 -0.01347
O10 -0.00364 0.00084 0.00632
O11 0.00669 0.00363 -0.00923
O12 0.00748 -0.00376 0.00384
O13 0.01048 -0.00434 0.00393
O14 0.00672 0.00441 -0.00910
O15 -0.00419 0.00317 0.00068
O16 -0.00259 0.00458 -0.01337
O17 0.00439 -0.00319 0.01654
O18 0.00650 0.00551 0.00055
O19 0.00644 0.00724 0.00004
O20 0.00538 -0.00456 -0.00551
O21 0.00082 -0.00469 0.00066
O22 -0.00467 0.00159 0.00133
O23 0.00283 -0.00004 0.00063
O24 0.00093 0.00123 0.00001
Mg1 -0.00337 -0.00192 0.00282
Mg2 -0.03464 0.07482 -0.06089
Mg3 0.00043 0.00840 -0.00169
Mg4 -0.00248 -0.00415 0.00360
P1 0.01645 -0.00807 -0.00350
P2 -0.01090 0.00392 -0.01171
P3 -0.01616 0.00964 0.04007
P4 -0.01832 0.00878 0.04069
P5 -0.01045 0.00268 -0.00668
P6 0.01593 -0.00613 -0.00217
Sb1 0.00210 -0.04900 0.00285
Sb2 0.00257 -0.04831 0.00075

Mg3 moved by 0.01500 0.00002 -0.00001
O1 0.00077 -0.00036 0.00230
O2 -0.01238 0.00950 0.00518
O3 -0.00119 -0.00277 -0.00076
O4 0.07688 -0.01367 0.00920
O5 0.06975 -0.00199 0.00082
O6 0.00116 0.00012 -0.00702
O7 -0.00909 0.01190 0.00563
O8 0.00254 0.00226 0.00528
O9 0.00667 -0.00691 0.00100
O10 0.00780 -0.00708 0.00500
O11 -0.00231 -0.00365 0.00157
O12 -0.00202 -0.00096 0.00611
O13 -0.00033 -0.00506 -0.00328
O14 -0.00081 0.01244 -0.00403
O15 -0.00088 -0.00094 -0.00149
O16 -0.00973 0.00587 -0.01210
O17 -0.01079 0.00155 -0.01263
O18 -0.00157 -0.00250 -0.00073
O19 0.00577 0.01580 -0.00493
O20 -0.00227 -0.00595 -0.00327
O21 -0.00009 -0.00082 0.00605
O22 -0.00425 -0.00433 0.00241
O23 0.01081 -0.00033 -0.00050
O24 0.01006 0.00014 -0.00005
Mg1 -0.00779 -0.00045 -0.00209
Mg2 0.00721 0.00113 -0.00039
Mg3 -0.21019 0.04089 -0.01972
Mg4 0.00560 -0.00506 0.00184
P1 -0.00359 0.00385 -0.01088
P2 -0.00004 0.00458 -0.01923
P3 0.00158 0.01307 0.00264
P4 0.04017 -0.03636 0.01465
P5 0.03495 -0.03903 0.01818
P6 0.00307 0.01722 0.00869
Sb1 -0.01173 -0.00220 -0.00431
Sb2 0.00626 0.00016 0.01079

Mg3 moved by -0.01500 -0.00002 0.00001
O1 -0.00306 -0.00119 -0.00258
O2 0.01047 -0.00948 -0.00463
O3 -0.00086 -0.00053 0.00458
O4 -0.07121 0.01177 -0.00836
O5 -0.07588 0.00380 -0.00107
O6 0.00114 0.00432 0.00083
O7 0.01120 -0.00864 -0.00948
O8 -0.00110 0.00140 -0.00467
O9 -0.00870 -0.00038 -0.00101
O10 -0.01016 0.00264 0.00128
O11 0.00221 0.00284 -0.00170
O12 -0.00033 0.00136 -0.00610
O13 0.00270 0.00462 0.00319
O14 0.00089 -0.01176 0.00419
O15 0.00138 0.00260 0.00078
O16 0.01178 0.00139 0.01214
O17 0.00933 -0.00523 0.01195
O18 0.00163 0.00071 0.00117
O19 -0.00572 -0.01387 0.00439
O20 0.00005 0.00569 0.00300
O21 0.00223 0.00019 -0.00543
O22 0.00374 0.00268 -0.00167
O23 -0.00896 0.00022 0.00008
O24 -0.00780 0.00129 0.00032
Mg1 0.00783 0.00029 0.00214
Mg2 -0.00722 -0.00110 0.00044
Mg3 0.21391 -0.02704 0.01336
Mg4 -0.00847 -0.00749 0.00345
P1 0.00434 -0.00617 0.00970
P2 -0.00055 -0.00316 0.01448
P3 0.00093 -0.01222 -0.00354
P4 -0.04311 0.03564 -0.01370
P5 -0.03413 0.03749 -0.01324
P6 -0.00385 -0.01498 -0.00768
Sb1 0.01115 0.00113 0.00616
Sb2 -0.00580 0.00112 -0.01269

Mg3 moved by -0.00715 0.01319 -0.00002
O1 -0.00250 0.00058 0.00250
O2 0.00673 -0.00838 -0.00281
O3 -0.00047 -0.00503 -0.00240
O4 -0.04736 0.01356 -0.00617
O5 -0.03740 0.00637 -0.00062
O6 0.00159 -0.00365 -0.01064
O7 0.00742 -0.00727 -0.00587
O8 -0.00031 0.00161 0.00401
O9 -0.01104 -0.01432 -0.00518
O10 -0.01069 0.00338 0.01512
O11 -0.00866 -0.00744 -0.00136
O12 -0.00192 0.00493 -0.00378
O13 -0.00686 0.00430 -0.00507
O14 0.00752 -0.00828 0.00310
O15 -0.00333 -0.00079 0.00302
O16 0.00748 0.00221 0.00660
O17 0.00627 -0.00463 0.00872
O18 -0.00235 -0.00241 0.00330
O19 0.00230 -0.00893 0.00351
O20 -0.00612 0.00315 -0.00373
O21 -0.00055 0.00474 -0.00325
O22 -0.01274 -0.01165 0.00133
O23 -0.00606 0.01595 -0.00450
O24 -0.00797 0.02221 -0.00134
Mg1 0.00538 0.02337 -0.01304
Mg2 -0.00204 -0.00253 0.00126
Mg3 0.13158 -0.10882 0.02043
Mg4 -0.00370 -0.00889 0.00528
P1 0.01278 -0.01403 -0.00803
P2 0.00910 -0.00974 -0.00555
P3 0.01915 0.00907 0.02254
P4 -0.04054 0.02217 -0.00776
P5 -0.03371 0.02742 -0.00896
P6 0.02466 0.01529 0.02665
Sb1 0.00681 0.03650 -0.02051
Sb2 -0.00243 0.01003 -0.00688

Mg3 moved by 0.00715 -0.01319 0.00002
O1 0.00021 -0.00216 -0.00278
O2 -0.00862 0.00830 0.00336
O3 -0.00157 0.00176 0.00629
O4 0.04901 -0.01348 0.00628
O5 0.03703 -0.00604 0.00075
O6 0.00071 0.00804 0.00439
O7 -0.00535 0.01065 0.00202
O8 0.00175 0.00205 -0.00341
O9 0.00912 0.00623 0.00507
O10 0.00843 -0.00807 -0.00872
O11 0.00861 0.00667 0.00128
O12 -0.00040 -0.00453 0.00384
O13 0.00915 -0.00464 0.00495
O14 -0.00729 0.00911 -0.00297
O15 0.00386 0.00245 -0.00373
O16 -0.00546 0.00512 -0.00662
O17 -0.00770 0.00090 -0.00935
O18 0.00241 0.00062 -0.00286
O19 -0.00232 0.01072 -0.00401
O20 0.00397 -0.00354 0.00345
O21 0.00264 -0.00539 0.00385
O22 0.01220 0.01000 -0.00062
O23 0.00807 -0.01594 0.00370
O24 0.01075 -0.01827 0.00261
Mg1 -0.00521 -0.02308 0.01282
Mg2 0.00203 0.00253 -0.00126
Mg3 -0.13051 0.12059 -0.02707
Mg4 0.00085 -0.00362 0.00006
P1 -0.01213 0.01178 0.00677
P2 -0.00966 0.01119 0.00097
P3 -0.01696 -0.00816 -0.02373
P4 0.03766 -0.02335 0.00875
P5 0.03448 -0.02863 0.01384
P6 -0.02521 -0.01306 -0.02549
Sb1 -0.00747 -0.03811 0.02275
Sb2 0.00287 -0.00876 0.00500

Mg3 moved by -0.00025 -0.00724 0.01313
O1 -0.00266 -0.00247 -0.01083
O2 -0.00422 0.00317 0.00339
O3 0.00085 -0.00103 0.00196
O4 0.01372 -0.00587 0.00667
O5 0.00263 -0.00276 0.00586
O6 0.00354 0.00271 -0.00346
O7 -0.00122 0.00361 0.00048
O8 -0.00301 0.00193 -0.01833
O9 0.00407 -0.00098 0.01572
O10 0.00449 0.00775 -0.01000
O11 0.00515 0.00413 0.00126
O12 0.00581 -0.00372 -0.00485
O13 0.00110 -0.00386 -0.00005
O14 -0.00561 0.00315 0.00112
O15 0.00848 0.00655 -0.00742
O16 0.00164 0.00392 -0.00010
O17 -0.00112 -0.00041 -0.00314
O18 0.01119 0.00594 -0.00866
O19 -0.00295 0.00446 -0.00044
O20 -0.00150 -0.00459 0.00060
O21 0.01111 -0.00774 -0.00557
O22 0.00401 0.00451 0.00006
O23 0.00553 -0.01685 0.01745
O24 0.00317 -0.00721 0.01192
Mg1 0.00006 -0.02671 0.00151
Mg2 -0.00079 0.00295 0.00139
Mg3 -0.02655 0.07480 -0.08089
Mg4 -0.00283 -0.00292 0.00278
P1 -0.01822 0.00511 0.03666
P2 -0.02723 0.00923 0.04862
P3 -0.00885 0.00259 -0.01058
P4 0.01547 -0.00614 -0.00384
P5 0.01559 -0.00982 0.00285
P6 -0.00616 0.00578 -0.00114
Sb1 0.00292 -0.04489 0.00370
Sb2 -0.00771 -0.00450 0.00559

Mg3 moved by 0.00025 0.00724 -0.01313
O1 0.00039 0.00085 0.01045
O2 0.00238 -0.00325 -0.00285
O3 -0.00288 -0.00227 0.00185
O4 -0.01591 0.00658 -0.00746
O5 0.00011 0.00303 -0.00552
O6 -0.00125 0.00174 -0.00271
O7 0.00323 -0.00023 -0.00428
O8 0.00444 0.00176 0.01908
O9 -0.00609 -0.00646 -0.01567
O10 -0.00695 -0.01274 0.01730
O11 -0.00530 -0.00498 -0.00141
O12 -0.00800 0.00403 0.00491
O13 0.00124 0.00346 0.00002
O14 0.00577 -0.00231 -0.00109
O15 -0.00782 -0.00484 0.00664
O16 0.00030 0.00339 0.00000
O17 -0.00025 -0.00332 0.00259
O18 -0.01125 -0.00778 0.00917
O19 0.00290 -0.00271 0.00004
O20 -0.00068 0.00428 -0.00095
O21 -0.00917 0.00723 0.00616
O22 -0.00446 -0.00607 0.00070
O23 -0.00278 0.01890 -0.02262
O24 -0.00087 0.00870 -0.01162
Mg1 -0.00004 0.02708 -0.00143
Mg2 0.00074 -0.00297 -0.00145
Mg3 0.02815 -0.06366 0.07978
Mg4 0.00001 -0.00957 0.00264
P1 0.01853 -0.00731 -0.03738
P2 0.02707 -0.00778 -0.05390
P3 0.01128 -0.00162 0.00975
P4 -0.01777 0.00498 0.00508
P5 -0.01527 0.00873 0.00176
P6 0.00542 -0.00368 0.00197
Sb1 -0.00339 0.04306 -0.00208
Sb2 0.00817 0.00577 -0.00746

P1 moved by 0.01500 0.00002 -0.00001
O1 0.27483 0.08080 0.24410
O2 -0.00122 -0.00561 -0.01255
O3 -0.02255 0.00822 0.02214
O4 -0.01085 0.00069 -0.00140
O5 0.00507 -0.00103 -0.00607
O6 0.00039 -0.01068 -0.00859
O7 -0.00261 0.00847 -0.00198
O8 -0.00188 0.01449 -0.00460
O9 0.00136 0.00404 0.02094
O10 0.13233 -0.03830 -0.08262
O11 -0.00937 -0.00089 0.00176
O12 0.28838 -0.25890 0.13578
O13 -0.00433 -0.00532 0.00128
O14 0.00702 0.00596 0.00519
O15 0.15240 0.11546 -0.04356
O16 -0.00358 -0.00038 0.00706
O17 -0.02177 -0.00875 -0.02081
O18 -0.01225 -0.00037 -0.00036
O19 -0.01236 0.00003 0.00129
O20 -0.00935 -0.00022 0.00066
O21 0.00278 0.00375 0.00516
O22 0.01361 0.00542 -0.00725
O23 0.00153 0.00564 -0.00090
O24 0.00473 -0.00006 -0.00229
Mg1 -0.00082 -0.01153 0.02561
Mg2 0.03864 -0.02152 0.00717
Mg3 -0.00259 0.01824 -0.01718
Mg4 0.00196 0.02405 0.01285
P1 -0.95638 0.09984 -0.24664
P2 0.00926 -0.01354 -0.00118
P3 0.01636 -0.00870 -0.02443
P4 0.00170 -0.00593 -0.00583
P5 0.01916 0.00931 0.02236
P6 -0.00691 0.01444 0.00982
Sb1 0.00675 -0.06957 -0.01987
Sb2 0.10057 0.04242 -0.01507

P1 moved by -0.01500 -0.00002 0.00001
O1 -0.26794 -0.07600 -0.22645
O2 -0.00067 0.00568 0.01323
O3 0.02060 -0.01147 -0.01845
O4 0.00876 -0.00007 0.00089
O5 -0.00290 0.00133 0.00635
O6 0.00187 0.01496 0.00228
O7 0.00461 -0.00515 -0.00185
O8 0.00334 -0.01083 0.00540
O9 -0.00344 -0.01135 -0.02130
O10 -0.13058 0.02980 0.08147
O11 0.00928 0.00007 -0.00195
O12 -0.29732 0.27679 -0.14462
O13 0.00665 0.00479 -0.00130
O14 -0.00695 -0.00514 -0.00509
O15 -0.15725 -0.12447 0.04673
O16 0.00549 0.00761 -0.00695
O17 0.02041 0.00520 0.02020
O18 0.01219 -0.00129 0.00078
O19 0.01262 0.00185 -0.00177
O20 0.00714 -0.00016 -0.00103
O21 -0.00075 -0.00426 -0.00458
O22 -0.01432 -0.00716 0.00800
O23 0.00037 -0.00560 0.00030
O24 -0.00240 0.00163 0.00258
Mg1 0.00071 0.01153 -0.02549
Mg2 -0.03887 0.02191 -0.00734
Mg3 0.00537 -0.00570 0.01177
Mg4 -0.00491 -0.03645 -0.00743
P1 0.95690 -0.11058 0.24007
P2 -0.00967 0.01462 -0.00361
P3 -0.01398 0.00978 0.02373
P4 -0.00403 0.00502 0.00682
P5 -0.01890 -0.01084 -0.01777
P6 0.00617 -0.01200 -0.00871
Sb1 -0.00719 0.06804 0.02150
Sb2 -0.10042 -0.04208 0.01358

P1 moved by -0.00715 0.01319 -0.00002
O1 -0.06688 0.07363 -0.03884
O2 0.00088 -0.00072 -0.00126
O3 0.00299 0.01016 -0.00450
O4 0.00651 0.00034 -0.00423
O5 0.00145 -0.00143 0.01516
O6 -0.00331 -0.01107 -0.00581
O7 0.00520 -0.00689 0.00315
O8 0.00999 -0.01687 0.00628
O9 -0.00351 -0.01073 -0.01642
O10 -0.10670 0.11371 0.09388
O11 -0.00152 -0.00141 -0.00413
O12 -0.38632 0.53271 -0.23857
O13 0.00376 -0.00364 0.00092
O14 0.00025 -0.00093 0.00495
O15 0.01966 0.17535 -0.04625
O16 0.00150 -0.00060 0.01205
O17 0.00416 0.01077 -0.00407
O18 0.00542 -0.00518 0.00334
O19 0.00820 -0.00055 -0.00176
O20 -0.00330 0.00014 -0.00109
O21 0.00630 -0.01808 -0.00608
O22 -0.01026 -0.01666 -0.00057
O23 0.00649 -0.00528 0.00134
O24 -0.00675 -0.00438 0.00133
Mg1 -0.00142 -0.00329 -0.00359
Mg2 -0.05353 0.01848 -0.00696
Mg3 0.00776 -0.00995 0.00472
Mg4 0.01116 0.00116 0.01495
P1 0.57072 -0.95080 0.19796
P2 -0.02172 0.02957 -0.01053
P3 0.00430 0.00916 0.01135
P4 -0.01082 0.00773 -0.01867
P5 -0.01276 0.00145 0.00163
P6 0.01439 0.01852 0.00037
Sb1 -0.02723 0.07560 0.03801
Sb2 0.02497 -0.01000 0.00193

P1 moved by 0.00715 -0.01319 0.00002
O1 0.06099 -0.07599 0.03428
O2 -0.00277 0.00074 0.00183
O3 -0.00493 -0.01336 0.00825
O4 -0.00858 0.00026 0.00363
O5 0.00077 0.00173 -0.01483
O6 0.00555 0.01531 -0.00048
O7 -0.00319 0.01026 -0.00699
O8 -0.00854 0.02057 -0.00539
O9 0.00145 0.00342 0.01615
O10 0.11067 -0.12156 -0.09740
O11 0.00142 0.00057 0.00400
O12 0.34697 -0.48607 0.21070
O13 -0.00141 0.00330 -0.00100
O14 -0.00017 0.00170 -0.00482
O15 -0.02326 -0.17614 0.04709
O16 0.00042 0.00778 -0.01191
O17 -0.00561 -0.01441 0.00339
O18 -0.00556 0.00328 -0.00284
O19 -0.00806 0.00232 0.00130
O20 0.00114 -0.00046 0.00077
O21 -0.00422 0.01732 0.00657
O22 0.00963 0.01498 0.00133
O23 -0.00460 0.00527 -0.00202
O24 0.00901 0.00597 -0.00106
Mg1 0.00133 0.00339 0.00368
Mg2 0.05303 -0.01835 0.00666
Mg3 -0.00492 0.02244 -0.01000
Mg4 -0.01383 -0.01365 -0.00949
P1 -0.53134 0.90946 -0.15770
P2 0.02145 -0.02816 0.00574
P3 -0.00196 -0.00815 -0.01220
P4 0.00844 -0.00859 0.01968
P5 0.01310 -0.00278 0.00318
P6 -0.01500 -0.01640 0.00080
Sb1 0.02701 -0.07722 -0.03707
Sb2 -0.02442 0.01121 -0.00382

P1 moved by -0.00025 -0.00724 0.01313
O1 0.16942 0.02435 0.27460
O2 0.00331 -0.00265 -0.01115
O3 0.00504 -0.01684 -0.00185
O4 0.00801 0.00010 -0.00227
O5 -0.00604 0.01158 -0.01662
O6 0.00288 0.02014 0.01045
O7 0.00311 0.00469 -0.01253
O8 0.00149 0.00252 0.01581
O9 -0.00678 -0.00868 -0.01997
O10 -0.05513 -0.02174 0.13279
O11 -0.00601 -0.00168 -0.00502
O12 0.23412 -0.35475 0.22781
O13 -0.00174 0.00094 0.00429
O14 0.00691 0.01007 -0.01716
O15 -0.08981 -0.20048 0.11627
O16 0.00111 0.00963 -0.01524
O17 0.00712 -0.01096 0.01644
O18 0.00064 0.00249 0.00316
O19 0.01735 0.00188 -0.00775
O20 -0.00792 -0.00237 -0.00634
O21 0.00608 0.00451 0.00932
O22 -0.01376 -0.00828 0.00896
O23 -0.00475 0.01030 -0.00223
O24 0.00476 0.00710 -0.00190
Mg1 0.01278 -0.00537 0.03585
Mg2 0.03127 -0.00537 -0.00153
Mg3 -0.00976 -0.00037 0.02722
Mg4 -0.00212 0.01107 0.00812
P1 -0.23962 0.53281 -0.80643
P2 0.00386 -0.02121 -0.02075
P3 0.01266 0.00556 0.02103
P4 0.00018 -0.02082 0.03469
P5 -0.01834 -0.00945 0.00946
P6 0.00159 -0.00795 -0.02159
Sb1 0.00036 0.04920 0.01974
Sb2 -0.07225 -0.01000 -0.00568

P1 moved by 0.00025 0.00724 -0.01313
O1 -0.16231 -0.01955 -0.26772
O2 -0.00517 0.00262 0.01167
O3 -0.00712 0.01362 0.00579
O4 -0.01013 0.00053 0.00168
O5 0.00840 -0.01133 0.01711
O6 -0.00063 -0.01606 -0.01687
O7 -0.00094 -0.00143 0.00858
O8 -0.00009 0.00121 -0.01498
O9 0.00474 0.00142 0.01978
O10 0.05633 0.01413 -0.13043
O11 0.00587 0.00083 0.00496
O12 -0.25732 0.37856 -0.23441
O13 0.00404 -0.00130 -0.00444
O14 -0.00664 -0.00918 0.01709
O15 0.08012 0.18893 -0.11408
O16 0.00102 -0.00239 0.01558
O17 -0.00858 0.00737 -0.01730
O18 -0.00067 -0.00433 -0.00263
O19 -0.01707 -0.00011 0.00719
O20 0.00577 0.00209 0.00608
O21 -0.00408 -0.00502 -0.00871
O22 0.01307 0.00658 -0.00822
O23 0.00645 -0.01015 0.00172
O24 -0.00263 -0.00566 0.00209
Mg1 -0.01245 0.00545 -0.03542
Mg2 -0.03150 0.00540 0.00166
Mg3 0.01290 0.01286 -0.03294
Mg4 -0.00075 -0.02362 -0.00287
P1 0.25868 -0.54802 0.80594
P2 -0.00395 0.02238 0.01570
P3 -0.01027 -0.00461 -0.02213
P4 -0.00305 0.01986 -0.03372
P5 0.01864 0.00803 -0.00451
P6 -0.00209 0.01029 0.02303
Sb1 -0.00077 -0.05047 -0.01792
Sb2 0.07221 0.01108 0.00366

P2 moved by 0.01500 0.00002 -0.00001
O1 -0.00174 0.01049 0.00009
O2 -0.00148 0.00530 -0.00448
O3 -0.00157 -0.01234 -0.00274
O4 0.00635 -0.00240 -0.00333
O5 -0.00869 0.00154 -0.00181
O6 -0.01975 0.01183 0.01652
O7 0.00395 -0.00852 -0.02261
O8 0.12494 0.03047 0.07249
O9 -0.00031 -0.00634 -0.00303
O10 -0.00284 0.00819 0.00522
O11 0.00563 -0.00396 -0.00673
O12 -0.00186 0.00656 0.00586
O13 -0.00735 -0.00135 0.00126
O14 -0.00812 0.00063 -0.00184
O15 -0.01153 0.00222 0.00012
O16 -0.02021 -0.00350 -0.02139
O17 -0.00318 -0.00558 0.00857
O18 0.15872 0.12416 -0.05530
O19 0.01710 0.01393 -0.00064
O20 -0.00658 -0.00745 0.00066
O21 0.29693 -0.29733 0.09079
O22 -0.01421 -0.00478 0.00137
O23 0.26951 -0.10544 -0.21471
O24 0.00106 0.00635 0.01357
Mg1 0.00225 -0.02885 -0.00936
Mg2 0.00010 0.02508 0.00165
Mg3 0.00173 0.01698 -0.02772
Mg4 0.03317 -0.02644 0.01000
P1 0.00979 -0.02039 -0.00669
P2 -0.94912 0.24447 0.10093
P3 -0.00282 0.01965 0.00947
P4 0.01372 0.00763 0.02591
P5 -0.00542 -0.00911 0.00037
P6 0.01879 -0.00334 -0.02280
Sb1 0.00124 -0.03057 0.05789
Sb2 0.10180 0.04220 -0.01758

P2 moved by -0.01500 -0.00002 0.00001
O1 -0.00052 -0.01212 -0.00039
O2 -0.00035 -0.00530 0.00501
O3 -0.00045 0.00916 0.00664
O4 -0.00839 0.00299 0.00280
O5 0.01090 -0.00123 0.00204
O6 0.02197 -0.00747 -0.02261
O7 -0.00181 0.01160 0.01848
O8 -0.12741 -0.02879 -0.07962
O9 -0.00173 -0.00094 0.00302
O10 0.00047 -0.01249 0.00111
O11 -0.00571 0.00319 0.00660
O12 -0.00043 -0.00623 -0.00579
O13 0.00967 0.00101 -0.00127
O14 0.00820 0.00011 0.00188
O15 0.01213 -0.00069 -0.00079
O16 0.02210 0.01061 0.02132
O17 0.00185 0.00193 -0.00934
O18 -0.15345 -0.11560 0.05113
O19 -0.01694 -0.01212 0.00014
O20 0.00438 0.00729 -0.00104
O21 -0.28850 0.27824 -0.08439
O22 0.01339 0.00307 -0.00059
O23 -0.27696 0.11354 0.23154
O24 0.00121 -0.00474 -0.01314
Mg1 -0.00217 0.02893 0.00946
Mg2 -0.00004 -0.02517 -0.00170
Mg3 0.00125 -0.00449 0.02250
Mg4 -0.03584 0.01356 -0.00449
P1 -0.00914 0.01836 0.00542
P2 0.94921 -0.24152 -0.11606
P3 0.00535 -0.01894 -0.01043
P4 -0.01609 -0.00842 -0.02454
P5 0.00572 0.00782 0.00449
P6 -0.01926 0.00552 0.02362
Sb1 -0.00168 0.02927 -0.05630
Sb2 -0.10096 -0.03995 0.01528

P2 moved by -0.00715 0.01319 -0.00002
O1 0.00687 -0.01964 0.00196
O2 0.00194 -0.00528 0.01052
O3 -0.00685 -0.01488 0.00021
O4 -0.00349 0.00172 0.01049
O5 0.00742 -0.00116 -0.00378
O6 0.00391 0.01480 -0.00755
O7 0.00200 0.00101 -0.00130
O8 -0.03989 0.07260 -0.02069
O9 -0.00620 -0.00625 0.00023
O10 0.00245 -0.00367 0.00454
O11 -0.00718 -0.01067 -0.00232
O12 0.00340 -0.01635 -0.00555
O13 0.00055 0.00000 0.00014
O14 0.00573 -0.00167 -0.00030
O15 0.00509 -0.00429 0.00249
O16 0.00401 0.01494 -0.00400
O17 -0.00095 -0.00650 0.01358
O18 0.01845 0.17018 -0.05204
O19 0.00005 0.00021 0.00459
O20 0.00216 -0.00175 0.00100
O21 -0.36896 0.53797 -0.14759
O22 -0.00458 -0.00239 -0.00295
O23 -0.23249 0.18550 0.21764
O24 -0.00003 -0.00428 -0.01001
Mg1 -0.01255 0.03019 0.01762
Mg2 0.01327 0.00500 0.01210
Mg3 0.00477 -0.00746 0.01307
Mg4 -0.05135 0.01298 -0.00523
P1 -0.01674 0.03021 -0.00772
P2 0.64966 -0.98830 -0.01640
P3 0.01385 0.01331 -0.00155
P4 -0.01012 0.00413 -0.00011
P5 -0.00463 0.00236 -0.02089
P6 -0.00046 0.01012 0.00674
Sb1 -0.00572 -0.00274 -0.00920
Sb2 0.02661 -0.00995 0.00223

P2 moved by 0.00715 -0.01319 0.00002
O1 -0.00905 0.01790 -0.00221
O2 -0.00377 0.00523 -0.01000
O3 0.00487 0.01176 0.00370
O4 0.00143 -0.00113 -0.01108
O5 -0.00524 0.00149 0.00411
O6 -0.00171 -0.01049 0.00138
O7 0.00013 0.00214 -0.00276
O8 0.04301 -0.06862 0.02364
O9 0.00418 -0.00106 -0.00024
O10 -0.00481 -0.00056 0.00190
O11 0.00698 0.00978 0.00217
O12 -0.00569 0.01688 0.00574
O13 0.00169 -0.00039 -0.00021
O14 -0.00553 0.00251 0.00032
O15 -0.00439 0.00603 -0.00321
O16 -0.00202 -0.00775 0.00400
O17 -0.00041 0.00291 -0.01440
O18 -0.01464 -0.16995 0.05086
O19 0.00009 0.00170 -0.00515
O20 -0.00441 0.00136 -0.00131
O21 0.41186 -0.59396 0.16930
O22 0.00381 0.00071 0.00368
O23 0.22422 -0.18362 -0.20324
O24 0.00228 0.00588 0.01033
Mg1 0.01245 -0.02986 -0.01713
Mg2 -0.01346 -0.00500 -0.01221
Mg3 -0.00190 0.01996 -0.01842
Mg4 0.04896 -0.02565 0.01084
P1 0.01716 -0.03256 0.00629
P2 -0.68657 1.04084 -0.02550
P3 -0.01138 -0.01223 0.00053
P4 0.00765 -0.00511 0.00129
P5 0.00498 -0.00374 0.02576
P6 0.00004 -0.00789 -0.00573
Sb1 0.00539 0.00111 0.01105
Sb2 -0.02618 0.01133 -0.00411

P2 moved by -0.00025 -0.00724 0.01313
O1 -0.00322 0.00625 0.00982
O2 -0.00037 0.00446 -0.01188
O3 0.00184 0.01583 0.01260
O4 -0.00985 0.01270 -0.01846
O5 0.01173 -0.00202 -0.00243
O6 0.00589 -0.01269 -0.00565
O7 0.00549 -0.00362 -0.01744
O8 0.06766 -0.01195 0.15792
O9 -0.00051 0.00283 -0.00800
O10 -0.00747 0.00963 0.00104
O11 -0.00654 -0.00029 0.00589
O12 0.00095 0.00612 0.00782
O13 -0.00645 -0.00377 -0.00472
O14 0.01006 -0.00079 -0.00556
O15 0.00043 0.00289 0.00306
O16 0.00816 -0.00525 0.01455
O17 -0.00138 0.00457 -0.01664
O18 -0.09335 -0.20002 0.12890
O19 0.00811 0.01412 -0.01752
O20 -0.00194 0.00476 0.00173
O21 0.20981 -0.34997 0.16676
O22 -0.00809 -0.00217 -0.00430
O23 -0.14728 0.02822 0.24356
O24 -0.00321 -0.00487 -0.01450
Mg1 -0.00091 0.02381 0.00823
Mg2 -0.00312 0.01618 -0.00193
Mg3 -0.01533 -0.00029 0.04068
Mg4 0.03033 -0.01520 0.00366
P1 0.00791 -0.02043 -0.01730
P2 -0.01403 0.54399 -0.78814
P3 0.00390 -0.01431 -0.01133
P4 -0.02046 -0.00099 0.01084
P5 0.00283 -0.02414 0.03680
P6 0.01213 0.00620 0.01580
Sb1 0.02429 -0.02043 0.08293
Sb2 -0.06802 -0.00937 -0.00677

P2 moved by 0.00025 0.00724 -0.01313
O1 0.00101 -0.00792 -0.01017
O2 -0.00161 -0.00440 0.01246
O3 -0.00384 -0.01883 -0.00862
O4 0.00761 -0.01199 0.01769
O5 -0.00950 0.00230 0.00276
O6 -0.00355 0.01703 -0.00070
O7 -0.00341 0.00686 0.01349
O8 -0.07262 0.01216 -0.16546
O9 -0.00139 -0.00999 0.00803
O10 0.00530 -0.01404 0.00519
O11 0.00647 -0.00052 -0.00600
O12 -0.00322 -0.00581 -0.00778
O13 0.00874 0.00334 0.00461
O14 -0.01003 0.00165 0.00572
O15 0.00011 -0.00120 -0.00382
O16 -0.00618 0.01241 -0.01439
O17 -0.00018 -0.00820 0.01565
O18 0.10475 0.21269 -0.13254
O19 -0.00805 -0.01229 0.01712
O20 -0.00022 -0.00510 -0.00199
O21 -0.19243 0.33089 -0.16521
O22 0.00741 0.00054 0.00496
O23 0.14112 -0.02206 -0.23812
O24 0.00546 0.00640 0.01476
Mg1 0.00090 -0.02386 -0.00828
Mg2 0.00317 -0.01612 0.00199
Mg3 0.01785 0.01291 -0.04559
Mg4 -0.03298 0.00263 0.00154
P1 -0.00753 0.01833 0.01633
P2 0.00139 -0.54155 0.78918
P3 -0.00157 0.01512 0.01011
P4 0.01811 0.00015 -0.00989
P5 -0.00206 0.02274 -0.03186
P6 -0.01265 -0.00392 -0.01458
Sb1 -0.02545 0.01879 -0.08162
Sb2 0.06909 0.01084 0.00504

P3 moved by 0.01500 0.00002 -0.00001
O1 -0.01895 -0.00847 -0.01743
O2 -0.01844 0.00638 0.01773
O3 0.15083 -0.02733 -0.09924
O4 -0.00803 -0.00122 0.00161
O5 -0.00003 0.00865 0.00440
O6 -0.00080 0.00872 -0.00509
O7 0.00349 0.01024 -0.00086
O8 0.00279 0.00231 -0.00252
O9 0.15752 0.05102 0.09721
O10 0.00177 -0.01189 -0.01560
O11 0.26581 0.25438 -0.10331
O12 -0.00952 -0.00001 -0.00163
O13 0.00486 -0.00075 -0.00698
O14 -0.00869 0.00840 -0.00261
O15 -0.01069 0.00034 0.00103
O16 0.00254 0.01371 -0.00449
O17 0.00213 0.00453 0.01955
O18 0.01099 0.00250 -0.00832
O19 -0.01230 -0.00272 0.00008
O20 0.22657 -0.23173 0.09416
O21 -0.00310 -0.00504 0.00062
O22 0.01335 0.01129 0.00234
O23 0.00191 -0.00672 -0.00322
O24 -0.00228 -0.00123 0.00507
Mg1 0.04355 0.01836 -0.00720
Mg2 -0.00371 0.01160 -0.01342
Mg3 0.00172 0.02698 -0.00273
Mg4 0.03999 -0.02787 0.01032
P1 0.01538 0.01059 0.01915
P2 -0.00429 0.01294 0.00730
P3 -0.85904 -0.01178 -0.00299
P4 0.00258 -0.02057 0.00157
P5 0.01498 -0.00268 -0.02026
P6 0.00264 -0.00826 -0.00277
Sb1 -0.00567 -0.03128 0.05412
Sb2 0.00014 -0.06339 -0.01558

P3 moved by -0.01500 -0.00002 0.00001
O1 0.01690 0.00701 0.01743
O2 0.01678 -0.00648 -0.01746
O3 -0.14727 0.02017 0.09406
O4 0.00600 0.00175 -0.00225
O5 0.00222 -0.00827 -0.00408
O6 0.00306 -0.00430 -0.00114
O7 -0.00133 -0.00705 -0.00301
O8 -0.00133 0.00139 0.00319
O9 -0.15369 -0.05451 -0.08770
O10 -0.00413 0.00767 0.02209
O11 -0.27030 -0.27114 0.10967
O12 0.00726 0.00041 0.00180
O13 -0.00258 0.00035 0.00687
O14 0.00878 -0.00740 0.00263
O15 0.01149 0.00140 -0.00176
O16 -0.00046 -0.00652 0.00460
O17 -0.00363 -0.00826 -0.02053
O18 -0.01113 -0.00439 0.00878
O19 0.01256 0.00457 -0.00061
O20 -0.23064 0.24386 -0.09951
O21 0.00519 0.00431 0.00000
O22 -0.01403 -0.01293 -0.00155
O23 -0.00003 0.00673 0.00265
O24 0.00448 0.00283 -0.00480
Mg1 -0.04388 -0.01880 0.00739
Mg2 0.00363 -0.01159 0.01335
Mg3 0.00110 -0.01442 -0.00260
Mg4 -0.04323 0.01583 -0.00516
P1 -0.01496 -0.01307 -0.02065
P2 0.00386 -0.01143 -0.01218
P3 0.85703 0.01638 -0.00001
P4 -0.00516 0.01944 -0.00047
P5 -0.01479 0.00145 0.02551
P6 -0.00311 0.01048 0.00389
Sb1 0.00507 0.02995 -0.05206
Sb2 0.00026 0.06454 0.01360

P3 moved by -0.00715 0.01319 -0.00002
O1 0.00747 0.01068 0.00344
O2 0.00781 0.00447 -0.01186
O3 -0.09420 0.09853 0.06538
O4 -0.00023 -0.00050 -0.00137
O5 0.00710 -0.01770 -0.00400
O6 0.00519 -0.00629 0.00007
O7 0.00481 0.00075 0.00193
O8 -0.00404 -0.00153 0.00218
O9 -0.03490 0.07096 -0.02154
O10 0.00048 -0.00270 0.00338
O11 0.09843 0.30844 -0.09687
O12 0.00782 -0.00025 -0.00336
O13 0.00040 -0.00144 0.01400
O14 0.00583 -0.00703 0.00533
O15 0.00886 0.00037 -0.00235
O16 0.00967 -0.01356 0.00499
O17 -0.00432 -0.00919 -0.01874
O18 -0.01010 -0.01659 -0.00067
O19 -0.00473 -0.00024 -0.00478
O20 -0.34254 0.59778 -0.22026
O21 0.00268 -0.00294 0.00211
O22 -0.00007 -0.00245 0.00654
O23 -0.00760 -0.00986 0.00159
O24 0.00195 -0.00194 0.00625
Mg1 0.01102 -0.00434 0.00045
Mg2 0.00617 -0.01649 0.00962
Mg3 0.01247 0.01100 0.00782
Mg4 -0.05329 0.00982 -0.00425
P1 -0.01503 -0.00250 -0.00285
P2 0.01868 0.01674 -0.00944
P3 0.41920 -1.13333 0.24998
P4 -0.02066 0.02972 -0.01257
P5 0.00001 0.00877 0.01761
P6 -0.00646 0.01120 -0.01539
Sb1 -0.00877 -0.00690 -0.01507
Sb2 -0.02912 0.07857 0.04269

P3 moved by 0.00715 -0.01319 0.00002
O1 -0.00970 -0.01220 -0.00366
O2 -0.00954 -0.00444 0.01225
O3 0.09759 -0.10386 -0.06908
O4 -0.00179 0.00111 0.00077
O5 -0.00488 0.01785 0.00421
O6 -0.00294 0.01074 -0.00629
O7 -0.00270 0.00236 -0.00594
O8 0.00548 0.00523 -0.00148
O9 0.03108 -0.07862 0.01928
O10 -0.00285 -0.00158 0.00304
O11 -0.10750 -0.31407 0.10059
O12 -0.01012 0.00066 0.00341
O13 0.00192 0.00103 -0.01402
O14 -0.00586 0.00782 -0.00526
O15 -0.00818 0.00124 0.00165
O16 -0.00768 0.02081 -0.00479
O17 0.00284 0.00547 0.01784
O18 0.01001 0.01475 0.00120
O19 0.00495 0.00205 0.00430
O20 0.30819 -0.54338 0.19374
O21 -0.00058 0.00240 -0.00153
O22 -0.00060 0.00068 -0.00572
O23 0.00942 0.00984 -0.00212
O24 0.00026 0.00348 -0.00595
Mg1 -0.01104 0.00436 -0.00046
Mg2 -0.00617 0.01645 -0.00960
Mg3 -0.00944 0.00151 -0.01305
Mg4 0.04980 -0.02220 0.00934
P1 0.01561 0.00025 0.00160
P2 -0.01904 -0.01555 0.00451
P3 -0.37902 1.08698 -0.21787
P4 0.01832 -0.03060 0.01377
P5 0.00019 -0.01006 -0.01258
P6 0.00593 -0.00886 0.01650
Sb1 0.00813 0.00597 0.01691
Sb2 0.02992 -0.07764 -0.04556

P3 moved by -0.00025 -0.00724 0.01313
O1 -0.00072 -0.00884 0.00207
O2 -0.00135 -0.00915 0.00193
O3 -0.06857 -0.04128 0.13195
O4 -0.01016 -0.00231 -0.00580
O5 0.00247 0.00730 0.00800
O6 0.00276 0.00515 -0.01232
O7 -0.00752 0.01396 -0.00545
O8 -0.00043 0.00577 -0.00869
O9 0.05718 -0.02446 0.12668
O10 0.00451 -0.00911 -0.01510
O11 -0.23358 -0.40550 0.21512
O12 0.00536 0.00028 -0.00401
O13 -0.00532 0.01178 -0.01686
O14 -0.00085 0.00477 0.00522
O15 0.01753 0.00016 -0.00874
O16 -0.00038 0.00561 0.01526
O17 -0.00759 -0.00693 -0.02123
O18 -0.01176 -0.00538 0.00889
O19 -0.00940 -0.00189 -0.00465
O20 0.19231 -0.39323 0.21009
O21 -0.00040 0.00231 0.00180
O22 0.00934 0.01277 -0.01845
O23 0.00439 0.00933 0.00676
O24 0.00104 0.00604 -0.01047
Mg1 -0.03075 -0.00604 -0.00364
Mg2 -0.01177 -0.00756 0.03107
Mg3 -0.00202 0.02232 -0.00501
Mg4 0.02756 -0.01046 -0.00072
P1 -0.01660 -0.00335 0.01648
P2 -0.00063 -0.00785 -0.00975
P3 0.03259 0.84291 -0.76787
P4 0.00940 -0.02413 -0.01721
P5 0.01811 0.00603 0.01750
P6 -0.00336 -0.02375 0.03217
Sb1 0.03254 -0.01647 0.09590
Sb2 0.00609 0.05122 0.00911

P3 moved by 0.00025 0.00724 -0.01313
O1 -0.00154 0.00730 -0.00241
O2 -0.00053 0.00912 -0.00134
O3 0.07097 0.03538 -0.13246
O4 0.00811 0.00296 0.00526
O5 -0.00032 -0.00692 -0.00766
O6 -0.00036 -0.00082 0.00600
O7 0.00945 -0.01070 0.00163
O8 0.00177 -0.00217 0.00933
O9 -0.05442 0.01988 -0.12176
O10 -0.00684 0.00474 0.02143
O11 0.21450 0.37944 -0.21050
O12 -0.00771 0.00015 0.00406
O13 0.00778 -0.01226 0.01697
O14 0.00091 -0.00398 -0.00509
O15 -0.01673 0.00144 0.00793
O16 0.00236 0.00167 -0.01511
O17 0.00611 0.00328 0.02041
O18 0.01164 0.00348 -0.00845
O19 0.00954 0.00366 0.00426
O20 -0.21194 0.41924 -0.21553
O21 0.00243 -0.00290 -0.00126
O22 -0.00997 -0.01446 0.01912
O23 -0.00257 -0.00944 -0.00737
O24 0.00134 -0.00444 0.01084
Mg1 0.03061 0.00605 0.00350
Mg2 0.01208 0.00749 -0.03146
Mg3 0.00485 -0.00989 -0.00037
Mg4 -0.03062 -0.00206 0.00622
P1 0.01712 0.00105 -0.01755
P2 0.00041 0.00932 0.00506
P3 -0.00359 -0.84315 0.76630
P4 -0.01161 0.02313 0.01806
P5 -0.01781 -0.00738 -0.01270
P6 0.00241 0.02607 -0.03102
Sb1 -0.03221 0.01556 -0.09337
Sb2 -0.00563 -0.04986 -0.01095

Sb1 moved by 0.01500 0.00002 -0.00001
O1 -0.00203 0.00213 0.00674
O2 -0.02833 -0.00391 0.01807
O3 0.00251 -0.00534 -0.00503
O4 -0.00264 -0.02887 0.00844
O5 -0.00109 0.00588 -0.00338
O6 -0.02658 0.00595 0.01863
O7 0.02748 -0.00308 -0.00964
O8 0.02729 0.00226 0.01129
O9 0.02672 -0.00240 0.01071
O10 0.02375 -0.01188 -0.00516
O11 -0.00122 0.00096 -0.01454
O12 -0.00467 0.00558 -0.00262
O13 -0.00007 -0.02849 0.01009
O14 -0.00123 0.01334 0.00887
O15 -0.00556 0.00893 0.00751
O16 0.00235 0.00628 0.00726
O17 -0.02790 -0.01534 -0.01958
O18 -0.00600 -0.00218 -0.01051
O19 0.21066 0.00992 0.00058
O20 0.00015 0.00268 0.00199
O21 0.00101 0.00140 0.00216
O22 0.18299 0.00269 -0.00497
O23 0.00300 -0.00288 -0.00639
O24 -0.02548 -0.01550 -0.01076
Mg1 0.01530 -0.00308 0.00109
Mg2 -0.01333 0.00161 0.00308
Mg3 -0.01008 0.00813 0.00175
Mg4 0.00458 -0.00601 -0.00617
P1 0.00748 -0.02811 -0.01480
P2 0.00092 -0.00500 0.02276
P3 -0.00392 -0.01189 0.02949
P4 -0.00159 -0.03403 -0.01101
P5 0.10217 0.08446 -0.02721
P6 0.09946 0.08337 -0.03443
Sb1 -0.60810 -0.03069 0.01396
Sb2 0.03199 -0.00688 0.00177

Sb1 moved by -0.01500 -0.00002 0.00001
O1 -0.00024 -0.00365 -0.00685
O2 0.02647 0.00390 -0.01751
O3 -0.00458 0.00192 0.00874
O4 0.00054 0.02920 -0.00887
O5 0.00338 -0.00560 0.00364
O6 0.02888 -0.00158 -0.02489
O7 -0.02557 0.00696 0.00597
O8 -0.02600 0.00167 -0.01101
O9 -0.02855 -0.00519 -0.01006
O10 -0.02584 0.00690 0.01122
O11 0.00097 -0.00190 0.01465
O12 0.00225 -0.00516 0.00274
O13 0.00240 0.02836 -0.01030
O14 0.00147 -0.01229 -0.00870
O15 0.00598 -0.00750 -0.00829
O16 -0.00036 0.00097 -0.00742
O17 0.02646 0.01167 0.01887
O18 0.00612 0.00051 0.01079
O19 -0.18866 -0.00401 -0.00228
O20 -0.00249 -0.00301 -0.00239
O21 0.00123 -0.00199 -0.00150
O22 -0.20508 -0.00837 0.00778
O23 -0.00109 0.00297 0.00599
O24 0.02775 0.01709 0.01103
Mg1 -0.01531 0.00302 -0.00124
Mg2 0.01350 -0.00130 -0.00315
Mg3 0.01279 0.00410 -0.00707
Mg4 -0.00745 -0.00652 0.01149
P1 -0.00634 0.02593 0.01329
P2 -0.00187 0.00602 -0.02781
P3 0.00692 0.01311 -0.03024
P4 -0.00137 0.03308 0.01244
P5 -0.10043 -0.08532 0.03190
P6 -0.10138 -0.08156 0.03579
Sb1 0.60703 0.02928 -0.01340
Sb2 -0.03151 0.00830 -0.00332

Sb1 moved by -0.00715 0.01319 -0.00002
O1 0.00065 -0.01293 -0.02584
O2 0.00800 0.00301 -0.00566
O3 -0.00137 0.00576 0.01335
O4 -0.01514 0.00752 -0.00094
O5 0.02405 -0.02552 -0.00023
O6 0.01082 0.00280 -0.01109
O7 -0.00186 0.10307 0.00989
O8 -0.00559 0.05048 -0.02810
O9 -0.00720 0.05018 -0.04085
O10 -0.01003 0.11819 0.02625
O11 0.00522 0.01142 0.00362
O12 0.02477 -0.02533 0.00013
O13 -0.01293 0.00754 -0.00110
O14 0.01919 0.00057 -0.01994
O15 0.02698 0.00894 -0.01810
O16 -0.00140 -0.00304 -0.02773
O17 0.01115 0.00384 0.00800
O18 0.00843 0.00990 0.00246
O19 -0.07599 0.01918 -0.00454
O20 0.00484 -0.00584 0.00553
O21 0.00853 -0.00667 0.00617
O22 -0.07582 0.01773 -0.00005
O23 0.00122 0.00517 0.01439
O24 0.01089 0.00590 0.00427
Mg1 -0.01067 -0.00537 0.00466
Mg2 0.00495 0.03993 -0.02769
Mg3 0.00546 0.04200 -0.02904
Mg4 -0.00476 0.00279 0.00676
P1 -0.06350 0.05589 0.07936
P2 -0.02734 -0.01304 -0.04389
P3 -0.02318 -0.01470 -0.04309
P4 -0.05741 0.06278 0.08176
P5 -0.01212 -0.03243 0.01205
P6 -0.01082 -0.02843 0.01262
Sb1 0.26371 -0.45053 0.02611
Sb2 -0.02170 -0.01073 0.01051

Sb1 moved by 0.00715 -0.01319 0.00002
O1 -0.00298 0.01126 0.02552
O2 -0.00977 -0.00295 0.00613
O3 -0.00061 -0.00912 -0.00959
O4 0.01296 -0.00682 0.00039
O5 -0.02165 0.02573 0.00064
O6 -0.00861 0.00160 0.00496
O7 0.00492 -0.11139 -0.01834
O8 0.00716 -0.04739 0.03110
O9 0.00522 -0.05693 0.03845
O10 0.00623 -0.11035 -0.01471
O11 -0.00534 -0.01225 -0.00378
O12 -0.02726 0.02584 -0.00016
O13 0.01534 -0.00803 0.00102
O14 -0.01927 0.00024 0.02021
O15 -0.02616 -0.00721 0.01722
O16 0.00347 0.01039 0.02784
O17 -0.01242 -0.00740 -0.00859
O18 -0.00839 -0.01167 -0.00196
O19 0.07694 -0.01622 0.00403
O20 -0.00713 0.00557 -0.00589
O21 -0.00635 0.00604 -0.00555
O22 0.07436 -0.02049 0.00087
O23 0.00062 -0.00511 -0.01487
O24 -0.00879 -0.00445 -0.00403
Mg1 0.01081 0.00539 -0.00462
Mg2 -0.00519 -0.04039 0.02808
Mg3 -0.00238 -0.02909 0.02335
Mg4 0.00189 -0.01531 -0.00140
P1 0.06411 -0.05728 -0.07995
P2 0.02684 0.01427 0.03894
P3 0.02569 0.01560 0.04228
P4 0.05502 -0.06459 -0.08135
P5 0.01215 0.03062 -0.00710
P6 0.01056 0.03112 -0.01164
Sb1 -0.26388 0.44881 -0.02501
Sb2 0.02187 0.01198 -0.01249

Sb1 moved by -0.00025 -0.00724 0.01313
O1 -0.00495 0.00090 0.00155
O2 -0.00095 -0.00065 0.00134
O3 0.00500 -0.01652 -0.02874
O4 0.01107 0.00744 0.00169
O5 -0.00642 0.00793 0.00079
O6 0.00065 0.00073 -0.00220
O7 -0.00766 -0.03004 0.02886
O8 -0.00315 -0.06736 0.09809
O9 -0.00915 -0.07790 0.10957
O10 -0.00829 -0.03141 0.03041
O11 -0.02348 -0.01822 -0.01157
O12 -0.00866 0.00983 -0.00018
O13 0.01399 0.00703 0.00089
O14 0.00118 -0.01108 0.00030
O15 0.00327 -0.00533 -0.00125
O16 -0.00397 0.00224 -0.00095
O17 0.00505 -0.00028 0.00719
O18 -0.02958 -0.02294 -0.00375
O19 -0.01739 -0.01446 0.01718
O20 -0.01935 0.01206 -0.02344
O21 -0.01926 0.01107 -0.02176
O22 -0.02467 -0.01721 0.01761
O23 0.00368 -0.00839 -0.03327
O24 0.00719 0.00384 0.00670
Mg1 0.00308 0.00898 0.00152
Mg2 -0.00368 -0.04930 0.00145
Mg3 -0.00208 -0.03755 0.00010
Mg4 0.00899 -0.01163 0.00943
P1 0.01540 0.00288 -0.00695
P2 0.06450 0.02666 0.10644
P3 0.06239 0.02191 0.11461
P4 0.01675 0.01104 -0.01052
P5 -0.03579 -0.01193 -0.00314
P6 -0.03488 -0.00919 -0.00363
Sb1 0.03552 0.28525 -0.40895
Sb2 0.00567 0.02159 0.00455

Sb1 moved by 0.00025 0.00724 -0.01313
O1 0.00270 -0.00246 -0.00170
O2 -0.00084 0.00072 -0.00091
O3 -0.00705 0.01325 0.03274
O4 -0.01334 -0.00675 -0.00240
O5 0.00877 -0.00776 -0.00055
O6 0.00156 0.00366 -0.00389
O7 0.00972 0.03401 -0.03275
O8 0.00709 0.06465 -0.08352
O9 0.00499 0.07792 -0.12528
O10 0.00605 0.02613 -0.02421
O11 0.02367 0.01753 0.01156
O12 0.00616 -0.00928 0.00033
O13 -0.01146 -0.00750 -0.00081
O14 -0.00109 0.01202 -0.00032
O15 -0.00275 0.00689 0.00062
O16 0.00593 0.00502 0.00083
O17 -0.00638 -0.00327 -0.00776
O18 0.02920 0.02097 0.00420
O19 0.01617 0.01593 -0.01736
O20 0.01708 -0.01238 0.02311
O21 0.02137 -0.01164 0.02234
O22 0.02506 0.01588 -0.01726
O23 -0.00183 0.00843 0.03260
O24 -0.00501 -0.00242 -0.00645
Mg1 -0.00318 -0.00891 -0.00142
Mg2 0.00369 0.04866 -0.00156
Mg3 0.00494 0.05058 -0.00533
Mg4 -0.01186 -0.00090 -0.00408
P1 -0.01454 -0.00524 0.00530
P2 -0.06441 -0.02574 -0.11015
P3 -0.06042 -0.02060 -0.11688
P4 -0.01941 -0.01179 0.01209
P5 0.03603 0.01005 0.00838
P6 0.03437 0.01195 0.00428
Sb1 -0.03601 -0.28717 0.41286
Sb2 -0.00498 -0.02043 -0.00664
```

### The modes' shifts

Each relaxed mode's eigenvector was applied to the two cells' dynamical matrices, which gives its frequency in each to first order and keeps the modes paired. The bulk modulus from the two cells is 1.8317/0.02400 = 76.3 GPa. For the highest mode the slope is (1296.77 − 1289.05)/1.8317 = 4.22 cm⁻¹ per GPa, and its Grüneisen parameter, the modulus times the slope over the frequency, is 76.3 × 4.22/1292.9 = 0.25. An error bar is half the difference between the slopes from squeezing and from stretching, so it holds both the noise and the curvature.

| cm⁻¹ | Symmetry | Squeezed | Stretched | Slope (cm⁻¹ per GPa) | Grüneisen parameter | Kinetic energy and motion |
| --- | --- | --- | --- | --- | --- | --- |
| 141.78 | Ag | 142.67 | 140.98 | 0.92 ± 0.04 | 0.50 | Sb 57%, O 27% |
| 144.99 | Ag | 145.21 | 144.85 | 0.20 ± 0.05 | 0.10 | Sb 49%, O 23% |
| 146.43 | Au | 149.25 | 143.97 | 2.88 ± 0.13 | 1.50 | Mg 52%, Sb 18%, O 18% |
| 156.36 | Au | 158.46 | 154.40 | 2.22 ± 0.03 | 1.08 | O 49%, Mg 29% |
| 159.88 | Ag | 161.25 | 158.60 | 1.45 ± 0.03 | 0.69 | O 53%, Sb 23%, P 21% |
| 164.88 | Ag | 167.02 | 162.90 | 2.25 ± 0.03 | 1.04 | Sb 45%, O 38% |
| 166.18 | Au | 168.88 | 163.91 | 2.71 ± 0.17 | 1.25 | O 56%, P 21%, Mg 20%; shifts PO₄ groups |
| 169.92 | Ag | 176.01 | 164.55 | 6.26 ± 0.24 | 2.81 | O 69%, P 18%; shifts PO₄ groups |
| 172.14 | Au | 175.74 | 168.86 | 3.76 ± 0.09 | 1.67 | O 53%, Mg 23%, P 17% |
| 174.90 | Au | 177.96 | 172.16 | 3.17 ± 0.09 | 1.38 | O 67%, Mg 17% |
| 180.88 | Ag | 182.95 | 179.12 | 2.09 ± 0.12 | 0.88 | O 65%, P 24%; shifts PO₄ groups |
| 182.77 | Ag | 185.95 | 180.00 | 3.25 ± 0.15 | 1.36 | O 59%, Mg 19%, P 17% |
| 184.59 | Au | 186.71 | 182.78 | 2.14 ± 0.12 | 0.89 | O 67%, Sb 16% |
| 185.44 | Au | 188.01 | 183.16 | 2.65 ± 0.09 | 1.09 | O 51%, Sb 22%, Mg 18% |
| 195.91 | Au | 198.85 | 193.31 | 3.02 ± 0.11 | 1.18 | Mg 41%, O 40% |
| 206.47 | Au | 210.03 | 203.21 | 3.72 ± 0.07 | 1.38 | O 54%, Mg 28%, P 17% |
| 216.37 | Ag | 219.06 | 213.85 | 2.84 ± 0.03 | 1.00 | O 64% |
| 217.31 | Au | 222.80 | 212.30 | 5.73 ± 0.12 | 2.01 | O 42%, Mg 37% |
| 220.62 | Ag | 223.49 | 217.89 | 3.06 ± 0.01 | 1.06 | O 75% |
| 225.50 | Ag | 228.64 | 222.52 | 3.34 ± 0.01 | 1.13 | O 75% |
| 230.96 | Au | 236.22 | 226.03 | 5.57 ± 0.05 | 1.84 | O 72%, Mg 19% |
| 238.43 | Ag | 242.10 | 234.99 | 3.88 ± 0.03 | 1.24 | O 62%, Mg 26% |
| 240.85 | Au | 244.45 | 237.45 | 3.82 ± 0.01 | 1.21 | O 77%; turns PO₄ groups |
| 244.06 | Ag | 249.36 | 239.11 | 5.59 ± 0.06 | 1.75 | O 60%, Mg 26% |
| 244.32 | Au | 250.71 | 238.12 | 6.87 ± 0.07 | 2.15 | O 44%, Mg 42% |
| 252.70 | Ag | 257.45 | 248.17 | 5.06 ± 0.01 | 1.53 | O 63%, P 20%; shifts PO₄ groups |
| 257.35 | Au | 260.41 | 254.40 | 3.28 ± 0.02 | 0.97 | O 59%, Mg 25% |
| 260.75 | Ag | 264.02 | 257.59 | 3.51 ± 0.04 | 1.03 | O 80%, P 19% |
| 269.47 | Au | 273.89 | 265.33 | 4.68 ± 0.04 | 1.32 | O 84%; turns PO₄ groups |
| 280.34 | Ag | 283.01 | 277.81 | 2.84 ± 0.02 | 0.77 | O 76%, P 17% |
| 283.14 | Au | 288.41 | 277.95 | 5.71 ± 0.11 | 1.54 | O 45%, Mg 42% |
| 293.66 | Au | 296.55 | 290.83 | 3.13 ± 0.05 | 0.81 | O 62%, P 19%, Mg 16%; shifts PO₄ groups |
| 293.88 | Ag | 298.56 | 289.50 | 4.95 ± 0.03 | 1.28 | O 70% |
| 295.23 | Ag | 298.50 | 292.12 | 3.48 ± 0.01 | 0.90 | O 66% |
| 299.85 | Au | 306.11 | 293.93 | 6.65 ± 0.02 | 1.69 | O 56%, Mg 33%; stretches Mg–O |
| 309.32 | Ag | 313.43 | 305.34 | 4.41 ± 0.04 | 1.09 | O 81% |
| 311.94 | Au | 318.09 | 306.08 | 6.56 ± 0.01 | 1.60 | O 63%, Mg 25%; stretches Mg–O |
| 318.28 | Au | 322.46 | 314.24 | 4.48 ± 0.04 | 1.08 | O 68% |
| 328.61 | Ag | 335.18 | 322.40 | 6.97 ± 0.02 | 1.62 | O 64%, Mg 24%; stretches Mg–O |
| 331.11 | Au | 336.32 | 326.16 | 5.55 ± 0.01 | 1.28 | O 63%, Mg 24% |
| 337.59 | Ag | 340.73 | 334.55 | 3.38 ± 0.03 | 0.76 | O 78%; turns PO₄ groups |
| 339.75 | Au | 343.39 | 336.21 | 3.92 ± 0.05 | 0.88 | O 63%, Mg 26% |
| 348.71 | Ag | 351.86 | 345.63 | 3.40 ± 0.05 | 0.74 | O 80% |
| 349.88 | Au | 355.21 | 344.61 | 5.79 ± 0.13 | 1.26 | O 49%, Mg 47% |
| 355.89 | Ag | 359.15 | 352.72 | 3.51 ± 0.05 | 0.75 | O 85% |
| 374.28 | Au | 377.53 | 371.07 | 3.53 ± 0.07 | 0.72 | O 71%, Mg 18% |
| 383.10 | Ag | 386.42 | 379.83 | 3.60 ± 0.07 | 0.72 | O 85% |
| 393.88 | Ag | 397.32 | 390.41 | 3.77 ± 0.12 | 0.73 | O 85% |
| 398.25 | Au | 402.04 | 394.58 | 4.07 ± 0.04 | 0.78 | O 58%, Mg 36%; stretches Mg–O |
| 419.06 | Au | 422.65 | 415.66 | 3.81 ± 0.02 | 0.69 | O 71%, Mg 26%; stretches Mg–O |
| 444.04 | Au | 447.90 | 440.29 | 4.15 ± 0.05 | 0.71 | O 46%, Mg 43%; stretches Mg–O |
| 445.10 | Ag | 447.92 | 442.38 | 3.03 ± 0.03 | 0.52 | O 93%; bends PO₄ groups |
| 453.16 | Ag | 456.86 | 449.64 | 3.94 ± 0.01 | 0.66 | O 80%; bends PO₄ groups |
| 458.45 | Au | 462.26 | 454.77 | 4.09 ± 0.04 | 0.68 | O 78%; bends PO₄ groups |
| 461.06 | Au | 464.81 | 457.49 | 4.00 ± 0.01 | 0.66 | O 81%; bends PO₄ groups |
| 466.20 | Au | 470.45 | 462.09 | 4.57 ± 0.04 | 0.75 | O 85%; bends PO₄ groups |
| 467.34 | Ag | 470.62 | 464.12 | 3.55 ± 0.06 | 0.58 | O 84%; bends PO₄ groups |
| 494.23 | Au | 496.41 | 491.96 | 2.43 ± 0.12 | 0.38 | O 70%, Mg 26%; bends PO₄ groups |
| 496.33 | Ag | 499.44 | 493.26 | 3.37 ± 0.07 | 0.52 | O 88%; bends PO₄ groups |
| 505.77 | Ag | 509.14 | 502.49 | 3.63 ± 0.05 | 0.55 | O 90%; bends PO₄ groups |
| 513.86 | Ag | 516.45 | 511.25 | 2.84 ± 0.08 | 0.42 | O 78%, Mg 17%; bends PO₄ groups |
| 518.24 | Au | 521.56 | 514.98 | 3.59 ± 0.07 | 0.53 | O 80%; bends PO₄ groups |
| 525.69 | Ag | 527.15 | 524.26 | 1.57 ± 0.03 | 0.23 | O 73%, P 25%; bends PO₄ groups |
| 528.99 | Au | 530.92 | 527.05 | 2.11 ± 0.07 | 0.30 | O 60%, Mg 21%, P 17%; bends PO₄ groups |
| 529.69 | Au | 531.36 | 528.07 | 1.79 ± 0.03 | 0.26 | O 70%, P 26%; bends PO₄ groups |
| 535.37 | Ag | 537.21 | 533.57 | 1.98 ± 0.03 | 0.28 | O 79%, P 19%; bends PO₄ groups |
| 537.06 | Au | 538.62 | 535.53 | 1.69 ± 0.03 | 0.24 | O 71%, P 23%; bends PO₄ groups |
| 548.10 | Au | 550.87 | 545.40 | 2.99 ± 0.04 | 0.42 | O 73%, P 19%; bends PO₄ groups |
| 553.80 | Ag | 554.84 | 552.82 | 1.11 ± 0.01 | 0.15 | O 68%, P 31%; bends PO₄ groups |
| 565.01 | Ag | 566.61 | 563.41 | 1.75 ± 0.05 | 0.24 | O 65%, P 33%; bends PO₄ groups |
| 568.77 | Au | 570.67 | 566.85 | 2.08 ± 0.07 | 0.28 | O 68%, P 27%; bends PO₄ groups |
| 582.00 | Au | 584.42 | 579.59 | 2.64 ± 0.07 | 0.35 | O 62%, P 31%; bends PO₄ groups |
| 582.60 | Ag | 584.35 | 580.85 | 1.91 ± 0.05 | 0.25 | O 65%, P 27%; bends PO₄ groups |
| 587.20 | Au | 588.85 | 585.55 | 1.80 ± 0.05 | 0.23 | O 60%, P 31%; bends PO₄ groups |
| 596.68 | Ag | 599.76 | 593.62 | 3.36 ± 0.08 | 0.43 | O 65%, P 25%; bends PO₄ groups |
| 643.98 | Ag | 647.04 | 640.96 | 3.32 ± 0.06 | 0.39 | O 79%, P 18%; bends PO₄ groups |
| 652.18 | Au | 654.31 | 650.00 | 2.35 ± 0.09 | 0.28 | O 70%, P 22%; bends PO₄ groups |
| 660.50 | Au | 662.68 | 658.31 | 2.38 ± 0.08 | 0.28 | O 66%, P 26%; bends PO₄ groups |
| 674.44 | Ag | 677.73 | 671.19 | 3.57 ± 0.07 | 0.40 | O 79%, P 21%; bends PO₄ groups |
| 675.18 | Au | 677.96 | 672.39 | 3.04 ± 0.09 | 0.34 | O 69%, P 22%; bends PO₄ groups |
| 681.19 | Ag | 684.25 | 678.12 | 3.35 ± 0.10 | 0.38 | O 67%, P 24%; bends PO₄ groups |
| 792.87 | Ag | 797.74 | 787.97 | 5.33 ± 0.16 | 0.51 | O 70%, P 29%; stretches P–O out of phase |
| 803.07 | Au | 807.56 | 798.55 | 4.92 ± 0.15 | 0.47 | O 69%, P 31%; stretches P–O out of phase |
| 831.05 | Ag | 834.18 | 827.84 | 3.46 ± 0.13 | 0.32 | O 73%, P 26%; stretches P–O out of phase |
| 845.85 | Au | 849.09 | 842.55 | 3.57 ± 0.13 | 0.32 | O 74%, P 25%; stretches P–O out of phase |
| 880.73 | Ag | 884.53 | 876.91 | 4.16 ± 0.13 | 0.36 | O 83%, P 16%; stretches P–O |
| 887.93 | Au | 891.98 | 883.86 | 4.43 ± 0.14 | 0.38 | O 85%; stretches P–O |
| 895.30 | Ag | 899.28 | 891.27 | 4.38 ± 0.15 | 0.37 | O 72%, P 27%; stretches P–O out of phase |
| 931.89 | Au | 935.04 | 928.67 | 3.48 ± 0.13 | 0.28 | O 81%, P 17%; stretches P–O |
| 968.82 | Ag | 971.19 | 966.37 | 2.63 ± 0.11 | 0.21 | O 85%; stretches P–O |
| 971.85 | Au | 973.89 | 969.74 | 2.27 ± 0.11 | 0.18 | O 84%, P 15%; stretches P–O |
| 983.14 | Ag | 985.68 | 980.53 | 2.81 ± 0.12 | 0.22 | O 93%; stretches P–O |
| 1024.03 | Au | 1025.89 | 1022.09 | 2.08 ± 0.11 | 0.15 | O 73%, P 27%; stretches P–O out of phase |
| 1070.83 | Au | 1075.23 | 1066.36 | 4.84 ± 0.17 | 0.35 | O 72%, P 28%; stretches P–O |
| 1077.59 | Ag | 1082.05 | 1073.06 | 4.91 ± 0.17 | 0.35 | O 68%, P 32%; stretches P–O out of phase |
| 1092.66 | Au | 1096.79 | 1088.46 | 4.55 ± 0.16 | 0.32 | O 74%, P 26%; stretches P–O |
| 1103.69 | Ag | 1106.82 | 1100.50 | 3.45 ± 0.13 | 0.24 | O 74%, P 26%; stretches P–O |
| 1130.14 | Au | 1132.15 | 1128.07 | 2.22 ± 0.09 | 0.15 | O 76%, P 24%; stretches P–O |
| 1153.29 | Ag | 1155.66 | 1150.85 | 2.63 ± 0.11 | 0.17 | O 69%, P 31%; stretches P–O out of phase |
| 1232.33 | Ag | 1235.78 | 1228.81 | 3.81 ± 0.14 | 0.24 | O 61%, P 39%; stretches P–O out of phase |
| 1234.61 | Au | 1238.51 | 1230.65 | 4.29 ± 0.15 | 0.27 | O 60%, P 40%; stretches P–O out of phase |
| 1244.71 | Au | 1248.53 | 1240.83 | 4.21 ± 0.15 | 0.26 | O 59%, P 41%; stretches P–O out of phase |
| 1246.08 | Ag | 1250.12 | 1241.98 | 4.45 ± 0.16 | 0.27 | O 59%, P 41%; stretches P–O out of phase |
| 1277.87 | Au | 1281.66 | 1274.01 | 4.18 ± 0.15 | 0.25 | O 56%, P 44%; stretches P–O out of phase |
| 1292.94 | Ag | 1296.77 | 1289.05 | 4.22 ± 0.15 | 0.25 | O 55%, P 45%; stretches P–O out of phase |

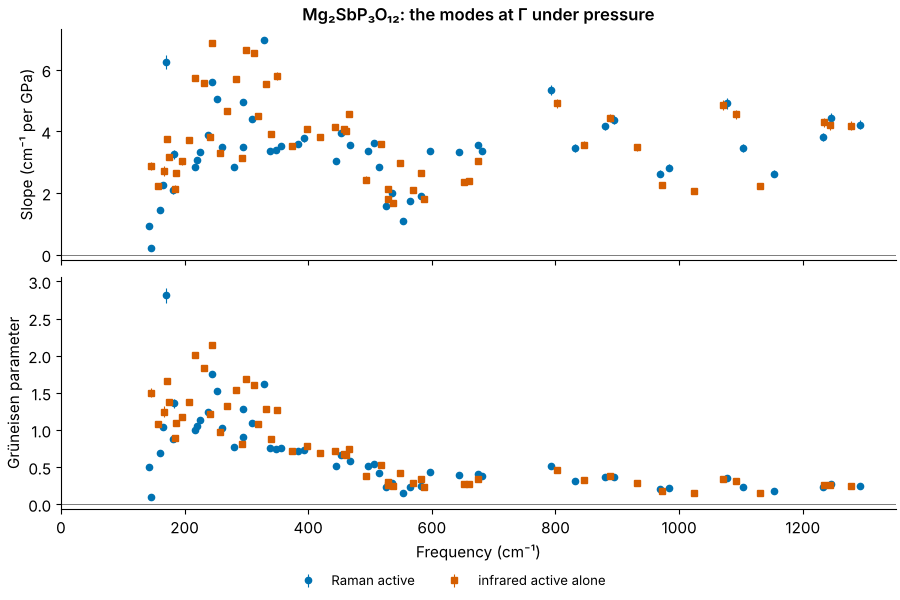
The slope with pressure (top) and the Grüneisen parameter (bottom) of each mode at Γ of polymorph F1 of Mg2SbP3O12. An error bar is half the difference between the slopes from squeezing and from stretching.

The error bars are numerical, and rounded up. They leave out the functional's own error, which is usually the larger, and all effects of temperature.


```
Our DFT code, r²SCAN+rVV10, the forces in the squeezed cell: 36 atoms (P-1 at rest), 4×4×3 k-points, 500 eV, 4 s (median of 109 runs) on one NVIDIA H100 GPU
Our DFT code, r²SCAN+rVV10, the forces in the stretched cell: 36 atoms (P-1 at rest), 4×4×3 k-points, 500 eV, 4 s (median of 109 runs) on one NVIDIA H100 GPU
```

## Optical properties of Mg2SbP3O12 in polymorph F1

Values are for ordering F1-1 (P-1) alone. It stands for 100% of this polymorph's weight at 300 K, which includes any orderings that have no DFT of their own or relax to nearly the same structure.

#### Set-up

The cell has 36 atoms, and these vectors in Å, which fix the axes x, y and z and all fractional coordinates: a₁ = (7.8080, -0.0232, 0.0108); a₂ = (-3.7590, 6.9589, 0.0199); a₃ = (-0.1514, -4.0148, 7.2683). The ground state is that of r²SCAN+rVV10 in VASP, at 600 eV on a 3×3×3 mesh, with 212 valence electrons.

```
       N       E                     dE             d eps       ncg     rms          rms(c)
DAV:   1    -0.346917037827E+03   -0.34692E+03   -0.75301E+00  7624   0.250E+01    0.409E+00
DAV:   2    -0.346803946229E+03    0.11309E+00   -0.56777E-01  7528   0.818E+00    0.226E+00
DAV:   3    -0.346802546996E+03    0.13992E-02   -0.16245E-01  7768   0.359E+00    0.129E+00
DAV:   4    -0.346801692696E+03    0.85430E-03   -0.18846E-02  7600   0.116E+00    0.620E-01
DAV:   5    -0.346801970931E+03   -0.27824E-03   -0.20706E-03  7600   0.588E-01    0.962E-02
DAV:   6    -0.346801826344E+03    0.14459E-03   -0.40958E-04  7296   0.248E-01    0.107E-01
DAV:   7    -0.346801825722E+03    0.62238E-06   -0.61476E-05  4480   0.447E-02
   1 F= -.34680183E+03 E0= -.34680183E+03  d E =-.152007E-25
```

Its density was then held while many empty bands were found on other meshes. ε₂ is the sum of the squared dipoles of all the vertical transitions at each energy, integrated by tetrahedra, and ε₁ follows from it by the Kramers–Kronig relation. This treats electrons and holes as independent, so it has no excitons, no local fields and no transitions that need a phonon. These are the optical run's main settings.

```
ENCUT = 600
NBANDS = 229
ISMEAR = -5
SIGMA = 0.03
METAGGA = R2SCAN
LUSE_VDW = True
BPARAM = 11.95
CPARAM = 0.0093
ICHARG = 11
LOPTICS = True
OMEGAMAX = 120
NEDOS = 12001
CSHIFT = 1e-06
```

#### Convergence

On the 3×4×3 mesh VASP's real part begins with the static tensor:

```
  frequency dependent      REAL DIELECTRIC FUNCTION (independent particle, no local field effects) density-density
     E(ev)        X           Y           Z          XY          YZ          ZX
    0.000000    2.904140    2.963768    2.877824   -0.052101   -0.042395    0.020871
```

On the 4×5×4 mesh VASP's real part begins with the static tensor:

```
  frequency dependent      REAL DIELECTRIC FUNCTION (independent particle, no local field effects) density-density
     E(ev)        X           Y           Z          XY          YZ          ZX
    0.000000    2.904401    2.963991    2.878373   -0.051962   -0.042283    0.021047
```

| Mesh | Distinct points | Bands | Complete to (eV) | Least direct gap (eV) | ε₁(0) along x | Along y | Along z | Mean |
| --- | --- | --- | --- | --- | --- | --- | --- | --- |
| 3×4×3 | 19 | 240 | 26.73 | 3.149 | 2.904 | 2.964 | 2.878 | 2.915 |
| 4×5×4 | 42 | 240 | 26.67 | 3.149 | 2.904 | 2.964 | 2.878 | 2.916 |

A run is complete up to its top band's lowest level, measured from the valence top. VASP rounds the number of bands up to suit its processors, so two meshes can have unlike numbers. The finer mesh is the one used from here on. As a check, the static limit was also summed directly from the dipoles at the mesh's points, as ε = 1 + (8π e²/V) Σ w r²/ΔE, where r² is the squared dipole as a mean over x, y and z, with e² = 14.400 eV Å, V = 395.08 Å³ and w each point's weight with its spins. That gives 2.916, against 2.916 from VASP. Up to 24 eV, where both runs are complete, this sum is 2.834 on the coarser mesh and 2.834 on the finer. The table shows how this sum and the oscillator strengths build up with the transitions' energy.

| Up to (eV) | ε₁(0) so far | Electrons' worth of strength |
| --- | --- | --- |
| 4 | 1.011 | 0.04 |
| 5 | 1.083 | 0.47 |
| 6 | 1.170 | 1.24 |
| 7 | 1.227 | 1.91 |
| 8 | 1.272 | 2.66 |
| 9 | 1.346 | 4.20 |
| 10 | 1.496 | 8.11 |
| 11 | 1.701 | 14.63 |
| 12 | 1.889 | 21.74 |
| 14 | 2.152 | 34.48 |
| 16 | 2.380 | 49.21 |
| 18 | 2.561 | 64.07 |
| 20 | 2.694 | 77.71 |
| 22 | 2.781 | 88.70 |
| 24 | 2.834 | 96.55 |
| 26 | 2.864 | 101.91 |
| 28 | 2.884 | 106.20 |
| 30 | 2.895 | 108.76 |
| all | 2.916 | 118.36 |

A complete set of bands would give about the cell's 212 electrons, so 94 are missing, all in transitions above 26.67 eV. One electron's strength at the energy ΔE adds (4π e² ħ²/mV)/ΔE² = 3.49 eV²/ΔE² to the static permittivity. So the permittivity here is too low, by at most 94 × 3.49/26.67² = 0.46, and by less as far as those transitions lie higher.

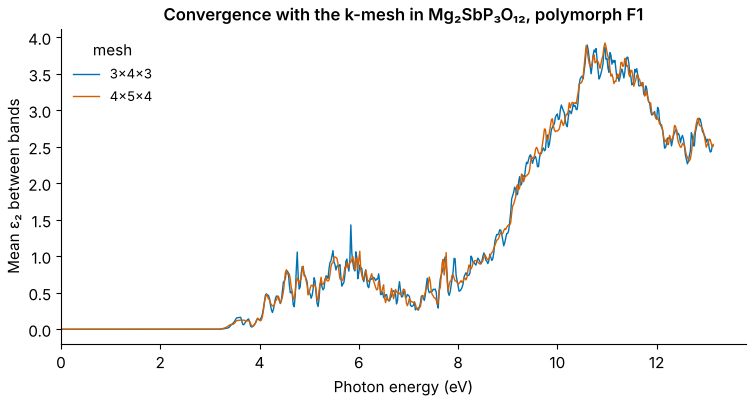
The mean ε₂ of transitions between bands on each k-mesh, as calculated, with no shift and no further smoothing.

#### The gap

The band edges were sought on the finer mesh and in a further run at the held density, at Γ and at the band edges' own points. These are VASP's levels in eV round the gap, where the edges and the least direct gap lie.

```
 k-point     2 :       0.0000    0.5000    0.0000
  band No.  band energies     occupation
    105       2.9889      2.00000
    106       3.3679      2.00000
    107       6.7657      0.00000
    108       7.2116      0.00000
 k-point     1 :       0.0000    0.0000    0.0000
  band No.  band energies     occupation
    105       2.9682      2.00000
    106       3.2925      2.00000
    107       6.4419      0.00000
    108       7.2370      0.00000
```

So r²SCAN+rVV10 has the valence top at (0, 0.5, 0) and the conduction bottom at Γ, and its gap is 6.4419 − 3.3679 = 3.074 eV. The least direct gap is 3.149 eV, at Γ.

A semilocal functional tends to make gaps too narrow, so the levels were calculated again in the hybrid HSE06. A gap needs fewer k-points than a spectrum does. It was run at 500 eV on a 2×2×2 mesh, with the band edges' own points added at no weight where the mesh lacks them. r²SCAN was run first with the same settings and no rVV10, to give the starting orbitals and a gap to compare with.

```
 k-point     3 :       0.0000    0.5000    0.0000
  band No.  band energies     occupation
    105       3.0028      2.00000
    106       3.3800      2.00000
    107       6.7811      0.00000
    108       7.2255      0.00000
 k-point     1 :       0.0000    0.0000    0.0000
  band No.  band energies     occupation
    105       2.9808      2.00000
    106       3.3043      2.00000
    107       6.4652      0.00000
    108       7.2492      0.00000
```

Its gap is 6.4652 − 3.3800 = 3.085 eV, and its least direct gap among these few points 3.161 eV. The hybrid then took these settings and cycles.

```
ENCUT = 500
NBANDS = 114
GGA = PE
LHFCALC = True
HFSCREEN = 0.20787
PRECFOCK = Fast
```

```
       N       E                     dE             d eps       ncg     rms          rms(c)
DAV:   1    -0.306950995393E+03   -0.30695E+03   -0.26314E+00  3376   0.112E+01    0.117E+00
DAV:   2    -0.306976018724E+03   -0.25023E-01   -0.22468E-01  3492   0.319E+00    0.136E+00
DAV:   3    -0.306974074015E+03    0.19447E-02   -0.42278E-02  3222   0.124E+00    0.120E+00
DAV:   4    -0.306974502671E+03   -0.42866E-03   -0.11537E-02  2834   0.698E-01    0.934E-01
DAV:   5    -0.306974564688E+03   -0.62018E-04   -0.11685E-03  1200   0.469E-01    0.704E-01
DAV:   6    -0.306974520354E+03    0.44335E-04   -0.58725E-04  1086   0.586E-01    0.535E-01
DAV:   7    -0.306974521480E+03   -0.11265E-05   -0.55305E-04  1068   0.415E-01
   1 F= -.30697452E+03 E0= -.30697452E+03  d E =-.832195E-16
```

These are its levels at every point that was run.

```
 k-point     1 :       0.0000    0.0000    0.0000
  band No.  band energies     occupation
    105       2.0846      2.00000
    106       2.4182      2.00000
    107       6.7445      0.00000
    108       7.5781      0.00000
 k-point     2 :       0.5000    0.0000    0.0000
  band No.  band energies     occupation
    105       2.2430      2.00000
    106       2.3126      2.00000
    107       7.1354      0.00000
    108       7.5601      0.00000
 k-point     3 :       0.0000    0.5000    0.0000
  band No.  band energies     occupation
    105       2.1129      2.00000
    106       2.5008      2.00000
    107       7.0751      0.00000
    108       7.5581      0.00000
 k-point     4 :       0.5000    0.5000    0.0000
  band No.  band energies     occupation
    105       2.2911      2.00000
    106       2.3712      2.00000
    107       7.1436      0.00000
    108       7.5760      0.00000
 k-point     5 :       0.0000    0.0000    0.5000
  band No.  band energies     occupation
    105       2.0874      2.00000
    106       2.2626      2.00000
    107       7.1153      0.00000
    108       7.4236      0.00000
 k-point     6 :       0.5000    0.0000    0.5000
  band No.  band energies     occupation
    105       2.1843      2.00000
    106       2.2539      2.00000
    107       7.2184      0.00000
    108       7.5237      0.00000
 k-point     7 :       0.0000    0.5000    0.5000
  band No.  band energies     occupation
    105       2.0743      2.00000
    106       2.4829      2.00000
    107       7.1583      0.00000
    108       7.5316      0.00000
 k-point     8 :       0.5000    0.5000    0.5000
  band No.  band energies     occupation
    105       2.2377      2.00000
    106       2.3284      2.00000
    107       7.2333      0.00000
    108       7.5325      0.00000
```

The valence top lies at (0, 0.5, 0) and the conduction bottom at Γ, so the gap is 6.7445 − 2.5008 = 4.244 eV. Among these points the least direct gap is 4.326 eV, at Γ. At the same settings the hybrid thus changes the gap by +1.158 eV. Those settings, with no rVV10, a lower cutoff and fewer points, take the gap from r²SCAN+rVV10's 3.074 to 3.085 eV, which no error bar here covers. Against the gap of the spectrum's own bands, HSE06's lies 4.2437 − 3.0740 = 1.1697 eV higher. Moving all their empty levels up by that puts their least direct gap at 3.149 + 1.170 = 4.32 eV.

For an error bar both were run again on a 1×2×1 mesh. First r²SCAN, then HSE06:

```
 k-point     2 :       0.0000    0.5000    0.0000
  band No.  band energies     occupation
    105       3.0073      2.00000
    106       3.3849      2.00000
    107       6.7806      0.00000
    108       7.2249      0.00000
 k-point     1 :       0.0000    0.0000    0.0000
  band No.  band energies     occupation
    105       2.9839      2.00000
    106       3.3104      2.00000
    107       6.4648      0.00000
    108       7.2484      0.00000
```

```
 k-point     2 :       0.0000    0.5000    0.0000
  band No.  band energies     occupation
    105       2.1103      2.00000
    106       2.5004      2.00000
    107       7.0862      0.00000
    108       7.5704      0.00000
 k-point     1 :       0.0000    0.0000    0.0000
  band No.  band energies     occupation
    105       2.0809      2.00000
    106       2.4185      2.00000
    107       6.7589      0.00000
    108       7.5886      0.00000
```

Here the gaps are 6.4648 − 3.3849 = 3.080 eV and 6.7589 − 2.5004 = 4.258 eV, so the hybrid's change is +1.179 eV. HSE06's gaps on the two meshes differ by |4.2437 − 4.2585| = 0.0148 eV.

Spin–orbit coupling was left out, since no p, d or f shell of arsenic or a heavier element makes up 5% of either band edge.

#### Which transitions are allowed

A transition's oscillator strength along an axis is f = ΔE |r|² / (ħ²/2m), with r the dipole between its two states, read from VASP's file WAVEDER. It is added up over degenerate levels, for one spin. ħ²/2m is 3.810 eV Å². Here and below, physical constants are CODATA's. V1 is the highest filled band and C1 the lowest empty one. Here a transition counts as allowed if f reaches 0.05 along some axis, as forbidden if it stays under 0.001, and as weak in between. These are the lowest at the points of the further run, among those from at most the 11 highest filled bands to at most the 7 lowest empty ones, with r²SCAN+rVV10's own energies.

At Γ:

| ΔE (eV) | From | To | r² along x, y, z (Å²) | f along x | f along y | f along z | Kind |
| --- | --- | --- | --- | --- | --- | --- | --- |
| 3.149 | V1 (O p 99%) | C1 (Sb s 37%, O p 36% and O s 18%) | 0.0001, 0.0191, 0.0982 | 0.0001 | 0.0158 | 0.0811 | allowed |
| 3.474 | V2 (O p 99%) | C1 (Sb s 37%, O p 36% and O s 18%) | 0.0000, 0.0000, 0.0000 | 0.0000 | 0.0000 | 0.0000 | forbidden |
| 3.540 | V3 (O p 98%) | C1 (Sb s 37%, O p 36% and O s 18%) | 0.0005, 0.0005, 0.0074 | 0.0004 | 0.0004 | 0.0068 | weak |
| 3.550 | V4 (O p 98%) | C1 (Sb s 37%, O p 36% and O s 18%) | 0.0000, 0.0000, 0.0000 | 0.0000 | 0.0000 | 0.0000 | forbidden |
| 3.678 | V5 (O p 98%) | C1 (Sb s 37%, O p 36% and O s 18%) | 0.0018, 0.0066, 0.0030 | 0.0018 | 0.0063 | 0.0029 | weak |
| 3.719 | V6 (O p 98%) | C1 (Sb s 37%, O p 36% and O s 18%) | 0.0199, 0.0004, 0.0149 | 0.0195 | 0.0004 | 0.0146 | weak |
| 3.762 | V7 (O p 98%) | C1 (Sb s 37%, O p 36% and O s 18%) | 0.0000, 0.0000, 0.0000 | 0.0000 | 0.0000 | 0.0000 | forbidden |
| 3.870 | V8 (O p 98%) | C1 (Sb s 37%, O p 36% and O s 18%) | 0.0000, 0.0000, 0.0000 | 0.0000 | 0.0000 | 0.0000 | forbidden |
| 3.945 | V1 (O p 99%) | C2 (O p 46% and Sb s 41%) | 0.0000, 0.0000, 0.0000 | 0.0000 | 0.0000 | 0.0000 | forbidden |
| 4.101 | V9 (O p 97%) | C1 (Sb s 37%, O p 36% and O s 18%) | 0.0005, 0.0022, 0.0018 | 0.0006 | 0.0024 | 0.0019 | weak |
| 4.107 | V10 (O p 96%) | C1 (Sb s 37%, O p 36% and O s 18%) | 0.0000, 0.0000, 0.0000 | 0.0000 | 0.0000 | 0.0000 | forbidden |
| 4.152 | V11 (O p 96%) | C1 (Sb s 37%, O p 36% and O s 18%) | 0.0114, 0.0022, 0.0126 | 0.0124 | 0.0024 | 0.0138 | weak |

At (0, 0.5, 0):

| ΔE (eV) | From | To | r² along x, y, z (Å²) | f along x | f along y | f along z | Kind |
| --- | --- | --- | --- | --- | --- | --- | --- |
| 3.398 | V1 (O p 99%) | C1 (Sb s 42% and O p 41%) | 0.0000, 0.0000, 0.0000 | 0.0000 | 0.0000 | 0.0000 | forbidden |
| 3.777 | V2 (O p 98%) | C1 (Sb s 42% and O p 41%) | 0.0005, 0.0106, 0.0148 | 0.0005 | 0.0105 | 0.0146 | weak |
| 3.844 | V1 (O p 99%) | C2 (O p 47%, Sb s 37% and O s 11%) | 0.0000, 0.0013, 0.0004 | 0.0000 | 0.0013 | 0.0004 | weak |
| 3.903 | V3 (O p 98%) | C1 (Sb s 42% and O p 41%) | 0.0000, 0.0000, 0.0000 | 0.0000 | 0.0000 | 0.0000 | forbidden |
| 4.093 | V4 (O p 99%) | C1 (Sb s 42% and O p 41%) | 0.0014, 0.0011, 0.0069 | 0.0015 | 0.0012 | 0.0074 | weak |
| 4.108 | V5 (O p 97%) | C1 (Sb s 42% and O p 41%) | 0.0000, 0.0000, 0.0000 | 0.0000 | 0.0000 | 0.0000 | forbidden |
| 4.127 | V6 (O p 98%) | C1 (Sb s 42% and O p 41%) | 0.1373, 0.0130, 0.0143 | 0.1488 | 0.0141 | 0.0155 | allowed |
| 4.191 | V7 (O p 98%) | C1 (Sb s 42% and O p 41%) | 0.0367, 0.0313, 0.0001 | 0.0404 | 0.0344 | 0.0001 | weak |
| 4.207 | V8 (O p 98%) | C1 (Sb s 42% and O p 41%) | 0.0000, 0.0000, 0.0000 | 0.0000 | 0.0000 | 0.0000 | forbidden |
| 4.223 | V2 (O p 98%) | C2 (O p 47%, Sb s 37% and O s 11%) | 0.0000, 0.0000, 0.0000 | 0.0000 | 0.0000 | 0.0000 | forbidden |
| 4.297 | V9 (O p 98%) | C1 (Sb s 42% and O p 41%) | 0.0000, 0.0000, 0.0000 | 0.0000 | 0.0000 | 0.0000 | forbidden |
| 4.349 | V3 (O p 98%) | C2 (O p 47%, Sb s 37% and O s 11%) | 0.0234, 0.0469, 0.0254 | 0.0267 | 0.0536 | 0.0290 | allowed |

The lowest transition, at Γ, goes from O p 99% to Sb s 37%, O p 36% and O s 18%. It is allowed, with f = 0.081 along z.

#### The spectrum

These are rows of VASP's imaginary part, every 0.1 eV and then every 0.5, on the 4×5×4 mesh, from just under the gap, before any shift.

```
  frequency dependent IMAGINARY DIELECTRIC FUNCTION (independent particle, no local field effects) density-density
     E(ev)      X         Y         Z        XY        YZ        ZX
    2.900000    0.000000    0.000000    0.000000    0.000000    0.000000    0.000000
    3.000000    0.000000    0.000000    0.000000    0.000000    0.000000    0.000000
    3.100000    0.000000    0.000000    0.000000    0.000000    0.000000    0.000000
    3.200000    0.000216    0.001180    0.004907   -0.000318    0.002280   -0.000456
    3.300000    0.001917    0.010471    0.043485   -0.002821    0.020207   -0.004036
    3.400000    0.006929    0.035191    0.134838   -0.008637    0.061830   -0.009324
    3.500000    0.015120    0.059554    0.180849   -0.018054    0.081091   -0.014091
    3.600000    0.041820    0.097106    0.233627   -0.036472    0.119067   -0.024335
    3.700000    0.095756    0.087720    0.188371   -0.046157    0.001293    0.038618
    3.800000    0.166582    0.054902    0.091248   -0.052095   -0.031609    0.064237
    3.900000    0.099756    0.060315    0.049304   -0.029071   -0.002650    0.027830
    4.000000    0.225091    0.081976    0.072199   -0.073061    0.000719    0.037146
    4.100000    0.540521    0.363308    0.229314   -0.277776    0.011165    0.113799
    4.200000    0.678737    0.396163    0.217384   -0.394286   -0.001688    0.087092
    4.300000    0.306834    0.347709    0.339621   -0.239743   -0.077228    0.120274
    4.400000    0.463994    0.432339    0.318896   -0.293729   -0.085818    0.127580
    4.500000    0.816784    0.408755    0.666357   -0.282205    0.010166    0.168157
    4.600000    0.761155    0.444657    1.084833   -0.251571    0.245491   -0.054596
    4.700000    0.441320    0.294426    0.542012   -0.085887    0.082488    0.195081
    4.800000    1.068672    0.417718    0.373094   -0.413766    0.011449    0.152563
    4.900000    0.678344    0.519719    0.928031   -0.128376    0.160331    0.186846
    5.000000    0.347813    0.465383    0.665572   -0.155656    0.073593   -0.072995
    5.100000    0.286976    0.635396    0.901162   -0.067014    0.322666    0.097262
    5.200000    0.422821    0.554832    0.668174   -0.185100   -0.015575    0.136470
    5.300000    0.583904    0.452956    0.862977   -0.196060    0.029391    0.027927
    5.400000    0.735522    0.484580    0.777112   -0.163456    0.142436   -0.036057
    5.500000    1.042034    0.826910    1.046354   -0.147214    0.347680   -0.075136
    5.600000    0.872899    0.858193    0.659760   -0.306344    0.085427    0.178419
    5.700000    0.776727    0.742469    0.706455   -0.284851   -0.171008    0.294445
    5.800000    0.767260    0.910885    0.893400   -0.333126   -0.015709    0.152681
    5.900000    0.615063    1.001731    1.151143   -0.185111   -0.135013   -0.008429
    6.000000    0.733266    0.878437    1.220900   -0.152815    0.045663   -0.056007
    6.100000    0.702764    0.651136    0.709530    0.060677    0.033286   -0.073268
    6.200000    0.840300    0.544121    0.593389    0.191780    0.053808   -0.086621
    6.300000    0.909225    0.529814    0.536998    0.281155    0.064390   -0.040773
    6.400000    0.699793    0.696270    0.685907    0.159456    0.107612    0.016015
    6.500000    0.713055    0.726070    0.525059    0.236515   -0.044915   -0.138005
    6.600000    0.383049    0.465076    0.321223    0.117008   -0.117455   -0.142442
    6.700000    0.440560    0.569454    0.188582    0.193259   -0.150041   -0.113025
    6.800000    0.519209    0.722189    0.309844    0.350414   -0.034806    0.020978
    6.900000    0.456887    0.853373    0.339286    0.321758   -0.176974   -0.103385
    7.000000    0.294676    0.552042    0.241855    0.229176   -0.133478   -0.055242
    7.100000    0.344836    0.535081    0.212970    0.212120   -0.199777   -0.077256
    7.200000    0.323554    0.365153    0.228842    0.164348   -0.150849   -0.124103
    7.300000    0.515206    0.542083    0.300363    0.263840   -0.097587   -0.093500
    7.400000    0.951169    0.574508    0.322303    0.283433   -0.137642   -0.129908
    7.500000    0.754982    0.341389    0.267979   -0.071598   -0.047637    0.009784
    7.600000    0.603802    0.246217    0.202359   -0.128970   -0.005479    0.038595
    7.700000    1.858344    0.836037    0.376147    0.210182   -0.243759   -0.111822
    7.800000    0.718500    0.433942    0.395088   -0.234849   -0.047170    0.122013
    7.900000    0.845687    0.926144    0.476463   -0.411464   -0.129321    0.081534
    8.000000    0.572249    0.774804    0.500289   -0.295970   -0.123760    0.121674
    8.100000    0.516991    0.700032    0.745405   -0.223010   -0.045250    0.138176
    8.200000    0.739932    0.786234    0.911220   -0.307570    0.173292    0.063534
    8.300000    1.009275    0.757599    0.947616   -0.331017    0.054757    0.149622
    8.400000    1.095509    0.726238    0.921952   -0.177101    0.149620    0.121235
    8.500000    1.020674    0.804439    0.994797   -0.222938    0.090912    0.117023
    8.600000    0.997573    0.818261    1.033875   -0.170537    0.060506    0.063557
    8.700000    1.115933    0.990922    1.084767    0.020573   -0.051547    0.058464
    8.800000    1.322264    1.235647    1.128515    0.040295   -0.088487   -0.014098
    8.900000    1.261779    1.304384    1.360377   -0.030036    0.040733   -0.004142
    9.000000    1.679129    1.081984    1.474586   -0.350173    0.035786    0.185539
    9.100000    1.990268    1.288866    1.783834   -0.340117    0.072346    0.148159
    9.200000    2.213412    1.700959    2.058560   -0.181570    0.154827    0.130940
    9.300000    2.321697    1.699772    2.361334   -0.086540    0.358588    0.046439
    9.400000    2.147721    2.017855    2.203541   -0.303072    0.169565    0.016323
    9.500000    1.986410    2.588028    2.435812   -0.342007   -0.001112    0.153109
    9.600000    2.091173    2.584350    2.737009   -0.323900   -0.027673    0.179914
    9.700000    2.113285    2.619034    2.873402   -0.300814    0.105965    0.088895
    9.800000    2.247734    3.030204    2.464630   -0.209907   -0.181726    0.056401
    9.900000    2.491035    3.403165    2.792969   -0.131727   -0.219583    0.056678
   10.000000    2.208937    3.061914    2.888435   -0.065944   -0.185910    0.126219
   10.100000    2.453284    2.991794    3.049612    0.139014   -0.034780   -0.068183
   10.200000    2.506438    3.221706    3.087347    0.002874   -0.006720   -0.266174
   10.300000    2.563323    3.546186    3.218708    0.284708   -0.035681   -0.066180
   10.400000    2.400555    3.544772    3.471847    0.371244    0.105073   -0.080437
   10.500000    2.585844    3.915653    3.733572    0.129107    0.008939   -0.239640
   10.600000    2.937533    4.181898    4.336423    0.492838    0.030168   -0.305109
   10.700000    3.075695    4.498583    3.296810    0.417906   -0.468966   -0.029863
   10.800000    3.396349    4.416121    3.276057    0.237848   -0.680714    0.039768
   10.900000    3.653961    4.389523    3.049816    0.174760   -0.853964   -0.071999
   11.000000    3.735423    4.701337    3.017114    0.192035   -0.836285   -0.094150
   11.100000    3.425182    4.502191    2.615716   -0.200762   -0.894571    0.021596
   11.200000    3.615899    4.299984    2.522446    0.024359   -0.816328   -0.042307
   11.300000    3.764482    4.689299    2.510884    0.105872   -0.879219   -0.064315
   11.400000    3.663873    4.417078    2.590124    0.194240   -0.835872   -0.141179
   11.500000    3.792673    4.313018    2.558067    0.040565   -0.806308    0.101237
   11.600000    3.909646    4.118697    2.429665    0.005307   -0.710957    0.102519
   11.700000    3.748517    3.864472    2.334473    0.398280   -0.765025   -0.194392
   11.800000    3.831756    3.774802    2.201346    0.243904   -0.741538   -0.187175
   11.900000    3.379413    3.336571    2.173442    0.355138   -0.577646   -0.158763
   12.000000    3.084166    3.184386    2.360415    0.043760   -0.427313   -0.157880
   12.100000    2.989625    3.120857    2.316921   -0.086336   -0.463565    0.030194
   12.200000    2.663528    3.032599    2.169475    0.020123   -0.373263    0.068438
   12.300000    2.560877    2.971814    2.251318   -0.094625   -0.342544    0.099241
   12.400000    2.762839    3.169441    2.256305   -0.201536   -0.463150    0.119423
   12.500000    2.496597    2.825452    2.167720   -0.260028   -0.220983    0.088124
   12.600000    2.395997    2.652759    2.092757   -0.193003   -0.188479    0.082610
   12.700000    2.437518    2.579641    2.235014    0.027907   -0.206795    0.042841
   12.800000    2.568325    3.363835    2.525447   -0.055647   -0.464686    0.051243
   12.900000    2.683046    3.070938    2.587994   -0.062754   -0.245815    0.035788
   13.000000    2.482309    2.572896    2.422022    0.005343   -0.118658    0.033646
   13.100000    2.387599    2.629127    2.613219    0.041228    0.043452   -0.057831
   13.500000    2.754612    2.689005    3.115862    0.140031    0.229318   -0.159359
   14.000000    2.477958    2.889053    2.934810    0.126825    0.111334   -0.110006
   14.500000    2.303262    2.623303    2.603736    0.025910   -0.047976   -0.132667
   15.000000    2.729349    2.846600    2.465708    0.004867   -0.080826   -0.032026
   15.500000    2.879859    2.635844    2.519401    0.062211    0.035059    0.036366
   16.000000    3.064200    2.385171    3.054449   -0.158809    0.246255   -0.006387
   16.500000    2.598508    2.383383    2.681115   -0.068285    0.137499    0.056363
   17.000000    2.296700    2.279611    2.286788   -0.115220   -0.170604    0.011939
   17.500000    1.956371    2.151577    2.263722   -0.018414    0.105365   -0.040546
   18.000000    2.098653    2.457951    2.481063   -0.143642    0.010251    0.098503
   18.500000    1.937536    2.299881    2.224006   -0.003186    0.049775    0.050743
   19.000000    1.926358    2.106867    2.123840    0.205538   -0.009809   -0.012136
   19.500000    1.752685    1.728159    1.851386   -0.048871    0.120689   -0.039072
   20.000000    1.745875    1.400195    1.561532    0.000477    0.080477   -0.008367
   20.500000    1.688443    1.354866    1.632713   -0.060874    0.098552   -0.036258
   21.000000    1.741870    1.338887    1.413282   -0.015282    0.051741    0.056815
   21.500000    1.418150    1.216018    1.313794    0.093063    0.105735   -0.026946
   22.000000    1.254700    1.013073    1.272320    0.169109    0.161125   -0.008027
   22.500000    1.085583    0.841047    1.196754    0.010058    0.167391   -0.027144
   23.000000    0.990397    0.818298    1.060967   -0.011359    0.123107    0.009950
   23.500000    0.838353    0.775482    0.801930   -0.016427    0.014360    0.017447
```

Every transition under 30 eV was moved up by the 1.170 eV that brings the gap to HSE06's, with its dipole kept, and ε₁ was found again. That takes the mean static permittivity from 2.92 to 2.74, with principal values from 2.69 to 2.82.

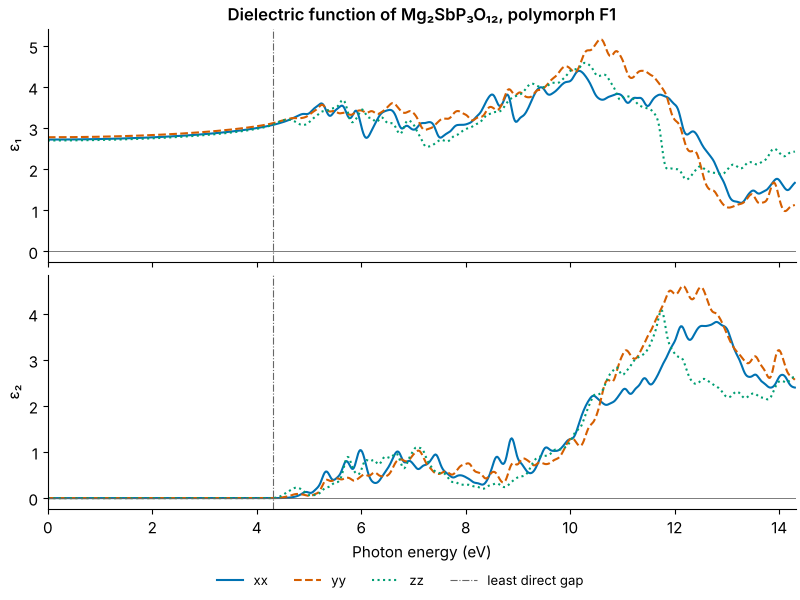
The real (top) and imaginary (bottom) diagonal parts of the dielectric tensor from independent transitions in r²SCAN+rVV10, moved up by 1.17 eV to HSE06's gap, smoothed by 0.05 eV.

The table gives the tensor that results, in the axes above, each value as a mean over 0.02 eV. The complex index is n + ik = √ε, the absorption coefficient is α = 4πk/λ, and the reflectance face on is |(√ε − 1)/(√ε + 1)|². In the table n, k and α are those of the mean of the tensor's diagonal, and R is the mean over its three principal polarisations.

| Energy (eV) | ε₁ xx | ε₁ yy | ε₁ zz | ε₁ xy | ε₁ xz | ε₁ yz | ε₂ xx | ε₂ yy | ε₂ zz | ε₂ xy | ε₂ xz | ε₂ yz | n | k | α (1/µm) | R (%) |
| --- | --- | --- | --- | --- | --- | --- | --- | --- | --- | --- | --- | --- | --- | --- | --- | --- |
| 0.0 | 2.73 | 2.78 | 2.70 | -0.04 | 0.02 | -0.04 | 0.00 | 0.00 | 0.00 | 0.00 | 0.00 | 0.00 | 1.655 | 0.000 | 0.00 | 6.1 |
| 0.5 | 2.73 | 2.79 | 2.71 | -0.04 | 0.02 | -0.04 | 0.00 | 0.00 | 0.00 | 0.00 | 0.00 | 0.00 | 1.655 | 0.000 | 0.00 | 6.1 |
| 1.0 | 2.74 | 2.80 | 2.72 | -0.04 | 0.02 | -0.04 | 0.00 | 0.00 | 0.00 | 0.00 | 0.00 | 0.00 | 1.658 | 0.000 | 0.00 | 6.1 |
| 1.5 | 2.76 | 2.81 | 2.73 | -0.04 | 0.02 | -0.04 | 0.00 | 0.00 | 0.00 | 0.00 | 0.00 | 0.00 | 1.663 | 0.000 | 0.00 | 6.2 |
| 2.0 | 2.78 | 2.84 | 2.76 | -0.05 | 0.02 | -0.04 | 0.00 | 0.00 | 0.00 | 0.00 | 0.00 | 0.00 | 1.670 | 0.000 | 0.00 | 6.3 |
| 2.5 | 2.81 | 2.87 | 2.79 | -0.05 | 0.02 | -0.04 | 0.00 | 0.00 | 0.00 | 0.00 | 0.00 | 0.00 | 1.680 | 0.000 | 0.00 | 6.4 |
| 3.0 | 2.86 | 2.91 | 2.83 | -0.06 | 0.02 | -0.04 | 0.00 | 0.00 | 0.00 | 0.00 | 0.00 | 0.00 | 1.694 | 0.000 | 0.00 | 6.6 |
| 3.4 | 2.91 | 2.96 | 2.88 | -0.07 | 0.03 | -0.04 | 0.00 | 0.00 | 0.00 | 0.00 | 0.00 | 0.00 | 1.707 | 0.000 | 0.00 | 6.8 |
| 3.5 | 2.92 | 2.97 | 2.90 | -0.07 | 0.03 | -0.04 | 0.00 | 0.00 | 0.00 | 0.00 | 0.00 | 0.00 | 1.711 | 0.000 | 0.00 | 6.9 |
| 3.6 | 2.93 | 2.98 | 2.91 | -0.07 | 0.03 | -0.04 | 0.00 | 0.00 | 0.00 | 0.00 | 0.00 | 0.00 | 1.715 | 0.000 | 0.00 | 6.9 |
| 3.7 | 2.95 | 3.00 | 2.93 | -0.07 | 0.03 | -0.03 | 0.00 | 0.00 | 0.00 | 0.00 | 0.00 | 0.00 | 1.720 | 0.000 | 0.00 | 7.0 |
| 3.8 | 2.97 | 3.01 | 2.95 | -0.08 | 0.03 | -0.03 | 0.00 | 0.00 | 0.00 | 0.00 | 0.00 | 0.00 | 1.725 | 0.000 | 0.00 | 7.1 |
| 3.9 | 2.99 | 3.03 | 2.96 | -0.08 | 0.03 | -0.03 | 0.00 | 0.00 | 0.00 | 0.00 | 0.00 | 0.00 | 1.730 | 0.000 | 0.00 | 7.2 |
| 4.0 | 3.01 | 3.05 | 2.99 | -0.08 | 0.03 | -0.03 | 0.00 | 0.00 | 0.00 | 0.00 | 0.00 | 0.00 | 1.736 | 0.000 | 0.00 | 7.2 |
| 4.1 | 3.03 | 3.07 | 3.01 | -0.09 | 0.03 | -0.03 | 0.00 | 0.00 | 0.00 | 0.00 | 0.00 | 0.00 | 1.743 | 0.000 | 0.00 | 7.3 |
| 4.2 | 3.05 | 3.09 | 3.04 | -0.10 | 0.04 | -0.02 | 0.00 | 0.00 | 0.00 | 0.00 | 0.00 | 0.00 | 1.750 | 0.000 | 0.00 | 7.4 |
| 4.3 | 3.08 | 3.12 | 3.08 | -0.10 | 0.04 | -0.02 | 0.00 | 0.00 | 0.00 | 0.00 | 0.00 | 0.00 | 1.759 | 0.000 | 0.00 | 7.6 |
| 4.4 | 3.11 | 3.16 | 3.14 | -0.11 | 0.04 | 0.00 | 0.00 | 0.00 | 0.01 | 0.00 | 0.00 | 0.01 | 1.771 | 0.002 | 0.07 | 7.7 |
| 4.5 | 3.15 | 3.20 | 3.20 | -0.13 | 0.04 | 0.01 | 0.00 | 0.02 | 0.06 | 0.00 | -0.01 | 0.03 | 1.784 | 0.008 | 0.35 | 7.9 |
| 4.6 | 3.19 | 3.23 | 3.20 | -0.14 | 0.05 | -0.01 | 0.01 | 0.04 | 0.15 | -0.01 | -0.01 | 0.07 | 1.791 | 0.018 | 0.84 | 8.0 |
| 4.7 | 3.25 | 3.26 | 3.20 | -0.16 | 0.06 | -0.02 | 0.02 | 0.08 | 0.23 | -0.03 | -0.02 | 0.11 | 1.799 | 0.031 | 1.49 | 8.2 |
| 4.8 | 3.31 | 3.24 | 3.11 | -0.16 | 0.11 | -0.12 | 0.05 | 0.09 | 0.23 | -0.03 | -0.02 | 0.11 | 1.795 | 0.035 | 1.70 | 8.1 |
| 4.9 | 3.37 | 3.26 | 3.07 | -0.17 | 0.11 | -0.14 | 0.13 | 0.07 | 0.14 | -0.05 | 0.06 | -0.04 | 1.798 | 0.031 | 1.54 | 8.1 |
| 5.0 | 3.32 | 3.31 | 3.13 | -0.16 | 0.05 | -0.05 | 0.10 | 0.03 | 0.05 | -0.03 | 0.03 | -0.01 | 1.803 | 0.017 | 0.86 | 8.2 |
| 5.1 | 3.52 | 3.44 | 3.27 | -0.25 | 0.09 | -0.06 | 0.15 | 0.09 | 0.07 | -0.05 | 0.03 | 0.00 | 1.847 | 0.028 | 1.46 | 8.8 |
| 5.2 | 3.58 | 3.53 | 3.37 | -0.31 | 0.11 | -0.06 | 0.22 | 0.08 | 0.07 | -0.08 | 0.05 | 0.00 | 1.869 | 0.033 | 1.74 | 9.2 |
| 5.3 | 3.55 | 3.56 | 3.41 | -0.32 | 0.08 | -0.06 | 0.66 | 0.46 | 0.25 | -0.38 | 0.10 | 0.00 | 1.876 | 0.122 | 6.55 | 9.5 |
| 5.4 | 3.20 | 3.39 | 3.47 | -0.06 | 0.09 | -0.09 | 0.45 | 0.34 | 0.25 | -0.27 | 0.09 | 0.00 | 1.834 | 0.095 | 5.19 | 8.8 |
| 5.5 | 3.48 | 3.47 | 3.46 | -0.14 | 0.09 | -0.06 | 0.40 | 0.40 | 0.39 | -0.30 | 0.18 | -0.12 | 1.866 | 0.107 | 5.94 | 9.3 |
| 5.6 | 3.54 | 3.34 | 3.63 | -0.02 | 0.01 | 0.10 | 0.45 | 0.36 | 0.32 | -0.23 | 0.10 | -0.04 | 1.875 | 0.101 | 5.73 | 9.4 |
| 5.7 | 3.44 | 3.38 | 3.68 | -0.01 | -0.01 | 0.15 | 0.97 | 0.46 | 0.95 | -0.30 | 0.18 | 0.14 | 1.883 | 0.211 | 12.20 | 10.0 |
| 5.8 | 3.16 | 3.30 | 3.00 | 0.03 | 0.07 | -0.10 | 0.65 | 0.46 | 0.78 | -0.27 | -0.09 | 0.16 | 1.784 | 0.176 | 10.32 | 8.4 |
| 5.9 | 3.66 | 3.47 | 3.24 | -0.17 | 0.06 | -0.08 | 0.77 | 0.39 | 0.58 | -0.23 | 0.24 | 0.05 | 1.866 | 0.155 | 9.26 | 9.4 |
| 6.0 | 3.05 | 3.47 | 3.57 | 0.16 | -0.02 | 0.02 | 1.12 | 0.44 | 0.49 | -0.34 | 0.20 | 0.04 | 1.844 | 0.186 | 11.29 | 9.5 |
| 6.1 | 2.71 | 3.33 | 3.25 | 0.11 | -0.20 | -0.03 | 0.67 | 0.53 | 0.87 | -0.25 | 0.09 | 0.12 | 1.770 | 0.196 | 12.09 | 8.3 |
| 6.2 | 2.97 | 3.46 | 3.33 | 0.15 | 0.05 | 0.09 | 0.37 | 0.55 | 0.83 | -0.14 | 0.02 | 0.19 | 1.811 | 0.161 | 10.09 | 8.7 |
| 6.3 | 3.20 | 3.26 | 3.01 | 0.04 | -0.01 | -0.27 | 0.33 | 0.61 | 0.78 | -0.08 | 0.14 | 0.26 | 1.785 | 0.161 | 10.28 | 8.4 |
| 6.4 | 3.40 | 3.39 | 3.38 | 0.00 | -0.09 | -0.15 | 0.50 | 0.55 | 0.96 | -0.22 | 0.19 | -0.10 | 1.850 | 0.181 | 11.72 | 9.3 |
| 6.5 | 3.44 | 3.51 | 3.11 | 0.05 | -0.13 | -0.01 | 0.64 | 0.51 | 0.95 | -0.21 | 0.00 | 0.10 | 1.841 | 0.189 | 12.48 | 9.3 |
| 6.6 | 3.47 | 3.69 | 3.20 | 0.06 | -0.06 | -0.01 | 0.87 | 0.66 | 0.90 | -0.20 | -0.05 | 0.21 | 1.871 | 0.216 | 14.45 | 9.8 |
| 6.7 | 3.20 | 3.51 | 2.88 | 0.02 | 0.14 | -0.32 | 1.10 | 0.86 | 1.01 | -0.16 | -0.02 | 0.29 | 1.808 | 0.273 | 18.56 | 9.3 |
| 6.8 | 2.94 | 3.37 | 2.94 | 0.08 | 0.06 | -0.41 | 0.70 | 0.86 | 0.51 | -0.33 | 0.23 | -0.05 | 1.766 | 0.194 | 13.40 | 8.1 |
| 6.9 | 3.07 | 3.41 | 3.28 | 0.16 | -0.19 | -0.18 | 0.89 | 0.78 | 0.87 | -0.29 | 0.30 | -0.19 | 1.819 | 0.233 | 16.28 | 9.2 |
| 7.0 | 2.95 | 3.35 | 3.21 | 0.31 | -0.19 | -0.17 | 0.75 | 0.98 | 1.01 | -0.40 | 0.11 | 0.00 | 1.798 | 0.255 | 18.09 | 9.0 |
| 7.1 | 3.10 | 3.25 | 2.87 | 0.33 | -0.20 | -0.10 | 0.54 | 1.14 | 1.01 | -0.25 | 0.05 | -0.11 | 1.771 | 0.253 | 18.24 | 8.6 |
| 7.2 | 3.05 | 2.90 | 2.47 | 0.52 | -0.14 | -0.13 | 0.78 | 0.90 | 1.13 | -0.06 | -0.02 | 0.04 | 1.697 | 0.276 | 20.11 | 7.8 |
| 7.3 | 3.18 | 3.03 | 2.60 | 0.48 | -0.14 | -0.14 | 0.81 | 0.73 | 0.81 | 0.13 | -0.08 | 0.01 | 1.729 | 0.227 | 16.80 | 7.7 |
| 7.4 | 3.16 | 3.09 | 2.63 | 0.37 | -0.07 | -0.14 | 0.99 | 0.52 | 0.59 | 0.22 | -0.13 | 0.05 | 1.732 | 0.202 | 15.13 | 7.7 |
| 7.5 | 2.68 | 3.18 | 2.71 | 0.12 | -0.04 | -0.18 | 0.76 | 0.49 | 0.54 | 0.22 | -0.03 | 0.07 | 1.700 | 0.175 | 13.29 | 7.1 |
| 7.6 | 2.81 | 3.20 | 2.66 | 0.15 | -0.12 | -0.31 | 0.54 | 0.58 | 0.55 | 0.13 | 0.01 | 0.02 | 1.707 | 0.164 | 12.60 | 7.2 |
| 7.7 | 2.88 | 3.19 | 2.67 | 0.10 | -0.11 | -0.26 | 0.42 | 0.46 | 0.31 | 0.10 | -0.09 | -0.03 | 1.711 | 0.115 | 8.99 | 7.0 |
| 7.8 | 3.12 | 3.46 | 2.88 | 0.21 | -0.06 | -0.25 | 0.43 | 0.54 | 0.39 | 0.16 | -0.16 | -0.13 | 1.780 | 0.126 | 9.99 | 8.1 |
| 7.9 | 3.10 | 3.44 | 2.94 | 0.16 | 0.06 | -0.15 | 0.50 | 0.75 | 0.28 | 0.26 | -0.08 | -0.15 | 1.784 | 0.144 | 11.50 | 8.2 |
| 8.0 | 3.07 | 3.34 | 2.97 | 0.04 | -0.04 | -0.23 | 0.45 | 0.72 | 0.27 | 0.32 | -0.02 | -0.10 | 1.774 | 0.136 | 11.01 | 8.1 |
| 8.1 | 3.11 | 3.10 | 2.98 | -0.07 | 0.01 | -0.15 | 0.42 | 0.81 | 0.30 | 0.31 | -0.08 | -0.22 | 1.756 | 0.144 | 11.85 | 7.9 |
| 8.2 | 3.29 | 3.26 | 3.11 | -0.08 | -0.02 | -0.18 | 0.36 | 0.58 | 0.28 | 0.24 | -0.09 | -0.20 | 1.797 | 0.113 | 9.43 | 8.4 |
| 8.3 | 3.37 | 3.27 | 3.16 | -0.12 | 0.01 | -0.05 | 0.28 | 0.60 | 0.19 | 0.23 | -0.11 | -0.21 | 1.810 | 0.099 | 8.34 | 8.5 |
| 8.4 | 3.67 | 3.47 | 3.35 | -0.10 | 0.05 | -0.03 | 0.35 | 0.34 | 0.22 | 0.15 | -0.10 | -0.09 | 1.871 | 0.081 | 6.89 | 9.3 |
| 8.5 | 3.89 | 3.54 | 3.36 | -0.15 | 0.07 | -0.07 | 0.60 | 0.57 | 0.26 | 0.29 | -0.09 | -0.10 | 1.900 | 0.126 | 10.84 | 9.9 |
| 8.6 | 3.56 | 3.39 | 3.39 | -0.45 | 0.16 | -0.02 | 1.11 | 0.57 | 0.37 | 0.23 | -0.15 | -0.14 | 1.865 | 0.184 | 16.00 | 9.6 |
| 8.7 | 3.56 | 3.59 | 3.45 | -0.34 | 0.14 | -0.04 | 0.72 | 0.32 | 0.24 | -0.11 | 0.01 | -0.03 | 1.883 | 0.114 | 10.05 | 9.5 |
| 8.8 | 3.99 | 4.03 | 3.67 | -0.10 | 0.06 | -0.18 | 0.96 | 0.44 | 0.25 | 0.01 | 0.03 | -0.08 | 1.979 | 0.139 | 12.41 | 11.0 |
| 8.9 | 3.31 | 3.94 | 3.76 | -0.33 | 0.14 | -0.07 | 1.27 | 0.75 | 0.37 | 0.13 | -0.04 | -0.19 | 1.927 | 0.206 | 18.61 | 10.7 |
| 9.0 | 3.23 | 3.96 | 3.82 | -0.45 | 0.13 | -0.03 | 0.74 | 0.69 | 0.48 | -0.32 | 0.13 | -0.15 | 1.923 | 0.165 | 15.04 | 10.2 |
| 9.1 | 3.25 | 3.80 | 3.86 | -0.15 | 0.12 | 0.00 | 0.69 | 0.90 | 0.46 | -0.35 | 0.10 | -0.15 | 1.915 | 0.178 | 16.39 | 10.2 |
| 9.2 | 3.48 | 3.79 | 4.06 | -0.08 | 0.08 | 0.08 | 0.54 | 0.81 | 0.57 | -0.29 | 0.13 | -0.15 | 1.950 | 0.164 | 15.26 | 10.7 |
| 9.3 | 3.79 | 3.80 | 4.09 | -0.08 | 0.00 | 0.21 | 0.58 | 0.66 | 0.86 | -0.23 | 0.12 | 0.08 | 1.980 | 0.177 | 16.64 | 11.2 |
| 9.4 | 3.98 | 3.92 | 3.99 | -0.05 | 0.05 | -0.02 | 0.83 | 0.86 | 0.92 | -0.34 | 0.08 | 0.16 | 2.002 | 0.217 | 20.69 | 11.7 |
| 9.5 | 4.00 | 3.97 | 3.98 | 0.10 | 0.01 | -0.01 | 1.15 | 0.73 | 0.92 | -0.28 | 0.15 | 0.06 | 2.010 | 0.232 | 22.34 | 11.9 |
| 9.6 | 3.77 | 4.12 | 4.06 | 0.06 | -0.02 | -0.10 | 1.03 | 0.74 | 0.93 | -0.18 | 0.13 | 0.14 | 2.009 | 0.224 | 21.79 | 11.8 |
| 9.7 | 3.88 | 4.25 | 4.14 | 0.10 | -0.06 | -0.15 | 1.04 | 0.87 | 1.11 | -0.23 | 0.13 | 0.07 | 2.037 | 0.247 | 24.30 | 12.3 |
| 9.8 | 4.03 | 4.41 | 4.12 | 0.18 | -0.06 | -0.21 | 1.04 | 0.88 | 1.03 | -0.15 | 0.07 | 0.01 | 2.060 | 0.238 | 23.65 | 12.5 |
| 9.9 | 4.15 | 4.55 | 4.23 | 0.08 | -0.07 | -0.13 | 1.17 | 1.10 | 1.12 | 0.04 | 0.07 | -0.07 | 2.093 | 0.270 | 27.06 | 13.2 |
| 10.0 | 4.10 | 4.49 | 4.43 | -0.06 | -0.04 | -0.03 | 1.29 | 1.31 | 1.22 | 0.02 | -0.05 | -0.07 | 2.106 | 0.302 | 30.64 | 13.5 |
| 10.1 | 4.36 | 4.32 | 4.45 | -0.22 | 0.12 | -0.03 | 1.34 | 1.26 | 1.50 | -0.11 | 0.02 | 0.09 | 2.117 | 0.322 | 32.99 | 13.8 |
| 10.2 | 4.38 | 4.58 | 4.48 | -0.04 | 0.04 | -0.09 | 1.75 | 1.07 | 1.48 | -0.35 | 0.27 | 0.01 | 2.143 | 0.334 | 34.51 | 14.3 |
| 10.3 | 4.24 | 4.92 | 4.60 | 0.11 | -0.12 | -0.02 | 2.02 | 1.35 | 1.85 | -0.30 | 0.09 | 0.08 | 2.179 | 0.399 | 41.69 | 15.2 |
| 10.4 | 4.07 | 4.82 | 4.54 | 0.10 | -0.17 | -0.04 | 2.17 | 1.57 | 2.04 | -0.19 | 0.09 | 0.20 | 2.162 | 0.445 | 46.92 | 15.3 |
| 10.5 | 3.74 | 5.10 | 4.25 | 0.00 | -0.06 | -0.31 | 2.13 | 1.76 | 2.25 | -0.12 | 0.01 | 0.24 | 2.143 | 0.478 | 50.83 | 15.3 |
| 10.6 | 3.67 | 5.26 | 4.33 | 0.03 | 0.06 | -0.37 | 2.06 | 2.14 | 2.27 | -0.35 | 0.10 | 0.16 | 2.161 | 0.499 | 53.60 | 15.6 |
| 10.7 | 3.75 | 4.87 | 4.33 | 0.19 | -0.05 | -0.35 | 1.96 | 2.59 | 2.54 | -0.32 | 0.15 | -0.01 | 2.149 | 0.550 | 59.64 | 15.9 |
| 10.8 | 3.77 | 4.68 | 4.03 | 0.24 | -0.17 | -0.26 | 2.09 | 2.44 | 2.71 | -0.31 | 0.12 | 0.01 | 2.117 | 0.570 | 62.35 | 15.7 |
| 10.9 | 3.86 | 4.97 | 3.85 | 0.33 | -0.12 | -0.43 | 2.22 | 2.85 | 3.01 | -0.35 | 0.10 | 0.08 | 2.149 | 0.626 | 69.18 | 16.7 |
| 11.0 | 3.83 | 4.70 | 3.82 | 0.47 | -0.16 | -0.39 | 2.36 | 3.07 | 2.56 | -0.15 | 0.04 | -0.15 | 2.123 | 0.628 | 69.97 | 16.3 |
| 11.1 | 3.49 | 4.23 | 3.77 | 0.43 | -0.11 | -0.30 | 2.32 | 3.22 | 2.75 | -0.10 | 0.09 | -0.21 | 2.068 | 0.667 | 75.09 | 16.0 |
| 11.2 | 3.78 | 4.21 | 3.77 | 0.49 | -0.29 | -0.17 | 2.28 | 3.01 | 2.93 | -0.05 | 0.12 | -0.16 | 2.086 | 0.656 | 74.51 | 16.2 |
| 11.3 | 3.70 | 4.42 | 3.58 | 0.38 | -0.36 | -0.24 | 2.38 | 3.03 | 3.02 | 0.12 | -0.16 | -0.02 | 2.086 | 0.673 | 77.11 | 16.3 |
| 11.4 | 3.76 | 4.39 | 3.51 | 0.54 | -0.07 | -0.28 | 2.70 | 3.31 | 3.14 | 0.16 | -0.22 | 0.04 | 2.101 | 0.726 | 83.88 | 17.2 |
| 11.5 | 3.48 | 4.30 | 3.47 | 0.36 | -0.08 | -0.36 | 2.45 | 3.59 | 3.26 | 0.29 | -0.04 | -0.06 | 2.076 | 0.747 | 87.02 | 17.1 |
| 11.6 | 3.78 | 4.34 | 3.36 | 0.20 | -0.23 | -0.49 | 2.54 | 3.81 | 3.56 | 0.35 | -0.19 | 0.09 | 2.108 | 0.784 | 92.16 | 18.0 |
| 11.7 | 3.86 | 4.13 | 3.31 | 0.31 | -0.02 | -0.52 | 2.71 | 3.97 | 3.93 | 0.14 | -0.20 | 0.02 | 2.113 | 0.837 | 99.27 | 18.8 |
| 11.8 | 3.76 | 3.90 | 1.91 | 0.12 | 0.11 | -0.96 | 2.96 | 4.18 | 3.92 | 0.46 | -0.26 | -0.20 | 2.008 | 0.918 | 109.76 | 19.7 |
| 11.9 | 3.75 | 3.51 | 2.04 | -0.03 | 0.07 | -0.80 | 3.22 | 4.72 | 3.33 | 0.38 | 0.01 | -0.46 | 1.995 | 0.940 | 113.40 | 19.3 |
| 12.0 | 3.54 | 3.17 | 1.96 | -0.10 | 0.01 | -0.71 | 3.34 | 4.46 | 3.14 | 0.19 | 0.06 | -0.75 | 1.941 | 0.939 | 114.16 | 18.6 |
| 12.1 | 3.39 | 3.16 | 2.05 | -0.09 | -0.07 | -0.50 | 3.83 | 4.58 | 3.04 | 0.14 | -0.08 | -0.84 | 1.954 | 0.977 | 119.76 | 19.1 |
| 12.2 | 2.78 | 2.61 | 1.69 | -0.16 | 0.01 | -0.35 | 3.60 | 4.63 | 2.92 | 0.05 | -0.11 | -0.86 | 1.839 | 1.011 | 124.97 | 18.8 |
| 12.3 | 2.88 | 2.40 | 1.80 | 0.06 | 0.03 | -0.15 | 3.37 | 4.24 | 2.60 | -0.05 | 0.04 | -0.80 | 1.803 | 0.944 | 117.69 | 17.3 |
| 12.4 | 2.86 | 2.50 | 1.96 | 0.19 | -0.05 | -0.19 | 3.62 | 4.31 | 2.46 | 0.11 | -0.04 | -0.88 | 1.828 | 0.947 | 119.06 | 17.4 |
| 12.5 | 2.64 | 2.09 | 2.13 | 0.17 | -0.06 | -0.05 | 3.75 | 4.53 | 2.54 | 0.17 | -0.12 | -0.84 | 1.811 | 0.997 | 126.27 | 18.2 |
| 12.6 | 2.44 | 1.54 | 1.94 | -0.03 | 0.17 | 0.15 | 3.73 | 4.34 | 2.58 | 0.19 | -0.05 | -0.76 | 1.737 | 1.022 | 130.49 | 18.5 |
| 12.7 | 2.26 | 1.38 | 1.89 | 0.00 | 0.02 | 0.19 | 3.74 | 3.95 | 2.50 | 0.07 | 0.10 | -0.71 | 1.690 | 1.005 | 129.40 | 18.0 |
| 12.8 | 2.04 | 1.36 | 1.93 | 0.24 | -0.23 | 0.13 | 3.87 | 4.09 | 2.42 | 0.08 | 0.06 | -0.83 | 1.684 | 1.028 | 133.36 | 18.3 |
| 12.9 | 1.77 | 1.14 | 1.86 | -0.05 | -0.07 | 0.33 | 3.74 | 3.92 | 2.35 | 0.43 | -0.24 | -0.78 | 1.626 | 1.026 | 134.20 | 18.1 |
| 13.0 | 1.48 | 1.03 | 1.98 | -0.09 | 0.04 | 0.44 | 3.74 | 3.55 | 2.14 | 0.21 | -0.16 | -0.69 | 1.577 | 0.996 | 131.20 | 17.6 |
| 13.1 | 1.25 | 1.10 | 2.15 | -0.30 | 0.09 | 0.46 | 3.36 | 3.31 | 2.20 | 0.30 | -0.14 | -0.58 | 1.551 | 0.954 | 126.61 | 17.0 |
| 13.2 | 1.24 | 1.14 | 2.04 | -0.31 | 0.20 | 0.45 | 3.12 | 3.18 | 2.35 | 0.04 | -0.12 | -0.44 | 1.535 | 0.940 | 125.70 | 16.7 |
| 13.3 | 1.12 | 1.14 | 1.97 | -0.16 | 0.20 | 0.47 | 2.84 | 3.02 | 2.18 | -0.07 | 0.06 | -0.41 | 1.489 | 0.899 | 121.12 | 15.6 |
| 13.4 | 1.41 | 1.29 | 2.22 | -0.21 | 0.14 | 0.42 | 2.60 | 2.82 | 2.17 | 0.00 | 0.08 | -0.31 | 1.526 | 0.830 | 112.68 | 14.3 |
| 13.5 | 1.58 | 1.48 | 2.19 | -0.19 | 0.08 | 0.30 | 2.59 | 3.06 | 2.28 | -0.11 | 0.11 | -0.43 | 1.568 | 0.843 | 115.30 | 14.5 |
| 13.6 | 1.34 | 1.10 | 2.09 | -0.06 | 0.00 | 0.57 | 2.61 | 2.97 | 2.19 | -0.15 | 0.09 | -0.39 | 1.502 | 0.862 | 118.78 | 15.0 |
| 13.7 | 1.48 | 1.22 | 2.22 | 0.02 | -0.01 | 0.49 | 2.53 | 2.86 | 2.22 | -0.31 | 0.13 | -0.23 | 1.527 | 0.832 | 115.52 | 14.3 |
| 13.8 | 1.54 | 1.28 | 2.33 | 0.24 | -0.09 | 0.44 | 2.39 | 2.55 | 2.09 | -0.13 | 0.06 | -0.13 | 1.520 | 0.770 | 107.75 | 13.2 |
| 13.9 | 1.70 | 1.86 | 2.56 | 0.16 | -0.07 | 0.29 | 2.41 | 2.95 | 2.37 | 0.13 | 0.00 | -0.30 | 1.632 | 0.790 | 111.25 | 13.9 |
| 14.0 | 1.77 | 1.24 | 2.40 | 0.05 | -0.04 | 0.61 | 2.75 | 3.33 | 2.57 | -0.10 | 0.07 | -0.36 | 1.613 | 0.895 | 126.94 | 16.2 |
| 14.1 | 1.58 | 0.92 | 2.25 | 0.15 | -0.10 | 0.64 | 2.70 | 2.95 | 2.55 | -0.05 | -0.02 | -0.18 | 1.540 | 0.887 | 126.82 | 15.9 |
| 14.2 | 1.51 | 1.14 | 2.48 | 0.18 | -0.12 | 0.67 | 2.40 | 2.66 | 2.57 | 0.05 | -0.02 | -0.04 | 1.546 | 0.823 | 118.45 | 14.6 |
| 14.3 | 1.72 | 1.16 | 2.47 | 0.21 | -0.05 | 0.61 | 2.40 | 2.53 | 2.63 | 0.10 | -0.04 | 0.11 | 1.560 | 0.807 | 116.94 | 14.2 |
| 14.5 | 1.62 | 1.41 | 2.36 | 0.11 | -0.05 | 0.47 | 2.67 | 2.52 | 2.84 | 0.12 | -0.02 | 0.17 | 1.584 | 0.844 | 124.08 | 14.6 |
| 15.0 | 1.27 | 1.45 | 1.44 | -0.08 | 0.08 | 0.09 | 2.66 | 2.64 | 3.23 | 0.11 | -0.01 | 0.16 | 1.508 | 0.943 | 143.36 | 16.0 |
| 15.5 | 1.28 | 1.04 | 1.18 | -0.14 | -0.03 | 0.09 | 2.17 | 2.67 | 2.80 | 0.03 | -0.02 | 0.05 | 1.409 | 0.904 | 142.06 | 14.9 |
| 16.0 | 1.63 | 1.12 | 1.19 | -0.16 | 0.07 | 0.12 | 2.52 | 2.74 | 2.54 | 0.14 | 0.02 | -0.02 | 1.454 | 0.895 | 145.17 | 14.9 |
| 16.5 | 1.20 | 0.89 | 1.30 | 0.05 | 0.00 | 0.18 | 2.86 | 2.76 | 2.56 | -0.04 | 0.03 | -0.04 | 1.429 | 0.954 | 159.62 | 16.2 |
| 17.0 | 1.11 | 0.38 | 1.11 | -0.20 | 0.17 | 0.30 | 3.03 | 2.65 | 2.93 | -0.03 | -0.04 | 0.17 | 1.391 | 1.032 | 177.85 | 18.5 |
| 17.5 | 0.51 | 0.63 | 0.61 | -0.02 | 0.03 | 0.05 | 2.73 | 2.39 | 2.74 | -0.16 | -0.01 | 0.18 | 1.278 | 1.024 | 181.68 | 18.0 |
| 18.0 | 0.29 | 0.58 | 0.53 | -0.02 | 0.04 | -0.14 | 2.38 | 2.58 | 2.48 | -0.14 | 0.07 | 0.01 | 1.223 | 1.014 | 184.92 | 18.1 |
| 18.5 | 0.21 | 0.41 | 0.34 | -0.01 | -0.02 | 0.13 | 2.21 | 2.38 | 2.22 | -0.04 | -0.01 | -0.05 | 1.142 | 0.994 | 186.34 | 18.1 |
| 19.0 | 0.28 | 0.41 | 0.53 | 0.03 | -0.04 | 0.18 | 2.11 | 2.49 | 2.24 | -0.13 | 0.04 | -0.10 | 1.167 | 0.977 | 188.16 | 17.4 |
| 19.5 | 0.41 | -0.17 | 0.16 | 0.11 | 0.01 | 0.16 | 1.93 | 2.51 | 2.40 | 0.00 | -0.02 | -0.01 | 1.099 | 1.037 | 204.95 | 19.8 |
| 20.0 | 0.16 | -0.35 | -0.07 | 0.12 | -0.04 | 0.12 | 1.91 | 2.08 | 2.12 | 0.13 | 0.01 | 0.04 | 0.988 | 1.031 | 209.00 | 21.4 |
| 20.5 | 0.14 | -0.39 | -0.03 | -0.14 | 0.01 | 0.18 | 1.75 | 1.78 | 1.89 | 0.07 | -0.10 | 0.03 | 0.926 | 0.976 | 202.71 | 20.8 |
| 21.0 | 0.17 | -0.35 | -0.15 | 0.05 | -0.01 | 0.09 | 1.83 | 1.37 | 1.59 | -0.02 | -0.02 | 0.09 | 0.862 | 0.925 | 196.94 | 21.1 |
| 21.5 | 0.00 | -0.27 | -0.11 | -0.05 | 0.02 | 0.08 | 1.64 | 1.43 | 1.64 | -0.03 | 0.03 | 0.09 | 0.851 | 0.924 | 201.33 | 20.8 |
| 22.0 | -0.07 | -0.24 | -0.22 | 0.05 | -0.01 | 0.07 | 1.71 | 1.37 | 1.56 | -0.05 | 0.07 | 0.12 | 0.830 | 0.932 | 207.76 | 21.5 |
| 22.5 | -0.30 | -0.29 | -0.13 | 0.07 | -0.05 | 0.08 | 1.50 | 1.23 | 1.34 | 0.04 | -0.02 | 0.10 | 0.754 | 0.899 | 205.04 | 22.6 |
| 23.0 | -0.32 | -0.35 | -0.13 | 0.03 | -0.01 | 0.06 | 1.28 | 0.99 | 1.29 | 0.10 | -0.05 | 0.13 | 0.689 | 0.860 | 200.45 | 24.1 |
| 23.5 | -0.29 | -0.20 | -0.20 | -0.08 | 0.04 | 0.01 | 1.12 | 0.87 | 1.25 | 0.05 | -0.04 | 0.18 | 0.661 | 0.817 | 194.54 | 23.2 |
| 24.0 | -0.32 | -0.18 | -0.28 | -0.02 | 0.02 | -0.06 | 1.05 | 0.82 | 1.14 | -0.02 | -0.01 | 0.12 | 0.623 | 0.805 | 195.87 | 24.1 |
| 24.5 | -0.29 | -0.10 | -0.32 | -0.02 | 0.01 | -0.09 | 0.88 | 0.80 | 0.91 | -0.04 | 0.02 | 0.05 | 0.574 | 0.753 | 186.94 | 24.5 |
| 25.0 | -0.21 | -0.10 | -0.16 | -0.01 | -0.01 | -0.02 | 0.73 | 0.72 | 0.80 | -0.03 | 0.02 | 0.05 | 0.552 | 0.679 | 171.98 | 23.1 |

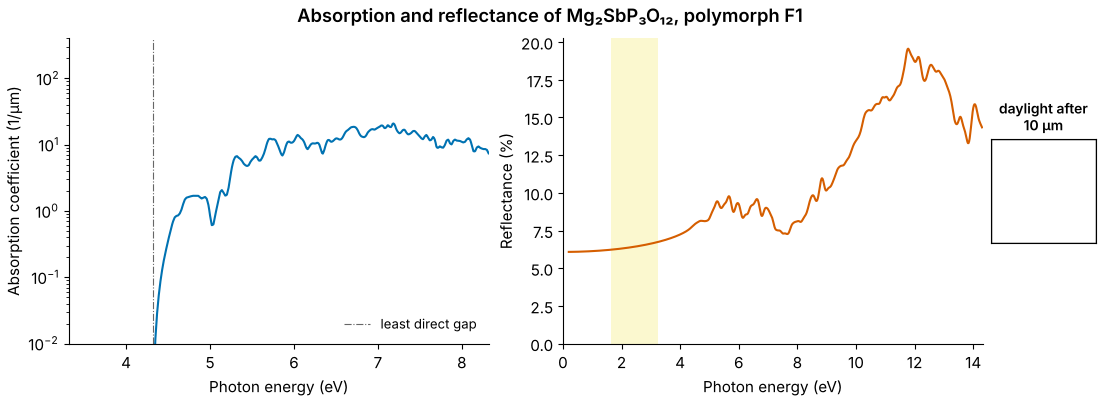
The absorption coefficient of the mean permittivity (left), and the reflectance face on as a mean over polarisations, smoothed by 0.05 eV (middle), moved up by 1.17 eV to HSE06's gap. Yellow marks the visible range. The square is the colour of daylight after 10 µm of the crystal, with no loss to reflection.

Daylight that has passed 10 µm of the crystal has the CIELAB coordinates L* 100, a* 0, b* 0, which is colourless. With no shift it has L* 100, a* 0, b* 0, which is colourless. Daylight and the eye are the CIE's standards, D65 and the observer of 1931. Excitons, which are left out, absorb below the gap, and so could colour it.

These are the most prominent peaks of the mean ε₂ between bands below 14 eV, after smoothing by 0.1 eV. The shares are those of the transitions within 0.25 eV of each, by the shells on which they start and end.

| Energy (eV) | ε₂ | Largest shares |
| --- | --- | --- |
| 7.06 | 0.90 | O p → O p 41%, O p → Sb s 37% and O p → O s 11% |
| 12.08 | 3.71 | O p → O p 35%, O p → Sb p 15% and O p → O s 12% |

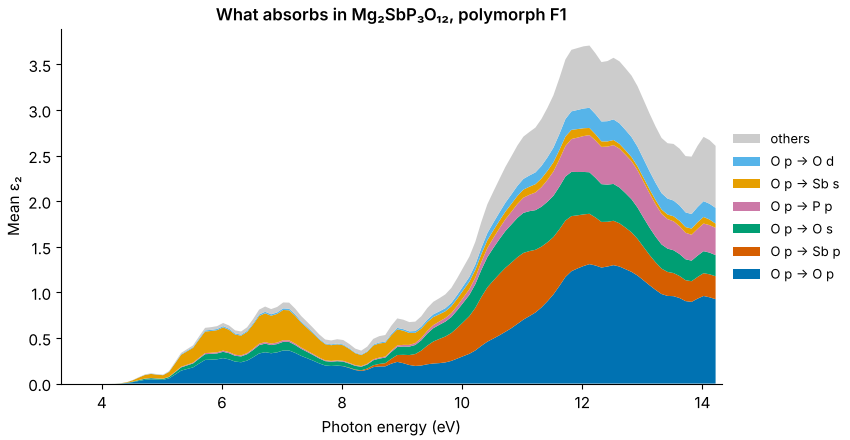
The mean ε₂, moved up by 1.17 eV to HSE06's gap, smoothed by 0.1 eV and split by the shells on which its transitions start and end. The shares are those at the coarser mesh's points, by the states' weights in the atoms' spheres.

#### Energy loss and films

A fast electron loses energy in proportion to −Im(1/ε), which peaks at a plasmon, where ε₁ passes through zero. A peak at which ε₁ stays far from zero comes from transitions between bands, and the main plasmon can lie above the range shown. Local fields, which are left out, move such peaks, and transitions above 30 eV count here only by their static part. The curve is highest near the end of its range, and isn't reliable there, since local fields can damp such a rise strongly and the calculated bands are running out.

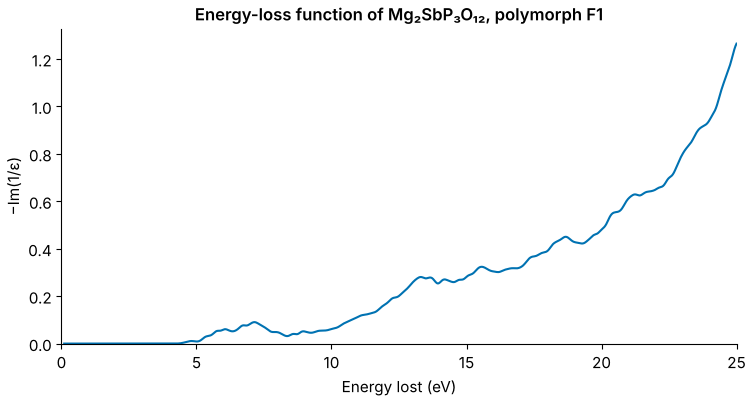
The loss function of the mean permittivity, as fast electrons would see it at small angles, moved up by 1.17 eV to HSE06's gap, smoothed by 0.1 eV.

A free-standing film of thickness d passes the share |(1 − r²) e^(iδ) / (1 − r² e^(2iδ))|² of the light, with r = (√ε − 1)/(√ε + 1) and δ = 2π √ε d/λ. The table gives it in %, for the mean permittivity.

| Wavelength (nm) | 50 nm | 200 nm | 1000 nm |
| --- | --- | --- | --- |
| 193 | 51.7 | 8.2 | 0.0 |
| 248 | 78.8 | 79.8 | 33.1 |
| 355 | 76.0 | 98.4 | 79.3 |
| 405 | 77.8 | 81.8 | 79.4 |
| 486 | 81.2 | 79.5 | 98.2 |
| 589 | 85.1 | 95.3 | 82.9 |
| 656 | 87.2 | 99.9 | 97.9 |
| 1064 | 94.2 | 80.7 | 96.4 |
| 1550 | 97.1 | 79.2 | 95.3 |
| 2500 | 98.8 | 86.9 | 83.3 |

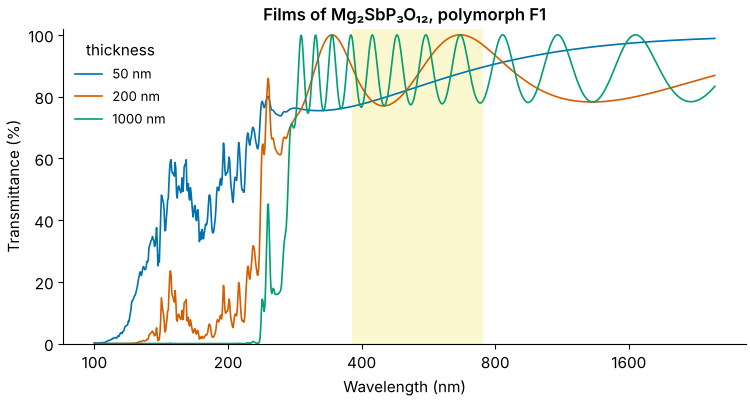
The transmittance of free-standing films of fine grains, with their interference fringes, moved up by 1.17 eV to HSE06's gap. Yellow marks the visible range.

#### Refractive index

Under the gap the principal indices are the roots of the tensor's eigenvalues, and the birefringence is the greatest less the least. The lattice's part, which lowers the index in the infrared, is left out.

| Wavelength (nm) | Least | Middle | Greatest | Mean | Birefringence |
| --- | --- | --- | --- | --- | --- |
| 355 | 1.694 | 1.697 | 1.741 | 1.711 | 0.046 |
| 405 | 1.681 | 1.681 | 1.724 | 1.695 | 0.043 |
| 486 | 1.667 | 1.669 | 1.708 | 1.681 | 0.042 |
| 589 | 1.657 | 1.661 | 1.698 | 1.672 | 0.041 |
| 656 | 1.654 | 1.658 | 1.694 | 1.669 | 0.041 |
| 1064 | 1.645 | 1.650 | 1.685 | 1.660 | 0.040 |
| 1550 | 1.642 | 1.647 | 1.682 | 1.657 | 0.040 |
| 2500 | 1.640 | 1.646 | 1.680 | 1.655 | 0.040 |
| 5000 | 1.640 | 1.645 | 1.679 | 1.655 | 0.040 |

The Abbe number is (n₅₈₉ − 1)/(n₄₈₆ − n₆₅₆) = 0.6722/0.01283 = 52. Infrared phonons and excitons, which are missing, would both lower it.

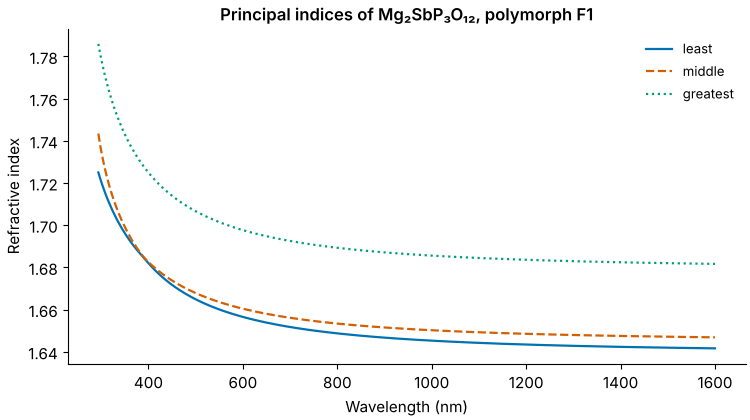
The three principal refractive indices where the crystal doesn't absorb by direct transitions, moved up by 1.17 eV to HSE06's gap. The lattice's part is left out.

Up to 3.24 eV the mean permittivity fits Sellmeier's form n² = 1.9722 + 0.7654 λ²/(λ² − 0.02488), with λ in µm, and misses by 7.5e-05 as a root mean square. From it come the group index, n − λ dn/dλ, and the dispersion of the group velocity, λ³/(2πc²) d²n/dλ². The lattice's part, which turns the dispersion negative in the infrared, is left out.

| Wavelength (nm) | Index | Group index | Dispersion (fs²/mm) |
| --- | --- | --- | --- |
| 405 | 1.695 | 1.791 | 250 |
| 486 | 1.682 | 1.741 | 177 |
| 589 | 1.672 | 1.710 | 131 |
| 656 | 1.669 | 1.699 | 112 |
| 1064 | 1.660 | 1.670 | 62 |
| 1550 | 1.657 | 1.662 | 41 |
| 2500 | 1.655 | 1.657 | 25 |

#### Excitons

The gap is indirect, so this is the exciton between the two band edges, and not the one that light makes directly. The band structure's run gave the edges' curvatures along x, y and z, as inverse masses in units of the free electron's: 0.199, 0.441, 0.808 for holes and 1.092, 1.071, 1.270 for electrons. Their means are 0.483 and 1.144, so the reduced mass is μ = 1/(0.483 + 1.144) = 0.615. With the electronic permittivity ε = 2.74, the hydrogen model binds an exciton by 13.606 eV × μ/ε² = 1116 meV, at a radius of 0.529 Å × ε/μ = 2.4 Å. That radius is under 8 Å, the least at which the model is trusted here, so the number only says that the exciton is tightly bound.

#### Error bars

Each value was found again from the coarser mesh's spectrum, and with the gap raised by its own error bar. Its error bar is the root of the sum of the two changes' squares. That covers the sampling of the Brillouin zone alone. The last column has each value with r²SCAN+rVV10's own gap, and so shows how much it hangs on the functional. Neither covers excitons, local fields or the lattice's motion.

|  | Finer mesh | Coarser mesh | Gap raised by its error bar | ± | With no shift |
| --- | --- | --- | --- | --- | --- |
| Mean electronic permittivity after the shift | 2.737 | 2.737 | 2.735 | 0.002 | 2.916 |
| Least principal permittivity | 2.687 | 2.687 | 2.685 | 0.002 | 2.861 |
| Greatest principal permittivity | 2.820 | 2.819 | 2.818 | 0.002 | 3.011 |
| Mean index at 589 nm | 1.6722 | 1.6721 | 1.6715 | 0.0007 | 1.7354 |
| Birefringence at 589 nm without local fields | 0.0412 | 0.0413 | 0.0412 | 0.0001 | 0.0463 |
| Abbe number | 52.4 | 52.4 | 52.6 | 0.2 | 33.3 |
| Energy at which absorption first reaches 1 per µm (eV) | 4.653 | 4.627 | 4.667 | 0.030 | 3.516 |
| Absorption 0.5 eV above the least direct gap (1/µm) | 1.70 | 1.33 | 1.70 | 0.37 | 1.27 |
| Absorption 1 eV above the least direct gap (1/µm) | 6.73 | 6.92 | 6.72 | 0.19 | 5.20 |
| Reflectance at 589 nm (%) | 6.33 | 6.33 | 6.32 | 0.01 | 7.23 |

The error bar of HSE06's gaps is the 0.0148 eV between its two meshes, and covers the mesh alone.

#### Limits

The least gap is 0.08 eV under the least direct one, and absorption between the two, which needs a phonon, is left out.

The shift rests on HSE06. Another hybrid can give another gap, which the error bars don't cover.

The exciton's radius is too small for the hydrogen model, so its binding is only a rough size.

Local fields differ between the axes, so they can change the birefringence by far more than its error bar here. A self-consistent response to a field includes them, and this spectrum doesn't.



Further known sources of error: the limited number of empty bands.

## Molecular dynamics of Mg2SbP3O12, polymorph F1

Classical molecular dynamics in a learned interatomic potential, by velocity Verlet with stochastic rescaling of the velocities and of the cell, which sample the constant-temperature, constant-pressure ensemble. It asks whether the structure survives heat, where it melts, and how its atoms move. The nuclei are classical, which overstates the heat capacity and the expansion of light or stiffly bound atoms near room temperature, and understates their motion. The potential has no explicit electrons. The runs last tens of picoseconds in small boxes, so surviving them shows that nothing happens quickly, and says nothing of slow decomposition.

Polymorph F1 has several orderings. Only F1-1 was run, and it stands for orderings that have 100% of the weight at 300 K. No run is long enough for the orderings to come to equilibrium, so each keeps the one that it began with unless atoms are seen to move.

### The box

Relaxed again in the learned potential, the cell has 36 atoms, with a = 7.818, b = 7.918 and c = 8.323 Å, α = 114.8°, β = 91.2° and γ = 118.2°. Its volume is 11.008 Å³ per atom, 0.3% more than in r²SCAN+rVV10. This is the smallest cell with its shortest edges, and all directions below refer to it.

| Atom | Element | x | y | z |
| --- | --- | --- | --- | --- |
| 1 | O | 0.1289 | 0.3164 | 0.5867 |
| 2 | O | 0.9642 | 0.9884 | 0.2601 |
| 3 | O | 0.2120 | 0.3474 | 0.0738 |
| 4 | O | 0.3637 | 0.6613 | 0.4010 |
| 5 | O | 0.8969 | 0.2896 | 0.3566 |
| 6 | O | 0.4425 | 0.3661 | 0.3025 |
| 7 | O | 0.7632 | 0.0249 | 0.4876 |
| 8 | O | 0.5745 | 0.6350 | 0.1801 |
| 9 | O | 0.4584 | 0.9816 | 0.2425 |
| 10 | O | 0.2885 | 0.6508 | 0.9248 |
| 11 | O | 0.5416 | 0.0184 | 0.7575 |
| 12 | O | 0.7115 | 0.3492 | 0.0752 |
| 13 | O | 0.2144 | 0.9463 | 0.0121 |
| 14 | O | 0.7856 | 0.0537 | 0.9879 |
| 15 | O | 0.0906 | 0.6946 | 0.1507 |
| 16 | O | 0.9094 | 0.3054 | 0.8493 |
| 17 | O | 0.7880 | 0.6526 | 0.9262 |
| 18 | O | 0.6363 | 0.3387 | 0.5990 |
| 19 | O | 0.8711 | 0.6836 | 0.4133 |
| 20 | O | 0.0358 | 0.0116 | 0.7399 |
| 21 | O | 0.5575 | 0.6339 | 0.6975 |
| 22 | O | 0.1031 | 0.7104 | 0.6434 |
| 23 | O | 0.4255 | 0.3650 | 0.8199 |
| 24 | O | 0.2368 | 0.9751 | 0.5124 |
| 25 | Mg | 0.6593 | 0.3175 | 0.3439 |
| 26 | Mg | 0.0000 | 1.0000 | 1.0000 |
| 27 | Mg | 0.5000 | 0.0000 | 0.5000 |
| 28 | Mg | 0.3407 | 0.6825 | 0.6561 |
| 29 | P | 0.9234 | 0.1548 | 0.4232 |
| 30 | P | 0.4036 | 0.5047 | 0.2509 |
| 31 | P | 0.2661 | 0.8323 | 0.0877 |
| 32 | P | 0.7339 | 0.1677 | 0.9123 |
| 33 | P | 0.5964 | 0.4953 | 0.7491 |
| 34 | P | 0.0766 | 0.8452 | 0.5768 |
| 35 | Sb | 0.8342 | 0.6678 | 0.1703 |
| 36 | Sb | 0.1658 | 0.3322 | 0.8297 |

It was repeated 2×2×2 times, which gives 288 atoms and a box 12.2 Å wide at its narrowest. The time step was 2 fs, set by the lightest atom.

### Heating until it flows

Three independent runs began at 100 K and were heated at 20 K/ps at zero pressure, with the cell free to change size and shape. The first run's table has every element. Each row is a mean over 2 ps. An element's order is the projection of its 20 strongest Bragg amplitudes on those of the crystal at rest, Re Σ F(hkl) F₀(hkl)* / Σ |F₀(hkl)|². Vibration lowers it gently, and melting takes it to 0. Its move is the mean squared shift, in Å², of its atoms' mean positions since two rows before. The order counts as lost from where its mean over the atoms stays under 0.25, which sliding layers or turning groups can bring about too. The box flows from where every element's move stays over 1.5 Å².

| T (K) | Enthalpy (meV/atom) | V (Å³/atom) | O order | Mg order | P order | Sb order | Mean order | O move | Mg move | P move | Sb move |
| --- | --- | --- | --- | --- | --- | --- | --- | --- | --- | --- | --- |
| 120 | 0.0 | 11.048 | 0.99 | 0.99 | 1.00 | 1.00 | 0.99 | 0.00 | 0.00 | 0.00 | 0.00 |
| 160 | 8.5 | 11.055 | 0.98 | 0.99 | 1.00 | 1.00 | 0.98 | 0.00 | 0.00 | 0.00 | 0.00 |
| 200 | 19.9 | 11.075 | 0.98 | 0.99 | 0.99 | 1.00 | 0.98 | 0.00 | 0.00 | 0.00 | 0.00 |
| 240 | 30.8 | 11.128 | 0.97 | 0.98 | 0.99 | 1.00 | 0.97 | 0.00 | 0.00 | 0.00 | 0.00 |
| 280 | 42.8 | 11.168 | 0.96 | 0.97 | 0.99 | 0.99 | 0.97 | 0.00 | 0.00 | 0.00 | 0.00 |
| 320 | 52.0 | 11.142 | 0.96 | 0.97 | 0.99 | 0.99 | 0.97 | 0.00 | 0.00 | 0.00 | 0.00 |
| 360 | 65.6 | 11.197 | 0.95 | 0.97 | 0.99 | 0.99 | 0.96 | 0.00 | 0.00 | 0.00 | 0.00 |
| 400 | 74.5 | 11.184 | 0.94 | 0.96 | 0.99 | 0.99 | 0.96 | 0.00 | 0.00 | 0.00 | 0.00 |
| 440 | 81.8 | 11.206 | 0.94 | 0.97 | 0.98 | 0.99 | 0.95 | 0.00 | 0.00 | 0.00 | 0.00 |
| 480 | 89.7 | 11.235 | 0.94 | 0.97 | 0.99 | 0.99 | 0.95 | 0.00 | 0.00 | 0.00 | 0.00 |
| 520 | 103.8 | 11.256 | 0.93 | 0.96 | 0.98 | 0.99 | 0.95 | 0.00 | 0.00 | 0.00 | 0.00 |
| 560 | 117.1 | 11.335 | 0.92 | 0.95 | 0.98 | 0.99 | 0.94 | 0.00 | 0.00 | 0.00 | 0.00 |
| 600 | 129.9 | 11.276 | 0.92 | 0.95 | 0.98 | 0.99 | 0.93 | 0.00 | 0.00 | 0.00 | 0.00 |
| 640 | 138.9 | 11.332 | 0.91 | 0.95 | 0.98 | 0.99 | 0.93 | 0.00 | 0.00 | 0.00 | 0.00 |
| 680 | 153.8 | 11.339 | 0.90 | 0.94 | 0.98 | 0.99 | 0.92 | 0.00 | 0.00 | 0.00 | 0.00 |
| 720 | 161.0 | 11.362 | 0.89 | 0.94 | 0.97 | 0.98 | 0.92 | 0.00 | 0.00 | 0.00 | 0.00 |
| 760 | 168.7 | 11.378 | 0.89 | 0.93 | 0.97 | 0.98 | 0.91 | 0.00 | 0.00 | 0.00 | 0.00 |
| 800 | 175.8 | 11.442 | 0.89 | 0.92 | 0.97 | 0.99 | 0.91 | 0.00 | 0.00 | 0.00 | 0.00 |
| 840 | 199.3 | 11.471 | 0.87 | 0.92 | 0.97 | 0.98 | 0.90 | 0.00 | 0.00 | 0.00 | 0.00 |
| 880 | 205.0 | 11.476 | 0.87 | 0.92 | 0.97 | 0.99 | 0.90 | 0.00 | 0.00 | 0.00 | 0.00 |
| 920 | 216.8 | 11.498 | 0.86 | 0.91 | 0.97 | 0.98 | 0.89 | 0.00 | 0.00 | 0.00 | 0.00 |
| 960 | 226.9 | 11.423 | 0.86 | 0.92 | 0.97 | 0.98 | 0.89 | 0.00 | 0.00 | 0.00 | 0.00 |
| 1000 | 238.5 | 11.595 | 0.85 | 0.90 | 0.96 | 0.98 | 0.88 | 0.00 | 0.00 | 0.00 | 0.00 |
| 1040 | 244.2 | 11.627 | 0.84 | 0.90 | 0.96 | 0.98 | 0.87 | 0.00 | 0.00 | 0.00 | 0.00 |
| 1080 | 251.7 | 11.525 | 0.85 | 0.89 | 0.96 | 0.98 | 0.88 | 0.00 | 0.00 | 0.00 | 0.00 |
| 1120 | 271.4 | 11.668 | 0.82 | 0.88 | 0.96 | 0.98 | 0.86 | 0.00 | 0.00 | 0.00 | 0.00 |
| 1160 | 285.1 | 11.643 | 0.82 | 0.87 | 0.95 | 0.97 | 0.86 | 0.00 | 0.00 | 0.00 | 0.00 |
| 1200 | 292.6 | 11.674 | 0.81 | 0.88 | 0.95 | 0.97 | 0.85 | 0.00 | 0.00 | 0.00 | 0.00 |
| 1240 | 310.6 | 11.645 | 0.81 | 0.86 | 0.95 | 0.97 | 0.85 | 0.00 | 0.00 | 0.00 | 0.00 |
| 1280 | 308.2 | 11.652 | 0.81 | 0.87 | 0.96 | 0.98 | 0.85 | 0.00 | 0.00 | 0.00 | 0.00 |
| 1320 | 318.9 | 11.711 | 0.80 | 0.86 | 0.95 | 0.97 | 0.84 | 0.00 | 0.00 | 0.00 | 0.00 |
| 1360 | 338.4 | 11.814 | 0.78 | 0.86 | 0.95 | 0.97 | 0.83 | 0.00 | 0.00 | 0.00 | 0.00 |
| 1400 | 338.4 | 12.135 | 0.69 | 0.77 | 0.91 | 0.96 | 0.75 | 0.06 | 0.05 | 0.02 | 0.01 |
| 1440 | 359.6 | 12.139 | 0.68 | 0.78 | 0.91 | 0.96 | 0.74 | 0.06 | 0.04 | 0.02 | 0.01 |
| 1480 | 375.2 | 11.883 | 0.73 | 0.81 | 0.93 | 0.97 | 0.79 | 0.05 | 0.05 | 0.02 | 0.01 |
| 1520 | 375.1 | 11.801 | 0.76 | 0.84 | 0.94 | 0.97 | 0.81 | 0.06 | 0.04 | 0.02 | 0.01 |
| 1560 | 402.4 | 11.918 | 0.74 | 0.80 | 0.93 | 0.97 | 0.79 | 0.01 | 0.01 | 0.00 | 0.00 |
| 1600 | 415.2 | 12.175 | 0.63 | 0.73 | 0.90 | 0.96 | 0.71 | 0.10 | 0.05 | 0.03 | 0.01 |
| 1640 | 430.4 | 12.700 | 0.52 | 0.60 | 0.84 | 0.94 | 0.61 | 0.26 | 0.11 | 0.08 | 0.01 |
| 1680 | 445.7 | 13.066 | 0.38 | 0.49 | 0.80 | 0.95 | 0.49 | 0.38 | 0.18 | 0.11 | 0.01 |
| 1720 | 443.2 | 12.859 | 0.40 | 0.52 | 0.81 | 0.95 | 0.51 | 0.23 | 0.12 | 0.08 | 0.02 |
| 1760 | 457.9 | 12.803 | 0.37 | 0.53 | 0.80 | 0.95 | 0.49 | 0.12 | 0.12 | 0.03 | 0.01 |
| 1800 | 463.7 | 12.921 | 0.35 | 0.53 | 0.80 | 0.95 | 0.48 | 0.08 | 0.09 | 0.02 | 0.01 |
| 1840 | 477.4 | 12.869 | 0.35 | 0.56 | 0.81 | 0.94 | 0.48 | 0.10 | 0.22 | 0.02 | 0.02 |
| 1880 | 478.5 | 12.876 | 0.35 | 0.51 | 0.80 | 0.95 | 0.48 | 0.15 | 0.10 | 0.01 | 0.01 |
| 1920 | 500.2 | 12.870 | 0.37 | 0.49 | 0.80 | 0.95 | 0.49 | 0.07 | 0.06 | 0.01 | 0.01 |
| 1960 | 508.2 | 12.875 | 0.36 | 0.53 | 0.80 | 0.94 | 0.49 | 0.04 | 0.05 | 0.01 | 0.00 |
| 2000 | 523.4 | 12.993 | 0.36 | 0.54 | 0.79 | 0.94 | 0.49 | 0.14 | 0.16 | 0.01 | 0.01 |
| 2040 | 566.7 | 13.299 | 0.28 | 0.45 | 0.76 | 0.94 | 0.42 | 0.13 | 0.08 | 0.04 | 0.01 |
| 2080 | 559.6 | 13.328 | 0.25 | 0.41 | 0.76 | 0.92 | 0.39 | 0.08 | 0.16 | 0.02 | 0.01 |
| 2120 | 571.1 | 13.323 | 0.22 | 0.37 | 0.73 | 0.90 | 0.36 | 0.22 | 0.73 | 0.07 | 0.04 |
| 2160 | 630.0 | 13.597 | 0.09 | 0.28 | 0.68 | 0.85 | 0.25 | 0.54 | 2.35 | 0.16 | 0.12 |
| 2200 | 643.4 | 13.760 | 0.02 | 0.21 | 0.63 | 0.83 | 0.19 | 0.85 | 4.74 | 0.20 | 0.16 |
| 2240 | 607.3 | 13.908 | 0.02 | 0.18 | 0.65 | 0.86 | 0.19 | 0.56 | 3.57 | 0.15 | 0.07 |
| 2280 | 648.9 | 13.903 | 0.07 | 0.13 | 0.63 | 0.84 | 0.21 | 0.40 | 2.70 | 0.13 | 0.13 |
| 2320 | 677.4 | 13.815 | 0.06 | 0.21 | 0.64 | 0.85 | 0.22 | 0.75 | 3.11 | 0.16 | 0.10 |
| 2360 | 644.2 | 13.754 | 0.03 | 0.16 | 0.59 | 0.83 | 0.18 | 0.87 | 3.68 | 0.26 | 0.18 |
| 2400 | 658.7 | 14.003 | 0.06 | 0.21 | 0.62 | 0.86 | 0.22 | 0.53 | 2.95 | 0.11 | 0.08 |
| 2440 | 691.3 | 14.068 | 0.03 | 0.16 | 0.63 | 0.87 | 0.19 | 0.44 | 3.57 | 0.15 | 0.07 |
| 2480 | 670.2 | 13.762 | 0.02 | 0.17 | 0.62 | 0.84 | 0.18 | 0.36 | 2.67 | 0.12 | 0.05 |
| 2520 | 714.5 | 13.901 | 0.02 | 0.15 | 0.59 | 0.83 | 0.17 | 0.61 | 5.48 | 0.19 | 0.06 |
| 2560 | 749.7 | 13.773 | 0.03 | 0.15 | 0.55 | 0.83 | 0.17 | 0.71 | 4.54 | 0.19 | 0.08 |
| 2600 | 764.3 | 13.931 | 0.05 | 0.16 | 0.45 | 0.72 | 0.16 | 1.34 | 3.44 | 0.43 | 0.38 |
| 2640 | 803.0 | 14.138 | 0.02 | 0.13 | 0.44 | 0.69 | 0.14 | 1.61 | 4.82 | 0.44 | 0.35 |
| 2680 | 827.6 | 14.450 | 0.01 | 0.05 | 0.28 | 0.54 | 0.09 | 2.76 | 8.31 | 1.76 | 1.07 |
| 2720 | 916.4 | 15.046 | 0.00 | 0.04 | 0.16 | 0.38 | 0.05 | 5.05 | 9.03 | 2.93 | 2.04 |
| 2760 | 960.8 | 15.860 | 0.01 | 0.00 | 0.04 | 0.14 | 0.02 | 8.16 | 12.74 | 4.99 | 4.77 |
| 2800 | 1047.2 | 16.558 | 0.00 | -0.02 | 0.03 | 0.07 | 0.01 | 13.66 | 15.07 | 10.04 | 10.24 |
| 2840 | 1038.1 | 17.347 | 0.00 | -0.01 | 0.00 | -0.02 | 0.00 | 21.25 | 17.94 | 15.71 | 18.60 |
| 2880 | 997.2 | 17.043 | 0.00 | -0.02 | 0.01 | 0.01 | 0.00 | 20.21 | 17.93 | 11.24 | 14.25 |
| 2920 | 1045.5 | 17.758 | -0.01 | 0.02 | -0.01 | 0.00 | 0.00 | 19.05 | 14.32 | 10.25 | 19.01 |

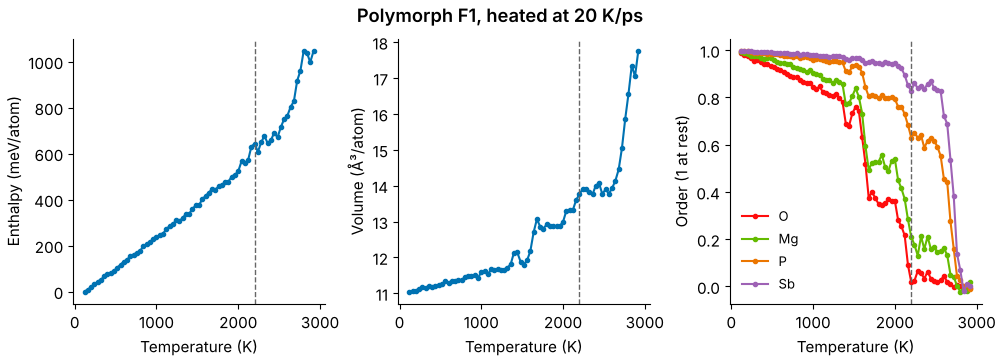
The enthalpy (from the first point), volume and each element's order as polymorph F1 is heated at 20 K/ps in the learned potential. The dashed line, at 2200 K, is where the order's mean over the atoms falls under 0.25 for good.

Heated at 20 K/ps, the crystal lost its order at about 2200 K, and all its atoms flowed from about 2720 K.

Another run, with the order's mean over the atoms, and the least move among the elements:

| T (K) | Enthalpy (meV/atom) | V (Å³/atom) | Mean order | Move |
| --- | --- | --- | --- | --- |
| 120 | 0.0 | 11.045 | 0.99 | 0.00 |
| 160 | 11.9 | 11.057 | 0.98 | 0.00 |
| 200 | 20.3 | 11.090 | 0.98 | 0.00 |
| 240 | 30.2 | 11.076 | 0.98 | 0.00 |
| 280 | 41.8 | 11.082 | 0.97 | 0.00 |
| 320 | 54.2 | 11.176 | 0.97 | 0.00 |
| 360 | 66.4 | 11.201 | 0.96 | 0.00 |
| 400 | 72.8 | 11.197 | 0.96 | 0.00 |
| 440 | 81.9 | 11.194 | 0.96 | 0.00 |
| 480 | 90.7 | 11.227 | 0.95 | 0.00 |
| 520 | 103.5 | 11.230 | 0.95 | 0.00 |
| 560 | 112.1 | 11.278 | 0.94 | 0.00 |
| 600 | 126.1 | 11.352 | 0.93 | 0.00 |
| 640 | 137.2 | 11.297 | 0.93 | 0.00 |
| 680 | 155.9 | 11.377 | 0.92 | 0.00 |
| 720 | 157.3 | 11.310 | 0.92 | 0.00 |
| 760 | 161.9 | 11.352 | 0.92 | 0.00 |
| 800 | 177.5 | 11.413 | 0.91 | 0.00 |
| 840 | 194.6 | 11.526 | 0.90 | 0.00 |
| 880 | 204.2 | 11.573 | 0.89 | 0.00 |
| 920 | 219.1 | 11.477 | 0.89 | 0.00 |
| 960 | 229.8 | 11.661 | 0.87 | 0.00 |
| 1000 | 233.3 | 11.412 | 0.90 | 0.00 |
| 1040 | 247.7 | 11.451 | 0.89 | 0.00 |
| 1080 | 259.7 | 11.523 | 0.87 | 0.00 |
| 1120 | 264.1 | 11.652 | 0.86 | 0.00 |
| 1160 | 286.5 | 11.649 | 0.86 | 0.00 |
| 1200 | 289.8 | 11.703 | 0.85 | 0.00 |
| 1240 | 301.0 | 11.643 | 0.86 | 0.00 |
| 1280 | 325.9 | 11.745 | 0.84 | 0.00 |
| 1320 | 341.9 | 11.889 | 0.83 | 0.00 |
| 1360 | 336.8 | 11.707 | 0.83 | 0.00 |
| 1400 | 347.6 | 11.835 | 0.83 | 0.00 |
| 1440 | 360.1 | 12.037 | 0.72 | 0.01 |
| 1480 | 380.1 | 12.691 | 0.58 | 0.01 |
| 1520 | 378.3 | 12.798 | 0.55 | 0.01 |
| 1560 | 390.7 | 12.907 | 0.53 | 0.01 |
| 1600 | 388.9 | 12.922 | 0.52 | 0.01 |
| 1640 | 441.3 | 13.092 | 0.49 | 0.01 |
| 1680 | 439.8 | 13.023 | 0.48 | 0.01 |
| 1720 | 447.0 | 13.184 | 0.48 | 0.01 |
| 1760 | 464.3 | 13.109 | 0.45 | 0.01 |
| 1800 | 485.8 | 13.041 | 0.45 | 0.01 |
| 1840 | 482.6 | 12.853 | 0.49 | 0.02 |
| 1880 | 470.6 | 13.014 | 0.47 | 0.01 |
| 1920 | 510.1 | 12.933 | 0.47 | 0.01 |
| 1960 | 528.3 | 13.003 | 0.48 | 0.01 |
| 2000 | 524.1 | 13.089 | 0.48 | 0.01 |
| 2040 | 553.2 | 13.157 | 0.40 | 0.02 |
| 2080 | 570.3 | 13.196 | 0.42 | 0.01 |
| 2120 | 543.2 | 13.038 | 0.46 | 0.01 |
| 2160 | 575.1 | 13.235 | 0.43 | 0.01 |
| 2200 | 606.2 | 13.312 | 0.37 | 0.03 |
| 2240 | 613.4 | 13.450 | 0.37 | 0.02 |
| 2280 | 624.8 | 13.492 | 0.31 | 0.08 |
| 2320 | 649.9 | 13.640 | 0.25 | 0.11 |
| 2360 | 686.0 | 14.005 | 0.20 | 0.12 |
| 2400 | 737.2 | 14.278 | 0.18 | 0.25 |
| 2440 | 728.4 | 14.043 | 0.13 | 0.32 |
| 2480 | 738.3 | 14.095 | 0.11 | 0.77 |
| 2520 | 768.2 | 14.279 | 0.12 | 0.49 |
| 2560 | 767.5 | 14.165 | 0.09 | 0.37 |
| 2600 | 799.1 | 14.208 | 0.10 | 0.54 |
| 2640 | 853.8 | 14.816 | 0.10 | 1.58 |
| 2680 | 875.9 | 14.644 | 0.05 | 2.40 |
| 2720 | 896.2 | 14.707 | 0.02 | 2.60 |
| 2760 | 935.9 | 15.658 | 0.01 | 4.53 |
| 2800 | 969.9 | 16.041 | 0.01 | 5.38 |
| 2840 | 994.3 | 17.024 | 0.01 | 6.17 |
| 2880 | 1017.1 | 16.931 | 0.00 | 9.79 |

Another run, with the order's mean over the atoms, and the least move among the elements:

| T (K) | Enthalpy (meV/atom) | V (Å³/atom) | Mean order | Move |
| --- | --- | --- | --- | --- |
| 120 | 0.0 | 11.090 | 0.99 | 0.00 |
| 160 | 8.3 | 11.084 | 0.99 | 0.00 |
| 200 | 19.9 | 11.083 | 0.98 | 0.00 |
| 240 | 29.6 | 11.065 | 0.98 | 0.00 |
| 280 | 40.5 | 11.120 | 0.97 | 0.00 |
| 320 | 50.2 | 11.129 | 0.97 | 0.00 |
| 360 | 63.8 | 11.136 | 0.97 | 0.00 |
| 400 | 75.6 | 11.182 | 0.96 | 0.00 |
| 440 | 83.4 | 11.226 | 0.95 | 0.00 |
| 480 | 88.4 | 11.197 | 0.95 | 0.00 |
| 520 | 105.9 | 11.241 | 0.94 | 0.00 |
| 560 | 114.1 | 11.309 | 0.94 | 0.00 |
| 600 | 132.6 | 11.335 | 0.92 | 0.00 |
| 640 | 137.0 | 11.333 | 0.93 | 0.00 |
| 680 | 144.3 | 11.426 | 0.91 | 0.00 |
| 720 | 160.9 | 11.430 | 0.91 | 0.00 |
| 760 | 171.6 | 11.338 | 0.92 | 0.00 |
| 800 | 179.5 | 11.287 | 0.92 | 0.00 |
| 840 | 187.5 | 11.390 | 0.91 | 0.00 |
| 880 | 208.6 | 11.397 | 0.90 | 0.00 |
| 920 | 213.4 | 11.480 | 0.89 | 0.00 |
| 960 | 219.4 | 11.488 | 0.89 | 0.00 |
| 1000 | 231.3 | 11.519 | 0.89 | 0.00 |
| 1040 | 240.5 | 11.553 | 0.88 | 0.00 |
| 1080 | 257.3 | 11.655 | 0.86 | 0.00 |
| 1120 | 272.9 | 11.564 | 0.87 | 0.00 |
| 1160 | 267.7 | 11.647 | 0.87 | 0.00 |
| 1200 | 295.9 | 11.665 | 0.84 | 0.00 |
| 1240 | 310.0 | 11.598 | 0.85 | 0.00 |
| 1280 | 309.1 | 11.616 | 0.85 | 0.00 |
| 1320 | 327.6 | 11.602 | 0.85 | 0.00 |
| 1360 | 339.0 | 11.669 | 0.84 | 0.00 |
| 1400 | 352.9 | 11.882 | 0.82 | 0.00 |
| 1440 | 352.6 | 11.866 | 0.81 | 0.00 |
| 1480 | 374.2 | 11.913 | 0.79 | 0.00 |
| 1520 | 396.4 | 12.158 | 0.68 | 0.03 |
| 1560 | 409.1 | 12.579 | 0.59 | 0.04 |
| 1600 | 414.9 | 13.027 | 0.52 | 0.02 |
| 1640 | 427.8 | 12.851 | 0.54 | 0.03 |
| 1680 | 426.6 | 12.934 | 0.51 | 0.02 |
| 1720 | 436.3 | 13.005 | 0.48 | 0.01 |
| 1760 | 445.1 | 12.982 | 0.47 | 0.02 |
| 1800 | 469.0 | 13.004 | 0.48 | 0.01 |
| 1840 | 481.7 | 13.084 | 0.47 | 0.01 |
| 1880 | 492.0 | 12.995 | 0.47 | 0.01 |
| 1920 | 520.8 | 12.888 | 0.45 | 0.03 |
| 1960 | 515.5 | 12.904 | 0.47 | 0.01 |
| 2000 | 566.6 | 13.102 | 0.40 | 0.03 |
| 2040 | 550.8 | 13.029 | 0.43 | 0.02 |
| 2080 | 543.2 | 13.087 | 0.42 | 0.03 |
| 2120 | 573.2 | 13.155 | 0.39 | 0.03 |
| 2160 | 600.3 | 13.377 | 0.30 | 0.06 |
| 2200 | 621.3 | 13.409 | 0.29 | 0.13 |
| 2240 | 636.9 | 13.632 | 0.29 | 0.08 |
| 2280 | 634.6 | 13.540 | 0.24 | 0.10 |
| 2320 | 637.0 | 13.747 | 0.21 | 0.10 |
| 2360 | 659.7 | 13.759 | 0.20 | 0.15 |
| 2400 | 718.9 | 13.974 | 0.19 | 0.08 |
| 2440 | 713.7 | 14.001 | 0.19 | 0.07 |
| 2480 | 720.0 | 13.777 | 0.21 | 0.07 |
| 2520 | 725.5 | 13.864 | 0.20 | 0.28 |
| 2560 | 759.3 | 13.641 | 0.21 | 0.21 |
| 2600 | 793.5 | 13.726 | 0.21 | 0.29 |
| 2640 | 822.5 | 14.054 | 0.15 | 0.29 |
| 2680 | 869.1 | 14.537 | 0.15 | 0.78 |
| 2720 | 896.5 | 14.674 | 0.06 | 1.68 |
| 2760 | 933.1 | 14.918 | 0.04 | 3.00 |
| 2800 | 914.0 | 15.757 | 0.03 | 3.76 |
| 2840 | 970.7 | 15.974 | 0.02 | 3.63 |
| 2880 | 975.3 | 16.426 | 0.00 | 6.61 |
| 2920 | 1050.5 | 17.433 | 0.00 | 7.20 |

Read in the same way, the runs give:

| Run | Order lost (K) | Flows (K) |
| --- | --- | --- |
| 1 | 2200 | 2720 |
| 2 | 2360 | 2640 |
| 3 | 2280 | 2720 |

Over 3 independent heating runs the order was lost at 2280 ± 46 K. That error is the runs' scatter, and leaves out the potential's own. It is the standard error of the mean, or half the step between rows if that is larger.

### The crystal beside its own melt

A second copy of the box was melted, and cooled to 1920 K. That melt and the crystal were each followed there for 8 ps at zero pressure. The enthalpy is from the crystal at rest. Errors are from five blocks, and are doubled, since blocks so short are correlated.

|  | Enthalpy (meV/atom) | V (Å³/atom) |
| --- | --- | --- |
| Crystal | 551.8 ± 1.2 | 13.121 ± 0.180 |
| Melt | 699.2 ± 11.2 | 15.946 ± 0.377 |

So the heat of melting at that temperature is 699.2 − 551.8 = 147 ± 11 meV per atom, and the volume changes by 15.946/13.121 − 1 = 22%. A melt that is thick at that temperature may not have had time to settle, which those errors leave out.

A surface takes away the barrier to melting, so such a melt was stacked on a slab of the crystal 29.5 Å thick, cut across the c axis where that leaves the least dipole. That gave 864 atoms, 48.3 Å long, with two interfaces of 252 Å². Copies settled for 4 ps at each temperature and then ran for 40 ps at zero pressure. Melting takes up heat and freezing gives it out, so the enthalpy shows which side grows. The table has it in meV per atom, from the mean of each run's first three values.

| Time (ps) | 1550 K | 1740 K | 1930 K | 2130 K | 2320 K | 2510 K |
| --- | --- | --- | --- | --- | --- | --- |
| 1 | 1.6 | 0.8 | -0.3 | -8.9 | -1.6 | -22.2 |
| 3 | -3.8 | 2.9 | 2.9 | 1.4 | -6.1 | 4.4 |
| 5 | 2.2 | -3.7 | -2.6 | 7.5 | 7.7 | 17.8 |
| 7 | -6.7 | -6.7 | -10.6 | -4.9 | 23.0 | 23.5 |
| 9 | -7.1 | -7.2 | -20.3 | -3.1 | 43.5 | 41.7 |
| 11 | -10.2 | -1.9 | -2.9 | 1.7 | 26.3 | 25.4 |
| 13 | -7.1 | -0.4 | -3.2 | 5.3 | 23.2 | 38.7 |
| 15 | -14.4 | -5.3 | 13.7 | -3.2 | 14.0 | 24.9 |
| 17 | -11.4 | 9.1 | -1.5 | -10.0 | 31.0 | 25.0 |
| 19 | -12.1 | 5.8 | 7.5 | -5.4 | 37.8 | 33.2 |
| 21 | -20.2 | 3.2 | 7.1 | -0.4 | 37.7 | 46.6 |
| 23 | -11.3 | 3.4 | 11.6 | -15.1 | 28.2 | 32.8 |
| 25 | -12.1 | 2.0 | 9.1 | 2.3 | 27.1 | 31.8 |
| 27 | -8.7 | 2.8 | -1.1 | 5.7 | 39.7 | 40.7 |
| 29 | -16.1 | 2.1 | -9.3 | -4.7 | 42.1 | 33.6 |
| 31 | -9.6 | -2.0 | -4.5 | -20.1 | 42.8 | 46.1 |
| 33 | -12.0 | -6.1 | 2.3 | 3.1 | 36.0 | 60.4 |
| 35 | -13.4 | -1.0 | -2.0 | 8.6 | 48.1 | 60.1 |
| 37 | -2.2 | -8.0 | -6.9 | 17.3 | 47.9 | 53.5 |
| 39 | -7.8 | -2.3 | -6.0 | 1.6 | 46.9 | 53.1 |

The mean of the last three values, over the heat of melting of 147 meV per atom, is the run's rise, which is about the share of the box that melted between those times. It misses what melted sooner, so it can be small in a hot run whose slab has gone. Its error is from the scatter between successive values, taken 1.6 times since they are correlated. The table also gives the share of each element's atoms in the slab that ended within 1.5 Å of where they began, and the share of the melt's atoms within 0.7 Å of the crystal's lattice, carried on beyond its faces, at the start and at the end. A run melts if its rise is over 6% and over twice its error. If instead no element kept 30% of its places, its slab counts as gone, by melting while it settled, provided that a colder run melted. Otherwise it has only left its places, as sliding would do too. It grows if half the melt ends on the lattice, or if the enthalpy fell by 6% and the share on the lattice rose by 10 points, since a cold melt also gives out heat by relaxing.

| T (K) | Rise (%) | O kept (%) | Mg kept (%) | P kept (%) | Sb kept (%) | Melt on the lattice (%) | Verdict |
| --- | --- | --- | --- | --- | --- | --- | --- |
| 1550 | -5 ± 4 | 76 | 86 | 93 | 88 | 5 to 6 | steady |
| 1740 | -3 ± 3 | 54 | 42 | 83 | 75 | 7 to 5 | steady |
| 1930 | -3 ± 5 | 44 | 17 | 68 | 66 | 4 to 4 | steady |
| 2130 | 6 ± 7 | 34 | 20 | 54 | 53 | 4 to 4 | steady |
| 2320 | 32 ± 6 | 1 | 0 | 0 | 0 | 5 to 3 | melts |
| 2510 | 38 ± 7 | 1 | 2 | 1 | 0 | 3 to 6 | melts |

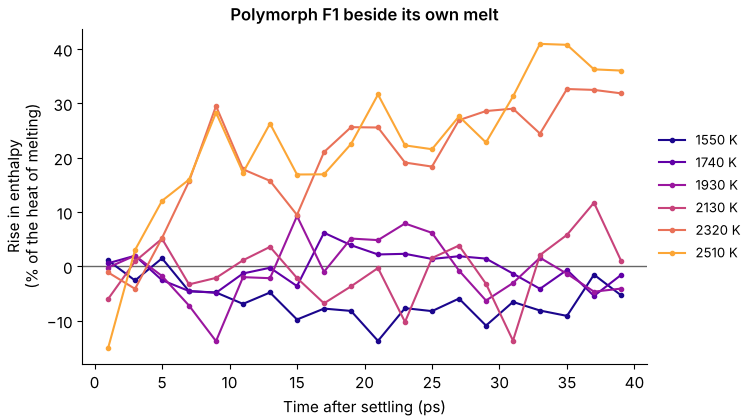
The enthalpy of a box of polymorph F1 and its melt against time, at 6 temperatures, from each run's start and as a share of the heat of melting. A rising line is melting, and a falling one is growth or a relaxing melt. A level line is a slab that neither melts nor grows, or one that has already gone.

Beside its own melt it melted from 2320 K, and at 2130 K did not clearly melt in 40 ps. It was never seen to grow, so the melting point may be well below 2320 K, and below runs in which the slab stood. A complex crystal grows far more slowly than it melts, and a slab this thin can melt a little below the bulk. This is melting to a liquid of the same composition, and a real sample may first split into other compounds, which takes longer than any of these runs.

### Runs at fixed temperatures

Independent runs began from the crystal at rest. Each settled for 10 ps and was measured for 20 ps at zero pressure, and then ran for 20 ps in its mean cell with a weak thermostat, so that the vibrations are undisturbed. The temperatures were chosen from the runs above. The enthalpy is measured from the crystal at rest, and errors are from five blocks.

| T set (K) | T found (K) | Enthalpy (meV/atom) | V (Å³/atom) | a (Å) | b (Å) | c (Å) | α (°) | β (°) | γ (°) |
| --- | --- | --- | --- | --- | --- | --- | --- | --- | --- |
| 300 | 298 | 78.2 ± 0.3 | 11.134 ± 0.012 | 7.835 ± 0.001 | 7.952 ± 0.006 | 8.362 ± 0.006 | 115.02 ± 0.06 | 91.31 ± 0.04 | 117.95 ± 0.06 |
| 700 | 706 | 187.6 ± 1.9 | 11.380 ± 0.015 | 7.871 ± 0.004 | 8.024 ± 0.002 | 8.441 ± 0.009 | 115.49 ± 0.07 | 91.60 ± 0.05 | 117.43 ± 0.09 |
| 1125 | 1139 | 307.7 ± 3.7 | 11.692 ± 0.035 | 7.913 ± 0.007 | 8.104 ± 0.007 | 8.548 ± 0.023 | 116.06 ± 0.08 | 92.23 ± 0.19 | 116.58 ± 0.16 |
| 1550 | 1571 | 435.0 ± 2.9 | 12.941 ± 0.030 | 8.236 ± 0.015 | 8.242 ± 0.012 | 9.271 ± 0.019 | 120.04 ± 0.09 | 98.55 ± 0.20 | 110.80 ± 0.23 |
| 1950 | 1967 | 556.8 ± 5.3 | 13.178 ± 0.050 | 8.264 ± 0.019 | 8.338 ± 0.028 | 9.348 ± 0.027 | 121.06 ± 0.38 | 98.75 ± 0.18 | 109.78 ± 0.45 |

A run that is still changing shows a drift. These are successive tenths of each measured stretch, as the enthalpy in meV per atom and V in Å³ per atom.

| Tenth | 300 K | 700 K | 1125 K | 1550 K | 1950 K |
| --- | --- | --- | --- | --- | --- |
| 1 | 77.2, 11.154 | 186.5, 11.348 | 306.1, 11.664 | 439.5, 12.842 | 553.4, 13.092 |
| 2 | 79.4, 11.127 | 178.1, 11.385 | 300.8, 11.808 | 436.6, 12.987 | 541.8, 13.027 |
| 3 | 77.4, 11.096 | 194.3, 11.332 | 321.8, 11.803 | 430.1, 12.918 | 543.2, 12.964 |
| 4 | 79.1, 11.123 | 190.4, 11.534 | 311.7, 11.637 | 442.9, 12.970 | 548.3, 13.175 |
| 5 | 79.1, 11.190 | 185.2, 11.390 | 317.1, 11.769 | 440.1, 12.795 | 557.3, 13.243 |
| 6 | 75.0, 11.155 | 188.6, 11.382 | 313.7, 11.799 | 446.6, 12.911 | 590.1, 13.230 |
| 7 | 80.2, 11.144 | 188.0, 11.371 | 295.1, 11.621 | 436.3, 12.912 | 572.1, 13.570 |
| 8 | 77.2, 11.131 | 194.3, 11.382 | 299.4, 11.631 | 424.0, 13.000 | 557.0, 13.070 |
| 9 | 77.8, 11.128 | 184.2, 11.293 | 310.6, 11.610 | 424.1, 13.108 | 556.0, 13.144 |
| 10 | 79.2, 11.091 | 186.2, 11.387 | 300.9, 11.578 | 430.2, 12.966 | 549.0, 13.262 |

Straight lines were put through the runs at 300, 700 and 1125 K. They take the two coldest runs, and further ones for as long as the framework stands, no element diffuses and the relaxed frame stays within 3 meV per atom of the coldest's (below). A line's slope is Σ (T − T̄) y / Σ (T − T̄)², where T is the temperature found and Σ (T − T̄)² = 353745 K². With y = ln V, the volume's expansion is 20.590/353745 = 58 ± 4 × 10⁻⁶/K. The same for a, b and c gives 12 ± 1, 22 ± 1 and 26 ± 3 × 10⁻⁶/K. With y the enthalpy in meV, the heat capacity is 96584/353745 = 0.2730 meV/K per atom, or 3.17 ± 0.05 k. The errors are from the blocks' errors, or from the points' scatter about the line where that is larger. These are means over that range with classical nuclei, and a classical harmonic crystal has exactly 3 k.

### Whether it survives

The last frame of each run was relaxed at 0 K, cell and all. A crystal that only vibrated returns to its starting energy, one that gathered defects ends above it, and an end below it is a lower structure or distortion that this box can hold. The framework counts as standing if the order's mean over the atoms is over 0.2 and some element's is over 0.3.

| T (K) | O order | Mg order | P order | Sb order | Mean order | Relaxed energy (meV/atom) | Relaxed V (Å³/atom) | Atoms off their sites |
| --- | --- | --- | --- | --- | --- | --- | --- | --- |
| 300 | 0.96 | 0.98 | 0.99 | 0.99 | 0.97 | 0.0 | 11.008 | 0 |
| 700 | 0.89 | 0.94 | 0.98 | 0.99 | 0.92 | 0.0 | 11.005 | 0 |
| 1125 | 0.82 | 0.88 | 0.96 | 0.98 | 0.86 | 0.0 | 11.006 | 0 |
| 1550 | 0.37 | 0.51 | 0.81 | 0.96 | 0.49 | 6.3 | 12.354 | 33 O, 8 Mg |
| 1950 | 0.31 | 0.47 | 0.78 | 0.94 | 0.44 | 8.1 | 12.348 | 31 O, 9 Mg |

The framework stood for 50 ps at 300, 700, 1125, 1550 and 1950 K. Relaxed at 0 K, the last frame from 300, 700 and 1125 K returned to the starting structure. That from 1950 K ended 8.1 meV per atom above the starting structure, with 40 atoms more than 0.7 Å from any starting site of their element, and 1550 K gave a higher state too. No element's own diffusion was resolved while the framework stood.

### Thermal motion

The atoms' paths were followed over the last 40 ps of each run.

The mean squared displacement of O, in Å²:

| Time (ps) | 300 K | 700 K | 1125 K | 1550 K | 1950 K |
| --- | --- | --- | --- | --- | --- |
| 0.05 | 0.034 | 0.082 | 0.134 | 0.208 | 0.269 |
| 0.10 | 0.040 | 0.103 | 0.180 | 0.352 | 0.468 |
| 0.15 | 0.035 | 0.090 | 0.165 | 0.394 | 0.548 |
| 0.25 | 0.031 | 0.082 | 0.149 | 0.401 | 0.603 |
| 0.45 | 0.032 | 0.077 | 0.138 | 0.377 | 0.588 |
| 0.75 | 0.030 | 0.078 | 0.143 | 0.400 | 0.619 |
| 1.35 | 0.030 | 0.080 | 0.150 | 0.407 | 0.653 |
| 2.30 | 0.033 | 0.079 | 0.149 | 0.420 | 0.681 |
| 4.00 | 0.032 | 0.079 | 0.147 | 0.433 | 0.724 |
| 6.00 | 0.032 | 0.079 | 0.149 | 0.453 | 0.766 |
| 8.00 | 0.031 | 0.082 | 0.147 | 0.454 | 0.783 |
| 10.00 | 0.031 | 0.082 | 0.147 | 0.462 | 0.818 |
| 12.00 | 0.033 | 0.081 | 0.150 | 0.481 | 0.821 |
| 14.00 | 0.032 | 0.081 | 0.150 | 0.479 | 0.783 |
| 16.00 | 0.031 | 0.081 | 0.149 | 0.449 | 0.795 |

The mean squared displacement of Mg, in Å²:

| Time (ps) | 300 K | 700 K | 1125 K | 1550 K | 1950 K |
| --- | --- | --- | --- | --- | --- |
| 0.05 | 0.042 | 0.098 | 0.163 | 0.225 | 0.292 |
| 0.10 | 0.060 | 0.152 | 0.278 | 0.396 | 0.547 |
| 0.15 | 0.051 | 0.140 | 0.287 | 0.478 | 0.689 |
| 0.25 | 0.036 | 0.105 | 0.225 | 0.527 | 0.796 |
| 0.45 | 0.042 | 0.114 | 0.221 | 0.571 | 0.863 |
| 0.75 | 0.040 | 0.113 | 0.220 | 0.628 | 0.933 |
| 1.35 | 0.040 | 0.113 | 0.228 | 0.695 | 1.006 |
| 2.30 | 0.045 | 0.113 | 0.230 | 0.704 | 1.017 |
| 4.00 | 0.043 | 0.111 | 0.218 | 0.736 | 0.998 |
| 6.00 | 0.043 | 0.110 | 0.222 | 0.794 | 0.989 |
| 8.00 | 0.039 | 0.114 | 0.227 | 0.786 | 1.071 |
| 10.00 | 0.040 | 0.113 | 0.219 | 0.769 | 1.013 |
| 12.00 | 0.042 | 0.109 | 0.222 | 0.789 | 1.037 |
| 14.00 | 0.042 | 0.109 | 0.212 | 0.807 | 1.051 |
| 16.00 | 0.038 | 0.112 | 0.236 | 0.679 | 1.041 |

The mean squared displacement of P, in Å²:

| Time (ps) | 300 K | 700 K | 1125 K | 1550 K | 1950 K |
| --- | --- | --- | --- | --- | --- |
| 0.05 | 0.015 | 0.035 | 0.056 | 0.078 | 0.099 |
| 0.10 | 0.023 | 0.058 | 0.096 | 0.148 | 0.191 |
| 0.15 | 0.023 | 0.056 | 0.100 | 0.174 | 0.233 |
| 0.25 | 0.017 | 0.046 | 0.082 | 0.174 | 0.255 |
| 0.45 | 0.017 | 0.041 | 0.071 | 0.147 | 0.230 |
| 0.75 | 0.017 | 0.043 | 0.075 | 0.159 | 0.239 |
| 1.35 | 0.017 | 0.045 | 0.079 | 0.159 | 0.246 |
| 2.30 | 0.018 | 0.043 | 0.078 | 0.163 | 0.256 |
| 4.00 | 0.018 | 0.043 | 0.076 | 0.165 | 0.262 |
| 6.00 | 0.018 | 0.041 | 0.079 | 0.170 | 0.270 |
| 8.00 | 0.017 | 0.046 | 0.077 | 0.176 | 0.271 |
| 10.00 | 0.017 | 0.046 | 0.077 | 0.180 | 0.258 |
| 12.00 | 0.018 | 0.044 | 0.077 | 0.191 | 0.272 |
| 14.00 | 0.019 | 0.046 | 0.080 | 0.177 | 0.255 |
| 16.00 | 0.017 | 0.046 | 0.083 | 0.170 | 0.262 |

The mean squared displacement of Sb, in Å²:

| Time (ps) | 300 K | 700 K | 1125 K | 1550 K | 1950 K |
| --- | --- | --- | --- | --- | --- |
| 0.05 | 0.011 | 0.024 | 0.039 | 0.053 | 0.069 |
| 0.10 | 0.022 | 0.049 | 0.082 | 0.108 | 0.146 |
| 0.15 | 0.025 | 0.057 | 0.101 | 0.145 | 0.200 |
| 0.25 | 0.015 | 0.041 | 0.079 | 0.163 | 0.240 |
| 0.45 | 0.017 | 0.038 | 0.065 | 0.120 | 0.193 |
| 0.75 | 0.015 | 0.037 | 0.066 | 0.137 | 0.204 |
| 1.35 | 0.015 | 0.040 | 0.068 | 0.131 | 0.205 |
| 2.30 | 0.018 | 0.037 | 0.069 | 0.138 | 0.210 |
| 4.00 | 0.016 | 0.036 | 0.069 | 0.137 | 0.211 |
| 6.00 | 0.016 | 0.036 | 0.067 | 0.137 | 0.212 |
| 8.00 | 0.015 | 0.041 | 0.074 | 0.130 | 0.222 |
| 10.00 | 0.016 | 0.038 | 0.068 | 0.140 | 0.209 |
| 12.00 | 0.018 | 0.039 | 0.070 | 0.143 | 0.204 |
| 14.00 | 0.018 | 0.036 | 0.069 | 0.142 | 0.202 |
| 16.00 | 0.017 | 0.041 | 0.079 | 0.125 | 0.199 |

U is the variance of an atom's position along one direction, for the atoms that kept to one site, with their mean position over each picosecond within 1 Å of it, and B = 8π²U is the thermal factor that diffraction would measure. Their errors are from the scatter among copies of one site, and from how far the run was off its temperature, and are doubled, since the copies don't move independently. The counts and the furthest move compare an atom's mean position in the last picosecond with that in the first, so they leave out vibration and fast turning. D is a sixth of the slope of the mean squared displacement, between a tenth and four tenths of the run. It is resolved if it's over three times its error, from resampling the atoms, and ten atoms went beyond 2 Å, or if it's over twice its error and five went beyond 6 Å. The element then diffuses if two went beyond 6 Å, and otherwise D is an upper limit. Short of that, it changes place if any atom went beyond 2 Å, and strays if over a quarter of its atoms didn't keep to one site. Otherwise it vibrates, off its site if half its atoms ended over 0.5 Å from any.

| T (K) | Element | Atoms | Kept one site | Median from a site (Å) | U (Å²) | B (Å²) | Over 2 Å | Over 6 Å | Furthest (Å) | D (cm²/s) | Verdict |
| --- | --- | --- | --- | --- | --- | --- | --- | --- | --- | --- | --- |
| 300 | O | 192 | 192 | 0.02 | 0.0052 ± 0.0001 | 0.41 ± 0.01 | 0 | 0 | 0.1 | not resolved | vibrates |
| 300 | Mg | 32 | 32 | 0.01 | 0.0070 ± 0.0002 | 0.55 ± 0.01 | 0 | 0 | 0.1 | not resolved | vibrates |
| 300 | P | 48 | 48 | 0.01 | 0.0029 ± 0.0001 | 0.23 ± 0.01 | 0 | 0 | 0.0 | not resolved | vibrates |
| 300 | Sb | 16 | 16 | 0.01 | 0.0027 ± 0.0001 | 0.21 ± 0.01 | 0 | 0 | 0.0 | not resolved | vibrates |
| 700 | O | 192 | 192 | 0.04 | 0.0133 ± 0.0002 | 1.05 ± 0.02 | 0 | 0 | 0.1 | not resolved | vibrates |
| 700 | Mg | 32 | 32 | 0.03 | 0.0187 ± 0.0006 | 1.48 ± 0.05 | 0 | 0 | 0.1 | not resolved | vibrates |
| 700 | P | 48 | 48 | 0.03 | 0.0073 ± 0.0001 | 0.58 ± 0.01 | 0 | 0 | 0.1 | not resolved | vibrates |
| 700 | Sb | 16 | 16 | 0.01 | 0.0064 ± 0.0002 | 0.50 ± 0.02 | 0 | 0 | 0.0 | not resolved | vibrates |
| 1125 | O | 192 | 186 | 0.08 | 0.0242 ± 0.0007 | 1.91 ± 0.06 | 0 | 0 | 0.1 | not resolved | vibrates |
| 1125 | Mg | 32 | 32 | 0.05 | 0.0378 ± 0.0012 | 2.99 ± 0.09 | 0 | 0 | 0.2 | not resolved | vibrates |
| 1125 | P | 48 | 48 | 0.06 | 0.0132 ± 0.0004 | 1.04 ± 0.03 | 0 | 0 | 0.1 | not resolved | vibrates |
| 1125 | Sb | 16 | 16 | 0.02 | 0.0116 ± 0.0004 | 0.92 ± 0.03 | 0 | 0 | 0.0 | not resolved | vibrates |
| 1550 | O | 192 | 160 | 0.42 | 0.0616 ± 0.0017 | 4.86 ± 0.14 | 3 | 0 | 2.1 | not resolved | changes place |
| 1550 | Mg | 32 | 31 | 0.54 | 0.1226 ± 0.0060 | 9.68 ± 0.47 | 0 | 0 | 1.1 | not resolved | vibrates off its site |
| 1550 | P | 48 | 48 | 0.38 | 0.0290 ± 0.0028 | 2.29 ± 0.22 | 0 | 0 | 0.8 | not resolved | vibrates |
| 1550 | Sb | 16 | 16 | 0.09 | 0.0228 ± 0.0007 | 1.80 ± 0.06 | 0 | 0 | 0.2 | not resolved | vibrates |
| 1950 | O | 192 | 127 | 0.45 | 0.0921 ± 0.0020 | 7.27 ± 0.16 | 11 | 0 | 2.6 | not resolved | changes place |
| 1950 | Mg | 32 | 24 | 0.49 | 0.1708 ± 0.0081 | 13.48 ± 0.64 | 0 | 0 | 1.2 | not resolved | vibrates |
| 1950 | P | 48 | 47 | 0.38 | 0.0433 ± 0.0022 | 3.42 ± 0.17 | 0 | 0 | 0.9 | not resolved | vibrates |
| 1950 | Sb | 16 | 16 | 0.07 | 0.0346 ± 0.0012 | 2.73 ± 0.10 | 0 | 0 | 0.3 | not resolved | vibrates |

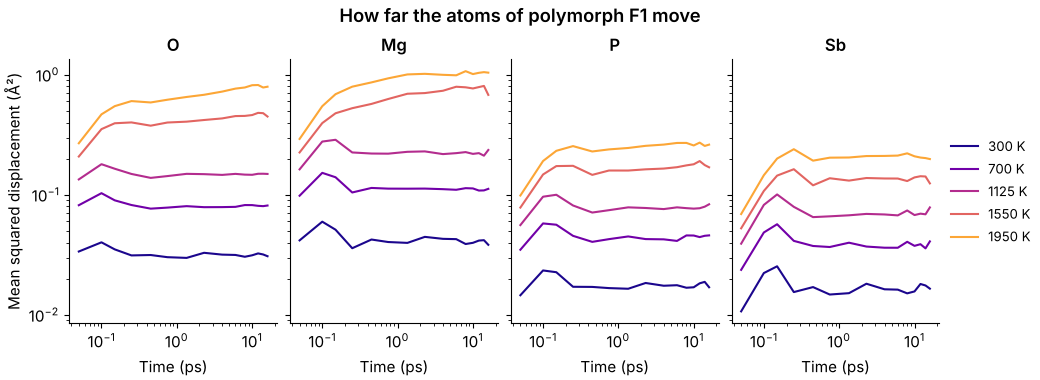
Each element's mean squared displacement against time in polymorph F1, with no defects put in. A level line is bounded motion, such as vibration or a group's turning, and one that keeps rising is hopping, diffusion or the sliding of layers or chains.

### Radial distributions

g(r) is the density of one element's atoms at a distance r from another's, over their mean density. It was gathered in the mean cell in steps of 0.05 Å, and is printed in steps of 0.1 Å from the first that isn't empty.

At 300 K:

| r (Å) | O–O | O–Mg | O–P | O–Sb | Mg–Mg | Mg–P | Mg–Sb | P–P | P–Sb | Sb–Sb |
| --- | --- | --- | --- | --- | --- | --- | --- | --- | --- | --- |
| 1.45 | 0 | 0 | 7.74 | 0 | 0 | 0 | 0 | 0 | 0 | 0 |
| 1.55 | 0 | 0 | 10.70 | 0 | 0 | 0 | 0 | 0 | 0 | 0 |
| 1.65 | 0 | 0 | 3.99 | 0 | 0 | 0 | 0 | 0 | 0 | 0 |
| 1.75 | 0 | 0 | 0.03 | 0 | 0 | 0 | 0 | 0 | 0 | 0 |
| 1.85 | 0 | 0.95 | 0 | 1.37 | 0 | 0 | 0 | 0 | 0 | 0 |
| 1.95 | 0 | 4.68 | 0 | 13.35 | 0 | 0 | 0 | 0 | 0 | 0 |
| 2.05 | 0 | 4.45 | 0 | 5.64 | 0 | 0 | 0 | 0 | 0 | 0 |
| 2.15 | 0 | 3.22 | 0 | 0.14 | 0 | 0 | 0 | 0 | 0 | 0 |
| 2.25 | 0 | 1.99 | 0 | 0 | 0 | 0 | 0 | 0 | 0 | 0 |
| 2.35 | 0.13 | 1.35 | 0 | 0 | 0 | 0 | 0 | 0 | 0 | 0 |
| 2.45 | 2.61 | 0.86 | 0 | 0 | 0 | 0 | 0 | 0 | 0 | 0 |
| 2.55 | 3.71 | 0.28 | 0 | 0 | 0 | 0 | 0 | 0 | 0 | 0 |
| 2.65 | 1.76 | 0.08 | 0 | 0 | 0 | 0 | 0 | 0 | 0 | 0 |
| 2.75 | 2.19 | 0.01 | 0 | 0 | 0 | 0 | 0 | 0 | 0 | 0 |
| 2.85 | 2.26 | 0.01 | 0 | 0 | 0.07 | 0 | 0 | 0 | 0 | 0 |
| 2.95 | 2.03 | 0.02 | 0 | 0 | 1.04 | 0.26 | 0 | 0 | 0 | 0 |
| 3.05 | 1.54 | 0.14 | 0.04 | 0.13 | 3.78 | 2.65 | 0.08 | 0 | 0.30 | 0 |
| 3.15 | 0.86 | 0.57 | 0.63 | 0.76 | 2.78 | 7.58 | 1.19 | 0 | 8.83 | 0 |
| 3.25 | 0.49 | 1.43 | 2.32 | 2.07 | 0.67 | 8.81 | 3.92 | 0 | 16.07 | 0 |
| 3.35 | 0.37 | 1.81 | 2.36 | 2.24 | 0.04 | 5.26 | 4.48 | 0 | 4.95 | 0 |
| 3.45 | 0.42 | 1.60 | 1.68 | 1.36 | 0 | 3.10 | 3.23 | 0 | 0.27 | 0 |
| 3.55 | 0.42 | 0.90 | 1.51 | 0.53 | 0 | 1.64 | 1.14 | 0 | 0 | 0 |
| 3.65 | 0.28 | 0.38 | 1.18 | 0.07 | 0 | 0.47 | 0.20 | 0.08 | 0 | 0 |
| 3.75 | 0.28 | 0.17 | 0.68 | 0 | 0 | 0.05 | 0 | 0.70 | 0 | 0 |
| 3.85 | 0.75 | 0.17 | 0.62 | 0 | 0 | 0 | 0 | 1.29 | 0 | 0 |
| 3.95 | 1.19 | 0.35 | 1.11 | 0.17 | 0 | 0 | 0 | 1.25 | 0 | 0 |
| 4.05 | 0.98 | 0.96 | 1.67 | 1.51 | 0 | 0 | 0 | 0.61 | 0 | 0 |
| 4.15 | 0.58 | 2.24 | 2.06 | 4.36 | 0 | 0 | 0 | 1.04 | 0 | 0 |
| 4.25 | 0.53 | 2.68 | 2.11 | 3.49 | 0 | 0 | 0 | 2.01 | 0 | 0 |
| 4.35 | 0.73 | 1.84 | 1.33 | 1.02 | 0.06 | 0 | 0 | 3.31 | 0 | 0 |
| 4.45 | 1.11 | 1.28 | 0.65 | 0.45 | 0.32 | 0 | 0.04 | 3.55 | 0 | 0 |
| 4.55 | 1.56 | 1.10 | 0.20 | 0.89 | 1.38 | 0 | 0.83 | 3.01 | 0 | 0.38 |
| 4.65 | 1.94 | 1.22 | 0.05 | 0.81 | 3.14 | 0 | 2.94 | 4.55 | 0 | 4.02 |
| 4.75 | 1.77 | 1.29 | 0.17 | 0.39 | 3.31 | 0 | 2.72 | 4.51 | 0 | 7.23 |
| 4.85 | 1.29 | 1.32 | 0.51 | 0.31 | 1.95 | 0 | 0.67 | 0.92 | 0 | 2.54 |
| 4.95 | 1.05 | 1.07 | 0.96 | 0.70 | 0.77 | 0 | 0.04 | 0.03 | 0 | 0.05 |
| 5.05 | 1.01 | 0.66 | 1.49 | 0.98 | 0.62 | 0.01 | 0.14 | 0.10 | 0.01 | 0.64 |
| 5.15 | 1.07 | 0.42 | 1.42 | 0.99 | 0.94 | 0.14 | 0.62 | 1.19 | 0.29 | 3.01 |
| 5.25 | 1.13 | 0.29 | 1.35 | 0.78 | 1.27 | 0.87 | 1.30 | 2.01 | 1.60 | 2.16 |
| 5.35 | 1.00 | 0.32 | 1.69 | 0.31 | 0.83 | 1.99 | 0.87 | 0.56 | 1.59 | 0.13 |
| 5.45 | 0.79 | 0.61 | 2.21 | 0.38 | 0.57 | 2.70 | 1.55 | 0.02 | 0.68 | 0 |
| 5.55 | 0.60 | 0.94 | 2.09 | 1.04 | 0.80 | 2.56 | 3.68 | 0 | 1.60 | 0 |
| 5.65 | 0.59 | 0.89 | 1.25 | 1.25 | 1.99 | 2.12 | 4.96 | 0 | 2.93 | 0 |
| 5.75 | 0.73 | 0.65 | 0.62 | 0.69 | 2.79 | 1.88 | 4.43 | 0 | 2.94 | 0 |
| 5.85 | 0.84 | 0.67 | 0.20 | 0.79 | 2.30 | 1.24 | 3.21 | 0 | 1.53 | 0 |
| 5.95 | 1.11 | 0.93 | 0.03 | 1.04 | 1.43 | 0.93 | 2.27 | 0 | 0.74 | 0 |

At 700 K:

| r (Å) | O–O | O–Mg | O–P | O–Sb | Mg–Mg | Mg–P | Mg–Sb | P–P | P–Sb | Sb–Sb |
| --- | --- | --- | --- | --- | --- | --- | --- | --- | --- | --- |
| 1.35 | 0 | 0 | 0.03 | 0 | 0 | 0 | 0 | 0 | 0 | 0 |
| 1.45 | 0 | 0 | 7.37 | 0 | 0 | 0 | 0 | 0 | 0 | 0 |
| 1.55 | 0 | 0 | 10.97 | 0 | 0 | 0 | 0 | 0 | 0 | 0 |
| 1.65 | 0 | 0 | 4.28 | 0 | 0 | 0 | 0 | 0 | 0 | 0 |
| 1.75 | 0 | 0.17 | 0.23 | 0.04 | 0 | 0 | 0 | 0 | 0 | 0 |
| 1.85 | 0 | 1.66 | 0 | 2.84 | 0 | 0 | 0 | 0 | 0 | 0 |
| 1.95 | 0 | 4.00 | 0 | 10.57 | 0 | 0 | 0 | 0 | 0 | 0 |
| 2.05 | 0 | 3.97 | 0 | 6.28 | 0 | 0 | 0 | 0 | 0 | 0 |
| 2.15 | 0 | 2.94 | 0 | 0.99 | 0 | 0 | 0 | 0 | 0 | 0 |
| 2.25 | 0.03 | 1.89 | 0 | 0.09 | 0 | 0 | 0 | 0 | 0 | 0 |
| 2.35 | 0.49 | 1.26 | 0 | 0.01 | 0 | 0 | 0 | 0 | 0 | 0 |
| 2.45 | 2.50 | 0.87 | 0 | 0 | 0 | 0 | 0 | 0 | 0 | 0 |
| 2.55 | 3.38 | 0.55 | 0 | 0 | 0 | 0 | 0 | 0 | 0 | 0 |
| 2.65 | 2.10 | 0.33 | 0 | 0 | 0 | 0 | 0 | 0 | 0 | 0 |
| 2.75 | 2.03 | 0.19 | 0 | 0 | 0.03 | 0 | 0 | 0 | 0 | 0 |
| 2.85 | 2.04 | 0.13 | 0 | 0.01 | 0.30 | 0.10 | 0 | 0 | 0 | 0 |
| 2.95 | 1.86 | 0.17 | 0.02 | 0.07 | 1.34 | 0.87 | 0.02 | 0 | 0.06 | 0 |
| 3.05 | 1.39 | 0.36 | 0.19 | 0.27 | 2.21 | 3.15 | 0.20 | 0 | 1.35 | 0 |
| 3.15 | 0.99 | 0.64 | 0.80 | 0.85 | 2.54 | 6.53 | 1.01 | 0 | 7.54 | 0 |
| 3.25 | 0.64 | 1.07 | 1.74 | 1.56 | 1.32 | 7.13 | 2.45 | 0 | 13.28 | 0 |
| 3.35 | 0.46 | 1.33 | 2.03 | 1.80 | 0.49 | 5.22 | 3.48 | 0 | 7.24 | 0 |
| 3.45 | 0.37 | 1.31 | 1.82 | 1.48 | 0.13 | 3.11 | 3.24 | 0.01 | 1.29 | 0 |
| 3.55 | 0.36 | 1.00 | 1.44 | 0.80 | 0.03 | 1.96 | 2.06 | 0.03 | 0.10 | 0 |
| 3.65 | 0.42 | 0.67 | 1.16 | 0.31 | 0.01 | 1.15 | 1.01 | 0.17 | 0 | 0 |
| 3.75 | 0.50 | 0.38 | 0.88 | 0.08 | 0 | 0.52 | 0.48 | 0.56 | 0 | 0 |
| 3.85 | 0.74 | 0.33 | 0.71 | 0.09 | 0 | 0.24 | 0.08 | 0.98 | 0 | 0 |
| 3.95 | 0.91 | 0.57 | 0.99 | 0.44 | 0 | 0.09 | 0.01 | 1.05 | 0 | 0 |
| 4.05 | 0.84 | 1.08 | 1.55 | 1.64 | 0.02 | 0.01 | 0.01 | 0.76 | 0 | 0 |
| 4.15 | 0.73 | 1.80 | 2.08 | 3.21 | 0.01 | 0.01 | 0 | 1.02 | 0 | 0 |
| 4.25 | 0.69 | 2.11 | 1.98 | 3.22 | 0.10 | 0 | 0.01 | 1.74 | 0 | 0 |
| 4.35 | 0.82 | 1.92 | 1.43 | 1.78 | 0.34 | 0 | 0.05 | 2.84 | 0 | 0 |
| 4.45 | 1.12 | 1.43 | 0.81 | 0.86 | 0.66 | 0 | 0.39 | 3.40 | 0 | 0.16 |
| 4.55 | 1.48 | 1.15 | 0.43 | 0.66 | 1.62 | 0 | 1.09 | 3.60 | 0 | 0.94 |
| 4.65 | 1.70 | 1.14 | 0.26 | 0.65 | 2.17 | 0 | 1.83 | 4.27 | 0 | 3.16 |
| 4.75 | 1.66 | 1.17 | 0.29 | 0.52 | 2.22 | 0 | 2.00 | 4.01 | 0 | 5.35 |
| 4.85 | 1.41 | 1.19 | 0.50 | 0.42 | 2.11 | 0.01 | 1.41 | 2.06 | 0 | 3.87 |
| 4.95 | 1.15 | 1.03 | 0.88 | 0.46 | 1.53 | 0.01 | 0.51 | 0.53 | 0 | 1.05 |
| 5.05 | 1.07 | 0.85 | 1.22 | 0.62 | 1.02 | 0.08 | 0.34 | 0.30 | 0.07 | 0.97 |
| 5.15 | 1.10 | 0.67 | 1.35 | 0.79 | 0.99 | 0.26 | 0.71 | 1.01 | 0.38 | 1.89 |
| 5.25 | 1.08 | 0.56 | 1.36 | 0.85 | 0.85 | 0.75 | 0.89 | 1.55 | 1.04 | 2.03 |
| 5.35 | 0.95 | 0.55 | 1.57 | 0.78 | 0.79 | 1.51 | 1.25 | 0.89 | 1.33 | 0.97 |
| 5.45 | 0.77 | 0.65 | 1.89 | 0.76 | 0.86 | 2.02 | 1.92 | 0.21 | 1.09 | 0.07 |
| 5.55 | 0.66 | 0.73 | 1.92 | 0.94 | 1.09 | 2.25 | 2.78 | 0.01 | 1.21 | 0 |
| 5.65 | 0.63 | 0.73 | 1.50 | 1.00 | 1.60 | 2.18 | 3.92 | 0 | 1.79 | 0 |
| 5.75 | 0.72 | 0.72 | 0.92 | 0.85 | 1.89 | 1.88 | 4.06 | 0 | 2.41 | 0 |
| 5.85 | 0.87 | 0.77 | 0.44 | 0.78 | 2.08 | 1.64 | 3.46 | 0 | 2.19 | 0 |
| 5.95 | 1.04 | 0.93 | 0.20 | 0.84 | 1.86 | 1.63 | 3.06 | 0.01 | 1.95 | 0 |

At 1125 K:

| r (Å) | O–O | O–Mg | O–P | O–Sb | Mg–Mg | Mg–P | Mg–Sb | P–P | P–Sb | Sb–Sb |
| --- | --- | --- | --- | --- | --- | --- | --- | --- | --- | --- |
| 1.35 | 0 | 0 | 0.14 | 0 | 0 | 0 | 0 | 0 | 0 | 0 |
| 1.45 | 0 | 0 | 7.31 | 0 | 0 | 0 | 0 | 0 | 0 | 0 |
| 1.55 | 0 | 0 | 10.99 | 0 | 0 | 0 | 0 | 0 | 0 | 0 |
| 1.65 | 0 | 0 | 4.36 | 0 | 0 | 0 | 0 | 0 | 0 | 0 |
| 1.75 | 0 | 0.32 | 0.58 | 0.09 | 0 | 0 | 0 | 0 | 0 | 0 |
| 1.85 | 0 | 2.04 | 0.04 | 3.40 | 0 | 0 | 0 | 0 | 0 | 0 |
| 1.95 | 0 | 3.63 | 0 | 9.48 | 0 | 0 | 0 | 0 | 0 | 0 |
| 2.05 | 0 | 3.51 | 0 | 5.95 | 0 | 0 | 0 | 0 | 0 | 0 |
| 2.15 | 0.01 | 2.53 | 0 | 1.85 | 0 | 0 | 0 | 0 | 0 | 0 |
| 2.25 | 0.09 | 1.77 | 0 | 0.36 | 0 | 0 | 0 | 0 | 0 | 0 |
| 2.35 | 0.81 | 1.33 | 0 | 0.07 | 0 | 0 | 0 | 0 | 0 | 0 |
| 2.45 | 2.39 | 0.93 | 0 | 0.01 | 0 | 0 | 0 | 0 | 0 | 0 |
| 2.55 | 3.07 | 0.66 | 0 | 0 | 0 | 0 | 0 | 0 | 0 | 0 |
| 2.65 | 2.32 | 0.52 | 0 | 0 | 0.03 | 0.02 | 0 | 0 | 0 | 0 |
| 2.75 | 1.93 | 0.38 | 0 | 0.01 | 0.10 | 0.09 | 0 | 0 | 0 | 0 |
| 2.85 | 1.86 | 0.33 | 0.01 | 0.03 | 0.46 | 0.39 | 0 | 0 | 0.02 | 0 |
| 2.95 | 1.66 | 0.33 | 0.08 | 0.13 | 1.12 | 1.23 | 0.01 | 0 | 0.15 | 0 |
| 3.05 | 1.35 | 0.46 | 0.29 | 0.37 | 1.76 | 3.34 | 0.27 | 0 | 2.00 | 0 |
| 3.15 | 1.01 | 0.68 | 0.78 | 0.82 | 1.64 | 5.33 | 0.83 | 0 | 6.86 | 0 |
| 3.25 | 0.75 | 0.89 | 1.42 | 1.32 | 1.59 | 6.19 | 1.52 | 0 | 11.59 | 0 |
| 3.35 | 0.53 | 1.00 | 1.80 | 1.62 | 1.01 | 4.70 | 2.33 | 0 | 7.69 | 0 |
| 3.45 | 0.40 | 1.09 | 1.67 | 1.34 | 0.44 | 3.30 | 2.66 | 0.02 | 2.72 | 0 |
| 3.55 | 0.39 | 0.94 | 1.46 | 0.90 | 0.16 | 2.10 | 2.45 | 0.08 | 0.37 | 0 |
| 3.65 | 0.44 | 0.78 | 1.19 | 0.52 | 0.07 | 1.43 | 1.64 | 0.21 | 0.06 | 0 |
| 3.75 | 0.57 | 0.62 | 0.97 | 0.21 | 0.04 | 0.98 | 1.15 | 0.46 | 0 | 0 |
| 3.85 | 0.72 | 0.56 | 0.87 | 0.26 | 0 | 0.66 | 0.58 | 0.78 | 0 | 0 |
| 3.95 | 0.83 | 0.74 | 1.00 | 0.64 | 0.04 | 0.35 | 0.19 | 0.94 | 0 | 0 |
| 4.05 | 0.82 | 1.12 | 1.39 | 1.55 | 0.11 | 0.15 | 0.10 | 0.79 | 0 | 0 |
| 4.15 | 0.79 | 1.52 | 1.83 | 2.65 | 0.19 | 0.04 | 0.03 | 0.86 | 0 | 0 |
| 4.25 | 0.78 | 1.80 | 1.84 | 2.79 | 0.26 | 0.04 | 0.01 | 1.37 | 0 | 0 |
| 4.35 | 0.90 | 1.75 | 1.52 | 2.13 | 0.57 | 0.01 | 0.14 | 2.37 | 0 | 0.02 |
| 4.45 | 1.13 | 1.46 | 1.07 | 1.22 | 0.90 | 0 | 0.53 | 3.17 | 0 | 0.29 |
| 4.55 | 1.37 | 1.24 | 0.69 | 0.74 | 1.38 | 0 | 0.89 | 3.63 | 0 | 1.11 |
| 4.65 | 1.58 | 1.14 | 0.48 | 0.58 | 1.59 | 0 | 1.61 | 4.18 | 0 | 2.63 |
| 4.75 | 1.58 | 1.06 | 0.44 | 0.50 | 1.74 | 0 | 1.71 | 4.14 | 0 | 4.47 |
| 4.85 | 1.45 | 1.09 | 0.55 | 0.42 | 1.82 | 0.01 | 1.40 | 2.66 | 0 | 3.80 |
| 4.95 | 1.27 | 0.99 | 0.82 | 0.37 | 1.68 | 0.04 | 0.97 | 1.26 | 0.02 | 2.04 |
| 5.05 | 1.15 | 0.90 | 1.08 | 0.43 | 1.44 | 0.12 | 0.64 | 0.71 | 0.11 | 1.49 |
| 5.15 | 1.08 | 0.85 | 1.28 | 0.58 | 0.92 | 0.34 | 0.66 | 0.96 | 0.30 | 1.58 |
| 5.25 | 1.05 | 0.77 | 1.31 | 0.75 | 0.91 | 0.66 | 0.93 | 1.24 | 0.83 | 2.07 |
| 5.35 | 0.93 | 0.73 | 1.45 | 0.89 | 0.94 | 1.10 | 1.43 | 0.96 | 1.12 | 0.95 |
| 5.45 | 0.78 | 0.74 | 1.61 | 0.96 | 0.93 | 1.51 | 1.88 | 0.41 | 1.16 | 0.30 |
| 5.55 | 0.68 | 0.73 | 1.72 | 1.07 | 1.20 | 1.89 | 2.51 | 0.09 | 1.04 | 0.10 |
| 5.65 | 0.66 | 0.73 | 1.53 | 0.99 | 1.40 | 1.91 | 3.10 | 0.02 | 1.13 | 0.01 |
| 5.75 | 0.70 | 0.75 | 1.15 | 0.94 | 1.53 | 1.94 | 3.30 | 0 | 1.54 | 0 |
| 5.85 | 0.84 | 0.78 | 0.73 | 0.85 | 1.68 | 1.93 | 3.57 | 0 | 1.99 | 0 |
| 5.95 | 0.98 | 0.88 | 0.44 | 0.90 | 1.78 | 1.86 | 3.04 | 0.02 | 2.37 | 0 |

At 1550 K:

| r (Å) | O–O | O–Mg | O–P | O–Sb | Mg–Mg | Mg–P | Mg–Sb | P–P | P–Sb | Sb–Sb |
| --- | --- | --- | --- | --- | --- | --- | --- | --- | --- | --- |
| 1.35 | 0 | 0 | 0.22 | 0 | 0 | 0 | 0 | 0 | 0 | 0 |
| 1.45 | 0 | 0 | 7.42 | 0 | 0 | 0 | 0 | 0 | 0 | 0 |
| 1.55 | 0 | 0 | 13.18 | 0 | 0 | 0 | 0 | 0 | 0 | 0 |
| 1.65 | 0 | 0.04 | 4.41 | 0.01 | 0 | 0 | 0 | 0 | 0 | 0 |
| 1.75 | 0 | 0.69 | 0.63 | 0.57 | 0 | 0 | 0 | 0 | 0 | 0 |
| 1.85 | 0 | 2.41 | 0.05 | 5.53 | 0 | 0 | 0 | 0 | 0 | 0 |
| 1.95 | 0 | 3.82 | 0 | 9.81 | 0 | 0 | 0 | 0 | 0 | 0 |
| 2.05 | 0 | 3.48 | 0 | 5.77 | 0 | 0 | 0 | 0 | 0 | 0 |
| 2.15 | 0.04 | 2.56 | 0 | 1.66 | 0 | 0 | 0 | 0 | 0 | 0 |
| 2.25 | 0.31 | 1.61 | 0 | 0.42 | 0 | 0 | 0 | 0 | 0 | 0 |
| 2.35 | 1.29 | 1.00 | 0 | 0.08 | 0 | 0 | 0 | 0 | 0 | 0 |
| 2.45 | 2.62 | 0.70 | 0 | 0.02 | 0 | 0.01 | 0 | 0 | 0 | 0 |
| 2.55 | 2.95 | 0.46 | 0 | 0.01 | 0.07 | 0.08 | 0 | 0 | 0 | 0 |
| 2.65 | 2.28 | 0.46 | 0.01 | 0.01 | 0.18 | 0.21 | 0 | 0 | 0 | 0 |
| 2.75 | 1.63 | 0.40 | 0.03 | 0.01 | 0.69 | 0.54 | 0 | 0 | 0 | 0 |
| 2.85 | 1.31 | 0.44 | 0.05 | 0.02 | 1.10 | 1.06 | 0 | 0 | 0 | 0 |
| 2.95 | 1.19 | 0.43 | 0.14 | 0.04 | 1.12 | 1.77 | 0.03 | 0 | 0.17 | 0 |
| 3.05 | 1.05 | 0.46 | 0.30 | 0.20 | 1.38 | 2.91 | 0.09 | 0 | 1.40 | 0 |
| 3.15 | 0.91 | 0.53 | 0.49 | 0.32 | 1.16 | 4.03 | 0.19 | 0 | 5.08 | 0 |
| 3.25 | 0.81 | 0.57 | 0.71 | 0.60 | 1.22 | 5.01 | 0.30 | 0 | 9.23 | 0 |
| 3.35 | 0.72 | 0.65 | 0.94 | 0.74 | 1.06 | 4.50 | 0.49 | 0 | 9.56 | 0 |
| 3.45 | 0.65 | 0.68 | 1.13 | 0.93 | 0.66 | 3.22 | 0.67 | 0 | 5.70 | 0 |
| 3.55 | 0.64 | 0.82 | 1.13 | 1.11 | 0.76 | 1.81 | 0.62 | 0 | 2.04 | 0 |
| 3.65 | 0.63 | 0.96 | 1.22 | 1.04 | 0.57 | 1.10 | 0.96 | 0.06 | 0.48 | 0 |
| 3.75 | 0.65 | 1.02 | 1.36 | 1.06 | 0.67 | 0.73 | 0.73 | 0.18 | 0.09 | 0 |
| 3.85 | 0.75 | 1.12 | 1.51 | 1.06 | 0.59 | 0.49 | 0.84 | 0.49 | 0.01 | 0 |
| 3.95 | 0.78 | 1.23 | 1.64 | 1.28 | 0.85 | 0.39 | 0.79 | 0.81 | 0 | 0 |
| 4.05 | 0.75 | 1.31 | 1.64 | 1.67 | 0.82 | 0.37 | 0.76 | 1.22 | 0 | 0 |
| 4.15 | 0.78 | 1.46 | 1.53 | 2.09 | 0.89 | 0.33 | 0.98 | 1.34 | 0 | 0 |
| 4.25 | 0.84 | 1.52 | 1.38 | 2.27 | 0.78 | 0.31 | 1.18 | 1.67 | 0 | 0 |
| 4.35 | 0.93 | 1.57 | 1.16 | 1.90 | 0.88 | 0.35 | 1.32 | 1.99 | 0 | 0.02 |
| 4.45 | 1.04 | 1.47 | 1.04 | 1.38 | 0.66 | 0.42 | 1.60 | 1.86 | 0 | 0.23 |
| 4.55 | 1.15 | 1.27 | 0.88 | 0.87 | 0.59 | 0.41 | 1.49 | 1.94 | 0 | 0.72 |
| 4.65 | 1.24 | 1.15 | 0.85 | 0.67 | 0.63 | 0.48 | 1.42 | 2.09 | 0 | 1.52 |
| 4.75 | 1.32 | 0.96 | 0.88 | 0.61 | 0.53 | 0.47 | 1.11 | 2.29 | 0 | 3.24 |
| 4.85 | 1.39 | 0.90 | 0.91 | 0.58 | 0.59 | 0.53 | 1.02 | 2.62 | 0 | 4.30 |
| 4.95 | 1.41 | 0.84 | 1.00 | 0.61 | 0.84 | 0.54 | 1.22 | 2.95 | 0.01 | 4.79 |
| 5.05 | 1.36 | 0.78 | 1.10 | 0.62 | 0.90 | 0.65 | 1.50 | 2.60 | 0.04 | 3.53 |
| 5.15 | 1.29 | 0.75 | 1.19 | 0.59 | 1.11 | 0.76 | 1.73 | 2.46 | 0.14 | 2.31 |
| 5.25 | 1.18 | 0.80 | 1.27 | 0.60 | 1.17 | 0.92 | 1.90 | 1.89 | 0.25 | 1.38 |
| 5.35 | 1.04 | 0.81 | 1.24 | 0.61 | 1.21 | 0.95 | 2.03 | 1.40 | 0.47 | 0.57 |
| 5.45 | 0.91 | 0.84 | 1.20 | 0.60 | 1.35 | 1.00 | 1.93 | 0.99 | 0.76 | 0.22 |
| 5.55 | 0.84 | 0.86 | 1.15 | 0.62 | 1.38 | 1.04 | 2.01 | 0.66 | 1.14 | 0 |
| 5.65 | 0.81 | 0.88 | 1.08 | 0.67 | 1.50 | 1.03 | 2.23 | 0.38 | 1.27 | 0 |
| 5.75 | 0.79 | 0.92 | 0.99 | 0.79 | 1.35 | 0.95 | 2.42 | 0.25 | 1.34 | 0 |
| 5.85 | 0.80 | 0.99 | 0.94 | 0.86 | 1.29 | 1.03 | 2.58 | 0.16 | 1.36 | 0 |
| 5.95 | 0.84 | 1.01 | 0.85 | 0.93 | 1.29 | 0.99 | 2.73 | 0.19 | 1.28 | 0 |

At 1950 K:

| r (Å) | O–O | O–Mg | O–P | O–Sb | Mg–Mg | Mg–P | Mg–Sb | P–P | P–Sb | Sb–Sb |
| --- | --- | --- | --- | --- | --- | --- | --- | --- | --- | --- |
| 1.35 | 0 | 0 | 0.35 | 0 | 0 | 0 | 0 | 0 | 0 | 0 |
| 1.45 | 0 | 0 | 7.67 | 0 | 0 | 0 | 0 | 0 | 0 | 0 |
| 1.55 | 0 | 0 | 12.24 | 0 | 0 | 0 | 0 | 0 | 0 | 0 |
| 1.65 | 0 | 0.11 | 4.93 | 0 | 0 | 0 | 0 | 0 | 0 | 0 |
| 1.75 | 0 | 0.95 | 0.92 | 0.76 | 0 | 0 | 0 | 0 | 0 | 0 |
| 1.85 | 0 | 2.58 | 0.14 | 5.40 | 0 | 0 | 0 | 0 | 0 | 0 |
| 1.95 | 0 | 3.41 | 0.01 | 9.05 | 0 | 0 | 0 | 0 | 0 | 0 |
| 2.05 | 0 | 3.07 | 0 | 5.81 | 0 | 0 | 0 | 0 | 0 | 0 |
| 2.15 | 0.09 | 2.21 | 0 | 1.98 | 0 | 0 | 0 | 0 | 0 | 0 |
| 2.25 | 0.44 | 1.65 | 0 | 0.73 | 0 | 0 | 0 | 0 | 0 | 0 |
| 2.35 | 1.40 | 1.02 | 0 | 0.21 | 0 | 0 | 0 | 0 | 0 | 0 |
| 2.45 | 2.48 | 0.78 | 0 | 0.07 | 0.02 | 0.05 | 0 | 0 | 0 | 0 |
| 2.55 | 2.75 | 0.56 | 0 | 0.02 | 0.09 | 0.13 | 0 | 0 | 0 | 0 |
| 2.65 | 2.27 | 0.51 | 0 | 0.01 | 0.15 | 0.32 | 0 | 0 | 0 | 0 |
| 2.75 | 1.64 | 0.46 | 0.02 | 0.02 | 0.40 | 0.65 | 0.02 | 0 | 0.01 | 0 |
| 2.85 | 1.31 | 0.52 | 0.07 | 0.03 | 0.67 | 1.32 | 0.01 | 0 | 0.04 | 0 |
| 2.95 | 1.11 | 0.45 | 0.16 | 0.10 | 0.94 | 1.87 | 0.05 | 0 | 0.26 | 0 |
| 3.05 | 1.01 | 0.52 | 0.32 | 0.17 | 1.27 | 3.12 | 0.08 | 0 | 1.58 | 0 |
| 3.15 | 0.91 | 0.50 | 0.46 | 0.31 | 1.07 | 3.83 | 0.14 | 0 | 4.57 | 0 |
| 3.25 | 0.81 | 0.66 | 0.69 | 0.57 | 1.08 | 4.44 | 0.23 | 0 | 7.98 | 0 |
| 3.35 | 0.74 | 0.68 | 0.82 | 0.72 | 0.96 | 3.88 | 0.43 | 0 | 9.25 | 0 |
| 3.45 | 0.68 | 0.81 | 1.00 | 0.86 | 0.89 | 2.99 | 0.72 | 0 | 6.12 | 0 |
| 3.55 | 0.66 | 0.85 | 1.14 | 1.00 | 1.06 | 1.91 | 0.51 | 0.03 | 2.98 | 0 |
| 3.65 | 0.67 | 0.89 | 1.28 | 1.03 | 0.83 | 1.25 | 0.64 | 0.08 | 0.93 | 0 |
| 3.75 | 0.74 | 1.00 | 1.44 | 1.04 | 0.82 | 0.85 | 0.62 | 0.19 | 0.24 | 0 |
| 3.85 | 0.79 | 1.11 | 1.45 | 1.18 | 0.85 | 0.63 | 0.87 | 0.33 | 0.04 | 0 |
| 3.95 | 0.80 | 1.22 | 1.58 | 1.38 | 0.95 | 0.52 | 0.81 | 0.73 | 0.02 | 0 |
| 4.05 | 0.81 | 1.34 | 1.62 | 1.73 | 0.73 | 0.44 | 0.83 | 0.97 | 0 | 0 |
| 4.15 | 0.82 | 1.43 | 1.55 | 1.94 | 0.95 | 0.43 | 1.00 | 1.28 | 0 | 0 |
| 4.25 | 0.84 | 1.46 | 1.37 | 2.13 | 0.80 | 0.41 | 1.21 | 1.72 | 0 | 0.03 |
| 4.35 | 0.92 | 1.51 | 1.17 | 1.93 | 0.68 | 0.38 | 1.43 | 1.83 | 0 | 0.10 |
| 4.45 | 1.01 | 1.35 | 1.08 | 1.44 | 0.65 | 0.37 | 1.22 | 2.01 | 0 | 0.33 |
| 4.55 | 1.09 | 1.22 | 0.94 | 0.99 | 0.55 | 0.43 | 1.54 | 2.16 | 0 | 0.80 |
| 4.65 | 1.18 | 1.09 | 0.89 | 0.73 | 0.59 | 0.45 | 1.44 | 2.12 | 0 | 1.79 |
| 4.75 | 1.27 | 0.96 | 0.85 | 0.60 | 0.67 | 0.44 | 1.38 | 2.28 | 0.01 | 3.07 |
| 4.85 | 1.32 | 0.92 | 0.92 | 0.60 | 0.72 | 0.51 | 1.35 | 2.49 | 0.02 | 4.26 |
| 4.95 | 1.36 | 0.85 | 0.98 | 0.59 | 0.92 | 0.61 | 1.58 | 2.78 | 0.03 | 4.34 |
| 5.05 | 1.35 | 0.87 | 1.12 | 0.60 | 0.97 | 0.71 | 1.49 | 2.62 | 0.08 | 3.69 |
| 5.15 | 1.28 | 0.79 | 1.19 | 0.59 | 1.00 | 0.77 | 1.57 | 2.35 | 0.16 | 2.46 |
| 5.25 | 1.18 | 0.85 | 1.21 | 0.63 | 1.12 | 0.81 | 1.80 | 2.03 | 0.30 | 1.20 |
| 5.35 | 1.07 | 0.84 | 1.20 | 0.64 | 1.19 | 0.92 | 1.91 | 1.54 | 0.44 | 0.83 |
| 5.45 | 0.96 | 0.84 | 1.18 | 0.64 | 1.31 | 0.96 | 1.99 | 1.15 | 0.67 | 0.27 |
| 5.55 | 0.89 | 0.86 | 1.13 | 0.62 | 1.50 | 1.02 | 1.91 | 0.68 | 1.00 | 0.06 |
| 5.65 | 0.84 | 0.94 | 1.09 | 0.65 | 1.46 | 0.97 | 2.05 | 0.48 | 1.14 | 0.03 |
| 5.75 | 0.83 | 0.95 | 1.00 | 0.69 | 1.28 | 0.98 | 2.31 | 0.33 | 1.29 | 0 |
| 5.85 | 0.83 | 0.99 | 0.96 | 0.77 | 1.21 | 0.92 | 2.57 | 0.28 | 1.24 | 0 |
| 5.95 | 0.86 | 1.00 | 0.91 | 0.87 | 1.19 | 0.95 | 2.52 | 0.28 | 1.30 | 0 |

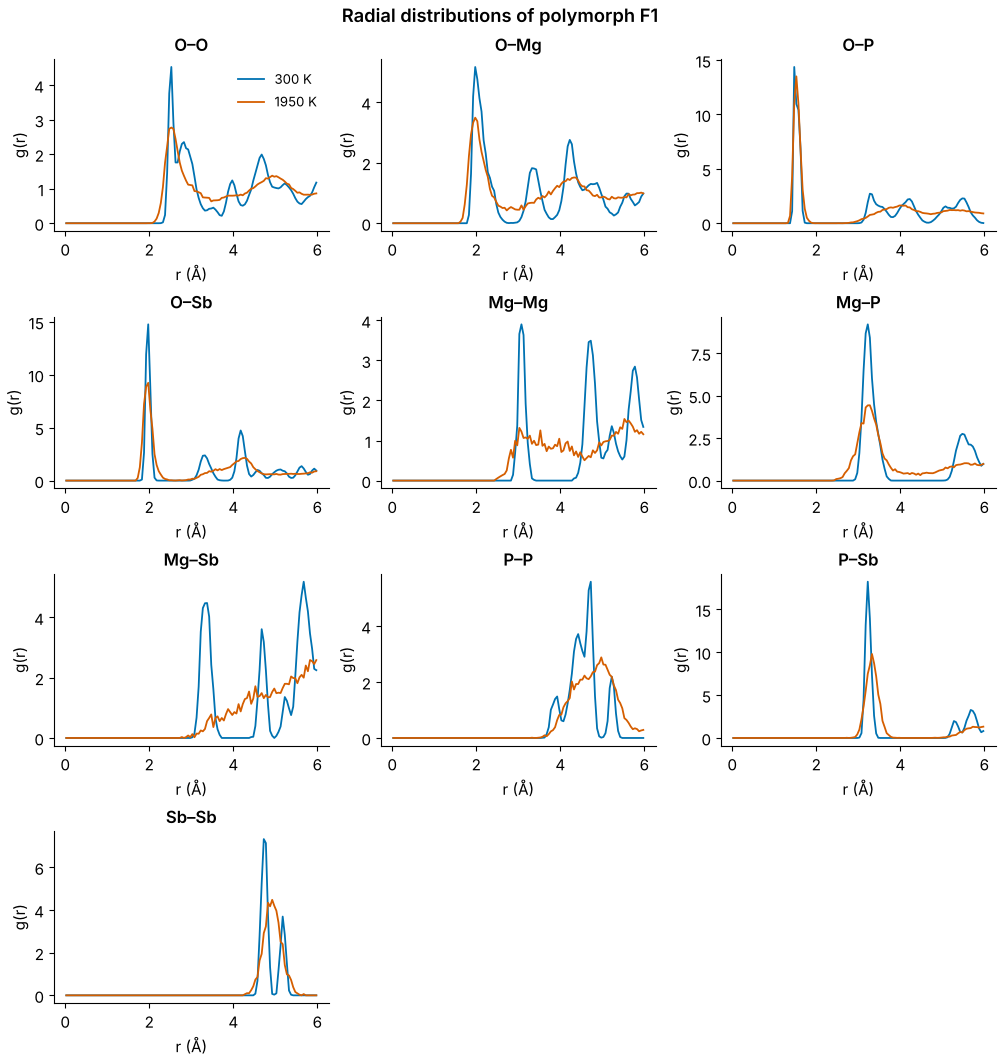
The radial distribution of each pair of elements in polymorph F1, at 300 and 1950 K.

The number of neighbours is the integral of 4πr²ρ g(r) out to the minimum after the first peak, on the finer steps. A peak under 0.8 doesn't count, and a pair is left out unless g(r), smoothed, then falls to under 1 and under 0.6 of the peak within the range gathered.

| T (K) | Pair | Peak (Å) | Height | Minimum (Å) | Of the second round the first | Of the first round the second |
| --- | --- | --- | --- | --- | --- | --- |
| 300 | O–O | 2.53 | 4.5 | 3.70 | 11.42 | 11.42 |
| 700 | O–O | 2.53 | 3.6 | 3.55 | 10.59 | 10.59 |
| 1125 | O–O | 2.53 | 3.2 | 3.55 | 10.26 | 10.26 |
| 1550 | O–O | 2.53 | 3.0 | 3.65 | 9.62 | 9.62 |
| 1950 | O–O | 2.53 | 2.8 | 3.60 | 9.14 | 9.14 |
| 300 | O–Mg | 1.98 | 5.2 | 2.85 | 1.00 | 6.00 |
| 700 | O–Mg | 2.02 | 4.3 | 2.90 | 1.00 | 6.03 |
| 1125 | O–Mg | 1.98 | 3.9 | 2.90 | 1.00 | 5.99 |
| 1550 | O–Mg | 1.98 | 3.9 | 2.80 | 0.85 | 5.09 |
| 1950 | O–Mg | 1.98 | 3.5 | 3.00 | 0.91 | 5.44 |
| 300 | O–P | 1.48 | 14.4 | 1.90 | 1.00 | 4.00 |
| 700 | O–P | 1.53 | 12.3 | 2.05 | 1.00 | 4.00 |
| 1125 | O–P | 1.53 | 12.4 | 2.10 | 1.00 | 4.00 |
| 1550 | O–P | 1.53 | 14.5 | 2.25 | 1.00 | 4.00 |
| 1950 | O–P | 1.53 | 13.5 | 2.20 | 1.00 | 4.00 |
| 300 | O–Sb | 1.98 | 14.8 | 2.35 | 0.50 | 6.00 |
| 700 | O–Sb | 1.98 | 11.4 | 2.50 | 0.50 | 6.00 |
| 1125 | O–Sb | 1.98 | 10.1 | 2.60 | 0.50 | 6.00 |
| 1550 | O–Sb | 1.93 | 10.2 | 2.65 | 0.50 | 6.00 |
| 1950 | O–Sb | 1.98 | 9.2 | 2.65 | 0.50 | 5.99 |
| 300 | Mg–Mg | 3.08 | 3.9 | 3.55 | 1.00 | 1.00 |
| 700 | Mg–Mg | 3.12 | 2.9 | 3.80 | 1.00 | 1.00 |
| 1125 | Mg–Mg | 3.08 | 2.1 | 3.90 | 1.00 | 1.00 |
| 1550 | Mg–Mg | 3.03 | 1.4 | 4.75 | 2.53 | 2.53 |
| 1950 | Mg–Mg | 3.03 | 1.3 | 4.65 | 2.36 | 2.36 |
| 300 | Mg–P | 3.23 | 9.2 | 3.95 | 6.00 | 4.00 |
| 700 | Mg–P | 3.23 | 7.4 | 4.40 | 6.00 | 4.00 |
| 1125 | Mg–P | 3.28 | 6.2 | 4.70 | 6.00 | 4.00 |
| 1550 | Mg–P | 3.28 | 5.3 | 4.25 | 5.09 | 3.39 |
| 1950 | Mg–P | 3.28 | 4.4 | 4.45 | 5.27 | 3.52 |
| 300 | Mg–Sb | 3.38 | 4.5 | 3.85 | 1.00 | 2.00 |
| 700 | Mg–Sb | 3.38 | 3.9 | 4.20 | 1.00 | 2.00 |
| 1125 | Mg–Sb | 3.48 | 2.7 | 4.25 | 1.00 | 2.00 |
| 700 | P–P | 4.67 | 4.4 | 5.05 | 10.04 | 10.04 |
| 1125 | P–P | 4.73 | 4.5 | 5.85 | 12.00 | 12.00 |
| 300 | P–Sb | 3.23 | 18.2 | 3.65 | 2.00 | 6.00 |
| 700 | P–Sb | 3.23 | 13.6 | 3.75 | 2.00 | 6.00 |
| 1125 | P–Sb | 3.28 | 11.7 | 4.00 | 2.00 | 6.00 |
| 1550 | P–Sb | 3.33 | 10.3 | 4.05 | 2.00 | 6.00 |
| 1950 | P–Sb | 3.33 | 9.8 | 4.15 | 2.00 | 6.00 |
| 300 | Sb–Sb | 4.73 | 7.3 | 5.00 | 2.00 | 2.00 |
| 1125 | Sb–Sb | 4.83 | 4.7 | 5.80 | 3.00 | 3.00 |
| 1550 | Sb–Sb | 4.93 | 5.0 | 5.65 | 3.00 | 3.00 |
| 1950 | Sb–Sb | 4.93 | 4.5 | 5.85 | 3.00 | 3.00 |

### Vibrational spectra

Each element's spectrum is the power of the Fourier transform of its velocities, in overlapping windows of 4 ps, with the frequencies corrected for the time step. For comparison the 864 harmonic modes of the same box were found at 0 K by finite displacements, up to 39.6 THz, and none is imaginary beyond 0.3i THz. The difference between the two is from expansion and anharmonic motion.

The spectrum of O in 1/THz, smoothed by a Gaussian of σ = 0.45 THz, up to 45.4 THz and without the empty rows:

| THz | Harmonic | 300 K | 700 K | 1125 K | 1550 K | 1950 K |
| --- | --- | --- | --- | --- | --- | --- |
| 0.38 | 0.001 | 0.000 | 0.000 | 0.000 | 0.002 | 0.003 |
| 1.12 | 0.000 | 0.000 | 0.001 | 0.001 | 0.008 | 0.013 |
| 1.88 | 0.002 | 0.003 | 0.005 | 0.008 | 0.022 | 0.029 |
| 2.62 | 0.012 | 0.014 | 0.014 | 0.018 | 0.035 | 0.038 |
| 3.38 | 0.017 | 0.019 | 0.020 | 0.024 | 0.044 | 0.045 |
| 4.12 | 0.023 | 0.026 | 0.033 | 0.038 | 0.052 | 0.051 |
| 4.88 | 0.044 | 0.045 | 0.053 | 0.052 | 0.056 | 0.055 |
| 5.62 | 0.054 | 0.051 | 0.058 | 0.056 | 0.056 | 0.056 |
| 6.38 | 0.049 | 0.049 | 0.052 | 0.055 | 0.053 | 0.053 |
| 7.12 | 0.055 | 0.058 | 0.056 | 0.058 | 0.050 | 0.048 |
| 7.88 | 0.058 | 0.061 | 0.059 | 0.058 | 0.044 | 0.044 |
| 8.62 | 0.058 | 0.059 | 0.059 | 0.055 | 0.040 | 0.040 |
| 9.38 | 0.059 | 0.058 | 0.053 | 0.048 | 0.038 | 0.037 |
| 10.12 | 0.050 | 0.049 | 0.044 | 0.042 | 0.037 | 0.036 |
| 10.88 | 0.041 | 0.039 | 0.040 | 0.036 | 0.038 | 0.038 |
| 11.62 | 0.032 | 0.030 | 0.031 | 0.030 | 0.040 | 0.041 |
| 12.38 | 0.025 | 0.024 | 0.028 | 0.032 | 0.045 | 0.046 |
| 13.12 | 0.027 | 0.035 | 0.040 | 0.041 | 0.046 | 0.045 |
| 13.88 | 0.052 | 0.050 | 0.048 | 0.042 | 0.039 | 0.037 |
| 14.62 | 0.044 | 0.041 | 0.042 | 0.040 | 0.031 | 0.030 |
| 15.38 | 0.044 | 0.045 | 0.045 | 0.046 | 0.031 | 0.032 |
| 16.12 | 0.061 | 0.061 | 0.051 | 0.053 | 0.038 | 0.037 |
| 16.88 | 0.049 | 0.051 | 0.045 | 0.045 | 0.039 | 0.038 |
| 17.62 | 0.043 | 0.044 | 0.038 | 0.036 | 0.033 | 0.033 |
| 18.38 | 0.027 | 0.026 | 0.021 | 0.022 | 0.025 | 0.027 |
| 19.12 | 0.007 | 0.013 | 0.019 | 0.024 | 0.023 | 0.023 |
| 19.88 | 0.024 | 0.027 | 0.029 | 0.026 | 0.019 | 0.016 |
| 20.62 | 0.034 | 0.030 | 0.022 | 0.017 | 0.011 | 0.010 |
| 21.38 | 0.016 | 0.012 | 0.009 | 0.008 | 0.007 | 0.007 |
| 22.12 | 0.001 | 0.003 | 0.004 | 0.005 | 0.005 | 0.006 |
| 22.88 | 0.000 | 0.002 | 0.004 | 0.006 | 0.004 | 0.005 |
| 23.62 | 0.001 | 0.004 | 0.008 | 0.009 | 0.004 | 0.006 |
| 24.38 | 0.009 | 0.012 | 0.012 | 0.012 | 0.006 | 0.007 |
| 25.12 | 0.014 | 0.015 | 0.014 | 0.014 | 0.008 | 0.010 |
| 25.88 | 0.015 | 0.015 | 0.016 | 0.015 | 0.011 | 0.012 |
| 26.62 | 0.017 | 0.017 | 0.017 | 0.017 | 0.013 | 0.013 |
| 27.38 | 0.022 | 0.021 | 0.018 | 0.017 | 0.015 | 0.015 |
| 28.12 | 0.021 | 0.018 | 0.015 | 0.015 | 0.017 | 0.018 |
| 28.88 | 0.012 | 0.011 | 0.013 | 0.015 | 0.020 | 0.020 |
| 29.62 | 0.012 | 0.015 | 0.020 | 0.019 | 0.023 | 0.022 |
| 30.38 | 0.025 | 0.021 | 0.019 | 0.017 | 0.025 | 0.025 |
| 31.12 | 0.019 | 0.016 | 0.013 | 0.014 | 0.027 | 0.025 |
| 31.88 | 0.010 | 0.010 | 0.012 | 0.017 | 0.024 | 0.021 |
| 32.62 | 0.015 | 0.019 | 0.020 | 0.019 | 0.019 | 0.018 |
| 33.38 | 0.020 | 0.021 | 0.020 | 0.017 | 0.016 | 0.015 |
| 34.12 | 0.020 | 0.017 | 0.015 | 0.014 | 0.015 | 0.015 |
| 34.88 | 0.017 | 0.012 | 0.010 | 0.009 | 0.016 | 0.015 |
| 35.62 | 0.006 | 0.004 | 0.005 | 0.009 | 0.017 | 0.014 |
| 36.38 | 0.001 | 0.004 | 0.012 | 0.016 | 0.015 | 0.011 |
| 37.12 | 0.011 | 0.016 | 0.019 | 0.014 | 0.010 | 0.008 |
| 37.88 | 0.023 | 0.017 | 0.014 | 0.011 | 0.006 | 0.005 |
| 38.62 | 0.014 | 0.011 | 0.010 | 0.007 | 0.003 | 0.003 |
| 39.38 | 0.013 | 0.008 | 0.004 | 0.003 | 0.002 | 0.002 |
| 40.12 | 0.003 | 0.002 | 0.001 | 0.001 | 0.001 | 0.002 |
| 40.88 | 0.000 | 0.000 | 0.001 | 0.001 | 0.001 | 0.001 |
| 41.62 | 0.000 | 0.000 | 0.000 | 0.001 | 0.001 | 0.001 |
| 42.38 | 0.000 | 0.000 | 0.000 | 0.000 | 0.001 | 0.001 |
| 43.12 | 0.000 | 0.000 | 0.000 | 0.000 | 0.001 | 0.001 |
| 43.88 | 0.000 | 0.000 | 0.000 | 0.000 | 0.001 | 0.001 |
| 44.62 | 0.000 | 0.000 | 0.000 | 0.000 | 0.000 | 0.001 |

The spectrum of Mg in 1/THz, smoothed by a Gaussian of σ = 0.45 THz, up to 45.4 THz and without the empty rows:

| THz | Harmonic | 300 K | 700 K | 1125 K | 1550 K | 1950 K |
| --- | --- | --- | --- | --- | --- | --- |
| 0.38 | 0.002 | 0.000 | 0.000 | 0.001 | 0.007 | 0.008 |
| 1.12 | 0.000 | 0.001 | 0.002 | 0.005 | 0.021 | 0.028 |
| 1.88 | 0.003 | 0.005 | 0.011 | 0.025 | 0.041 | 0.055 |
| 2.62 | 0.019 | 0.026 | 0.041 | 0.066 | 0.063 | 0.074 |
| 3.38 | 0.047 | 0.060 | 0.076 | 0.091 | 0.077 | 0.084 |
| 4.12 | 0.089 | 0.098 | 0.099 | 0.109 | 0.085 | 0.090 |
| 4.88 | 0.110 | 0.113 | 0.112 | 0.109 | 0.088 | 0.092 |
| 5.62 | 0.101 | 0.103 | 0.109 | 0.105 | 0.089 | 0.088 |
| 6.38 | 0.095 | 0.095 | 0.099 | 0.092 | 0.087 | 0.081 |
| 7.12 | 0.115 | 0.104 | 0.089 | 0.081 | 0.084 | 0.079 |
| 7.88 | 0.098 | 0.087 | 0.081 | 0.076 | 0.079 | 0.076 |
| 8.62 | 0.081 | 0.078 | 0.072 | 0.067 | 0.076 | 0.073 |
| 9.38 | 0.074 | 0.078 | 0.074 | 0.061 | 0.074 | 0.072 |
| 10.12 | 0.083 | 0.076 | 0.065 | 0.056 | 0.071 | 0.067 |
| 10.88 | 0.062 | 0.054 | 0.057 | 0.055 | 0.068 | 0.061 |
| 11.62 | 0.041 | 0.044 | 0.053 | 0.052 | 0.057 | 0.050 |
| 12.38 | 0.043 | 0.045 | 0.048 | 0.046 | 0.043 | 0.039 |
| 13.12 | 0.050 | 0.052 | 0.043 | 0.039 | 0.034 | 0.032 |
| 13.88 | 0.037 | 0.039 | 0.039 | 0.033 | 0.026 | 0.024 |
| 14.62 | 0.033 | 0.032 | 0.031 | 0.027 | 0.021 | 0.019 |
| 15.38 | 0.035 | 0.031 | 0.024 | 0.024 | 0.017 | 0.017 |
| 16.12 | 0.034 | 0.030 | 0.022 | 0.022 | 0.018 | 0.017 |
| 16.88 | 0.024 | 0.021 | 0.017 | 0.017 | 0.020 | 0.019 |
| 17.62 | 0.015 | 0.014 | 0.013 | 0.013 | 0.018 | 0.017 |
| 18.38 | 0.009 | 0.008 | 0.008 | 0.009 | 0.014 | 0.013 |
| 19.12 | 0.002 | 0.004 | 0.006 | 0.008 | 0.010 | 0.011 |
| 19.88 | 0.006 | 0.008 | 0.009 | 0.009 | 0.009 | 0.009 |
| 20.62 | 0.011 | 0.010 | 0.008 | 0.008 | 0.006 | 0.006 |
| 21.38 | 0.005 | 0.005 | 0.005 | 0.005 | 0.005 | 0.005 |
| 22.12 | 0.000 | 0.002 | 0.003 | 0.003 | 0.003 | 0.004 |
| 22.88 | 0.000 | 0.001 | 0.002 | 0.002 | 0.003 | 0.003 |
| 23.62 | 0.000 | 0.001 | 0.001 | 0.002 | 0.002 | 0.003 |
| 24.38 | 0.000 | 0.001 | 0.001 | 0.002 | 0.002 | 0.002 |
| 25.12 | 0.000 | 0.001 | 0.001 | 0.002 | 0.001 | 0.002 |
| 25.88 | 0.001 | 0.001 | 0.001 | 0.002 | 0.001 | 0.002 |
| 26.62 | 0.001 | 0.001 | 0.001 | 0.002 | 0.001 | 0.001 |
| 27.38 | 0.001 | 0.001 | 0.001 | 0.001 | 0.001 | 0.001 |
| 28.12 | 0.001 | 0.001 | 0.001 | 0.001 | 0.001 | 0.001 |
| 28.88 | 0.001 | 0.001 | 0.001 | 0.001 | 0.001 | 0.001 |
| 29.62 | 0.000 | 0.001 | 0.001 | 0.001 | 0.001 | 0.001 |
| 30.38 | 0.001 | 0.001 | 0.001 | 0.001 | 0.001 | 0.001 |
| 31.12 | 0.000 | 0.000 | 0.000 | 0.001 | 0.001 | 0.001 |
| 31.88 | 0.000 | 0.000 | 0.000 | 0.000 | 0.001 | 0.001 |
| 32.62 | 0.000 | 0.000 | 0.000 | 0.000 | 0.001 | 0.001 |
| 33.38 | 0.000 | 0.000 | 0.000 | 0.000 | 0.001 | 0.001 |
| 34.12 | 0.000 | 0.000 | 0.000 | 0.000 | 0.000 | 0.001 |

The spectrum of P in 1/THz, smoothed by a Gaussian of σ = 0.45 THz, up to 45.4 THz and without the empty rows:

| THz | Harmonic | 300 K | 700 K | 1125 K | 1550 K | 1950 K |
| --- | --- | --- | --- | --- | --- | --- |
| 0.38 | 0.003 | 0.000 | 0.000 | 0.000 | 0.001 | 0.002 |
| 1.12 | 0.000 | 0.000 | 0.002 | 0.002 | 0.007 | 0.011 |
| 1.88 | 0.004 | 0.006 | 0.009 | 0.012 | 0.021 | 0.026 |
| 2.62 | 0.021 | 0.024 | 0.023 | 0.028 | 0.031 | 0.033 |
| 3.38 | 0.029 | 0.031 | 0.030 | 0.032 | 0.037 | 0.036 |
| 4.12 | 0.034 | 0.037 | 0.042 | 0.044 | 0.040 | 0.038 |
| 4.88 | 0.053 | 0.050 | 0.057 | 0.050 | 0.040 | 0.039 |
| 5.62 | 0.050 | 0.045 | 0.049 | 0.045 | 0.039 | 0.039 |
| 6.38 | 0.039 | 0.038 | 0.039 | 0.040 | 0.037 | 0.036 |
| 7.12 | 0.038 | 0.039 | 0.037 | 0.038 | 0.035 | 0.033 |
| 7.88 | 0.036 | 0.040 | 0.039 | 0.039 | 0.030 | 0.030 |
| 8.62 | 0.040 | 0.041 | 0.039 | 0.036 | 0.026 | 0.025 |
| 9.38 | 0.036 | 0.034 | 0.030 | 0.027 | 0.022 | 0.021 |
| 10.12 | 0.024 | 0.023 | 0.021 | 0.020 | 0.018 | 0.017 |
| 10.88 | 0.016 | 0.014 | 0.014 | 0.013 | 0.015 | 0.013 |
| 11.62 | 0.009 | 0.008 | 0.008 | 0.009 | 0.012 | 0.012 |
| 12.38 | 0.005 | 0.006 | 0.008 | 0.009 | 0.012 | 0.012 |
| 13.12 | 0.008 | 0.011 | 0.012 | 0.012 | 0.013 | 0.013 |
| 13.88 | 0.016 | 0.016 | 0.015 | 0.013 | 0.013 | 0.015 |
| 14.62 | 0.013 | 0.014 | 0.015 | 0.016 | 0.017 | 0.019 |
| 15.38 | 0.021 | 0.025 | 0.027 | 0.033 | 0.030 | 0.034 |
| 16.12 | 0.056 | 0.058 | 0.055 | 0.062 | 0.055 | 0.056 |
| 16.88 | 0.062 | 0.071 | 0.069 | 0.070 | 0.068 | 0.068 |
| 17.62 | 0.077 | 0.079 | 0.068 | 0.062 | 0.064 | 0.065 |
| 18.38 | 0.050 | 0.045 | 0.035 | 0.035 | 0.053 | 0.057 |
| 19.12 | 0.011 | 0.018 | 0.026 | 0.034 | 0.048 | 0.047 |
| 19.88 | 0.028 | 0.034 | 0.039 | 0.037 | 0.036 | 0.031 |
| 20.62 | 0.044 | 0.039 | 0.030 | 0.024 | 0.020 | 0.017 |
| 21.38 | 0.021 | 0.015 | 0.012 | 0.011 | 0.011 | 0.012 |
| 22.12 | 0.001 | 0.003 | 0.006 | 0.008 | 0.008 | 0.009 |
| 22.88 | 0.000 | 0.002 | 0.006 | 0.009 | 0.007 | 0.009 |
| 23.62 | 0.001 | 0.007 | 0.012 | 0.015 | 0.007 | 0.009 |
| 24.38 | 0.015 | 0.020 | 0.020 | 0.018 | 0.009 | 0.011 |
| 25.12 | 0.023 | 0.023 | 0.021 | 0.019 | 0.012 | 0.014 |
| 25.88 | 0.020 | 0.020 | 0.020 | 0.020 | 0.015 | 0.016 |
| 26.62 | 0.020 | 0.020 | 0.020 | 0.019 | 0.018 | 0.017 |
| 27.38 | 0.023 | 0.023 | 0.018 | 0.017 | 0.019 | 0.018 |
| 28.12 | 0.019 | 0.016 | 0.013 | 0.014 | 0.019 | 0.019 |
| 28.88 | 0.009 | 0.009 | 0.010 | 0.012 | 0.020 | 0.020 |
| 29.62 | 0.007 | 0.009 | 0.013 | 0.013 | 0.021 | 0.020 |
| 30.38 | 0.013 | 0.012 | 0.012 | 0.013 | 0.023 | 0.022 |
| 31.12 | 0.012 | 0.012 | 0.011 | 0.014 | 0.025 | 0.025 |
| 31.88 | 0.011 | 0.012 | 0.017 | 0.022 | 0.026 | 0.027 |
| 32.62 | 0.024 | 0.030 | 0.030 | 0.029 | 0.025 | 0.027 |
| 33.38 | 0.033 | 0.035 | 0.033 | 0.027 | 0.026 | 0.028 |
| 34.12 | 0.034 | 0.028 | 0.025 | 0.023 | 0.029 | 0.031 |
| 34.88 | 0.027 | 0.019 | 0.017 | 0.017 | 0.035 | 0.034 |
| 35.62 | 0.010 | 0.008 | 0.011 | 0.022 | 0.040 | 0.033 |
| 36.38 | 0.002 | 0.009 | 0.029 | 0.040 | 0.035 | 0.026 |
| 37.12 | 0.027 | 0.043 | 0.051 | 0.038 | 0.024 | 0.017 |
| 37.88 | 0.063 | 0.046 | 0.038 | 0.031 | 0.013 | 0.010 |
| 38.62 | 0.041 | 0.034 | 0.031 | 0.019 | 0.006 | 0.006 |
| 39.38 | 0.042 | 0.024 | 0.012 | 0.007 | 0.004 | 0.004 |
| 40.12 | 0.009 | 0.004 | 0.003 | 0.002 | 0.002 | 0.003 |
| 40.88 | 0.000 | 0.001 | 0.001 | 0.001 | 0.002 | 0.002 |
| 41.62 | 0.000 | 0.000 | 0.001 | 0.001 | 0.001 | 0.001 |
| 42.38 | 0.000 | 0.000 | 0.001 | 0.001 | 0.001 | 0.001 |
| 43.12 | 0.000 | 0.000 | 0.000 | 0.001 | 0.001 | 0.001 |
| 43.88 | 0.000 | 0.000 | 0.000 | 0.001 | 0.001 | 0.001 |
| 44.62 | 0.000 | 0.000 | 0.000 | 0.000 | 0.001 | 0.001 |
| 45.38 | 0.000 | 0.000 | 0.000 | 0.000 | 0.001 | 0.001 |

The spectrum of Sb in 1/THz, smoothed by a Gaussian of σ = 0.45 THz, up to 45.4 THz and without the empty rows:

| THz | Harmonic | 300 K | 700 K | 1125 K | 1550 K | 1950 K |
| --- | --- | --- | --- | --- | --- | --- |
| 0.38 | 0.011 | 0.000 | 0.000 | 0.001 | 0.005 | 0.008 |
| 1.12 | 0.001 | 0.002 | 0.008 | 0.009 | 0.032 | 0.049 |
| 1.88 | 0.024 | 0.032 | 0.047 | 0.064 | 0.095 | 0.114 |
| 2.62 | 0.122 | 0.132 | 0.125 | 0.151 | 0.117 | 0.119 |
| 3.38 | 0.173 | 0.180 | 0.161 | 0.157 | 0.108 | 0.108 |
| 4.12 | 0.150 | 0.151 | 0.141 | 0.126 | 0.096 | 0.098 |
| 4.88 | 0.111 | 0.110 | 0.115 | 0.104 | 0.085 | 0.085 |
| 5.62 | 0.102 | 0.099 | 0.103 | 0.099 | 0.082 | 0.082 |
| 6.38 | 0.077 | 0.074 | 0.074 | 0.082 | 0.092 | 0.088 |
| 7.12 | 0.062 | 0.065 | 0.065 | 0.072 | 0.096 | 0.088 |
| 7.88 | 0.060 | 0.065 | 0.065 | 0.066 | 0.084 | 0.081 |
| 8.62 | 0.056 | 0.056 | 0.061 | 0.059 | 0.076 | 0.075 |
| 9.38 | 0.054 | 0.056 | 0.060 | 0.062 | 0.068 | 0.067 |
| 10.12 | 0.054 | 0.054 | 0.053 | 0.053 | 0.057 | 0.053 |
| 10.88 | 0.044 | 0.043 | 0.044 | 0.037 | 0.040 | 0.035 |
| 11.62 | 0.030 | 0.025 | 0.025 | 0.021 | 0.026 | 0.023 |
| 12.38 | 0.015 | 0.013 | 0.014 | 0.015 | 0.020 | 0.019 |
| 13.12 | 0.013 | 0.017 | 0.017 | 0.016 | 0.019 | 0.016 |
| 13.88 | 0.021 | 0.019 | 0.017 | 0.014 | 0.015 | 0.013 |
| 14.62 | 0.015 | 0.013 | 0.012 | 0.011 | 0.009 | 0.009 |
| 15.38 | 0.011 | 0.011 | 0.010 | 0.009 | 0.007 | 0.007 |
| 16.12 | 0.009 | 0.009 | 0.008 | 0.008 | 0.008 | 0.007 |
| 16.88 | 0.009 | 0.011 | 0.013 | 0.013 | 0.010 | 0.010 |
| 17.62 | 0.022 | 0.024 | 0.023 | 0.019 | 0.014 | 0.013 |
| 18.38 | 0.024 | 0.021 | 0.015 | 0.012 | 0.014 | 0.014 |
| 19.12 | 0.005 | 0.006 | 0.008 | 0.010 | 0.015 | 0.013 |
| 19.88 | 0.007 | 0.009 | 0.013 | 0.013 | 0.012 | 0.010 |
| 20.62 | 0.017 | 0.015 | 0.014 | 0.010 | 0.007 | 0.006 |
| 21.38 | 0.012 | 0.008 | 0.006 | 0.004 | 0.004 | 0.003 |
| 22.12 | 0.001 | 0.001 | 0.002 | 0.002 | 0.002 | 0.002 |
| 22.88 | 0.000 | 0.001 | 0.001 | 0.001 | 0.001 | 0.002 |
| 23.62 | 0.000 | 0.000 | 0.001 | 0.001 | 0.001 | 0.001 |
| 24.38 | 0.000 | 0.000 | 0.001 | 0.001 | 0.001 | 0.001 |
| 25.12 | 0.000 | 0.000 | 0.001 | 0.001 | 0.001 | 0.001 |
| 25.88 | 0.000 | 0.001 | 0.001 | 0.001 | 0.001 | 0.001 |
| 26.62 | 0.001 | 0.001 | 0.001 | 0.001 | 0.001 | 0.001 |
| 27.38 | 0.001 | 0.001 | 0.001 | 0.001 | 0.001 | 0.001 |
| 28.12 | 0.001 | 0.001 | 0.001 | 0.001 | 0.001 | 0.001 |
| 28.88 | 0.000 | 0.001 | 0.001 | 0.001 | 0.001 | 0.001 |
| 29.62 | 0.001 | 0.001 | 0.002 | 0.001 | 0.001 | 0.001 |
| 30.38 | 0.002 | 0.002 | 0.001 | 0.001 | 0.002 | 0.001 |
| 31.12 | 0.001 | 0.001 | 0.001 | 0.001 | 0.001 | 0.001 |
| 31.88 | 0.000 | 0.000 | 0.000 | 0.001 | 0.001 | 0.001 |
| 32.62 | 0.000 | 0.000 | 0.001 | 0.001 | 0.001 | 0.001 |
| 33.38 | 0.000 | 0.000 | 0.000 | 0.000 | 0.001 | 0.000 |

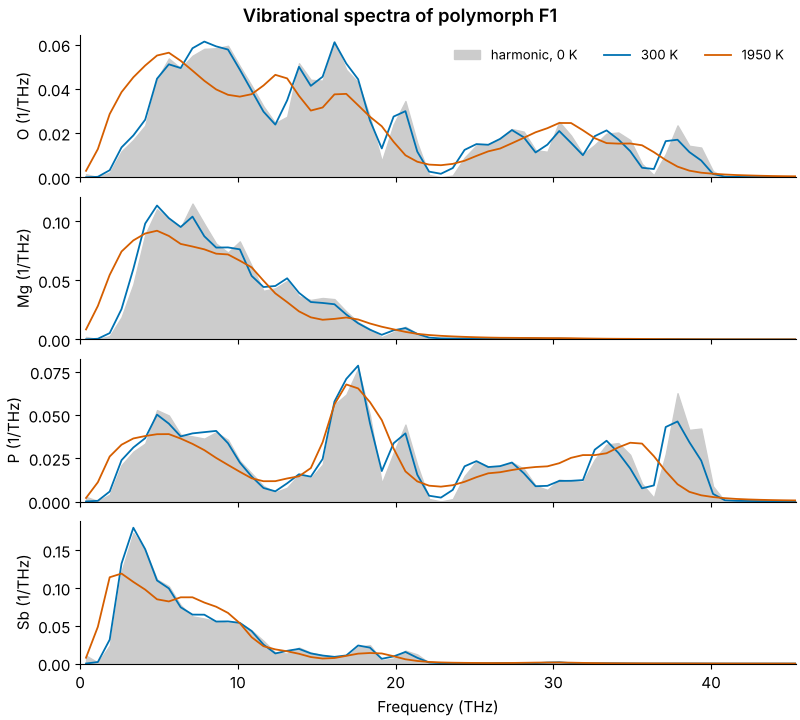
Each element's vibrational spectrum in polymorph F1, from its velocities at 300 and 1950 K, over the harmonic spectrum of the same box at 0 K (grey). Each curve has an area of 1.

Each element's mean frequency is the first moment of its spectrum before smoothing, from 0.2 THz to a quarter above the highest harmonic mode. Broad tails count in it, so it can rise while the peaks fall. The table has it in THz, with the error from the scatter between parts of the run, and its change from the harmonic one.

| Element | Harmonic | 300 K | 700 K | 1125 K | 1550 K | 1950 K |
| --- | --- | --- | --- | --- | --- | --- |
| O | 16.40 | 16.12 ± 0.15 (−1.7%) | 15.92 ± 0.07 (−2.9%) | 15.74 ± 0.09 (−4.0%) | 15.38 ± 0.07 (−6.2%) | 15.11 ± 0.16 (−7.9%) |
| Mg | 9.08 | 8.98 ± 0.08 (−1.0%) | 8.78 ± 0.03 (−3.3%) | 8.51 ± 0.02 (−6.2%) | 8.60 ± 0.10 (−5.3%) | 8.35 ± 0.05 (−8.0%) |
| P | 19.76 | 19.33 ± 0.17 (−2.2%) | 19.24 ± 0.22 (−2.6%) | 18.98 ± 0.14 (−3.9%) | 19.11 ± 0.07 (−3.3%) | 18.78 ± 0.22 (−4.9%) |
| Sb | 7.32 | 7.34 ± 0.10 (+0.2%) | 7.33 ± 0.06 (+0.2%) | 7.10 ± 0.10 (−3.0%) | 7.32 ± 0.05 (−0.0%) | 7.03 ± 0.09 (−4.0%) |

## NMR shieldings of Mg2SbP3O12, polymorph F1

A magnetic field drives currents in the electrons, whose own field at a nucleus is −σB. The shielding tensor σ has principal values σ₁₁ ≤ σ₂₂ ≤ σ₃₃. Their mean is the isotropic shielding, which places a line under fast spinning. The span σ₃₃ − σ₁₁ and the skew, 3(mean − σ₂₂)/span, give the shape of a powder's line at rest. A spectrum shows shifts and not shieldings, δ = σ(reference) − σ, so each reference here is calculated too.

VASP finds the currents by linear response with gauge-including projectors (GIPAW), at a cutoff of 600 eV and with scalar relativity. It has that response neither for hybrids nor with the kinetic-energy density, so the functional is r²SCAN-L, the form of r²SCAN that takes the density's Laplacian in its place, on the structures as r²SCAN+rVV10 relaxed them. Its gaps are too narrow, which tends to stretch the differences between sites. The k-meshes are moved off Γ, which makes them converge faster, and each crystal is run on two. Their difference is the error bar, which leaves out the functional's error, vibrations and spin–orbit coupling. That last omission matters at and beside Sb.

VASP lists each atom's tensor without and with the field of the sample's own magnetisation. The first is used here, and that field is added for a sphere from the valence electrons' susceptibility, since spherical cores add nothing to another nucleus's isotropic shielding. VASP has two approximations to that susceptibility, and this is the one called vGv, whereas its own second column takes pGv. The tensors are then averaged over the crystal's symmetry, of which VASP may use only a part.

Ordering of polymorph F1: F2-1, P-1, 36 atoms, standing for orderings with 100% of the polymorph's weight at 300 K.

For reference, Mg2P2O7 and SbPO5 are relaxed in the same way and put through the same calculation. They made up the lowest mixture of competing phases at 0 K in the learned potential of the structure search. DFT may favour another mixture, so a sample that split could hold other phases, with other spectra.

### Mg2SbP3O12, polymorph F1, ordering F2-1

Within 0.02 Å its space group is P-1, and its cell of 36 atoms has these vectors in Å, which fix x, y and z: a₁ = (7.8079, 0.0000, 0.0000); a₂ = (-3.7798, 6.9476, 0.0000); a₃ = (-0.1289, -3.9882, 7.2826). Each atom's number in VASP's tables for this cell (a supercell has its own), its site and its fractional coordinates are:

```
  1 O1    0.96225 0.98280 0.74219
  2 O2    0.13877 0.33831 0.09732
  3 O3    0.46750 0.99147 0.75888
  4 O4    0.05997 0.63428 0.19461
  5 O5    0.60027 0.70786 0.14561
  6 O6    0.20780 0.34543 0.57712
  7 O3    0.53250 0.00853 0.24112
  8 O7    0.70871 0.34617 0.57628
  9 O8    0.63195 0.31995 0.08504
 10 O6    0.79220 0.65457 0.42288
 11 O9    0.26485 0.02530 0.98797
 12 O10   0.71880 0.95123 0.51329
 13 O10   0.28120 0.04877 0.48671
 14 O9    0.73515 0.97470 0.01203
 15 O11   0.59333 0.69365 0.65095
 16 O8    0.36805 0.68005 0.91496
 17 O7    0.29129 0.65383 0.42372
 18 O12   0.07228 0.63615 0.67991
 19 O12   0.92772 0.36385 0.32009
 20 O5    0.39973 0.29214 0.85439
 21 O4    0.94003 0.36572 0.80539
 22 O11   0.40667 0.30635 0.34905
 23 O2    0.86123 0.66169 0.90268
 24 O1    0.03775 0.01720 0.25781
 25 Mg1   0.00000 0.00000 0.00000
 26 Mg2   0.50000 0.00000 0.50000
 27 Mg3   0.83917 0.68071 0.15797
 28 Mg3   0.16083 0.31929 0.84203
 29 P1    0.76970 0.83483 0.58762
 30 P2    0.90106 0.50445 0.75277
 31 P3    0.42567 0.15678 0.92206
 32 P3    0.57433 0.84322 0.07794
 33 P2    0.09894 0.49555 0.24723
 34 P1    0.23031 0.16517 0.41238
 35 Sb1   0.66571 0.33239 0.32966
 36 Sb1   0.33429 0.66761 0.67034
```

| Site | Atoms in the cell | Neighbours (within 1.2 times either atom's nearest, as they are or scaled by covalent radii, with no atom but hydrogen between; a cation among anions lists only those) |
| --- | --- | --- |
| O1 | 2 | 1 P at 1.51 Å; 2 Mg at 2.09–2.10 Å |
| O2 | 2 | 1 P at 1.51 Å; 2 Mg at 2.08–2.10 Å |
| O3 | 2 | 1 P at 1.61 Å; 1 Sb at 2.01 Å; 1 Mg at 2.19 Å |
| O4 | 2 | 1 P at 1.48 Å; 1 Mg at 1.97 Å |
| O5 | 2 | 1 P at 1.48 Å; 1 Mg at 1.98 Å |
| O6 | 2 | 1 P at 1.60 Å; 1 Sb at 2.00 Å; 1 Mg at 2.31 Å |
| O7 | 2 | 1 P at 1.61 Å; 1 Sb at 2.02 Å; 1 Mg at 2.20 Å |
| O8 | 2 | 1 P at 1.61 Å; 1 Sb at 2.00 Å; 1 Mg at 2.29 Å |
| O9 | 2 | 1 P at 1.48 Å; 1 Mg at 1.99 Å |
| O10 | 2 | 1 P at 1.48 Å; 1 Mg at 1.93 Å |
| O11 | 2 | 1 P at 1.57 Å; 1 Sb at 1.95 Å |
| O12 | 2 | 1 P at 1.57 Å; 1 Sb at 1.95 Å |
| Mg1 | 1 | 6 O at 1.99–2.10 Å |
| Mg2 | 1 | 6 O at 1.93–2.20 Å |
| Mg3 | 2 | 6 O at 1.97–2.31 Å |
| P1 | 2 | 4 O at 1.48–1.60 Å |
| P2 | 2 | 4 O at 1.48–1.61 Å |
| P3 | 2 | 4 O at 1.48–1.61 Å |
| Sb1 | 2 | 6 O at 1.95–2.02 Å |

The main mesh makes the crystal repeat after at least 16.6 Å, with 18 k-points. On it r²SCAN-L's least direct gap is 3.02 eV. VASP's susceptibility, in 10⁻⁶ cm³ per mole of cells, and its tensors, in ppm, are:

```
Approximate magnetic susceptibility, vGv (10^-6 cm^3/mole)
     1       -233.785345         -1.835560         -0.881397
     2         -1.244083       -231.656106         -2.369687
     3          0.178276         -2.039408       -233.996391

CSA tensor (J. Mason, Solid State Nucl. Magn. Reson. 2, 285 (1993))
  for chemical shielding  (including the isotropic core contribution)
  BDIR labels direction of applied magnetic field (i.e. B0)
  For BDIR==1, B0 along x-axis, etc.
  Induced field listed along cartesian directions for each BDIR
 ------------------------------------------------------------------------------------------
                 EXCLUDING G=0 CONTRIBUTION              INCLUDING G=0 CONTRIBUTION
 ------------------------------------------------------------------------------------------
  ion  BDIR            X           Y           Z                X           Y           Z
          (   iso_shield        span        skew ) (   iso_shield        span        skew )
 ------------------------------------------------------------------------------------------
    1     1     183.4216     16.8737     30.4086         192.9461     16.9430     30.4508
          2       6.2167    149.2890     12.6355           6.2734    158.7771     12.7253
          3      23.7091     15.4560    195.0252          23.6837     15.5343    204.6166
          (     175.9119     76.7678      0.5612 ) (     185.4466     76.9422      0.5596 )
    2     1     183.7057    -10.5446    -34.0533         193.2302    -10.4753    -34.0111
          2     -13.6870    157.7941     25.1592         -13.6303    167.2823     25.2490
          3     -21.6401     22.1972    186.4867         -21.6656     22.2755    196.0781
          (     175.9955     79.0369      0.5741 ) (     185.5302     79.1663      0.5702 )
    3     1     100.0349    -27.4642    -25.6043         109.5595    -27.3949    -25.5620
          2     -21.0903    146.0992     36.6972         -21.0336    155.5874     36.7870
          3     -22.6050     42.0339    101.2415         -22.6305     42.1122    110.8329
          (     115.7919    108.9681      0.6675 ) (     125.3266    108.9944      0.6670 )
    4     1     160.1765    -17.8345     10.6902         169.7010    -17.7652     10.7324
          2     -24.9038    182.5193     -7.1094         -24.8471    192.0075     -7.0196
          3       8.9136      2.3438    144.3546           8.8881      2.4220    153.9460
          (     162.3501     58.4913      0.4982 ) (     171.8848     58.3751      0.4940 )
    5     1     141.3424     -8.8455      3.0886         150.8669     -8.7762      3.1309
          2     -32.9278    169.5120     -7.2266         -32.8711    179.0002     -7.1368
          3      13.1815     -7.3966    154.0332          13.1561     -7.3183    163.6246
          (     154.9625     54.5485      0.2110 ) (     164.4972     54.4114      0.2060 )
    6     1     100.8711    -21.7602    -19.3623         110.3956    -21.6909    -19.3200
          2     -17.4042    157.8270     41.4443         -17.3475    167.3152     41.5341
          3     -15.4231     47.3672    119.0937         -15.4486     47.4455    128.6851
          (     125.9306    106.3923      0.8453 ) (     135.4653    106.4575      0.8446 )
    7     1     100.0349    -27.4642    -25.6043         109.5595    -27.3949    -25.5620
          2     -21.0903    146.0992     36.6972         -21.0336    155.5874     36.7870
          3     -22.6050     42.0339    101.2415         -22.6305     42.1122    110.8329
          (     115.7919    108.9681      0.6675 ) (     125.3266    108.9944      0.6670 )
    8     1     100.4339     -3.5823     29.5808         109.9585     -3.5130     29.6230
          2      -3.4857     93.6576    -20.0392          -3.4290    103.1458    -19.9494
          3      24.9531    -24.4839    182.6305          24.9277    -24.4056    192.2219
          (     125.5740    108.6882      0.8736 ) (     135.1087    108.7304      0.8727 )
    9     1      99.4301     -0.9701     37.8100         108.9547     -0.9008     37.8522
          2       2.2759     86.3632    -17.9548           2.3326     95.8514    -17.8650
          3      29.9593    -24.5715    161.8158          29.9338    -24.4932    171.4072
          (     115.8697    106.1546      0.6603 ) (     125.4044    106.1891      0.6596 )
   10     1     100.8711    -21.7602    -19.3623         110.3956    -21.6909    -19.3200
          2     -17.4042    157.8270     41.4443         -17.3475    167.3152     41.5341
          3     -15.4231     47.3672    119.0937         -15.4486     47.4455    128.6851
          (     125.9306    106.3923      0.8453 ) (     135.4653    106.4575      0.8446 )
   11     1     148.5262     18.6567     -7.7200         158.0507     18.7259     -7.6778
          2      27.4860    177.2518    -10.4588          27.5427    186.7399    -10.3690
          3     -11.0300     -9.9333    156.6107         -11.0555     -9.8550    166.2021
          (     160.7962     59.6990      0.4207 ) (     170.3309     59.7469      0.4153 )
   12     1     158.9327    -19.2142      4.6021         168.4572    -19.1449      4.6444
          2     -22.1010    165.5240    -13.6315         -22.0443    175.0122    -13.5418
          3       9.7798    -21.9669    159.9413           9.7543    -21.8886    169.5327
          (     161.4660     54.6620      0.4945 ) (     171.0007     54.4657      0.4948 )
   13     1     158.9327    -19.2142      4.6021         168.4572    -19.1449      4.6444
          2     -22.1010    165.5240    -13.6315         -22.0443    175.0122    -13.5418
          3       9.7798    -21.9669    159.9413           9.7543    -21.8886    169.5327
          (     161.4660     54.6620      0.4945 ) (     171.0007     54.4657      0.4948 )
   14     1     148.5262     18.6567     -7.7200         158.0507     18.7259     -7.6778
          2      27.4860    177.2518    -10.4588          27.5427    186.7399    -10.3690
          3     -11.0300     -9.9333    156.6107         -11.0555     -9.8550    166.2021
          (     160.7962     59.6990      0.4207 ) (     170.3309     59.7469      0.4153 )
   15     1     161.8329    -16.4356      4.3440         171.3574    -16.3663      4.3863
          2      31.2516    109.5352    -14.6407          31.3083    119.0234    -14.5510
          3     -15.7524    -13.1948     75.2872         -15.7779    -13.1165     84.8786
          (     115.5518     93.2827      0.0862 ) (     125.0865     93.1885      0.0897 )
   16     1      99.4301     -0.9701     37.8100         108.9547     -0.9008     37.8522
          2       2.2759     86.3632    -17.9548           2.3326     95.8514    -17.8650
          3      29.9593    -24.5715    161.8158          29.9338    -24.4932    171.4072
          (     115.8697    106.1546      0.6603 ) (     125.4044    106.1891      0.6596 )
   17     1     100.4339     -3.5823     29.5808         109.9585     -3.5130     29.6230
          2      -3.4857     93.6576    -20.0392          -3.4290    103.1458    -19.9494
          3      24.9531    -24.4839    182.6305          24.9277    -24.4056    192.2219
          (     125.5740    108.6882      0.8736 ) (     135.1087    108.7304      0.8727 )
   18     1     162.0345    -14.5081      8.2690         171.5591    -14.4388      8.3113
          2      33.5101    107.9739    -15.4394          33.5668    117.4621    -15.3496
          3     -10.6552    -16.9376     78.0690         -10.6806    -16.8593     87.6604
          (     116.0258     92.9409      0.0869 ) (     125.5605     92.8499      0.0905 )
   19     1     162.0345    -14.5081      8.2690         171.5591    -14.4388      8.3113
          2      33.5101    107.9739    -15.4394          33.5668    117.4621    -15.3496
          3     -10.6552    -16.9376     78.0690         -10.6806    -16.8593     87.6604
          (     116.0258     92.9409      0.0869 ) (     125.5605     92.8499      0.0905 )
   20     1     141.3424     -8.8455      3.0886         150.8669     -8.7762      3.1309
          2     -32.9278    169.5120     -7.2266         -32.8711    179.0002     -7.1368
          3      13.1815     -7.3966    154.0332          13.1561     -7.3183    163.6246
          (     154.9625     54.5485      0.2110 ) (     164.4972     54.4114      0.2060 )
   21     1     160.1765    -17.8345     10.6902         169.7010    -17.7652     10.7324
          2     -24.9038    182.5193     -7.1094         -24.8471    192.0075     -7.0196
          3       8.9136      2.3438    144.3546           8.8881      2.4220    153.9460
          (     162.3501     58.4913      0.4982 ) (     171.8848     58.3751      0.4940 )
   22     1     161.8329    -16.4356      4.3440         171.3574    -16.3663      4.3863
          2      31.2516    109.5352    -14.6407          31.3083    119.0234    -14.5510
          3     -15.7524    -13.1948     75.2872         -15.7779    -13.1165     84.8786
          (     115.5518     93.2827      0.0862 ) (     125.0865     93.1885      0.0897 )
   23     1     183.7057    -10.5446    -34.0533         193.2302    -10.4753    -34.0111
          2     -13.6870    157.7941     25.1592         -13.6303    167.2823     25.2490
          3     -21.6401     22.1972    186.4867         -21.6656     22.2755    196.0781
          (     175.9955     79.0369      0.5741 ) (     185.5302     79.1663      0.5702 )
   24     1     183.4216     16.8737     30.4086         192.9461     16.9430     30.4508
          2       6.2167    149.2890     12.6355           6.2734    158.7771     12.7253
          3      23.7091     15.4560    195.0252          23.6837     15.5343    204.6166
          (     175.9119     76.7678      0.5612 ) (     185.4466     76.9422      0.5596 )
   25     1     577.9156     -0.2282      0.0646         587.4402     -0.1589      0.1068
          2       4.8948    561.5006     -2.1598           4.9515    570.9888     -2.0700
          3      -1.9699     -2.1210    557.4220          -1.9954     -2.0427    567.0135
          (     565.6128     21.8102      0.4944 ) (     575.1475     21.7139      0.5113 )
   26     1     595.4345     -8.1397      1.8864         604.9590     -8.0704      1.9286
          2     -14.5392    557.1992     -4.0316         -14.4825    566.6873     -3.9418
          3       5.0420     -3.7698    547.8933           5.0165     -3.6915    557.4847
          (     566.8423     52.4562      0.6691 ) (     576.3770     52.3087      0.6741 )
   27     1     588.1947     -4.7772      2.2348         597.7192     -4.7080      2.2771
          2      -9.9093    562.8946     -3.0877          -9.8526    572.3828     -2.9980
          3       4.0038     -3.2092    558.5875           3.9784     -3.1309    568.1789
          (     569.8923     33.7247      0.6898 ) (     579.4270     33.5717      0.6982 )
   28     1     588.1947     -4.7772      2.2348         597.7192     -4.7080      2.2771
          2      -9.9093    562.8946     -3.0877          -9.8526    572.3828     -2.9980
          3       4.0038     -3.2092    558.5875           3.9784     -3.1309    568.1789
          (     569.8923     33.7247      0.6898 ) (     579.4270     33.5717      0.6982 )
   29     1     321.4156    -29.8925     69.5157         330.9401    -29.8232     69.5579
          2     -43.0087    309.8482    -16.5615         -42.9521    319.3364    -16.4717
          3      71.2632    -25.7546    328.1909          71.2378    -25.6763    337.7823
          (     319.8182    160.1390      0.4358 ) (     329.3529    160.0846      0.4351 )
   30     1     320.5748    -71.8201    -28.9483         330.0994    -71.7509    -28.9061
          2     -82.2062    342.7514      3.8043         -82.1495    352.2396      3.8941
          3     -21.4490     12.4552    294.5091         -21.4745     12.5335    304.1005
          (     319.2785    164.4453      0.4492 ) (     328.8132    164.3051      0.4497 )
   31     1     295.3052     -3.8177      2.2727         304.8297     -3.7484      2.3150
          2     -10.6342    400.3363    -71.8399         -10.5775    409.8245    -71.7501
          3       5.4821    -71.3712    254.1409           5.4566    -71.2929    263.7323
          (     316.5941    205.1562      0.3184 ) (     326.1288    204.9594      0.3187 )
   32     1     295.3052     -3.8177      2.2727         304.8297     -3.7484      2.3150
          2     -10.6342    400.3363    -71.8399         -10.5775    409.8245    -71.7501
          3       5.4821    -71.3712    254.1409           5.4566    -71.2929    263.7323
          (     316.5941    205.1562      0.3184 ) (     326.1288    204.9594      0.3187 )
   33     1     320.5748    -71.8201    -28.9483         330.0994    -71.7509    -28.9061
          2     -82.2062    342.7514      3.8043         -82.1495    352.2396      3.8941
          3     -21.4490     12.4552    294.5091         -21.4745     12.5335    304.1005
          (     319.2785    164.4453      0.4492 ) (     328.8132    164.3051      0.4497 )
   34     1     321.4156    -29.8925     69.5157         330.9401    -29.8232     69.5579
          2     -43.0087    309.8482    -16.5615         -42.9521    319.3364    -16.4717
          3      71.2632    -25.7546    328.1909          71.2378    -25.6763    337.7823
          (     319.8182    160.1390      0.4358 ) (     329.3529    160.0846      0.4351 )
   35     1    3067.0670   -116.1674     46.2566        3076.5915   -116.0981     46.2988
          2      75.1951   2998.4673     -9.2509          75.2518   3007.9555     -9.1612
          3     -30.4486     -8.4880   2978.7102         -30.4741     -8.4098   2988.3016
          (    3014.7482     98.4596      0.5968 ) (    3024.2829     98.3120      0.5993 )
   36     1    3067.0670   -116.1674     46.2566        3076.5915   -116.0981     46.2988
          2      75.1951   2998.4673     -9.2509          75.2518   3007.9555     -9.1612
          3     -30.4486     -8.4880   2978.7102         -30.4741     -8.4098   2988.3016
          (    3014.7482     98.4596      0.5968 ) (    3024.2829     98.3120      0.5993 )
```

The susceptibility's mean is -233.1. For a cell of 395.1 Å³ that is -0.980×10⁻⁶ by volume, so the sample's own field adds −(8π/3) × (-0.980) = 8.21 ppm. Atom 1's tensor without that term has the diagonal 183.42, 149.29, 195.03, whose mean is 175.91. With the term, and averaged over like atoms, O1 has 184.12 ppm. Like atoms differ by at most 0.00 ppm before they are averaged.

| Site | σ₁₁ | σ₂₂ | σ₃₃ | Isotropic |
| --- | --- | --- | --- | --- |
| O1 | 152.8 | 169.8 | 229.8 | 184.1 |
| O2 | 152.1 | 169.2 | 231.3 | 184.2 |
| O3 | 81.6 | 99.8 | 190.6 | 124.0 |
| O4 | 146.2 | 160.9 | 204.6 | 170.6 |
| O5 | 137.9 | 159.4 | 192.3 | 163.2 |
| O6 | 95.9 | 104.2 | 202.3 | 134.1 |
| O7 | 95.2 | 102.2 | 203.9 | 133.8 |
| O8 | 82.7 | 100.7 | 188.8 | 124.1 |
| O9 | 143.3 | 160.7 | 203.0 | 169.0 |
| O10 | 146.9 | 160.7 | 201.4 | 169.7 |
| O11 | 78.5 | 121.0 | 171.8 | 123.8 |
| O12 | 79.2 | 121.4 | 172.1 | 124.2 |
| Mg1 | 564.8 | 570.1 | 586.6 | 573.8 |
| Mg2 | 554.7 | 563.3 | 607.1 | 575.1 |
| Mg3 | 565.2 | 570.3 | 598.8 | 578.1 |
| P1 | 259.6 | 304.8 | 419.7 | 328.0 |
| P2 | 257.7 | 302.8 | 422.0 | 327.5 |
| P3 | 233.2 | 303.1 | 438.2 | 324.8 |
| Sb1 | 2983.6 | 3003.3 | 3082.0 | 3023.0 |

The coarser mesh makes the crystal repeat after at least 15.6 Å, with 8 k-points. On it r²SCAN-L's least direct gap is 3.05 eV. VASP's susceptibility, in 10⁻⁶ cm³ per mole of cells, and its tensors, in ppm, are:

```
Approximate magnetic susceptibility, vGv (10^-6 cm^3/mole)
     1       -235.477886         -2.497557         -1.251858
     2         -2.458210       -230.108317         -2.883561
     3         -1.841426         -2.246652       -232.210377

CSA tensor (J. Mason, Solid State Nucl. Magn. Reson. 2, 285 (1993))
  for chemical shielding  (including the isotropic core contribution)
  BDIR labels direction of applied magnetic field (i.e. B0)
  For BDIR==1, B0 along x-axis, etc.
  Induced field listed along cartesian directions for each BDIR
 ------------------------------------------------------------------------------------------
                 EXCLUDING G=0 CONTRIBUTION              INCLUDING G=0 CONTRIBUTION
 ------------------------------------------------------------------------------------------
  ion  BDIR            X           Y           Z                X           Y           Z
          (   iso_shield        span        skew ) (   iso_shield        span        skew )
 ------------------------------------------------------------------------------------------
    1     1     183.0553     17.5752     30.4692         192.6473     17.6686     30.5182
          2       7.6327    150.7160     12.6611           7.7584    160.1435     12.7717
          3      23.2333     14.9983    195.5012          23.3078     15.0896    205.0198
          (     176.4242     76.0333      0.5767 ) (     185.9369     76.3360      0.5748 )
    2     1     183.6692    -10.0359    -34.0821         193.2612     -9.9425    -34.0331
          2     -13.4186    157.7659     25.8421         -13.2928    167.1935     25.9527
          3     -21.4672     22.6171    186.9760         -21.3926     22.7085    196.4945
          (     176.1370     79.7614      0.5518 ) (     185.6497     79.8944      0.5437 )
    3     1     100.1200    -27.0198    -25.6674         109.7120    -26.9264    -25.6184
          2     -20.4261    146.0053     37.3230         -20.3004    155.4328     37.4336
          3     -22.7673     42.2939    101.6665         -22.6927     42.3853    111.1851
          (     115.9306    109.2422      0.6572 ) (     125.4433    109.2107      0.6556 )
    4     1     160.4972    -17.3666     10.1180         170.0893    -17.2732     10.1670
          2     -24.5392    183.8420     -7.3690         -24.4134    193.2696     -7.2584
          3       8.5740      2.2521    144.9740           8.6485      2.3435    154.4925
          (     163.1044     57.9974      0.5165 ) (     172.6171     57.8869      0.5077 )
    5     1     141.4750     -7.7368      2.2133         151.0670     -7.6434      2.2623
          2     -32.4755    171.4878     -7.4870         -32.3498    180.9153     -7.3764
          3      13.0671     -7.9694    154.7241          13.1416     -7.8781    164.2427
          (     155.8956     54.2371      0.2317 ) (     165.4083     53.9751      0.2295 )
    6     1     100.9546    -21.3542    -19.6248         110.5467    -21.2608    -19.5757
          2     -17.3440    158.0242     42.0625         -17.2182    167.4517     42.1730
          3     -15.5622     47.6789    119.5706         -15.4876     47.7702    129.0891
          (     126.1831    107.1853      0.8379 ) (     135.6958    107.1968      0.8361 )
    7     1     100.1200    -27.0198    -25.6674         109.7120    -26.9264    -25.6184
          2     -20.4261    146.0053     37.3230         -20.3004    155.4328     37.4336
          3     -22.7673     42.2939    101.6665         -22.6927     42.3853    111.1851
          (     115.9306    109.2422      0.6572 ) (     125.4433    109.2107      0.6556 )
    8     1     100.6130     -3.1350     29.6459         110.2051     -3.0416     29.6950
          2      -2.3918     94.5021    -20.1329          -2.2660    103.9297    -20.0223
          3      24.3765    -24.8991    182.8994          24.4511    -24.8077    192.4179
          (     126.0048    108.8579      0.8532 ) (     135.5175    108.9321      0.8497 )
    9     1      99.4294     -0.4266     37.9186         109.0214     -0.3332     37.9677
          2       2.9169     87.0106    -18.3087           3.0426     96.4382    -18.1981
          3      29.7714    -24.7977    162.0492          29.8460    -24.7063    171.5678
          (     116.1631    106.6148      0.6397 ) (     125.6758    106.6933      0.6371 )
   10     1     100.9546    -21.3542    -19.6248         110.5467    -21.2608    -19.5757
          2     -17.3440    158.0242     42.0625         -17.2182    167.4517     42.1730
          3     -15.5622     47.6789    119.5706         -15.4876     47.7702    129.0891
          (     126.1831    107.1853      0.8379 ) (     135.6958    107.1968      0.8361 )
   11     1     148.2642     18.8963     -7.8981         157.8562     18.9897     -7.8490
          2      27.9589    178.2200    -10.7784          28.0847    187.6476    -10.6678
          3     -10.9904    -10.1611    157.1559         -10.9158    -10.0698    166.6745
          (     161.2134     61.0491      0.4115 ) (     170.7261     61.0556      0.4083 )
   12     1     158.8340    -18.3298      4.2185         168.4260    -18.2364      4.2675
          2     -21.5450    166.5319    -13.7836         -21.4193    175.9594    -13.6730
          3       9.6509    -22.6324    160.2450           9.7254    -22.5410    169.7635
          (     161.8703     54.0898      0.5063 ) (     171.3830     53.7884      0.5104 )
   13     1     158.8340    -18.3298      4.2185         168.4260    -18.2364      4.2675
          2     -21.5450    166.5319    -13.7836         -21.4193    175.9594    -13.6730
          3       9.6509    -22.6324    160.2450           9.7254    -22.5410    169.7635
          (     161.8703     54.0898      0.5063 ) (     171.3830     53.7884      0.5104 )
   14     1     148.2642     18.8963     -7.8981         157.8562     18.9897     -7.8490
          2      27.9589    178.2200    -10.7784          28.0847    187.6476    -10.6678
          3     -10.9904    -10.1611    157.1559         -10.9158    -10.0698    166.6745
          (     161.2134     61.0491      0.4115 ) (     170.7261     61.0556      0.4083 )
   15     1     161.6902    -16.0390      4.1501         171.2822    -15.9456      4.1991
          2      31.5904    110.3668    -14.5447          31.7162    119.7943    -14.4341
          3     -15.7413    -13.5087     75.6289         -15.6668    -13.4173     85.1474
          (     115.8953     92.9780      0.0757 ) (     125.4080     93.0097      0.0809 )
   16     1      99.4294     -0.4266     37.9186         109.0214     -0.3332     37.9677
          2       2.9169     87.0106    -18.3087           3.0426     96.4382    -18.1981
          3      29.7714    -24.7977    162.0492          29.8460    -24.7063    171.5678
          (     116.1631    106.6148      0.6397 ) (     125.6758    106.6933      0.6371 )
   17     1     100.6130     -3.1350     29.6459         110.2051     -3.0416     29.6950
          2      -2.3918     94.5021    -20.1329          -2.2660    103.9297    -20.0223
          3      24.3765    -24.8991    182.8994          24.4511    -24.8077    192.4179
          (     126.0048    108.8579      0.8532 ) (     135.5175    108.9321      0.8497 )
   18     1     161.7703    -14.2055      8.0963         171.3624    -14.1121      8.1453
          2      34.0766    108.9492    -15.4237          34.2024    118.3767    -15.3132
          3     -10.5070    -17.2942     78.3179         -10.4325    -17.2028     87.8365
          (     116.3458     92.6536      0.0721 ) (     125.8585     92.7010      0.0774 )
   19     1     161.7703    -14.2055      8.0963         171.3624    -14.1121      8.1453
          2      34.0766    108.9492    -15.4237          34.2024    118.3767    -15.3132
          3     -10.5070    -17.2942     78.3179         -10.4325    -17.2028     87.8365
          (     116.3458     92.6536      0.0721 ) (     125.8585     92.7010      0.0774 )
   20     1     141.4750     -7.7368      2.2133         151.0670     -7.6434      2.2623
          2     -32.4755    171.4878     -7.4870         -32.3498    180.9153     -7.3764
          3      13.0671     -7.9694    154.7241          13.1416     -7.8781    164.2427
          (     155.8956     54.2371      0.2317 ) (     165.4083     53.9751      0.2295 )
   21     1     160.4972    -17.3666     10.1180         170.0893    -17.2732     10.1670
          2     -24.5392    183.8420     -7.3690         -24.4134    193.2696     -7.2584
          3       8.5740      2.2521    144.9740           8.6485      2.3435    154.4925
          (     163.1044     57.9974      0.5165 ) (     172.6171     57.8869      0.5077 )
   22     1     161.6902    -16.0390      4.1501         171.2822    -15.9456      4.1991
          2      31.5904    110.3668    -14.5447          31.7162    119.7943    -14.4341
          3     -15.7413    -13.5087     75.6289         -15.6668    -13.4173     85.1474
          (     115.8953     92.9780      0.0757 ) (     125.4080     93.0097      0.0809 )
   23     1     183.6692    -10.0359    -34.0821         193.2612     -9.9425    -34.0331
          2     -13.4186    157.7659     25.8421         -13.2928    167.1935     25.9527
          3     -21.4672     22.6171    186.9760         -21.3926     22.7085    196.4945
          (     176.1370     79.7614      0.5518 ) (     185.6497     79.8944      0.5437 )
   24     1     183.0553     17.5752     30.4692         192.6473     17.6686     30.5182
          2       7.6327    150.7160     12.6611           7.7584    160.1435     12.7717
          3      23.2333     14.9983    195.5012          23.3078     15.0896    205.0198
          (     176.4242     76.0333      0.5767 ) (     185.9369     76.3360      0.5748 )
   25     1     577.6503     -0.2873      0.0103         587.2424     -0.1939      0.0593
          2       4.9824    561.5238     -2.0945           5.1081    570.9513     -1.9839
          3      -2.0193     -2.1181    557.2297          -1.9448     -2.0267    566.7482
          (     565.4679     21.6971      0.4838 ) (     574.9806     21.7324      0.5054 )
   26     1     595.5884     -8.1949      1.8131         605.1804     -8.1015      1.8621
          2     -14.5002    557.2623     -4.0703         -14.3745    566.6898     -3.9597
          3       4.9651     -3.8288    548.4813           5.0396     -3.7374    557.9998
          (     567.1107     52.1208      0.6785 ) (     576.6234     52.0694      0.6840 )
   27     1     588.0035     -4.8386      1.9911         597.5955     -4.7452      2.0401
          2      -9.8359    562.8531     -3.1581          -9.7101    572.2806     -3.0475
          3       3.9267     -3.1333    558.9282           4.0012     -3.0420    568.4467
          (     569.9283     33.2781      0.6945 ) (     579.4409     33.2169      0.7047 )
   28     1     588.0035     -4.8386      1.9911         597.5955     -4.7452      2.0401
          2      -9.8359    562.8531     -3.1581          -9.7101    572.2806     -3.0475
          3       3.9267     -3.1333    558.9282           4.0012     -3.0420    568.4467
          (     569.9283     33.2781      0.6945 ) (     579.4409     33.2169      0.7047 )
   29     1     321.4739    -29.8564     69.5755         331.0659    -29.7630     69.6245
          2     -43.0034    309.8786    -16.6615         -42.8777    319.3061    -16.5510
          3      71.2440    -25.7304    328.2847          71.3186    -25.6390    337.8032
          (     319.8790    160.1639      0.4366 ) (     329.3917    160.1459      0.4360 )
   30     1     320.5396    -71.8001    -28.8851         330.1316    -71.7067    -28.8361
          2     -82.3271    342.6231      3.7575         -82.2014    352.0506      3.8681
          3     -21.4093     12.5799    294.5610         -21.3347     12.6713    304.0796
          (     319.2412    164.4752      0.4486 ) (     328.7539    164.1947      0.4507 )
   31     1     295.2848     -3.7928      2.3897         304.8768     -3.6994      2.4387
          2     -10.7096    400.2234    -71.8617         -10.5839    409.6510    -71.7511
          3       5.5389    -71.3137    254.2236           5.6134    -71.2224    263.7422
          (     316.5773    205.0005      0.3187 ) (     326.0900    204.7883      0.3177 )
   32     1     295.2848     -3.7928      2.3897         304.8768     -3.6994      2.4387
          2     -10.7096    400.2234    -71.8617         -10.5839    409.6510    -71.7511
          3       5.5389    -71.3137    254.2236           5.6134    -71.2224    263.7422
          (     316.5773    205.0005      0.3187 ) (     326.0900    204.7883      0.3177 )
   33     1     320.5396    -71.8001    -28.8851         330.1316    -71.7067    -28.8361
          2     -82.3271    342.6231      3.7575         -82.2014    352.0506      3.8681
          3     -21.4093     12.5799    294.5610         -21.3347     12.6713    304.0796
          (     319.2412    164.4752      0.4486 ) (     328.7539    164.1947      0.4507 )
   34     1     321.4739    -29.8564     69.5755         331.0659    -29.7630     69.6245
          2     -43.0034    309.8786    -16.6615         -42.8777    319.3061    -16.5510
          3      71.2440    -25.7304    328.2847          71.3186    -25.6390    337.8032
          (     319.8790    160.1639      0.4366 ) (     329.3917    160.1459      0.4360 )
   35     1    3066.1429   -116.6996     45.5751        3075.7349   -116.6062     45.6241
          2      76.0240   2997.2119     -8.2855          76.1497   3006.6395     -8.1749
          3     -30.9992     -8.6394   2975.7765         -30.9247     -8.5481   2985.2950
          (    3013.0438     99.7484      0.5816 ) (    3022.5565     99.7075      0.5840 )
   36     1    3066.1429   -116.6996     45.5751        3075.7349   -116.6062     45.6241
          2      76.0240   2997.2119     -8.2855          76.1497   3006.6395     -8.1749
          3     -30.9992     -8.6394   2975.7765         -30.9247     -8.5481   2985.2950
          (    3013.0438     99.7484      0.5816 ) (    3022.5565     99.7075      0.5840 )
```

The susceptibility's mean is -232.6. For a cell of 395.1 Å³ that is -0.978×10⁻⁶ by volume, so the sample's own field adds −(8π/3) × (-0.978) = 8.19 ppm. Atom 1's tensor without that term has the diagonal 183.06, 150.72, 195.50, whose mean is 176.42. With the term, and averaged over like atoms, O1 has 184.61 ppm. Like atoms differ by at most 0.00 ppm before they are averaged.

| Site | σ₁₁ | σ₂₂ | σ₃₃ | Isotropic |
| --- | --- | --- | --- | --- |
| O1 | 153.8 | 170.0 | 230.1 | 184.6 |
| O2 | 151.6 | 169.8 | 231.5 | 184.3 |
| O3 | 81.4 | 100.3 | 190.7 | 124.1 |
| O4 | 147.2 | 161.5 | 205.2 | 171.3 |
| O5 | 139.2 | 159.9 | 193.2 | 164.1 |
| O6 | 95.7 | 104.5 | 202.9 | 134.4 |
| O7 | 95.2 | 103.3 | 204.1 | 134.2 |
| O8 | 82.4 | 101.7 | 189.0 | 124.4 |
| O9 | 143.1 | 161.1 | 204.1 | 169.4 |
| O10 | 147.7 | 160.9 | 201.6 | 170.1 |
| O11 | 78.8 | 121.6 | 171.9 | 124.1 |
| O12 | 79.4 | 122.2 | 172.1 | 124.5 |
| Mg1 | 564.6 | 570.0 | 586.4 | 573.7 |
| Mg2 | 555.2 | 563.4 | 607.3 | 575.3 |
| Mg3 | 565.4 | 570.3 | 598.7 | 578.1 |
| P1 | 259.6 | 304.8 | 419.8 | 328.1 |
| P2 | 257.7 | 302.8 | 421.9 | 327.4 |
| P3 | 233.2 | 303.1 | 438.0 | 324.8 |
| Sb1 | 2981.1 | 3001.8 | 3080.8 | 3021.2 |

| Site | Atoms | Isotropic shielding (ppm) | Span (ppm) | Skew |
| --- | --- | --- | --- | --- |
| O1 | 2 | 184.1 ± 0.5 | 76.9 ± 0.6 | +0.56 |
| O2 | 2 | 184.2 ± 0.1 | 79.2 ± 0.7 | +0.57 |
| O3 | 2 | 124.0 ± 0.1 | 109.0 ± 0.2 | +0.67 |
| O4 | 2 | 170.6 ± 0.7 | 58.4 ± 0.5 | +0.49 |
| O5 | 2 | 163.2 ± 0.9 | 54.4 ± 0.4 | +0.21 |
| O6 | 2 | 134.1 ± 0.2 | 106.4 ± 0.7 | +0.84 |
| O7 | 2 | 133.8 ± 0.4 | 108.7 ± 0.2 | +0.87 |
| O8 | 2 | 124.1 ± 0.3 | 106.2 ± 0.5 | +0.66 |
| O9 | 2 | 169.0 ± 0.4 | 59.7 ± 1.3 | +0.42 |
| O10 | 2 | 169.7 ± 0.4 | 54.5 ± 0.7 | +0.50 |
| O11 | 2 | 123.8 ± 0.3 | 93.2 ± 0.2 | +0.09 |
| O12 | 2 | 124.2 ± 0.3 | 92.9 ± 0.2 | +0.09 |
| Mg1 | 1 | 573.8 ± 0.2 | 21.8 ± <0.1 | +0.51 |
| Mg2 | 1 | 575.1 ± 0.2 | 52.4 ± 0.2 | +0.67 |
| Mg3 | 2 | 578.1 ± <0.1 | 33.6 ± 0.4 | +0.70 |
| P1 | 2 | 328.0 ± <0.1 | 160.1 ± 0.1 | +0.44 |
| P2 | 2 | 327.5 ± 0.1 | 164.3 ± 0.1 | +0.45 |
| P3 | 2 | 324.8 ± <0.1 | 205.0 ± 0.2 | +0.32 |
| Sb1 | 2 | 3023.0 ± 1.7 | 98.4 ± 1.4 | +0.60 |

### Mg2P2O7, a competing phase

Within 0.02 Å its space group is P21/c, and its cell of 44 atoms has these vectors in Å, which fix x, y and z: a₁ = (6.9272, 0.0000, 0.0000); a₂ = (0.0000, 8.2504, 0.0000); a₃ = (3.2716, 0.0000, 8.2557). Each atom's number in VASP's tables for this cell (a supercell has its own), its site and its fractional coordinates are:

```
  1 O1    0.15152 0.16895 0.59936
  2 O1    0.84848 0.83105 0.40064
  3 O1    0.34848 0.66895 0.90064
  4 O1    0.65152 0.33105 0.09936
  5 O2    0.17152 0.76369 0.45269
  6 O2    0.82848 0.23631 0.54731
  7 O2    0.32848 0.26369 0.04731
  8 O2    0.67152 0.73631 0.95269
  9 O3    0.91944 0.25834 0.20348
 10 O3    0.08056 0.74166 0.79653
 11 O3    0.58056 0.75834 0.29653
 12 O3    0.41944 0.24166 0.70348
 13 O4    0.15741 0.38901 0.39591
 14 O4    0.84259 0.61099 0.60409
 15 O4    0.34259 0.88901 0.10409
 16 O4    0.65741 0.11099 0.89591
 17 O5    0.90300 0.90364 0.11768
 18 O5    0.09700 0.09636 0.88232
 19 O5    0.59700 0.40364 0.38232
 20 O5    0.40300 0.59636 0.61768
 21 O6    0.13708 0.08934 0.34325
 22 O6    0.86292 0.91066 0.65675
 23 O6    0.36292 0.58934 0.15675
 24 O6    0.63708 0.41066 0.84325
 25 O7    0.92661 0.61007 0.18761
 26 O7    0.07339 0.38993 0.81239
 27 O7    0.57339 0.11007 0.31239
 28 O7    0.42661 0.88993 0.68761
 29 Mg1   0.12716 0.43982 0.17563
 30 Mg1   0.87284 0.56018 0.82438
 31 Mg1   0.37284 0.93982 0.32438
 32 Mg1   0.62716 0.06018 0.67562
 33 Mg2   0.37677 0.56965 0.39046
 34 Mg2   0.62323 0.43035 0.60954
 35 Mg2   0.12323 0.06965 0.10954
 36 Mg2   0.87677 0.93035 0.89046
 37 P1    0.81616 0.76813 0.24046
 38 P1    0.18384 0.23187 0.75954
 39 P1    0.68384 0.26813 0.25954
 40 P1    0.31616 0.73187 0.74046
 41 P2    0.06402 0.22560 0.46641
 42 P2    0.93598 0.77440 0.53359
 43 P2    0.43598 0.72560 0.03359
 44 P2    0.56402 0.27440 0.96641
```

| Site | Atoms in the cell | Neighbours (within 1.2 times either atom's nearest, as they are or scaled by covalent radii, with no atom but hydrogen between; a cation among anions lists only those) |
| --- | --- | --- |
| O1 | 4 | 2 P at 1.58–1.61 Å |
| O2 | 4 | 1 P at 1.52 Å; 2 Mg at 2.05–2.08 Å |
| O3 | 4 | 1 P at 1.52 Å; 2 Mg at 2.03–2.06 Å |
| O4 | 4 | 1 P at 1.53 Å; 2 Mg at 2.09–2.12 Å |
| O5 | 4 | 1 P at 1.52 Å; 2 Mg at 2.03–2.10 Å |
| O6 | 4 | 1 P at 1.52 Å; 2 Mg at 2.00–2.12 Å |
| O7 | 4 | 1 P at 1.50 Å; 1 Mg at 1.95 Å |
| Mg1 | 4 | 5 O at 1.95–2.09 Å |
| Mg2 | 4 | 6 O at 2.03–2.12 Å |
| P1 | 4 | 4 O at 1.50–1.61 Å |
| P2 | 4 | 4 O at 1.52–1.58 Å |

The main mesh makes the crystal repeat after at least 17.8 Å, with 18 k-points. On it r²SCAN-L's least direct gap is 6.28 eV. VASP's susceptibility, in 10⁻⁶ cm³ per mole of cells, and its tensors, in ppm, are:

```
Approximate magnetic susceptibility, vGv (10^-6 cm^3/mole)
     1       -277.376005          0.000000         -1.092300
     2          0.000000       -277.728722          0.000000
     3         -1.287285          0.000000       -275.453983

CSA tensor (J. Mason, Solid State Nucl. Magn. Reson. 2, 285 (1993))
  for chemical shielding  (including the isotropic core contribution)
  BDIR labels direction of applied magnetic field (i.e. B0)
  For BDIR==1, B0 along x-axis, etc.
  Induced field listed along cartesian directions for each BDIR
 ------------------------------------------------------------------------------------------
                 EXCLUDING G=0 CONTRIBUTION              INCLUDING G=0 CONTRIBUTION
 ------------------------------------------------------------------------------------------
  ion  BDIR            X           Y           Z                X           Y           Z
          (   iso_shield        span        skew ) (   iso_shield        span        skew )
 ------------------------------------------------------------------------------------------
    1     1     143.0359     -0.0114     50.5011         152.2388     -0.0114     50.5302
          2       1.8411    110.8620      9.2794           1.8411    120.0292      9.2794
          3      47.6914      7.5789    171.3959          47.7335      7.5789    180.5923
          (     141.7646    105.4537      0.8176 ) (     150.9534    105.5203      0.8177 )
    2     1     143.0359     -0.0114     50.5011         152.2388     -0.0114     50.5302
          2       1.8411    110.8620      9.2794           1.8411    120.0292      9.2794
          3      47.6914      7.5789    171.3959          47.7335      7.5789    180.5923
          (     141.7646    105.4537      0.8176 ) (     150.9534    105.5203      0.8177 )
    3     1     143.0359      0.0114     50.5011         152.2388      0.0114     50.5302
          2      -1.8411    110.8620     -9.2794          -1.8411    120.0292     -9.2794
          3      47.6914     -7.5789    171.3959          47.7335     -7.5789    180.5923
          (     141.7646    105.4537      0.8176 ) (     150.9534    105.5203      0.8177 )
    4     1     143.0359      0.0114     50.5011         152.2388      0.0114     50.5302
          2      -1.8411    110.8620     -9.2794          -1.8411    120.0292     -9.2794
          3      47.6914     -7.5789    171.3959          47.7335     -7.5789    180.5923
          (     141.7646    105.4537      0.8176 ) (     150.9534    105.5203      0.8177 )
    5     1     213.3668      2.9937    -27.8584         222.5697      2.9937    -27.8294
          2       2.3568    148.6119     -3.3430           2.3568    157.7792     -3.3430
          3     -28.2113     -3.4538    177.7788         -28.1691     -3.4538    186.9752
          (     179.9192     80.7617      0.6445 ) (     189.1080     80.7651      0.6430 )
    6     1     213.3668      2.9937    -27.8584         222.5697      2.9937    -27.8294
          2       2.3568    148.6119     -3.3430           2.3568    157.7792     -3.3430
          3     -28.2113     -3.4538    177.7788         -28.1691     -3.4538    186.9752
          (     179.9192     80.7617      0.6445 ) (     189.1080     80.7651      0.6430 )
    7     1     213.3668     -2.9937    -27.8584         222.5697     -2.9937    -27.8294
          2      -2.3568    148.6119      3.3430          -2.3568    157.7792      3.3430
          3     -28.2113      3.4538    177.7788         -28.1691      3.4538    186.9752
          (     179.9192     80.7617      0.6445 ) (     189.1080     80.7651      0.6430 )
    8     1     213.3668     -2.9937    -27.8584         222.5697     -2.9937    -27.8294
          2      -2.3568    148.6119      3.3430          -2.3568    157.7792      3.3430
          3     -28.2113      3.4538    177.7788         -28.1691      3.4538    186.9752
          (     179.9192     80.7617      0.6445 ) (     189.1080     80.7651      0.6430 )
    9     1     219.5089     -6.6327    -11.3663         228.7118     -6.6327    -11.3373
          2      -6.2044    144.4080     -0.7417          -6.2044    153.5752     -0.7417
          3     -12.3830     -4.1477    167.4476         -12.3408     -4.1477    176.6439
          (     177.1215     79.1806      0.4397 ) (     186.3103     79.1992      0.4388 )
   10     1     219.5089     -6.6327    -11.3663         228.7118     -6.6327    -11.3373
          2      -6.2044    144.4080     -0.7417          -6.2044    153.5752     -0.7417
          3     -12.3830     -4.1477    167.4476         -12.3408     -4.1477    176.6439
          (     177.1215     79.1806      0.4397 ) (     186.3103     79.1992      0.4388 )
   11     1     219.5089      6.6327    -11.3663         228.7118      6.6327    -11.3373
          2       6.2044    144.4080      0.7417           6.2044    153.5752      0.7417
          3     -12.3830      4.1477    167.4476         -12.3408      4.1477    176.6439
          (     177.1215     79.1806      0.4397 ) (     186.3103     79.1992      0.4388 )
   12     1     219.5089      6.6327    -11.3663         228.7118      6.6327    -11.3373
          2       6.2044    144.4080      0.7417           6.2044    153.5752      0.7417
          3     -12.3830      4.1477    167.4476         -12.3408      4.1477    176.6439
          (     177.1215     79.1806      0.4397 ) (     186.3103     79.1992      0.4388 )
   13     1     168.5483     15.5347     -8.9223         177.7512     15.5347     -8.8933
          2      17.2956    209.6340    -26.6872          17.2956    218.8012    -26.6872
          3     -10.3494    -24.0435    164.1953         -10.3072    -24.0435    173.3916
          (     180.7925     74.6312      0.7219 ) (     189.9813     74.5925      0.7220 )
   14     1     168.5483     15.5347     -8.9223         177.7512     15.5347     -8.8933
          2      17.2956    209.6340    -26.6872          17.2956    218.8012    -26.6872
          3     -10.3494    -24.0435    164.1953         -10.3072    -24.0435    173.3916
          (     180.7925     74.6312      0.7219 ) (     189.9813     74.5925      0.7220 )
   15     1     168.5483    -15.5347     -8.9223         177.7512    -15.5347     -8.8933
          2     -17.2956    209.6340     26.6872         -17.2956    218.8012     26.6872
          3     -10.3494     24.0435    164.1953         -10.3072     24.0435    173.3916
          (     180.7925     74.6312      0.7219 ) (     189.9813     74.5925      0.7220 )
   16     1     168.5483    -15.5347     -8.9223         177.7512    -15.5347     -8.8933
          2     -17.2956    209.6340     26.6872         -17.2956    218.8012     26.6872
          3     -10.3494     24.0435    164.1953         -10.3072     24.0435    173.3916
          (     180.7925     74.6312      0.7219 ) (     189.9813     74.5925      0.7220 )
   17     1     154.2613      7.7024     -9.3479         163.4642      7.7024     -9.3188
          2       5.8564    200.7003    -37.9504           5.8564    209.8675    -37.9504
          3      -7.2562    -36.8155    186.2408          -7.2140    -36.8155    195.4372
          (     180.4008     81.2545      0.8805 ) (     189.5896     81.2006      0.8819 )
   18     1     154.2613      7.7024     -9.3479         163.4642      7.7024     -9.3188
          2       5.8564    200.7003    -37.9504           5.8564    209.8675    -37.9504
          3      -7.2562    -36.8155    186.2408          -7.2140    -36.8155    195.4372
          (     180.4008     81.2545      0.8805 ) (     189.5896     81.2006      0.8819 )
   19     1     154.2613     -7.7024     -9.3479         163.4642     -7.7024     -9.3188
          2      -5.8564    200.7003     37.9504          -5.8564    209.8675     37.9504
          3      -7.2562     36.8155    186.2408          -7.2140     36.8155    195.4372
          (     180.4008     81.2545      0.8805 ) (     189.5896     81.2006      0.8819 )
   20     1     154.2613     -7.7024     -9.3479         163.4642     -7.7024     -9.3188
          2      -5.8564    200.7003     37.9504          -5.8564    209.8675     37.9504
          3      -7.2562     36.8155    186.2408          -7.2140     36.8155    195.4372
          (     180.4008     81.2545      0.8805 ) (     189.5896     81.2006      0.8819 )
   21     1     151.5810    -11.2124     -2.0171         160.7840    -11.2124     -1.9881
          2      -9.2214    198.0590     33.0963          -9.2214    207.2263     33.0963
          3       1.3754     28.6010    175.2331           1.4175     28.6010    184.4294
          (     174.9577     74.2397      0.6895 ) (     184.1466     74.2411      0.6881 )
   22     1     151.5810    -11.2124     -2.0171         160.7840    -11.2124     -1.9881
          2      -9.2214    198.0590     33.0963          -9.2214    207.2263     33.0963
          3       1.3754     28.6010    175.2331           1.4175     28.6010    184.4294
          (     174.9577     74.2397      0.6895 ) (     184.1466     74.2411      0.6881 )
   23     1     151.5810     11.2124     -2.0171         160.7840     11.2124     -1.9881
          2       9.2214    198.0590    -33.0963           9.2214    207.2263    -33.0963
          3       1.3754    -28.6010    175.2331           1.4175    -28.6010    184.4294
          (     174.9577     74.2397      0.6895 ) (     184.1466     74.2411      0.6881 )
   24     1     151.5810     11.2124     -2.0171         160.7840     11.2124     -1.9881
          2       9.2214    198.0590    -33.0963           9.2214    207.2263    -33.0963
          3       1.3754    -28.6010    175.2331           1.4175    -28.6010    184.4294
          (     174.9577     74.2397      0.6895 ) (     184.1466     74.2411      0.6881 )
   25     1     171.2863    -20.8162     -4.3668         180.4892    -20.8162     -4.3378
          2     -21.3048    216.1899     14.7494         -21.3048    225.3572     14.7494
          3      -1.0790      9.2494    160.4768          -1.0368      9.2494    169.6731
          (     182.6510     69.1495      0.8268 ) (     191.8398     69.1393      0.8256 )
   26     1     171.2863    -20.8162     -4.3668         180.4892    -20.8162     -4.3378
          2     -21.3048    216.1899     14.7494         -21.3048    225.3572     14.7494
          3      -1.0790      9.2494    160.4768          -1.0368      9.2494    169.6731
          (     182.6510     69.1495      0.8268 ) (     191.8398     69.1393      0.8256 )
   27     1     171.2863     20.8162     -4.3668         180.4892     20.8162     -4.3378
          2      21.3048    216.1899    -14.7494          21.3048    225.3572    -14.7494
          3      -1.0790     -9.2494    160.4768          -1.0368     -9.2494    169.6731
          (     182.6510     69.1495      0.8268 ) (     191.8398     69.1393      0.8256 )
   28     1     171.2863     20.8162     -4.3668         180.4892     20.8162     -4.3378
          2      21.3048    216.1899    -14.7494          21.3048    225.3572    -14.7494
          3      -1.0790     -9.2494    160.4768          -1.0368     -9.2494    169.6731
          (     182.6510     69.1495      0.8268 ) (     191.8398     69.1393      0.8256 )
   29     1     563.2057     -5.8148     -2.3927         572.4086     -5.8148     -2.3636
          2      -6.7329    566.9485      1.7917          -6.7329    576.1157      1.7917
          3      -2.7120      2.6167    549.9074          -2.6698      2.6167    559.1037
          (     560.0205     22.7508      0.1892 ) (     569.2093     22.7184      0.1899 )
   30     1     563.2057     -5.8148     -2.3927         572.4086     -5.8148     -2.3636
          2      -6.7329    566.9485      1.7917          -6.7329    576.1157      1.7917
          3      -2.7120      2.6167    549.9074          -2.6698      2.6167    559.1037
          (     560.0205     22.7508      0.1892 ) (     569.2093     22.7184      0.1899 )
   31     1     563.2057      5.8148     -2.3927         572.4086      5.8148     -2.3636
          2       6.7329    566.9485     -1.7917           6.7329    576.1157     -1.7917
          3      -2.7120     -2.6167    549.9074          -2.6698     -2.6167    559.1037
          (     560.0205     22.7508      0.1892 ) (     569.2093     22.7184      0.1899 )
   32     1     563.2057      5.8148     -2.3927         572.4086      5.8148     -2.3636
          2       6.7329    566.9485     -1.7917           6.7329    576.1157     -1.7917
          3      -2.7120     -2.6167    549.9074          -2.6698     -2.6167    559.1037
          (     560.0205     22.7508      0.1892 ) (     569.2093     22.7184      0.1899 )
   33     1     573.3122     -4.4155      0.9952         582.5151     -4.4155      1.0243
          2      -4.2856    574.7700     -0.4687          -4.2856    583.9372     -0.4687
          3       0.0312      0.2182    566.4177           0.0734      0.2182    575.6141
          (     571.5000     12.0945      0.4565 ) (     580.6888     12.0890      0.4556 )
   34     1     573.3122     -4.4155      0.9952         582.5151     -4.4155      1.0243
          2      -4.2856    574.7700     -0.4687          -4.2856    583.9372     -0.4687
          3       0.0312      0.2182    566.4177           0.0734      0.2182    575.6141
          (     571.5000     12.0945      0.4565 ) (     580.6888     12.0890      0.4556 )
   35     1     573.3122      4.4155      0.9952         582.5151      4.4155      1.0243
          2       4.2856    574.7700      0.4687           4.2856    583.9372      0.4687
          3       0.0312     -0.2182    566.4177           0.0734     -0.2182    575.6141
          (     571.5000     12.0945      0.4565 ) (     580.6888     12.0890      0.4556 )
   36     1     573.3122      4.4155      0.9952         582.5151      4.4155      1.0243
          2       4.2856    574.7700      0.4687           4.2856    583.9372      0.4687
          3       0.0312     -0.2182    566.4177           0.0734     -0.2182    575.6141
          (     571.5000     12.0945      0.4565 ) (     580.6888     12.0890      0.4556 )
   37     1     323.9072    -22.0270    -53.0629         333.1101    -22.0270    -53.0339
          2     -27.5875    366.6586    -20.0952         -27.5875    375.8258    -20.0952
          3     -54.6497    -15.4675    279.0720         -54.6075    -15.4675    288.2683
          (     323.2126    141.9637     -0.6510 ) (     332.4014    141.9073     -0.6508 )
   38     1     323.9072    -22.0270    -53.0629         333.1101    -22.0270    -53.0339
          2     -27.5875    366.6586    -20.0952         -27.5875    375.8258    -20.0952
          3     -54.6497    -15.4675    279.0720         -54.6075    -15.4675    288.2683
          (     323.2126    141.9637     -0.6510 ) (     332.4014    141.9073     -0.6508 )
   39     1     323.9072     22.0270    -53.0629         333.1101     22.0270    -53.0339
          2      27.5875    366.6586     20.0952          27.5875    375.8258     20.0952
          3     -54.6497     15.4675    279.0720         -54.6075     15.4675    288.2683
          (     323.2126    141.9637     -0.6510 ) (     332.4014    141.9073     -0.6508 )
   40     1     323.9072     22.0270    -53.0629         333.1101     22.0270    -53.0339
          2      27.5875    366.6586     20.0952          27.5875    375.8258     20.0952
          3     -54.6497     15.4675    279.0720         -54.6075     15.4675    288.2683
          (     323.2126    141.9637     -0.6510 ) (     332.4014    141.9073     -0.6508 )
   41     1     304.5585      7.9328    -53.0771         313.7615      7.9328    -53.0481
          2      21.3167    343.5753     22.8490          21.3167    352.7425     22.8490
          3     -47.4166     14.6050    299.3366         -47.3744     14.6050    308.5330
          (     315.8235    107.5520     -0.9006 ) (     325.0123    107.4855     -0.9007 )
   42     1     304.5585      7.9328    -53.0771         313.7615      7.9328    -53.0481
          2      21.3167    343.5753     22.8490          21.3167    352.7425     22.8490
          3     -47.4166     14.6050    299.3366         -47.3744     14.6050    308.5330
          (     315.8235    107.5520     -0.9006 ) (     325.0123    107.4855     -0.9007 )
   43     1     304.5585     -7.9328    -53.0771         313.7615     -7.9328    -53.0481
          2     -21.3167    343.5753    -22.8490         -21.3167    352.7425    -22.8490
          3     -47.4166    -14.6050    299.3366         -47.3744    -14.6050    308.5330
          (     315.8235    107.5520     -0.9006 ) (     325.0123    107.4855     -0.9007 )
   44     1     304.5585     -7.9328    -53.0771         313.7615     -7.9328    -53.0481
          2     -21.3167    343.5753    -22.8490         -21.3167    352.7425    -22.8490
          3     -47.4166    -14.6050    299.3366         -47.3744    -14.6050    308.5330
          (     315.8235    107.5520     -0.9006 ) (     325.0123    107.4855     -0.9007 )
```

The susceptibility's mean is -276.9. For a cell of 471.8 Å³ that is -0.974×10⁻⁶ by volume, so the sample's own field adds −(8π/3) × (-0.974) = 8.16 ppm. Atom 1's tensor without that term has the diagonal 143.04, 110.86, 171.40, whose mean is 141.76. With the term, and averaged over like atoms, O1 has 149.93 ppm. Like atoms differ by at most 0.00 ppm before they are averaged.

| Site | σ₁₁ | σ₂₂ | σ₃₃ | Isotropic |
| --- | --- | --- | --- | --- |
| O1 | 111.5 | 121.2 | 217.0 | 149.9 |
| O2 | 156.4 | 170.7 | 237.1 | 188.1 |
| O3 | 151.5 | 173.7 | 230.7 | 185.3 |
| O4 | 160.6 | 171.0 | 235.3 | 189.0 |
| O5 | 159.9 | 164.7 | 241.1 | 188.6 |
| O6 | 154.5 | 166.1 | 228.8 | 183.1 |
| O7 | 165.7 | 171.8 | 234.9 | 190.8 |
| Mg1 | 557.5 | 566.8 | 580.3 | 568.2 |
| Mg2 | 574.5 | 577.8 | 586.7 | 579.7 |
| P1 | 245.0 | 362.2 | 387.0 | 331.4 |
| P2 | 254.1 | 356.3 | 361.6 | 324.0 |

The coarser mesh makes the crystal repeat after at least 13.9 Å, with 8 k-points. On it r²SCAN-L's least direct gap is 6.57 eV. VASP's susceptibility, in 10⁻⁶ cm³ per mole of cells, and its tensors, in ppm, are:

```
Approximate magnetic susceptibility, vGv (10^-6 cm^3/mole)
     1       -277.719768          0.000000         -0.413662
     2          0.000000       -276.910177          0.000000
     3         -0.112239          0.000000       -275.681310

CSA tensor (J. Mason, Solid State Nucl. Magn. Reson. 2, 285 (1993))
  for chemical shielding  (including the isotropic core contribution)
  BDIR labels direction of applied magnetic field (i.e. B0)
  For BDIR==1, B0 along x-axis, etc.
  Induced field listed along cartesian directions for each BDIR
 ------------------------------------------------------------------------------------------
                 EXCLUDING G=0 CONTRIBUTION              INCLUDING G=0 CONTRIBUTION
 ------------------------------------------------------------------------------------------
  ion  BDIR            X           Y           Z                X           Y           Z
          (   iso_shield        span        skew ) (   iso_shield        span        skew )
 ------------------------------------------------------------------------------------------
    1     1     143.1166     -0.0384     50.4954         152.3336     -0.0384     50.5038
          2       1.8740    111.2524      8.9210           1.8740    120.3755      8.9210
          3      47.5064      7.5637    172.1310          47.5035      7.5637    181.3238
          (     142.1667    105.3103      0.8220 ) (     151.3443    105.3318      0.8227 )
    2     1     143.1166     -0.0384     50.4954         152.3336     -0.0384     50.5038
          2       1.8740    111.2524      8.9210           1.8740    120.3755      8.9210
          3      47.5064      7.5637    172.1310          47.5035      7.5637    181.3238
          (     142.1667    105.3103      0.8220 ) (     151.3443    105.3318      0.8227 )
    3     1     143.1166      0.0384     50.4954         152.3336      0.0384     50.5038
          2      -1.8740    111.2524     -8.9210          -1.8740    120.3755     -8.9210
          3      47.5064     -7.5637    172.1310          47.5035     -7.5637    181.3238
          (     142.1667    105.3103      0.8220 ) (     151.3443    105.3318      0.8227 )
    4     1     143.1166      0.0384     50.4954         152.3336      0.0384     50.5038
          2      -1.8740    111.2524     -8.9210          -1.8740    120.3755     -8.9210
          3      47.5064     -7.5637    172.1310          47.5035     -7.5637    181.3238
          (     142.1667    105.3103      0.8220 ) (     151.3443    105.3318      0.8227 )
    5     1     213.4818      2.9726    -27.8443         222.6988      2.9726    -27.8358
          2       2.5436    150.2451     -2.7558           2.5436    159.3682     -2.7558
          3     -28.1812     -3.4286    178.3359         -28.1840     -3.4286    187.5287
          (     180.6876     79.2646      0.6700 ) (     189.8652     79.3493      0.6684 )
    6     1     213.4818      2.9726    -27.8443         222.6988      2.9726    -27.8358
          2       2.5436    150.2451     -2.7558           2.5436    159.3682     -2.7558
          3     -28.1812     -3.4286    178.3359         -28.1840     -3.4286    187.5287
          (     180.6876     79.2646      0.6700 ) (     189.8652     79.3493      0.6684 )
    7     1     213.4818     -2.9726    -27.8443         222.6988     -2.9726    -27.8358
          2      -2.5436    150.2451      2.7558          -2.5436    159.3682      2.7558
          3     -28.1812      3.4286    178.3359         -28.1840      3.4286    187.5287
          (     180.6876     79.2646      0.6700 ) (     189.8652     79.3493      0.6684 )
    8     1     213.4818     -2.9726    -27.8443         222.6988     -2.9726    -27.8358
          2      -2.5436    150.2451      2.7558          -2.5436    159.3682      2.7558
          3     -28.1812      3.4286    178.3359         -28.1840      3.4286    187.5287
          (     180.6876     79.2646      0.6700 ) (     189.8652     79.3493      0.6684 )
    9     1     219.5995     -6.6709    -11.3750         228.8165     -6.6709    -11.3665
          2      -6.0637    146.1268     -0.2439          -6.0637    155.2499     -0.2439
          3     -12.3293     -4.1356    168.2127         -12.3322     -4.1356    177.4055
          (     177.9797     77.5354      0.4556 ) (     187.1573     77.6238      0.4545 )
   10     1     219.5995     -6.6709    -11.3750         228.8165     -6.6709    -11.3665
          2      -6.0637    146.1268     -0.2439          -6.0637    155.2499     -0.2439
          3     -12.3293     -4.1356    168.2127         -12.3322     -4.1356    177.4055
          (     177.9797     77.5354      0.4556 ) (     187.1573     77.6238      0.4545 )
   11     1     219.5995      6.6709    -11.3750         228.8165      6.6709    -11.3665
          2       6.0637    146.1268      0.2439           6.0637    155.2499      0.2439
          3     -12.3293      4.1356    168.2127         -12.3322      4.1356    177.4055
          (     177.9797     77.5354      0.4556 ) (     187.1573     77.6238      0.4545 )
   12     1     219.5995      6.6709    -11.3750         228.8165      6.6709    -11.3665
          2       6.0637    146.1268      0.2439           6.0637    155.2499      0.2439
          3     -12.3293      4.1356    168.2127         -12.3322      4.1356    177.4055
          (     177.9797     77.5354      0.4556 ) (     187.1573     77.6238      0.4545 )
   13     1     168.7400     15.5092     -8.9171         177.9570     15.5092     -8.9087
          2      17.2932    210.3507    -26.7120          17.2932    219.4738    -26.7120
          3     -10.3274    -24.2405    164.9319         -10.3303    -24.2405    174.1247
          (     181.3409     74.7217      0.7324 ) (     190.5185     74.6778      0.7318 )
   14     1     168.7400     15.5092     -8.9171         177.9570     15.5092     -8.9087
          2      17.2932    210.3507    -26.7120          17.2932    219.4738    -26.7120
          3     -10.3274    -24.2405    164.9319         -10.3303    -24.2405    174.1247
          (     181.3409     74.7217      0.7324 ) (     190.5185     74.6778      0.7318 )
   15     1     168.7400    -15.5092     -8.9171         177.9570    -15.5092     -8.9087
          2     -17.2932    210.3507     26.7120         -17.2932    219.4738     26.7120
          3     -10.3274     24.2405    164.9319         -10.3303     24.2405    174.1247
          (     181.3409     74.7217      0.7324 ) (     190.5185     74.6778      0.7318 )
   16     1     168.7400    -15.5092     -8.9171         177.9570    -15.5092     -8.9087
          2     -17.2932    210.3507     26.7120         -17.2932    219.4738     26.7120
          3     -10.3274     24.2405    164.9319         -10.3303     24.2405    174.1247
          (     181.3409     74.7217      0.7324 ) (     190.5185     74.6778      0.7318 )
   17     1     154.5244      7.7489     -9.3861         163.7414      7.7489     -9.3777
          2       5.8208    201.5273    -38.0729           5.8208    210.6504    -38.0729
          3      -7.2332    -36.9602    187.1109          -7.2361    -36.9602    196.3037
          (     181.0542     81.8448      0.8754 ) (     190.2318     81.7862      0.8763 )
   18     1     154.5244      7.7489     -9.3861         163.7414      7.7489     -9.3777
          2       5.8208    201.5273    -38.0729           5.8208    210.6504    -38.0729
          3      -7.2332    -36.9602    187.1109          -7.2361    -36.9602    196.3037
          (     181.0542     81.8448      0.8754 ) (     190.2318     81.7862      0.8763 )
   19     1     154.5244     -7.7489     -9.3861         163.7414     -7.7489     -9.3777
          2      -5.8208    201.5273     38.0729          -5.8208    210.6504     38.0729
          3      -7.2332     36.9602    187.1109          -7.2361     36.9602    196.3037
          (     181.0542     81.8448      0.8754 ) (     190.2318     81.7862      0.8763 )
   20     1     154.5244     -7.7489     -9.3861         163.7414     -7.7489     -9.3777
          2      -5.8208    201.5273     38.0729          -5.8208    210.6504     38.0729
          3      -7.2332     36.9602    187.1109          -7.2361     36.9602    196.3037
          (     181.0542     81.8448      0.8754 ) (     190.2318     81.7862      0.8763 )
   21     1     151.7349    -11.2477     -2.0713         160.9519    -11.2477     -2.0629
          2      -8.9856    199.4100     33.4624          -8.9856    208.5330     33.4624
          3       1.3174     29.0254    176.2008           1.3145     29.0254    185.3936
          (     175.7819     75.3290      0.6950 ) (     184.9595     75.2797      0.6949 )
   22     1     151.7349    -11.2477     -2.0713         160.9519    -11.2477     -2.0629
          2      -8.9856    199.4100     33.4624          -8.9856    208.5330     33.4624
          3       1.3174     29.0254    176.2008           1.3145     29.0254    185.3936
          (     175.7819     75.3290      0.6950 ) (     184.9595     75.2797      0.6949 )
   23     1     151.7349     11.2477     -2.0713         160.9519     11.2477     -2.0629
          2       8.9856    199.4100    -33.4624           8.9856    208.5330    -33.4624
          3       1.3174    -29.0254    176.2008           1.3145    -29.0254    185.3936
          (     175.7819     75.3290      0.6950 ) (     184.9595     75.2797      0.6949 )
   24     1     151.7349     11.2477     -2.0713         160.9519     11.2477     -2.0629
          2       8.9856    199.4100    -33.4624           8.9856    208.5330    -33.4624
          3       1.3174    -29.0254    176.2008           1.3145    -29.0254    185.3936
          (     175.7819     75.3290      0.6950 ) (     184.9595     75.2797      0.6949 )
   25     1     171.4842    -20.7934     -4.3693         180.7012    -20.7934     -4.3609
          2     -21.3496    216.6830     14.7397         -21.3496    225.8060     14.7397
          3      -1.0183      9.5218    161.3100          -1.0212      9.5218    170.5029
          (     183.1591     68.9845      0.8365 ) (     192.3367     68.9340      0.8357 )
   26     1     171.4842    -20.7934     -4.3693         180.7012    -20.7934     -4.3609
          2     -21.3496    216.6830     14.7397         -21.3496    225.8060     14.7397
          3      -1.0183      9.5218    161.3100          -1.0212      9.5218    170.5029
          (     183.1591     68.9845      0.8365 ) (     192.3367     68.9340      0.8357 )
   27     1     171.4842     20.7934     -4.3693         180.7012     20.7934     -4.3609
          2      21.3496    216.6830    -14.7397          21.3496    225.8060    -14.7397
          3      -1.0183     -9.5218    161.3100          -1.0212     -9.5218    170.5029
          (     183.1591     68.9845      0.8365 ) (     192.3367     68.9340      0.8357 )
   28     1     171.4842     20.7934     -4.3693         180.7012     20.7934     -4.3609
          2      21.3496    216.6830    -14.7397          21.3496    225.8060    -14.7397
          3      -1.0183     -9.5218    161.3100          -1.0212     -9.5218    170.5029
          (     183.1591     68.9845      0.8365 ) (     192.3367     68.9340      0.8357 )
   29     1     563.2365     -5.9248     -2.3922         572.4534     -5.9248     -2.3838
          2      -6.7301    566.9220      1.6473          -6.7301    576.0451      1.6473
          3      -2.4517      2.6678    550.2523          -2.4546      2.6678    559.4451
          (     560.1369     22.3881      0.2147 ) (     569.3145     22.3523      0.2146 )
   30     1     563.2365     -5.9248     -2.3922         572.4534     -5.9248     -2.3838
          2      -6.7301    566.9220      1.6473          -6.7301    576.0451      1.6473
          3      -2.4517      2.6678    550.2523          -2.4546      2.6678    559.4451
          (     560.1369     22.3881      0.2147 ) (     569.3145     22.3523      0.2146 )
   31     1     563.2365      5.9248     -2.3922         572.4534      5.9248     -2.3838
          2       6.7301    566.9220     -1.6473           6.7301    576.0451     -1.6473
          3      -2.4517     -2.6678    550.2523          -2.4546     -2.6678    559.4451
          (     560.1369     22.3881      0.2147 ) (     569.3145     22.3523      0.2146 )
   32     1     563.2365      5.9248     -2.3922         572.4534      5.9248     -2.3838
          2       6.7301    566.9220     -1.6473           6.7301    576.0451     -1.6473
          3      -2.4517     -2.6678    550.2523          -2.4546     -2.6678    559.4451
          (     560.1369     22.3881      0.2147 ) (     569.3145     22.3523      0.2146 )
   33     1     573.2842     -4.3349      1.0266         582.5012     -4.3349      1.0350
          2      -4.2858    574.8015     -0.4350          -4.2858    583.9246     -0.4350
          3       0.0701      0.2119    566.9601           0.0672      0.2119    576.1529
          (     571.6819     11.5366      0.5128 ) (     580.8596     11.5067      0.5140 )
   34     1     573.2842     -4.3349      1.0266         582.5012     -4.3349      1.0350
          2      -4.2858    574.8015     -0.4350          -4.2858    583.9246     -0.4350
          3       0.0701      0.2119    566.9601           0.0672      0.2119    576.1529
          (     571.6819     11.5366      0.5128 ) (     580.8596     11.5067      0.5140 )
   35     1     573.2842      4.3349      1.0266         582.5012      4.3349      1.0350
          2       4.2858    574.8015      0.4350           4.2858    583.9246      0.4350
          3       0.0701     -0.2119    566.9601           0.0672     -0.2119    576.1529
          (     571.6819     11.5366      0.5128 ) (     580.8596     11.5067      0.5140 )
   36     1     573.2842      4.3349      1.0266         582.5012      4.3349      1.0350
          2       4.2858    574.8015      0.4350           4.2858    583.9246      0.4350
          3       0.0701     -0.2119    566.9601           0.0672     -0.2119    576.1529
          (     571.6819     11.5366      0.5128 ) (     580.8596     11.5067      0.5140 )
   37     1     323.9124    -22.0073    -53.0506         333.1294    -22.0073    -53.0422
          2     -27.6494    366.8405    -20.0829         -27.6494    375.9636    -20.0829
          3     -54.6451    -15.4469    279.0395         -54.6479    -15.4469    288.2323
          (     323.2641    142.1209     -0.6493 ) (     332.4418    142.0688     -0.6497 )
   38     1     323.9124    -22.0073    -53.0506         333.1294    -22.0073    -53.0422
          2     -27.6494    366.8405    -20.0829         -27.6494    375.9636    -20.0829
          3     -54.6451    -15.4469    279.0395         -54.6479    -15.4469    288.2323
          (     323.2641    142.1209     -0.6493 ) (     332.4418    142.0688     -0.6497 )
   39     1     323.9124     22.0073    -53.0506         333.1294     22.0073    -53.0422
          2      27.6494    366.8405     20.0829          27.6494    375.9636     20.0829
          3     -54.6451     15.4469    279.0395         -54.6479     15.4469    288.2323
          (     323.2641    142.1209     -0.6493 ) (     332.4418    142.0688     -0.6497 )
   40     1     323.9124     22.0073    -53.0506         333.1294     22.0073    -53.0422
          2      27.6494    366.8405     20.0829          27.6494    375.9636     20.0829
          3     -54.6451     15.4469    279.0395         -54.6479     15.4469    288.2323
          (     323.2641    142.1209     -0.6493 ) (     332.4418    142.0688     -0.6497 )
   41     1     304.5843      7.8917    -53.0813         313.8013      7.8917    -53.0729
          2      21.5790    344.4206     23.0693          21.5790    353.5437     23.0693
          3     -47.4523     14.4835    299.3443         -47.4552     14.4835    308.5371
          (     316.1164    107.7597     -0.9099 ) (     325.2940    107.7369     -0.9093 )
   42     1     304.5843      7.8917    -53.0813         313.8013      7.8917    -53.0729
          2      21.5790    344.4206     23.0693          21.5790    353.5437     23.0693
          3     -47.4523     14.4835    299.3443         -47.4552     14.4835    308.5371
          (     316.1164    107.7597     -0.9099 ) (     325.2940    107.7369     -0.9093 )
   43     1     304.5843     -7.8917    -53.0813         313.8013     -7.8917    -53.0729
          2     -21.5790    344.4206    -23.0693         -21.5790    353.5437    -23.0693
          3     -47.4523    -14.4835    299.3443         -47.4552    -14.4835    308.5371
          (     316.1164    107.7597     -0.9099 ) (     325.2940    107.7369     -0.9093 )
   44     1     304.5843     -7.8917    -53.0813         313.8013     -7.8917    -53.0729
          2     -21.5790    344.4206    -23.0693         -21.5790    353.5437    -23.0693
          3     -47.4523    -14.4835    299.3443         -47.4552    -14.4835    308.5371
          (     316.1164    107.7597     -0.9099 ) (     325.2940    107.7369     -0.9093 )
```

The susceptibility's mean is -276.8. For a cell of 471.8 Å³ that is -0.974×10⁻⁶ by volume, so the sample's own field adds −(8π/3) × (-0.974) = 8.16 ppm. Atom 1's tensor without that term has the diagonal 143.12, 111.25, 172.13, whose mean is 142.17. With the term, and averaged over like atoms, O1 has 150.33 ppm. Like atoms differ by at most 0.00 ppm before they are averaged.

| Site | σ₁₁ | σ₂₂ | σ₃₃ | Isotropic |
| --- | --- | --- | --- | --- |
| O1 | 112.1 | 121.5 | 217.4 | 150.3 |
| O2 | 158.1 | 171.1 | 237.3 | 188.8 |
| O3 | 153.3 | 174.3 | 230.8 | 186.1 |
| O4 | 161.2 | 171.3 | 236.0 | 189.5 |
| O5 | 160.3 | 165.3 | 242.1 | 189.2 |
| O6 | 155.0 | 166.5 | 230.3 | 183.9 |
| O7 | 166.4 | 172.1 | 235.4 | 191.3 |
| Mg1 | 557.9 | 566.7 | 580.3 | 568.3 |
| Mg2 | 575.0 | 577.9 | 586.6 | 579.8 |
| P1 | 245.0 | 362.2 | 387.1 | 331.4 |
| P2 | 254.1 | 357.0 | 361.8 | 324.3 |

| Site | Atoms | Isotropic shielding (ppm) | Span (ppm) | Skew |
| --- | --- | --- | --- | --- |
| O1 | 4 | 149.9 ± 0.4 | 105.5 ± 0.2 | +0.82 |
| O2 | 4 | 188.1 ± 0.8 | 80.7 ± 1.4 | +0.64 |
| O3 | 4 | 185.3 ± 0.9 | 79.2 ± 1.6 | +0.44 |
| O4 | 4 | 189.0 ± 0.5 | 74.7 ± 0.1 | +0.72 |
| O5 | 4 | 188.6 ± 0.7 | 81.2 ± 0.6 | +0.88 |
| O6 | 4 | 183.1 ± 0.8 | 74.3 ± 1.1 | +0.69 |
| O7 | 4 | 190.8 ± 0.5 | 69.2 ± 0.2 | +0.82 |
| Mg1 | 4 | 568.2 ± 0.1 | 22.8 ± 0.4 | +0.19 |
| Mg2 | 4 | 579.7 ± 0.2 | 12.2 ± 0.6 | +0.45 |
| P1 | 4 | 331.4 ± <0.1 | 142.0 ± 0.2 | -0.65 |
| P2 | 4 | 324.0 ± 0.3 | 107.5 ± 0.2 | -0.90 |

### SbPO5, a competing phase

Within 0.02 Å its space group is C2/c, and its cell of 14 atoms has these vectors in Å, which fix x, y and z: a₁ = (3.3759, -4.0283, 0.0000); a₂ = (3.3759, 4.0283, 0.0000); a₃ = (-3.0606, 0.0000, 6.3328). Each atom's number in VASP's tables for this cell (a supercell has its own), its site and its fractional coordinates are:

```
  1 O1    0.26018 0.37486 0.59370
  2 O1    0.62514 0.73982 0.90630
  3 O1    0.73982 0.62514 0.40630
  4 O1    0.37486 0.26018 0.09370
  5 O2    0.09301 0.90699 0.25000
  6 O2    0.90699 0.09301 0.75000
  7 O3    0.12876 0.68221 0.87025
  8 O3    0.31779 0.87124 0.62975
  9 O3    0.87124 0.31779 0.12975
 10 O3    0.68221 0.12876 0.37025
 11 P1    0.33239 0.66761 0.75000
 12 P1    0.66761 0.33239 0.25000
 13 Sb1   0.00000 0.00000 0.00000
 14 Sb1   0.00000 0.00000 0.50000
```

| Site | Atoms in the cell | Neighbours (within 1.2 times either atom's nearest, as they are or scaled by covalent radii, with no atom but hydrogen between; a cation among anions lists only those) |
| --- | --- | --- |
| O1 | 4 | 1 P at 1.53 Å; 1 Sb at 2.00 Å |
| O2 | 2 | 2 Sb at 1.91 Å |
| O3 | 4 | 1 P at 1.54 Å; 1 Sb at 1.99 Å |
| P1 | 2 | 4 O at 1.53–1.54 Å |
| Sb1 | 2 | 6 O at 1.91–2.00 Å |

The main mesh makes the crystal repeat after at least 32.2 Å, with 200 k-points. On it r²SCAN-L's least direct gap is 3.47 eV. VASP's susceptibility, in 10⁻⁶ cm³ per mole of cells, and its tensors, in ppm, are:

```
Approximate magnetic susceptibility, vGv (10^-6 cm^3/mole)
     1        -99.570947          0.000000          0.251404
     2          0.000000       -101.064800          0.000000
     3          0.307643          0.000000        -95.918346

CSA tensor (J. Mason, Solid State Nucl. Magn. Reson. 2, 285 (1993))
  for chemical shielding  (including the isotropic core contribution)
  BDIR labels direction of applied magnetic field (i.e. B0)
  For BDIR==1, B0 along x-axis, etc.
  Induced field listed along cartesian directions for each BDIR
 ------------------------------------------------------------------------------------------
                 EXCLUDING G=0 CONTRIBUTION              INCLUDING G=0 CONTRIBUTION
 ------------------------------------------------------------------------------------------
  ion  BDIR            X           Y           Z                X           Y           Z
          (   iso_shield        span        skew ) (   iso_shield        span        skew )
 ------------------------------------------------------------------------------------------
    1     1     179.2065     26.1784     37.1029         188.7622     26.1784     37.0269
          2      29.5350    109.1541     26.3102          29.5350    118.8294     26.3102
          3      35.1569     30.4135    128.6793          35.1505     30.4135    138.0284
          (     139.0133    123.2453      0.5589 ) (     148.5400    123.1684      0.5595 )
    2     1     179.2065    -26.1784     37.1029         188.7622    -26.1784     37.0269
          2     -29.5350    109.1541    -26.3102         -29.5350    118.8294    -26.3102
          3      35.1569    -30.4135    128.6793          35.1505    -30.4135    138.0284
          (     139.0133    123.2453      0.5589 ) (     148.5400    123.1684      0.5595 )
    3     1     179.2065     26.1784     37.1029         188.7622     26.1784     37.0269
          2      29.5350    109.1541     26.3102          29.5350    118.8294     26.3102
          3      35.1569     30.4135    128.6793          35.1505     30.4135    138.0284
          (     139.0133    123.2453      0.5589 ) (     148.5400    123.1684      0.5595 )
    4     1     179.2065    -26.1784     37.1029         188.7622    -26.1784     37.0269
          2     -29.5350    109.1541    -26.3102         -29.5350    118.8294    -26.3102
          3      35.1569    -30.4135    128.6793          35.1505    -30.4135    138.0284
          (     139.0133    123.2453      0.5589 ) (     148.5400    123.1684      0.5595 )
    5     1      66.6887      0.0000    -38.6924          76.2444      0.0000    -38.7684
          2       0.0000     59.1974      0.0000           0.0000     68.8727      0.0000
          3     -30.5397      0.0000    139.5101         -30.5461      0.0000    148.8592
          (      88.4654    100.4791      0.8739 ) (      97.9921    100.3863      0.8702 )
    6     1      66.6887      0.0000    -38.6924          76.2444      0.0000    -38.7684
          2       0.0000     59.1974      0.0000           0.0000     68.8727      0.0000
          3     -30.5397      0.0000    139.5101         -30.5461      0.0000    148.8592
          (      88.4654    100.4791      0.8739 ) (      97.9921    100.3863      0.8702 )
    7     1      95.9704     -9.0388    -17.8512         105.5261     -9.0388    -17.9273
          2       2.9818    160.2439     34.9238           2.9818    169.9192     34.9238
          3     -12.2529     41.3370    128.8457         -12.2592     41.3370    138.1948
          (     128.3533     99.6999      0.5356 ) (     137.8800     99.8031      0.5348 )
    8     1      95.9704      9.0388    -17.8512         105.5261      9.0388    -17.9273
          2      -2.9818    160.2439    -34.9238          -2.9818    169.9192    -34.9238
          3     -12.2529    -41.3370    128.8457         -12.2592    -41.3370    138.1948
          (     128.3533     99.6999      0.5356 ) (     137.8800     99.8031      0.5348 )
    9     1      95.9704     -9.0388    -17.8512         105.5261     -9.0388    -17.9273
          2       2.9818    160.2439     34.9238           2.9818    169.9192     34.9238
          3     -12.2529     41.3370    128.8457         -12.2592     41.3370    138.1948
          (     128.3533     99.6999      0.5356 ) (     137.8800     99.8031      0.5348 )
   10     1      95.9704      9.0388    -17.8512         105.5261      9.0388    -17.9273
          2      -2.9818    160.2439    -34.9238          -2.9818    169.9192    -34.9238
          3     -12.2529    -41.3370    128.8457         -12.2592    -41.3370    138.1948
          (     128.3533     99.6999      0.5356 ) (     137.8800     99.8031      0.5348 )
   11     1     319.7236      0.0000     45.2367         329.2793      0.0000     45.1606
          2       0.0000    329.5268      0.0000           0.0000    339.2020      0.0000
          3     -10.1677      0.0000    359.7144         -10.1741      0.0000    369.0635
          (     336.3216     53.1893      0.3832 ) (     345.8483     52.9797      0.3763 )
   12     1     319.7236      0.0000     45.2367         329.2793      0.0000     45.1606
          2       0.0000    329.5268      0.0000           0.0000    339.2020      0.0000
          3     -10.1677      0.0000    359.7144         -10.1741      0.0000    369.0635
          (     336.3216     53.1893      0.3832 ) (     345.8483     52.9797      0.3763 )
   13     1    3003.1801     77.3530   -141.8717        3012.7358     77.3530   -141.9477
          2      42.3541   2991.1623    -40.2598          42.3541   3000.8376    -40.2598
          3     -37.9596   -165.7307   3180.6622         -37.9660   -165.7307   3190.0113
          (    3058.3349    334.3256      0.7748 ) (    3067.8616    334.1381      0.7756 )
   14     1    3003.1801    -77.3530   -141.8717        3012.7358    -77.3530   -141.9477
          2     -42.3541   2991.1623     40.2598         -42.3541   3000.8376     40.2598
          3     -37.9596    165.7307   3180.6622         -37.9660    165.7307   3190.0113
          (    3058.3349    334.3256      0.7748 ) (    3067.8616    334.1381      0.7756 )
```

The susceptibility's mean is -98.9. For a cell of 172.2 Å³ that is -0.953×10⁻⁶ by volume, so the sample's own field adds −(8π/3) × (-0.953) = 7.98 ppm. Atom 1's tensor without that term has the diagonal 179.21, 109.15, 128.68, whose mean is 139.01. With the term, and averaged over like atoms, O1 has 147.00 ppm. Like atoms differ by at most 0.00 ppm before they are averaged.

| Site | σ₁₁ | σ₂₂ | σ₃₃ | Isotropic |
| --- | --- | --- | --- | --- |
| O1 | 96.9 | 124.0 | 220.1 | 147.0 |
| O2 | 60.8 | 67.4 | 161.1 | 96.4 |
| O3 | 95.4 | 118.5 | 195.1 | 136.3 |
| P1 | 321.1 | 337.7 | 374.1 | 344.3 |
| Sb1 | 2942.5 | 2980.0 | 3276.5 | 3066.3 |

The coarser mesh makes the crystal repeat after at least 24.2 Å, with 96 k-points. On it r²SCAN-L's least direct gap is 3.56 eV. VASP's susceptibility, in 10⁻⁶ cm³ per mole of cells, and its tensors, in ppm, are:

```
Approximate magnetic susceptibility, vGv (10^-6 cm^3/mole)
     1        -98.502167          0.000000          0.712310
     2          0.000000       -100.590322          0.000000
     3          0.047434          0.000000        -92.037537

CSA tensor (J. Mason, Solid State Nucl. Magn. Reson. 2, 285 (1993))
  for chemical shielding  (including the isotropic core contribution)
  BDIR labels direction of applied magnetic field (i.e. B0)
  For BDIR==1, B0 along x-axis, etc.
  Induced field listed along cartesian directions for each BDIR
 ------------------------------------------------------------------------------------------
                 EXCLUDING G=0 CONTRIBUTION              INCLUDING G=0 CONTRIBUTION
 ------------------------------------------------------------------------------------------
  ion  BDIR            X           Y           Z                X           Y           Z
          (   iso_shield        span        skew ) (   iso_shield        span        skew )
 ------------------------------------------------------------------------------------------
    1     1     179.1735     26.1769     37.0817         188.6545     26.1769     36.9753
          2      29.5501    109.1291     26.2834          29.5501    118.7898     26.2834
          3      35.1715     30.4120    128.6949          35.2050     30.4120    137.7651
          (     138.9992    123.2203      0.5591 ) (     148.4031    123.1335      0.5606 )
    2     1     179.1735    -26.1769     37.0817         188.6545    -26.1769     36.9753
          2     -29.5501    109.1291    -26.2834         -29.5501    118.7898    -26.2834
          3      35.1715    -30.4120    128.6949          35.2050    -30.4120    137.7651
          (     138.9992    123.2203      0.5591 ) (     148.4031    123.1335      0.5606 )
    3     1     179.1735     26.1769     37.0817         188.6545     26.1769     36.9753
          2      29.5501    109.1291     26.2834          29.5501    118.7898     26.2834
          3      35.1715     30.4120    128.6949          35.2050     30.4120    137.7651
          (     138.9992    123.2203      0.5591 ) (     148.4031    123.1335      0.5606 )
    4     1     179.1735    -26.1769     37.0817         188.6545    -26.1769     36.9753
          2     -29.5501    109.1291    -26.2834         -29.5501    118.7898    -26.2834
          3      35.1715    -30.4120    128.6949          35.2050    -30.4120    137.7651
          (     138.9992    123.2203      0.5591 ) (     148.4031    123.1335      0.5606 )
    5     1      66.6377      0.0000    -38.7058          76.1187      0.0000    -38.8122
          2       0.0000     59.1694      0.0000           0.0000     68.8301      0.0000
          3     -30.5836      0.0000    139.5150         -30.5501      0.0000    148.5851
          (      88.4407    100.5591      0.8733 ) (      97.8446    100.3121      0.8677 )
    6     1      66.6377      0.0000    -38.7058          76.1187      0.0000    -38.8122
          2       0.0000     59.1694      0.0000           0.0000     68.8301      0.0000
          3     -30.5836      0.0000    139.5150         -30.5501      0.0000    148.5851
          (      88.4407    100.5591      0.8733 ) (      97.8446    100.3121      0.8677 )
    7     1      95.9898     -9.0282    -17.8684         105.4708     -9.0282    -17.9748
          2       2.9668    160.2223     34.9145           2.9668    169.8830     34.9145
          3     -12.2390     41.3282    128.8270         -12.2055     41.3282    137.8971
          (     128.3464     99.6636      0.5356 ) (     137.7503     99.7894      0.5354 )
    8     1      95.9898      9.0282    -17.8684         105.4708      9.0282    -17.9748
          2      -2.9668    160.2223    -34.9145          -2.9668    169.8830    -34.9145
          3     -12.2390    -41.3282    128.8270         -12.2055    -41.3282    137.8971
          (     128.3464     99.6636      0.5356 ) (     137.7503     99.7894      0.5354 )
    9     1      95.9898     -9.0282    -17.8684         105.4708     -9.0282    -17.9748
          2       2.9668    160.2223     34.9145           2.9668    169.8830     34.9145
          3     -12.2390     41.3282    128.8270         -12.2055     41.3282    137.8971
          (     128.3464     99.6636      0.5356 ) (     137.7503     99.7894      0.5354 )
   10     1      95.9898      9.0282    -17.8684         105.4708      9.0282    -17.9748
          2      -2.9668    160.2223    -34.9145          -2.9668    169.8830    -34.9145
          3     -12.2390    -41.3282    128.8270         -12.2055    -41.3282    137.8971
          (     128.3464     99.6636      0.5356 ) (     137.7503     99.7894      0.5354 )
   11     1     319.6998      0.0000     45.2155         329.1808      0.0000     45.1091
          2       0.0000    329.5093      0.0000           0.0000    339.1700      0.0000
          3     -10.1796      0.0000    359.6967         -10.1461      0.0000    368.7669
          (     336.3020     53.1720      0.3832 ) (     345.7059     52.8154      0.3712 )
   12     1     319.6998      0.0000     45.2155         329.1808      0.0000     45.1091
          2       0.0000    329.5093      0.0000           0.0000    339.1700      0.0000
          3     -10.1796      0.0000    359.6967         -10.1461      0.0000    368.7669
          (     336.3020     53.1720      0.3832 ) (     345.7059     52.8154      0.3712 )
   13     1    3002.7351     77.6159   -141.7867        3012.2161     77.6159   -141.8930
          2      42.6768   2990.5145    -40.4025          42.6768   3000.1752    -40.4025
          3     -37.6694   -165.8170   3179.9090         -37.6358   -165.8170   3188.9792
          (    3057.7196    334.5890      0.7712 ) (    3067.1235    334.2278      0.7723 )
   14     1    3002.7351    -77.6159   -141.7867        3012.2161    -77.6159   -141.8930
          2     -42.6768   2990.5145     40.4025         -42.6768   3000.1752     40.4025
          3     -37.6694    165.8170   3179.9090         -37.6358    165.8170   3188.9792
          (    3057.7196    334.5890      0.7712 ) (    3067.1235    334.2278      0.7723 )
```

The susceptibility's mean is -97.0. For a cell of 172.2 Å³ that is -0.936×10⁻⁶ by volume, so the sample's own field adds −(8π/3) × (-0.936) = 7.84 ppm. Atom 1's tensor without that term has the diagonal 179.17, 109.13, 128.69, whose mean is 139.00. With the term, and averaged over like atoms, O1 has 146.84 ppm. Like atoms differ by at most 0.00 ppm before they are averaged.

| Site | σ₁₁ | σ₂₂ | σ₃₃ | Isotropic |
| --- | --- | --- | --- | --- |
| O1 | 96.8 | 123.8 | 219.9 | 146.8 |
| O2 | 60.7 | 67.3 | 160.9 | 96.3 |
| O3 | 95.2 | 118.4 | 195.0 | 136.2 |
| P1 | 321.0 | 337.6 | 373.8 | 344.1 |
| Sb1 | 2941.5 | 2979.5 | 3275.7 | 3065.6 |

| Site | Atoms | Isotropic shielding (ppm) | Span (ppm) | Skew |
| --- | --- | --- | --- | --- |
| O1 | 4 | 147.0 ± 0.2 | 123.2 ± <0.1 | +0.56 |
| O2 | 2 | 96.4 ± 0.2 | 100.3 ± 0.1 | +0.87 |
| O3 | 4 | 136.3 ± 0.2 | 99.8 ± <0.1 | +0.54 |
| P1 | 2 | 344.3 ± 0.2 | 52.9 ± 0.2 | +0.37 |
| Sb1 | 2 | 3066.3 ± 0.8 | 334.1 ± 0.1 | +0.78 |

### Shifts

O's mean shielding in Mg2P2O7 is 182.1 ppm, so O1 has a shift of 182.1 − (184.1) = -2.0 ppm. The others follow in the same way.

| Element | Reference | Its mean shielding (ppm) |
| --- | --- | --- |
| O | Mg2P2O7 | 182.1 |
| Mg | Mg2P2O7 | 573.9 |
| P | Mg2P2O7 | 327.7 |
| Sb | SbPO5 | 3066.3 |

| Phase | Site | Reference | Shift (ppm) |
| --- | --- | --- | --- |
| F2-1 | O1 | Mg2P2O7 | -2.0 ± 0.2 |
| F2-1 | O2 | Mg2P2O7 | -2.1 ± 0.5 |
| F2-1 | O3 | Mg2P2O7 | +58.1 ± 0.5 |
| F2-1 | O4 | Mg2P2O7 | +11.5 ± 0.1 |
| F2-1 | O5 | Mg2P2O7 | +18.9 ± 0.3 |
| F2-1 | O6 | Mg2P2O7 | +48.0 ± 0.4 |
| F2-1 | O7 | Mg2P2O7 | +48.3 ± 0.2 |
| F2-1 | O8 | Mg2P2O7 | +58.0 ± 0.4 |
| F2-1 | O9 | Mg2P2O7 | +13.1 ± 0.3 |
| F2-1 | O10 | Mg2P2O7 | +12.4 ± 0.3 |
| F2-1 | O11 | Mg2P2O7 | +58.3 ± 0.3 |
| F2-1 | O12 | Mg2P2O7 | +57.9 ± 0.3 |
| Mg2P2O7 | O1 | Mg2P2O7 | +32.2 ± 0.2 |
| Mg2P2O7 | O2 | Mg2P2O7 | -6.0 ± 0.1 |
| Mg2P2O7 | O3 | Mg2P2O7 | -3.2 ± 0.2 |
| Mg2P2O7 | O4 | Mg2P2O7 | -6.8 ± 0.1 |
| Mg2P2O7 | O5 | Mg2P2O7 | -6.5 ± <0.1 |
| Mg2P2O7 | O6 | Mg2P2O7 | -1.0 ± 0.2 |
| Mg2P2O7 | O7 | Mg2P2O7 | -8.7 ± 0.1 |
| SbPO5 | O1 | Mg2P2O7 | +35.1 ± 0.8 |
| SbPO5 | O2 | Mg2P2O7 | +85.7 ± 0.8 |
| SbPO5 | O3 | Mg2P2O7 | +45.8 ± 0.8 |
| F2-1 | Mg1 | Mg2P2O7 | +0.1 ± 0.3 |
| F2-1 | Mg2 | Mg2P2O7 | -1.1 ± 0.1 |
| F2-1 | Mg3 | Mg2P2O7 | -4.2 ± 0.1 |
| Mg2P2O7 | Mg1 | Mg2P2O7 | +5.7 ± <0.1 |
| Mg2P2O7 | Mg2 | Mg2P2O7 | -5.7 ± <0.1 |
| F2-1 | P1 | Mg2P2O7 | -0.3 ± 0.1 |
| F2-1 | P2 | Mg2P2O7 | +0.2 ± 0.2 |
| F2-1 | P3 | Mg2P2O7 | +2.9 ± 0.2 |
| Mg2P2O7 | P1 | Mg2P2O7 | -3.7 ± 0.1 |
| Mg2P2O7 | P2 | Mg2P2O7 | +3.7 ± 0.1 |
| SbPO5 | P1 | Mg2P2O7 | -16.6 ± 0.3 |
| F2-1 | Sb1 | SbPO5 | +43.4 ± 1.0 |

### Pictures

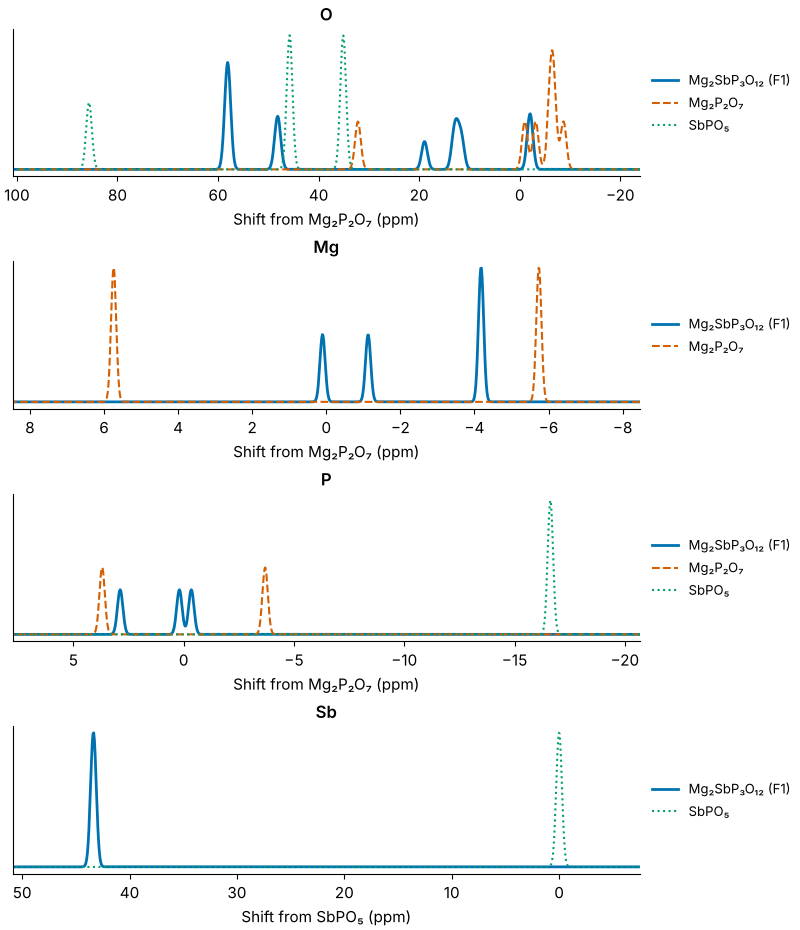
The isotropic NMR lines of Mg2SbP3O12 (F1) and of its competing phases, as fast spinning would leave them, in r²SCAN-L. Areas follow the numbers of atoms. The widths are only for drawing, and quadrupolar shifts and broadening are left out.

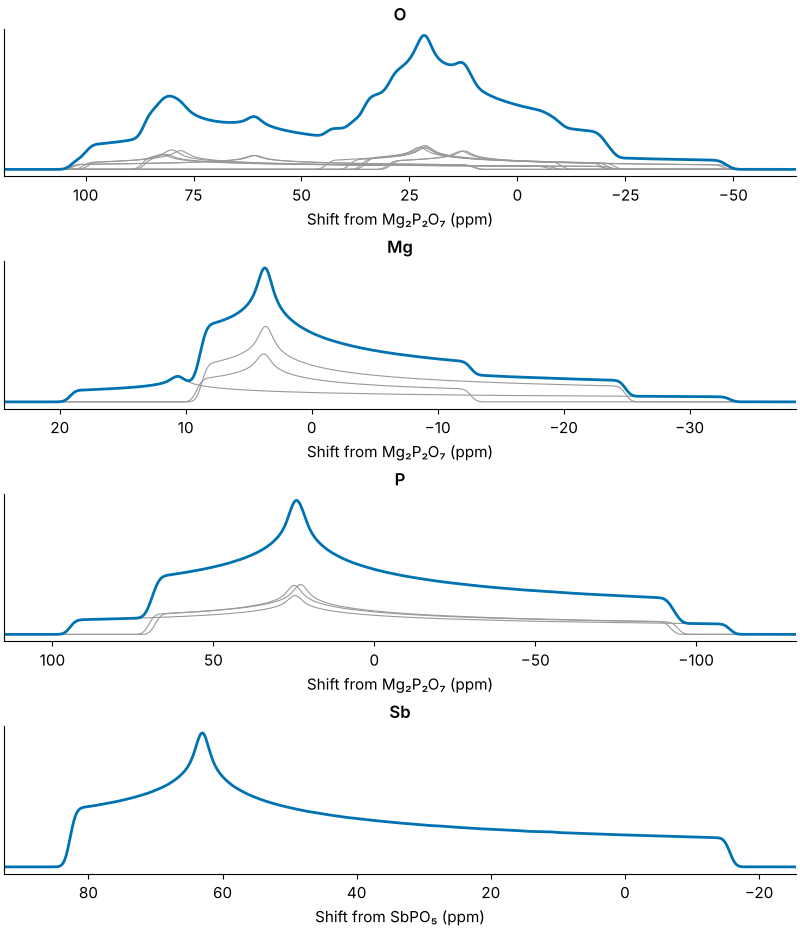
The lines of a powder of Mg2SbP3O12 (F2-1) at rest, from the shieldings' anisotropy alone. Thick lines are the sums, and thin ones single sites. Quadrupolar and dipolar broadening are left out.


Each is the whole time from the start to the converged result. Like runs can differ several times over from one machine to another.

```
```

## Core-level photoemission of Mg2SbP3O12, polymorph F1

A core electron's binding energy is the cost of taking it out, and has two parts. The first is the depth of its level in the ground state, which follows the electrostatic potential at the atom. The second is the energy that the other electrons gain as they screen the hole. The second's change between crystals can outweigh the first's, so both are calculated. What the hole adds to the depth is E(hole) − E(ground) + the level in that supercell + the images' correction, or in a metal less the Fermi level in place of that correction. Softer PAW files move the zero of all levels, so a supercell's level differs from that in the crystal's own cell.

The depths come from the crystal's own cell, in r²SCAN at a cutoff of 500 eV, on the structure that r²SCAN+rVV10 relaxed. They are repeated in LAK, a meta-GGA of another design, for an error bar. A level includes exchange and correlation, and feels the potential over its own shell, so its shifts differ from shell to shell, and from those of the electrostatic potential at the core. The holes are made one at a time in supercells, in the same functional at 450 eV with the atoms held, and with softer PAW files for the atoms that only screen. They are made on sites that are picked to differ in depth and in neighbours, and each other site takes the screening of the one that is most like it in both.

Every energy with a hole holds a constant of that atom's PAW file, so the sums below aren't binding energies, and only their differences between crystals or sites have meaning. Each crystal's energies are counted from its own valence top, or from its Fermi level if it has no gap. A spectrometer counts from the Fermi level, whose place in a gap depends on the sample, so a measurement would shift all of one insulator's lines together, and their spacings are the safer test. Spin–orbit partners, multiplets and satellites aren't calculated.

Ordering of polymorph F1: F2-1, P-1, 36 atoms, standing for orderings with 100% of the polymorph's weight at 300 K.

For reference, Mg2P2O7 and SbPO5 are relaxed in the same way and put through the same calculation. They made up the lowest mixture of competing phases at 0 K in the learned potential of the structure search. DFT may favour another mixture, so a sample that split could hold other phases, with other spectra.

### Mg2SbP3O12, polymorph F1, ordering F2-1

Within 0.02 Å its space group is P-1, and its cell of 36 atoms has these vectors in Å, which fix x, y and z: a₁ = (7.8078, -0.0235, 0.0130); a₂ = (-3.7589, 6.9589, 0.0227); a₃ = (-0.1531, -4.0180, 7.2657). Each atom's number in VASP's tables for this cell (a supercell has its own), its site and its fractional coordinates are:

```
  1 O1    0.96225 0.98280 0.74219
  2 O2    0.13877 0.33831 0.09732
  3 O3    0.46750 0.99147 0.75888
  4 O4    0.05997 0.63428 0.19461
  5 O5    0.60027 0.70786 0.14561
  6 O6    0.20780 0.34543 0.57712
  7 O3    0.53250 0.00853 0.24112
  8 O7    0.70871 0.34617 0.57628
  9 O8    0.63195 0.31995 0.08504
 10 O6    0.79220 0.65457 0.42288
 11 O9    0.26485 0.02530 0.98797
 12 O10   0.71880 0.95123 0.51329
 13 O10   0.28120 0.04877 0.48671
 14 O9    0.73515 0.97470 0.01203
 15 O11   0.59333 0.69365 0.65095
 16 O8    0.36805 0.68005 0.91496
 17 O7    0.29129 0.65383 0.42372
 18 O12   0.07228 0.63615 0.67991
 19 O12   0.92772 0.36385 0.32009
 20 O5    0.39973 0.29214 0.85439
 21 O4    0.94003 0.36572 0.80539
 22 O11   0.40667 0.30635 0.34905
 23 O2    0.86123 0.66169 0.90268
 24 O1    0.03775 0.01720 0.25781
 25 Mg1   0.00000 0.00000 0.00000
 26 Mg2   0.50000 0.00000 0.50000
 27 Mg3   0.83917 0.68071 0.15797
 28 Mg3   0.16083 0.31929 0.84203
 29 P1    0.76969 0.83483 0.58762
 30 P2    0.90106 0.50445 0.75277
 31 P3    0.42567 0.15678 0.92206
 32 P3    0.57433 0.84322 0.07794
 33 P2    0.09894 0.49555 0.24723
 34 P1    0.23030 0.16517 0.41238
 35 Sb1   0.66571 0.33239 0.32966
 36 Sb1   0.33429 0.66761 0.67034
```

(This table is printed above, under “NMR shieldings of Mg2SbP3O12, polymorph F1”.)

The ground state in r²SCAN, on a 4×4×3 mesh, where the highest filled level is at 3.1033 and the lowest empty one at 6.1964 eV. Its core levels, by atom, are:

```
       N       E                     dE             d eps       ncg     rms          rms(c)
DAV:  10    -0.352542144133E+03   -0.10960E-05   -0.51882E-06  6424   0.501E-02
   1 F= -.35254214E+03 E0= -.35254214E+03  d E =-.651675E-25

the core state eigenenergies are
   1-  1s   -513.7718
   2-  1s   -513.7773
   3-  1s   -515.1902
   4-  1s   -513.2850
   5-  1s   -513.2304
   6-  1s   -515.1126
   7-  1s   -515.1902
   8-  1s   -515.1478
   9-  1s   -515.1553
  10-  1s   -515.1126
  11-  1s   -513.1463
  12-  1s   -513.2743
  13-  1s   -513.2743
  14-  1s   -513.1463
  15-  1s   -514.7985
  16-  1s   -515.1553
  17-  1s   -515.1478
  18-  1s   -514.7950
  19-  1s   -514.7950
  20-  1s   -513.2304
  21-  1s   -513.2850
  22-  1s   -514.7985
  23-  1s   -513.7773
  24-  1s   -513.7718
  25-  1s  -1270.9531  2s    -75.2734  2p    -41.3982
  26-  1s  -1271.9226  2s    -76.2011  2p    -42.3253
  27-  1s  -1271.6919  2s    -75.9269  2p    -42.0507
  28-  1s  -1271.6919  2s    -75.9269  2p    -42.0508
  29-  1s  -2105.5981  2s   -174.3987  2p   -124.6594
  30-  1s  -2105.6051  2s   -174.4047  2p   -124.6655
  31-  1s  -2105.3499  2s   -174.1874  2p   -124.4456
  32-  1s  -2105.3499  2s   -174.1874  2p   -124.4456
  33-  1s  -2105.6051  2s   -174.4047  2p   -124.6655
  34-  1s  -2105.5981  2s   -174.3987  2p   -124.6594
  35-  1s -30412.6463  2s  -4647.9192  2p  -4178.2423  3s   -916.9017  3p   -762.5902
       3d   -527.2264  4s   -150.0700  4p   -102.3187
  36-  1s -30412.6463  2s  -4647.9192  2p  -4178.2423  3s   -916.9017  3p   -762.5902
       3d   -527.2264  4s   -150.0700  4p   -102.3187
```

The ground state in LAK, on a 4×4×3 mesh, where the highest filled level is at 3.1920 and the lowest empty one at 6.5569 eV. Its core levels, by atom, are:

```
       N       E                     dE             d eps       ncg     rms          rms(c)
DAV:  10    -0.169557429826E+03   -0.86615E-06   -0.72144E-06  6416   0.478E-02
   1 F= -.16955743E+03 E0= -.16955743E+03  d E =-.921273E-17

the core state eigenenergies are
   1-  1s   -514.4002
   2-  1s   -514.4047
   3-  1s   -515.8127
   4-  1s   -513.9186
   5-  1s   -513.8512
   6-  1s   -515.7307
   7-  1s   -515.8127
   8-  1s   -515.7680
   9-  1s   -515.7758
  10-  1s   -515.7307
  11-  1s   -513.7811
  12-  1s   -513.9075
  13-  1s   -513.9075
  14-  1s   -513.7811
  15-  1s   -515.4133
  16-  1s   -515.7758
  17-  1s   -515.7680
  18-  1s   -515.4099
  19-  1s   -515.4099
  20-  1s   -513.8512
  21-  1s   -513.9186
  22-  1s   -515.4133
  23-  1s   -514.4047
  24-  1s   -514.4002
  25-  1s  -1272.7115  2s    -76.9346  2p    -42.6243
  26-  1s  -1273.6740  2s    -77.8662  2p    -43.5540
  27-  1s  -1273.4246  2s    -77.5772  2p    -43.2640
  28-  1s  -1273.4246  2s    -77.5772  2p    -43.2640
  29-  1s  -2109.1798  2s   -176.7511  2p   -126.7036
  30-  1s  -2109.1863  2s   -176.7569  2p   -126.7094
  31-  1s  -2108.9257  2s   -176.5335  2p   -126.4837
  32-  1s  -2108.9262  2s   -176.5340  2p   -126.4842
  33-  1s  -2109.1864  2s   -176.7570  2p   -126.7095
  34-  1s  -2109.1800  2s   -176.7512  2p   -126.7038
  35-  1s -30435.4776  2s  -4660.5291  2p  -4191.9802  3s   -921.8027  3p   -767.6137
       3d   -532.7936  4s   -152.3388  4p   -104.4674
  36-  1s -30435.4776  2s  -4660.5291  2p  -4191.9802  3s   -921.8027  3p   -767.6137
       3d   -532.7936  4s   -152.3388  4p   -104.4674
```

A level's depth is the highest filled level less its own energy:

| Site | Shell | Depth in r²SCAN (eV) | Depth in LAK (eV) |
| --- | --- | --- | --- |
| O1 | 1s | 516.875 | 517.592 |
| O2 | 1s | 516.881 | 517.597 |
| O3 | 1s | 518.293 | 519.005 |
| O4 | 1s | 516.388 | 517.111 |
| O5 | 1s | 516.334 | 517.043 |
| O6 | 1s | 518.216 | 518.923 |
| O7 | 1s | 518.251 | 518.960 |
| O8 | 1s | 518.259 | 518.968 |
| O9 | 1s | 516.250 | 516.973 |
| O10 | 1s | 516.378 | 517.100 |
| O11 | 1s | 517.902 | 518.605 |
| O12 | 1s | 517.898 | 518.602 |
| Mg1 | 2p | 44.502 | 45.816 |
| Mg2 | 2p | 45.429 | 46.746 |
| Mg3 | 2p | 45.154 | 46.456 |
| P1 | 2p | 127.763 | 129.896 |
| P2 | 2p | 127.769 | 129.901 |
| P3 | 2p | 127.549 | 129.676 |
| Sb1 | 3d | 530.330 | 535.986 |

Its holes are made in a supercell of 108 atoms, in which a hole's images lie at least 8.8 Å away. The electron leaves the cell, whose charge a uniform background cancels.

The charge's images are screened by the electrons' permittivity, which r²SCAN gives, for independent particles and at zero frequency, as:

```
  frequency dependent      REAL DIELECTRIC FUNCTION (independent particle, no local field effects) density-density
     E(ev)        X           Y           Z          XY          YZ          ZX
  --------------------------------------------------------------------------------------------------------------
    0.000000    2.979221    3.031147    2.947691   -0.056487   -0.042279    0.021535
```

With it, Ewald's sum for a point charge in this supercell gives 0.632 eV, which the images have taken off the hole's energy and is added back.

A hole in O2's 1s shell, on a 2×2×2 mesh. The settings with the hole are below, and then the last cycles without it and with it.

```
ENCUT = 450
LREAL = Auto
NBANDS = 305
ISMEAR = 0
SIGMA = 0.03
METAGGA = R2SCAN
ICORELEVEL = 2
CLNT = 1
CLN = 1
CLL = 0
CLZ = 1
NELECT = 576.0

       N       E                     dE             d eps       ncg     rms          rms(c)
DAV:   7    -0.105971760691E+04   -0.21994E-03   -0.11298E-03  5264   0.759E-02    0.312E-01
DAV:   8    -0.105971757705E+04    0.29856E-04   -0.74313E-04  5512   0.887E-02
   1 F= -.10597176E+04 E0= -.10597176E+04  d E =-.397253E-17
the core state eigenenergies are
   1-  1s   -514.1390

       N       E                     dE             d eps       ncg     rms          rms(c)
DAV:  14    -0.118976751766E+04    0.24680E-03   -0.50676E-04  4512   0.109E-01    0.713E-02
DAV:  15    -0.118976746273E+04    0.54934E-04   -0.84252E-04  4920   0.104E-01
   1 F= -.11897675E+04 E0= -.11897675E+04  d E =-.987544E-23
```

VASP's list of core levels for the supercell without the hole has it at -514.1390 eV. So the hole adds (-1189.767) − (-1059.718) + (-514.139) + 0.632 = -643.556 eV to the level's depth.

A hole in O3's 1s shell, on a 2×2×2 mesh. The settings with the hole are below, and then the last cycles without it and with it.

```
ENCUT = 450
LREAL = Auto
NBANDS = 305
ISMEAR = 0
SIGMA = 0.03
METAGGA = R2SCAN
ICORELEVEL = 2
CLNT = 1
CLN = 1
CLL = 0
CLZ = 1
NELECT = 576.0

       N       E                     dE             d eps       ncg     rms          rms(c)
DAV:   7    -0.105969961325E+04   -0.22576E-03   -0.11078E-03  5264   0.737E-02    0.322E-01
DAV:   8    -0.105969960453E+04    0.87192E-05   -0.68962E-04  4912   0.872E-02
   1 F= -.10596996E+04 E0= -.10596996E+04  d E =-.631626E-22
the core state eigenenergies are
   1-  1s   -515.5764

       N       E                     dE             d eps       ncg     rms          rms(c)
DAV:  15    -0.118881621513E+04    0.19283E-03   -0.36405E-04  3776   0.119E-01    0.691E-02
DAV:  16    -0.118881615772E+04    0.57409E-04   -0.97760E-04  5072   0.112E-01
   1 F= -.11888162E+04 E0= -.11888162E+04  d E =-.316435E-23
```

VASP's list of core levels for the supercell without the hole has it at -515.5764 eV. So the hole adds (-1188.816) − (-1059.700) + (-515.576) + 0.632 = -644.061 eV to the level's depth.

A hole in O9's 1s shell, on a 2×2×2 mesh. The settings with the hole are below, and then the last cycles without it and with it.

```
ENCUT = 450
LREAL = Auto
NBANDS = 305
ISMEAR = 0
SIGMA = 0.03
METAGGA = R2SCAN
ICORELEVEL = 2
CLNT = 1
CLN = 1
CLL = 0
CLZ = 1
NELECT = 576.0

       N       E                     dE             d eps       ncg     rms          rms(c)
DAV:   7    -0.105973044618E+04   -0.22373E-03   -0.10382E-03  5248   0.705E-02    0.307E-01
DAV:   8    -0.105973041994E+04    0.26240E-04   -0.56754E-04  4656   0.751E-02
   1 F= -.10597304E+04 E0= -.10597304E+04  d E =-.147539E-25
the core state eigenenergies are
   1-  1s   -513.5157

       N       E                     dE             d eps       ncg     rms          rms(c)
DAV:  16    -0.119037013958E+04    0.16638E-03   -0.57784E-04  4624   0.619E-02    0.933E-02
DAV:  17    -0.119037008008E+04    0.59501E-04   -0.21621E-04  3072   0.405E-02
   1 F= -.11903701E+04 E0= -.11903701E+04  d E =-.551793E-21
```

VASP's list of core levels for the supercell without the hole has it at -513.5157 eV. So the hole adds (-1190.370) − (-1059.730) + (-513.516) + 0.632 = -643.523 eV to the level's depth.

A hole in O12's 1s shell, on a 2×2×2 mesh. The settings with the hole are below, and then the last cycles without it and with it.

```
ENCUT = 450
LREAL = Auto
NBANDS = 305
ISMEAR = 0
SIGMA = 0.03
METAGGA = R2SCAN
ICORELEVEL = 2
CLNT = 1
CLN = 1
CLL = 0
CLZ = 1
NELECT = 576.0

       N       E                     dE             d eps       ncg     rms          rms(c)
DAV:   7    -0.105970995139E+04   -0.21748E-03   -0.10600E-03  5256   0.724E-02    0.328E-01
DAV:   8    -0.105970995994E+04   -0.85518E-05   -0.61636E-04  4680   0.837E-02
   1 F= -.10597100E+04 E0= -.10597100E+04  d E =-.353411E-17
the core state eigenenergies are
   1-  1s   -515.1800

       N       E                     dE             d eps       ncg     rms          rms(c)
DAV:  17    -0.118912997694E+04   -0.24624E-04   -0.19355E-03  5248   0.118E-01    0.695E-02
DAV:  18    -0.118912998715E+04   -0.10208E-04   -0.13902E-04  3016   0.348E-02
   1 F= -.11891300E+04 E0= -.11891300E+04  d E =-.560248E-20
```

VASP's list of core levels for the supercell without the hole has it at -515.1800 eV. So the hole adds (-1189.130) − (-1059.710) + (-515.180) + 0.632 = -643.968 eV to the level's depth.

A hole in Mg1's 2p shell, on a 2×2×2 mesh. The settings with the hole are below, and then the last cycles without it and with it.

```
ENCUT = 450
LREAL = Auto
NBANDS = 305
ISMEAR = 0
SIGMA = 0.03
METAGGA = R2SCAN
ICORELEVEL = 2
CLNT = 2
CLN = 2
CLL = 1
CLZ = 1
NELECT = 576.0

       N       E                     dE             d eps       ncg     rms          rms(c)
DAV:   7    -0.105970667321E+04   -0.22697E-03   -0.64717E-04  5064   0.523E-02    0.273E-01
DAV:   8    -0.105970665946E+04    0.13753E-04   -0.57087E-04  4448   0.652E-02
   1 F= -.10597067E+04 E0= -.10597067E+04  d E =-.128693E-11
the core state eigenenergies are
  73-  1s  -1271.1936  2s    -75.5154  2p    -41.6401

       N       E                     dE             d eps       ncg     rms          rms(c)
DAV:  32    -0.105511380697E+04    0.45245E-02   -0.31822E-02  4848   0.345E-01    0.307E-02
DAV:  33    -0.105511372447E+04    0.82499E-04   -0.20968E-04  3720   0.260E-02
   1 F= -.10551137E+04 E0= -.10551137E+04  d E =-.199255E-21
```

VASP's list of core levels for the supercell without the hole has it at -41.6401 eV. So the hole adds (-1055.114) − (-1059.707) + (-41.640) + 0.632 = -36.415 eV to the level's depth.

A hole in Mg2's 2p shell, on a 2×2×2 mesh. The settings with the hole are below, and then the last cycles without it and with it.

```
ENCUT = 450
LREAL = Auto
NBANDS = 305
ISMEAR = 0
SIGMA = 0.03
METAGGA = R2SCAN
ICORELEVEL = 2
CLNT = 2
CLN = 2
CLL = 1
CLZ = 1
NELECT = 576.0

       N       E                     dE             d eps       ncg     rms          rms(c)
DAV:   7    -0.105970500037E+04   -0.22505E-03   -0.66044E-04  5052   0.526E-02    0.276E-01
DAV:   8    -0.105970498680E+04    0.13570E-04   -0.58028E-04  4440   0.653E-02
   1 F= -.10597050E+04 E0= -.10597050E+04  d E =-.426874E-20
the core state eigenenergies are
  73-  1s  -1272.1721  2s    -76.4526  2p    -42.5768

       N       E                     dE             d eps       ncg     rms          rms(c)
DAV:  19    -0.105416217679E+04    0.39571E-03   -0.52094E-03  4840   0.128E-01    0.651E-02
DAV:  20    -0.105416220506E+04   -0.28268E-04   -0.45613E-04  4312   0.471E-02
   1 F= -.10541622E+04 E0= -.10541622E+04  d E =-.362668E-26
```

VASP's list of core levels for the supercell without the hole has it at -42.5768 eV. So the hole adds (-1054.162) − (-1059.705) + (-42.577) + 0.632 = -36.402 eV to the level's depth.

A hole in Mg3's 2p shell, on a 2×2×2 mesh. The settings with the hole are below, and then the last cycles without it and with it.

```
ENCUT = 450
LREAL = Auto
NBANDS = 305
ISMEAR = 0
SIGMA = 0.03
METAGGA = R2SCAN
ICORELEVEL = 2
CLNT = 2
CLN = 2
CLL = 1
CLZ = 1
NELECT = 576.0

       N       E                     dE             d eps       ncg     rms          rms(c)
DAV:   7    -0.105970433427E+04   -0.23037E-03   -0.74039E-04  5084   0.556E-02    0.287E-01
DAV:   8    -0.105970432863E+04    0.56396E-05   -0.54990E-04  4440   0.648E-02
   1 F= -.10597043E+04 E0= -.10597043E+04  d E =-.349710E-22
the core state eigenenergies are
  73-  1s  -1271.9363  2s    -76.1728  2p    -42.2966

       N       E                     dE             d eps       ncg     rms          rms(c)
DAV:  17    -0.105441042165E+04    0.15434E-02   -0.20686E-02  4952   0.264E-01    0.556E-02
DAV:  18    -0.105441051087E+04   -0.89215E-04   -0.50535E-04  4480   0.524E-02
   1 F= -.10544105E+04 E0= -.10544105E+04  d E =-.863028E-12
```

VASP's list of core levels for the supercell without the hole has it at -42.2966 eV. So the hole adds (-1054.411) − (-1059.704) + (-42.297) + 0.632 = -36.370 eV to the level's depth.

A hole in P2's 2p shell, on a 2×2×2 mesh. The settings with the hole are below, and then the last cycles without it and with it.

```
ENCUT = 450
LREAL = Auto
NBANDS = 305
ISMEAR = 0
SIGMA = 0.03
METAGGA = R2SCAN
ICORELEVEL = 2
CLNT = 3
CLN = 2
CLL = 1
CLZ = 1
NELECT = 576.0

       N       E                     dE             d eps       ncg     rms          rms(c)
DAV:   7    -0.105946069114E+04   -0.26437E-03   -0.10492E-03  5256   0.689E-02    0.282E-01
DAV:   8    -0.105946061558E+04    0.75553E-04   -0.60685E-04  4520   0.701E-02
   1 F= -.10594606E+04 E0= -.10594606E+04  d E =-.101581E-24
the core state eigenenergies are
  85-  1s  -2105.9290  2s   -174.7362  2p   -124.9965

       N       E                     dE             d eps       ncg     rms          rms(c)
DAV:  12    -0.109637432983E+04    0.26942E-04   -0.20511E-03  5344   0.131E-01    0.102E-01
DAV:  13    -0.109637429027E+04    0.39559E-04   -0.29931E-04  3464   0.439E-02
   1 F= -.10963743E+04 E0= -.10963743E+04  d E =-.433645E-11
```

VASP's list of core levels for the supercell without the hole has it at -124.9965 eV. So the hole adds (-1096.374) − (-1059.461) + (-124.996) + 0.632 = -161.278 eV to the level's depth.

A hole in P3's 2p shell, on a 2×2×2 mesh. The settings with the hole are below, and then the last cycles without it and with it.

```
ENCUT = 450
LREAL = Auto
NBANDS = 305
ISMEAR = 0
SIGMA = 0.03
METAGGA = R2SCAN
ICORELEVEL = 2
CLNT = 3
CLN = 2
CLL = 1
CLZ = 1
NELECT = 576.0

       N       E                     dE             d eps       ncg     rms          rms(c)
DAV:   7    -0.105946522738E+04   -0.26114E-03   -0.98551E-04  5256   0.665E-02    0.283E-01
DAV:   8    -0.105946515856E+04    0.68817E-04   -0.59004E-04  4536   0.697E-02
   1 F= -.10594652E+04 E0= -.10594652E+04  d E =-.566499E-20
the core state eigenenergies are
  85-  1s  -2105.6745  2s   -174.5202  2p   -124.7778

       N       E                     dE             d eps       ncg     rms          rms(c)
DAV:  14    -0.109659163147E+04    0.21089E-03   -0.13060E-03  5000   0.117E-01    0.733E-02
DAV:  15    -0.109659156497E+04    0.66492E-04   -0.49040E-04  4328   0.735E-02
   1 F= -.10965916E+04 E0= -.10965916E+04  d E =-.944345E-12
```

VASP's list of core levels for the supercell without the hole has it at -124.7778 eV. So the hole adds (-1096.592) − (-1059.465) + (-124.778) + 0.632 = -161.272 eV to the level's depth.

A hole in Sb1's 3d shell, on a 2×2×2 mesh. The settings with the hole are below, and then the last cycles without it and with it.

```
ENCUT = 450
LREAL = Auto
NBANDS = 310
ISMEAR = 0
SIGMA = 0.03
NELECT = 586.0
METAGGA = R2SCAN
ICORELEVEL = 2
CLNT = 4
CLN = 3
CLL = 2
CLZ = 1

       N       E                     dE             d eps       ncg     rms          rms(c)
DAV:   6    -0.105959653445E+04   -0.34431E-03   -0.16087E-03  7360   0.106E-01    0.302E-01
DAV:   7    -0.105959663273E+04   -0.98277E-04   -0.21877E-04  2888   0.563E-02
   1 F= -.10595966E+04 E0= -.10595966E+04  d E =-.166693E-15
the core state eigenenergies are
 103-  1s -30412.9995  2s  -4648.2726  2p  -4178.5956  3s   -917.2566  3p   -762.9451
       3d   -527.5811  4s   -150.4268  4p   -102.6755

       N       E                     dE             d eps       ncg     rms          rms(c)
DAV:  12    -0.133882486314E+04    0.56440E-03   -0.22917E-03  7432   0.226E-01    0.684E-02
DAV:  13    -0.133882482540E+04    0.37738E-04   -0.66990E-04  5184   0.811E-02
   1 F= -.13388248E+04 E0= -.13388248E+04  d E =-.373885E-28
```

VASP's list of core levels for the supercell without the hole has it at -527.5811 eV. So the hole adds (-1338.825) − (-1059.597) + (-527.581) + 0.632 = -806.177 eV to the level's depth.

| Site | Depth (eV) | Hole taken from | What it adds (eV) | Sum (eV) |
| --- | --- | --- | --- | --- |
| O1 | 516.875 | O2 | -643.556 | -126.681 |
| O2 | 516.881 | O2 | -643.556 | -126.676 |
| O3 | 518.293 | O3 | -644.061 | -125.767 |
| O4 | 516.388 | O9 | -643.523 | -127.135 |
| O5 | 516.334 | O9 | -643.523 | -127.189 |
| O6 | 518.216 | O3 | -644.061 | -125.845 |
| O7 | 518.251 | O3 | -644.061 | -125.809 |
| O8 | 518.259 | O3 | -644.061 | -125.802 |
| O9 | 516.250 | O9 | -643.523 | -127.273 |
| O10 | 516.378 | O9 | -643.523 | -127.145 |
| O11 | 517.902 | O12 | -643.968 | -126.066 |
| O12 | 517.898 | O12 | -643.968 | -126.069 |
| Mg1 | 44.502 | Mg1 | -36.415 | 8.087 |
| Mg2 | 45.429 | Mg2 | -36.402 | 9.027 |
| Mg3 | 45.154 | Mg3 | -36.370 | 8.784 |
| P1 | 127.763 | P2 | -161.278 | -33.515 |
| P2 | 127.769 | P2 | -161.278 | -33.509 |
| P3 | 127.549 | P3 | -161.272 | -33.723 |
| Sb1 | 530.330 | Sb1 | -806.177 | -275.847 |

### Mg2P2O7, a competing phase

Within 0.02 Å its space group is P21/c, and its cell of 44 atoms has these vectors in Å, which fix x, y and z: a₁ = (6.9272, 0.0000, -0.0051); a₂ = (0.0000, 8.2504, 0.0000); a₃ = (3.2777, 0.0000, 8.2533). Each atom's number in VASP's tables for this cell (a supercell has its own), its site and its fractional coordinates are:

(This output is printed above, under “NMR shieldings of Mg2SbP3O12, polymorph F1”.)

(This table is printed above, under “NMR shieldings of Mg2SbP3O12, polymorph F1”.)

The ground state in r²SCAN, on a 4×3×3 mesh, where the highest filled level is at 2.5689 and the lowest empty one at 8.7720 eV. Its core levels, by atom, are:

```
       N       E                     dE             d eps       ncg     rms          rms(c)
DAV:   9    -0.395100153302E+03   -0.16277E-05   -0.20170E-05  3928   0.189E-02
   1 F= -.39510015E+03 E0= -.39510015E+03  d E =-.826838E-18

the core state eigenenergies are
   1-  1s   -515.4225
   2-  1s   -515.4225
   3-  1s   -515.4225
   4-  1s   -515.4225
   5-  1s   -514.2872
   6-  1s   -514.2872
   7-  1s   -514.2872
   8-  1s   -514.2872
   9-  1s   -514.0441
  10-  1s   -514.0441
  11-  1s   -514.0441
  12-  1s   -514.0441
  13-  1s   -514.3601
  14-  1s   -514.3601
  15-  1s   -514.3601
  16-  1s   -514.3601
  17-  1s   -514.0143
  18-  1s   -514.0143
  19-  1s   -514.0143
  20-  1s   -514.0143
  21-  1s   -514.0640
  22-  1s   -514.0640
  23-  1s   -514.0640
  24-  1s   -514.0640
  25-  1s   -513.8279
  26-  1s   -513.8279
  27-  1s   -513.8279
  28-  1s   -513.8279
  29-  1s  -1271.8812  2s    -76.2128  2p    -42.3375
  30-  1s  -1271.8812  2s    -76.2128  2p    -42.3375
  31-  1s  -1271.8812  2s    -76.2128  2p    -42.3375
  32-  1s  -1271.8812  2s    -76.2128  2p    -42.3375
  33-  1s  -1271.9544  2s    -76.1853  2p    -42.3091
  34-  1s  -1271.9544  2s    -76.1853  2p    -42.3091
  35-  1s  -1271.9544  2s    -76.1853  2p    -42.3091
  36-  1s  -1271.9544  2s    -76.1853  2p    -42.3091
  37-  1s  -2105.8189  2s   -174.6042  2p   -124.8660
  38-  1s  -2105.8189  2s   -174.6042  2p   -124.8660
  39-  1s  -2105.8189  2s   -174.6042  2p   -124.8660
  40-  1s  -2105.8189  2s   -174.6042  2p   -124.8660
  41-  1s  -2106.0985  2s   -174.8764  2p   -125.1386
  42-  1s  -2106.0985  2s   -174.8764  2p   -125.1386
  43-  1s  -2106.0985  2s   -174.8764  2p   -125.1386
  44-  1s  -2106.0985  2s   -174.8764  2p   -125.1386
```

The ground state in LAK, on a 4×3×3 mesh, where the highest filled level is at 2.6375 and the lowest empty one at 8.8716 eV. Its core levels, by atom, are:

```
       N       E                     dE             d eps       ncg     rms          rms(c)
DAV:   9    -0.292481651453E+03    0.38103E-05   -0.54896E-05  5840   0.425E-02
   1 F= -.29248165E+03 E0= -.29248165E+03  d E =-.597328E-14

the core state eigenenergies are
   1-  1s   -516.1190
   2-  1s   -516.1190
   3-  1s   -516.1190
   4-  1s   -516.1190
   5-  1s   -514.9390
   6-  1s   -514.9390
   7-  1s   -514.9390
   8-  1s   -514.9390
   9-  1s   -514.6856
  10-  1s   -514.6856
  11-  1s   -514.6856
  12-  1s   -514.6856
  13-  1s   -515.0216
  14-  1s   -515.0216
  15-  1s   -515.0216
  16-  1s   -515.0216
  17-  1s   -514.6647
  18-  1s   -514.6647
  19-  1s   -514.6647
  20-  1s   -514.6647
  21-  1s   -514.7087
  22-  1s   -514.7087
  23-  1s   -514.7087
  24-  1s   -514.7087
  25-  1s   -514.5040
  26-  1s   -514.5040
  27-  1s   -514.5040
  28-  1s   -514.5040
  29-  1s  -1273.6647  2s    -77.9010  2p    -43.5906
  30-  1s  -1273.6647  2s    -77.9010  2p    -43.5906
  31-  1s  -1273.6647  2s    -77.9010  2p    -43.5906
  32-  1s  -1273.6647  2s    -77.9010  2p    -43.5906
  33-  1s  -1273.7217  2s    -77.8678  2p    -43.5549
  34-  1s  -1273.7217  2s    -77.8678  2p    -43.5549
  35-  1s  -1273.7217  2s    -77.8678  2p    -43.5549
  36-  1s  -1273.7217  2s    -77.8678  2p    -43.5549
  37-  1s  -2109.4342  2s   -176.9902  2p   -126.9437
  38-  1s  -2109.4346  2s   -176.9906  2p   -126.9441
  39-  1s  -2109.4346  2s   -176.9906  2p   -126.9441
  40-  1s  -2109.4342  2s   -176.9902  2p   -126.9437
  41-  1s  -2109.7123  2s   -177.2631  2p   -127.2169
  42-  1s  -2109.7123  2s   -177.2631  2p   -127.2169
  43-  1s  -2109.7123  2s   -177.2631  2p   -127.2169
  44-  1s  -2109.7123  2s   -177.2631  2p   -127.2169
```

A level's depth is the highest filled level less its own energy:

| Site | Shell | Depth in r²SCAN (eV) | Depth in LAK (eV) |
| --- | --- | --- | --- |
| O1 | 1s | 517.991 | 518.757 |
| O2 | 1s | 516.856 | 517.577 |
| O3 | 1s | 516.613 | 517.323 |
| O4 | 1s | 516.929 | 517.659 |
| O5 | 1s | 516.583 | 517.302 |
| O6 | 1s | 516.633 | 517.346 |
| O7 | 1s | 516.397 | 517.142 |
| Mg1 | 2p | 44.906 | 46.228 |
| Mg2 | 2p | 44.878 | 46.192 |
| P1 | 2p | 127.435 | 129.581 |
| P2 | 2p | 127.707 | 129.854 |

Its holes are made in a supercell of 88 atoms, in which a hole's images lie at least 9.0 Å away. The electron leaves the cell, whose charge a uniform background cancels.

The charge's images are screened by the electrons' permittivity, which r²SCAN gives, for independent particles and at zero frequency, as:

```
  frequency dependent      REAL DIELECTRIC FUNCTION (independent particle, no local field effects) density-density
     E(ev)        X           Y           Z          XY          YZ          ZX
  --------------------------------------------------------------------------------------------------------------
    0.000000    2.639205    2.664228    2.627157    0.000000    0.000000    0.001555
```

With it, Ewald's sum for a point charge in this supercell gives 0.789 eV, which the images have taken off the hole's energy and is added back.

A hole in O1's 1s shell, on a 2×2×2 mesh. The settings with the hole are below, and then the last cycles without it and with it.

```
ENCUT = 450
LREAL = Auto
NBANDS = 238
ISMEAR = 0
SIGMA = 0.03
METAGGA = R2SCAN
ICORELEVEL = 2
CLNT = 1
CLN = 1
CLL = 0
CLZ = 1
NELECT = 448.0

       N       E                     dE             d eps       ncg     rms          rms(c)
DAV:   7    -0.791918367486E+03   -0.15640E-03   -0.39450E-04  3112   0.506E-02    0.233E-01
DAV:   8    -0.791918285826E+03    0.81660E-04   -0.63447E-04  3552   0.639E-02
   1 F= -.79191829E+03 E0= -.79191829E+03  d E =-.172052E-16
the core state eigenenergies are
   1-  1s   -516.1237

       N       E                     dE             d eps       ncg     rms          rms(c)
DAV:  12    -0.920008470916E+03   -0.81907E-04   -0.20782E-03  4032   0.160E-01    0.101E-01
DAV:  13    -0.920008456046E+03    0.14871E-04   -0.21557E-04  2616   0.496E-02
   1 F= -.92000846E+03 E0= -.92000846E+03  d E =-.560807E-24
```

VASP's list of core levels for the supercell without the hole has it at -516.1237 eV. So the hole adds (-920.008) − (-791.918) + (-516.124) + 0.789 = -643.425 eV to the level's depth.

A hole in O4's 1s shell, on a 2×2×2 mesh. The settings with the hole are below, and then the last cycles without it and with it.

```
ENCUT = 450
LREAL = Auto
NBANDS = 238
ISMEAR = 0
SIGMA = 0.03
METAGGA = R2SCAN
ICORELEVEL = 2
CLNT = 1
CLN = 1
CLL = 0
CLZ = 1
NELECT = 448.0

       N       E                     dE             d eps       ncg     rms          rms(c)
DAV:   7    -0.791927277857E+03   -0.15743E-03   -0.42494E-04  3056   0.522E-02    0.279E-01
DAV:   8    -0.791927203941E+03    0.73916E-04   -0.48614E-04  3408   0.616E-02
   1 F= -.79192720E+03 E0= -.79192720E+03  d E =-.357597E-16
the core state eigenenergies are
   1-  1s   -515.0120

       N       E                     dE             d eps       ncg     rms          rms(c)
DAV:  14    -0.921192423863E+03    0.61496E-04   -0.18734E-03  3864   0.155E-01    0.574E-02
DAV:  15    -0.921192403535E+03    0.20328E-04   -0.32685E-04  3080   0.632E-02
   1 F= -.92119240E+03 E0= -.92119240E+03  d E =-.476148E-25
```

VASP's list of core levels for the supercell without the hole has it at -515.0120 eV. So the hole adds (-921.192) − (-791.927) + (-515.012) + 0.789 = -643.488 eV to the level's depth.

A hole in O6's 1s shell, on a 2×2×2 mesh. The settings with the hole are below, and then the last cycles without it and with it.

```
ENCUT = 450
LREAL = Auto
NBANDS = 238
ISMEAR = 0
SIGMA = 0.03
METAGGA = R2SCAN
ICORELEVEL = 2
CLNT = 1
CLN = 1
CLL = 0
CLZ = 1
NELECT = 448.0

       N       E                     dE             d eps       ncg     rms          rms(c)
DAV:   7    -0.791926119280E+03   -0.15131E-03   -0.41598E-04  3120   0.515E-02    0.283E-01
DAV:   8    -0.791926044748E+03    0.74532E-04   -0.47864E-04  3408   0.610E-02
   1 F= -.79192604E+03 E0= -.79192604E+03  d E =-.268557E-12
the core state eigenenergies are
   1-  1s   -514.7164

       N       E                     dE             d eps       ncg     rms          rms(c)
DAV:  12    -0.921397973095E+03   -0.13296E-04   -0.25560E-03  4232   0.171E-01    0.146E-01
DAV:  13    -0.921397976823E+03   -0.37274E-05   -0.27120E-04  3128   0.422E-02
   1 F= -.92139798E+03 E0= -.92139798E+03  d E =-.363084E-12
```

VASP's list of core levels for the supercell without the hole has it at -514.7164 eV. So the hole adds (-921.398) − (-791.926) + (-514.716) + 0.789 = -643.399 eV to the level's depth.

A hole in O7's 1s shell, on a 2×2×2 mesh. The settings with the hole are below, and then the last cycles without it and with it.

```
ENCUT = 450
LREAL = Auto
NBANDS = 238
ISMEAR = 0
SIGMA = 0.03
METAGGA = R2SCAN
ICORELEVEL = 2
CLNT = 1
CLN = 1
CLL = 0
CLZ = 1
NELECT = 448.0

       N       E                     dE             d eps       ncg     rms          rms(c)
DAV:   7    -0.791929560465E+03   -0.14755E-03   -0.38745E-04  2952   0.499E-02    0.279E-01
DAV:   8    -0.791929506199E+03    0.54267E-04   -0.39530E-04  3224   0.555E-02
   1 F= -.79192951E+03 E0= -.79192951E+03  d E =-.273687E-13
the core state eigenenergies are
   1-  1s   -514.4814

       N       E                     dE             d eps       ncg     rms          rms(c)
DAV:  13    -0.921704527504E+03   -0.97152E-04   -0.10109E-03  4048   0.936E-02    0.107E-01
DAV:  14    -0.921704456586E+03    0.70918E-04   -0.37176E-04  3512   0.712E-02
   1 F= -.92170446E+03 E0= -.92170446E+03  d E =-.143037E-30
```

VASP's list of core levels for the supercell without the hole has it at -514.4814 eV. So the hole adds (-921.704) − (-791.930) + (-514.481) + 0.789 = -643.467 eV to the level's depth.

A hole in Mg1's 2p shell, on a 2×2×2 mesh. The settings with the hole are below, and then the last cycles without it and with it.

```
ENCUT = 450
LREAL = Auto
NBANDS = 238
ISMEAR = 0
SIGMA = 0.03
METAGGA = R2SCAN
ICORELEVEL = 2
CLNT = 2
CLN = 2
CLL = 1
CLZ = 1
NELECT = 448.0

       N       E                     dE             d eps       ncg     rms          rms(c)
DAV:   7    -0.791918832880E+03   -0.13012E-03   -0.21785E-04  2376   0.382E-02    0.245E-01
DAV:   8    -0.791918785391E+03    0.47490E-04   -0.33963E-04  2960   0.506E-02
   1 F= -.79191879E+03 E0= -.79191879E+03  d E =-.953438E-23
the core state eigenenergies are
  57-  1s  -1272.3992  2s    -76.7326  2p    -42.8573

       N       E                     dE             d eps       ncg     rms          rms(c)
DAV:  32    -0.786131479443E+03    0.19080E-02   -0.21739E-02  3704   0.315E-01    0.107E-02
DAV:  33    -0.786131516179E+03   -0.36736E-04   -0.14622E-04  2704   0.265E-02
   1 F= -.78613152E+03 E0= -.78613152E+03  d E =-.111411E-15
```

VASP's list of core levels for the supercell without the hole has it at -42.8573 eV. So the hole adds (-786.132) − (-791.919) + (-42.857) + 0.789 = -36.281 eV to the level's depth.

A hole in Mg2's 2p shell, on a 2×2×2 mesh. The settings with the hole are below, and then the last cycles without it and with it.

```
ENCUT = 450
LREAL = Auto
NBANDS = 238
ISMEAR = 0
SIGMA = 0.03
METAGGA = R2SCAN
ICORELEVEL = 2
CLNT = 2
CLN = 2
CLL = 1
CLZ = 1
NELECT = 448.0

       N       E                     dE             d eps       ncg     rms          rms(c)
DAV:   7    -0.791917593521E+03   -0.12544E-03   -0.20685E-04  2296   0.379E-02    0.245E-01
DAV:   8    -0.791917549626E+03    0.43894E-04   -0.34781E-04  2976   0.511E-02
   1 F= -.79191755E+03 E0= -.79191755E+03  d E =-.133645E-11
the core state eigenenergies are
  57-  1s  -1272.4684  2s    -76.7005  2p    -42.8243

       N       E                     dE             d eps       ncg     rms          rms(c)
DAV:  20    -0.786144570376E+03    0.25534E-03   -0.23071E-03  3704   0.106E-01    0.268E-02
DAV:  21    -0.786144588642E+03   -0.18266E-04   -0.13668E-04  2752   0.268E-02
   1 F= -.78614459E+03 E0= -.78614459E+03  d E =-.170441E-22
```

VASP's list of core levels for the supercell without the hole has it at -42.8243 eV. So the hole adds (-786.145) − (-791.918) + (-42.824) + 0.789 = -36.262 eV to the level's depth.

A hole in P1's 2p shell, on a 2×2×2 mesh. The settings with the hole are below, and then the last cycles without it and with it.

```
ENCUT = 450
LREAL = Auto
NBANDS = 238
ISMEAR = 0
SIGMA = 0.03
METAGGA = R2SCAN
ICORELEVEL = 2
CLNT = 3
CLN = 2
CLL = 1
CLZ = 1
NELECT = 448.0

       N       E                     dE             d eps       ncg     rms          rms(c)
DAV:   7    -0.791666530820E+03   -0.15183E-03   -0.34859E-04  2800   0.479E-02    0.238E-01
DAV:   8    -0.791666448001E+03    0.82819E-04   -0.42588E-04  3248   0.553E-02
   1 F= -.79166645E+03 E0= -.79166645E+03  d E =-.364085E-13
the core state eigenenergies are
  73-  1s  -2106.4127  2s   -175.2050  2p   -125.4663

       N       E                     dE             d eps       ncg     rms          rms(c)
DAV:  12    -0.828048714175E+03    0.44469E-03   -0.38494E-03  3992   0.159E-01    0.130E-01
DAV:  13    -0.828048672856E+03    0.41319E-04   -0.40168E-04  3600   0.732E-02
   1 F= -.82804867E+03 E0= -.82804867E+03  d E =-.664317E-23
```

VASP's list of core levels for the supercell without the hole has it at -125.4663 eV. So the hole adds (-828.049) − (-791.666) + (-125.466) + 0.789 = -161.059 eV to the level's depth.

A hole in P2's 2p shell, on a 2×2×2 mesh. The settings with the hole are below, and then the last cycles without it and with it.

```
ENCUT = 450
LREAL = Auto
NBANDS = 238
ISMEAR = 0
SIGMA = 0.03
METAGGA = R2SCAN
ICORELEVEL = 2
CLNT = 3
CLN = 2
CLL = 1
CLZ = 1
NELECT = 448.0

       N       E                     dE             d eps       ncg     rms          rms(c)
DAV:   7    -0.791668043752E+03   -0.15570E-03   -0.34754E-04  2712   0.480E-02    0.240E-01
DAV:   8    -0.791667956234E+03    0.87518E-04   -0.43938E-04  3248   0.562E-02
   1 F= -.79166796E+03 E0= -.79166796E+03  d E =-.832569E-28
the core state eigenenergies are
  73-  1s  -2106.6924  2s   -175.4773  2p   -125.7391

       N       E                     dE             d eps       ncg     rms          rms(c)
DAV:  13    -0.827801341812E+03    0.10014E-03   -0.80977E-04  4320   0.148E-01    0.435E-02
DAV:  14    -0.827801372433E+03   -0.30621E-04   -0.46999E-04  3248   0.645E-02
   1 F= -.82780137E+03 E0= -.82780137E+03  d E =-.809169E-25
```

VASP's list of core levels for the supercell without the hole has it at -125.7391 eV. So the hole adds (-827.801) − (-791.668) + (-125.739) + 0.789 = -161.083 eV to the level's depth.

| Site | Depth (eV) | Hole taken from | What it adds (eV) | Sum (eV) |
| --- | --- | --- | --- | --- |
| O1 | 517.991 | O1 | -643.425 | -125.433 |
| O2 | 516.856 | O4 | -643.488 | -126.632 |
| O3 | 516.613 | O6 | -643.399 | -126.786 |
| O4 | 516.929 | O4 | -643.488 | -126.559 |
| O5 | 516.583 | O6 | -643.399 | -126.816 |
| O6 | 516.633 | O6 | -643.399 | -126.766 |
| O7 | 516.397 | O7 | -643.467 | -127.070 |
| Mg1 | 44.906 | Mg1 | -36.281 | 8.626 |
| Mg2 | 44.878 | Mg2 | -36.262 | 8.616 |
| P1 | 127.435 | P1 | -161.059 | -33.624 |
| P2 | 127.707 | P2 | -161.083 | -33.376 |

### SbPO5, a competing phase

Within 0.02 Å its space group is C2/c, and its cell of 14 atoms has these vectors in Å, which fix x, y and z: a₁ = (3.3759, -4.0283, -0.0004); a₂ = (3.3759, 4.0283, -0.0004); a₃ = (-3.0598, 0.0000, 6.3331). Each atom's number in VASP's tables for this cell (a supercell has its own), its site and its fractional coordinates are:

(This output is printed above, under “NMR shieldings of Mg2SbP3O12, polymorph F1”.)

(This table is printed above, under “NMR shieldings of Mg2SbP3O12, polymorph F1”.)

The ground state in r²SCAN, on a 5×5×4 mesh, where the highest filled level is at 2.0222 and the lowest empty one at 5.7533 eV. Its core levels, by atom, are:

```
       N       E                     dE             d eps       ncg     rms          rms(c)
DAV:  10    -0.156423579338E+03   -0.14734E-05   -0.22373E-06  3664   0.455E-02
   1 F= -.15642358E+03 E0= -.15642358E+03  d E =-.605883E-33

the core state eigenenergies are
   1-  1s   -515.0069
   2-  1s   -515.0069
   3-  1s   -515.0069
   4-  1s   -515.0069
   5-  1s   -514.4412
   6-  1s   -514.4412
   7-  1s   -515.0134
   8-  1s   -515.0134
   9-  1s   -515.0134
  10-  1s   -515.0134
  11-  1s  -2106.5265  2s   -175.2795  2p   -125.5435
  12-  1s  -2106.5265  2s   -175.2795  2p   -125.5435
  13-  1s -30412.3046  2s  -4647.5754  2p  -4177.8980  3s   -916.5681  3p   -762.2565
       3d   -526.8914  4s   -149.7553  4p   -102.0060
  14-  1s -30412.3046  2s  -4647.5754  2p  -4177.8980  3s   -916.5681  3p   -762.2565
       3d   -526.8914  4s   -149.7553  4p   -102.0060
```

The ground state in LAK, on a 5×5×4 mesh, where the highest filled level is at 2.1197 and the lowest empty one at 6.1263 eV. Its core levels, by atom, are:

```
       N       E                     dE             d eps       ncg     rms          rms(c)
DAV:  10    -0.247525263287E+02   -0.89973E-06   -0.13622E-06  3624   0.447E-02
   1 F= -.24752526E+02 E0= -.24752526E+02  d E =-.131616E-24

the core state eigenenergies are
   1-  1s   -515.6280
   2-  1s   -515.6280
   3-  1s   -515.6280
   4-  1s   -515.6280
   5-  1s   -514.9668
   6-  1s   -514.9668
   7-  1s   -515.6332
   8-  1s   -515.6332
   9-  1s   -515.6332
  10-  1s   -515.6332
  11-  1s  -2110.1141  2s   -177.6389  2p   -127.5944
  12-  1s  -2110.1141  2s   -177.6389  2p   -127.5944
  13-  1s -30435.1001  2s  -4660.1486  2p  -4191.5992  3s   -921.4295  3p   -767.2404
       3d   -532.4196  4s   -151.9809  4p   -104.1106
  14-  1s -30435.1001  2s  -4660.1486  2p  -4191.5992  3s   -921.4295  3p   -767.2404
       3d   -532.4196  4s   -151.9809  4p   -104.1106
```

A level's depth is the highest filled level less its own energy:

| Site | Shell | Depth in r²SCAN (eV) | Depth in LAK (eV) |
| --- | --- | --- | --- |
| O1 | 1s | 517.029 | 517.748 |
| O2 | 1s | 516.463 | 517.087 |
| O3 | 1s | 517.036 | 517.753 |
| P1 | 2p | 127.566 | 129.714 |
| Sb1 | 3d | 528.914 | 534.539 |

Its holes are made in a supercell of 70 atoms, in which a hole's images lie at least 9.9 Å away. The electron leaves the cell, whose charge a uniform background cancels.

The charge's images are screened by the electrons' permittivity, which r²SCAN gives, for independent particles and at zero frequency, as:

```
  frequency dependent      REAL DIELECTRIC FUNCTION (independent particle, no local field effects) density-density
     E(ev)        X           Y           Z          XY          YZ          ZX
  --------------------------------------------------------------------------------------------------------------
    0.000000    3.046516    3.100792    3.148686    0.000000    0.000000   -0.035507
```

With it, Ewald's sum for a point charge in this supercell gives 0.704 eV, which the images have taken off the hole's energy and is added back.

A hole in O2's 1s shell, on a 2×2×2 mesh. The settings with the hole are below, and then the last cycles without it and with it.

```
ENCUT = 450
LREAL = Auto
NBANDS = 211
ISMEAR = 0
SIGMA = 0.03
METAGGA = R2SCAN
ICORELEVEL = 2
CLNT = 1
CLN = 1
CLL = 0
CLZ = 1
NELECT = 400.0

       N       E                     dE             d eps       ncg     rms          rms(c)
DAV:   6    -0.783862420427E+03   -0.49143E-03   -0.34799E-03  3888   0.167E-01    0.253E-01
DAV:   7    -0.783862438669E+03   -0.18242E-04   -0.30745E-04  2784   0.486E-02
   1 F= -.78386244E+03 E0= -.78386244E+03  d E =-.138350E-11
the core state eigenenergies are
   1-  1s   -514.4537

       N       E                     dE             d eps       ncg     rms          rms(c)
DAV:  14    -0.914612134113E+03    0.84581E-04   -0.27015E-04  2928   0.724E-02    0.447E-02
DAV:  15    -0.914612154884E+03   -0.20771E-04   -0.68655E-05  1776   0.290E-02
   1 F= -.91461215E+03 E0= -.91461215E+03  d E =-.382541E-24
```

VASP's list of core levels for the supercell without the hole has it at -514.4537 eV. So the hole adds (-914.612) − (-783.862) + (-514.454) + 0.704 = -644.499 eV to the level's depth.

A hole in O3's 1s shell, on a 2×2×2 mesh. The settings with the hole are below, and then the last cycles without it and with it.

```
ENCUT = 450
LREAL = Auto
NBANDS = 211
ISMEAR = 0
SIGMA = 0.03
METAGGA = R2SCAN
ICORELEVEL = 2
CLNT = 1
CLN = 1
CLL = 0
CLZ = 1
NELECT = 400.0

       N       E                     dE             d eps       ncg     rms          rms(c)
DAV:   6    -0.783881850886E+03   -0.49212E-03   -0.41673E-03  3728   0.180E-01    0.268E-01
DAV:   7    -0.783881839334E+03    0.11551E-04   -0.36205E-04  2920   0.548E-02
   1 F= -.78388184E+03 E0= -.78388184E+03  d E =-.644471E-27
the core state eigenenergies are
   1-  1s   -515.0253

       N       E                     dE             d eps       ncg     rms          rms(c)
DAV:  14    -0.913525682375E+03    0.10477E-03   -0.74442E-04  3480   0.999E-02    0.628E-02
DAV:  15    -0.913525683841E+03   -0.14659E-05   -0.11820E-04  2128   0.326E-02
   1 F= -.91352568E+03 E0= -.91352568E+03  d E =-.101629E-27
```

VASP's list of core levels for the supercell without the hole has it at -515.0253 eV. So the hole adds (-913.526) − (-783.882) + (-515.025) + 0.704 = -643.965 eV to the level's depth.

A hole in P1's 2p shell, on a 2×2×2 mesh. The settings with the hole are below, and then the last cycles without it and with it.

```
ENCUT = 450
LREAL = Auto
NBANDS = 211
ISMEAR = 0
SIGMA = 0.03
METAGGA = R2SCAN
ICORELEVEL = 2
CLNT = 2
CLN = 2
CLL = 1
CLZ = 1
NELECT = 400.0

       N       E                     dE             d eps       ncg     rms          rms(c)
DAV:   6    -0.783616613171E+03   -0.46161E-03   -0.24274E-03  4088   0.139E-01    0.231E-01
DAV:   7    -0.783616590867E+03    0.22304E-04   -0.26778E-04  2680   0.443E-02
   1 F= -.78361659E+03 E0= -.78361659E+03  d E =-.499153E-12
the core state eigenenergies are
  51-  1s  -2106.4692  2s   -175.2274  2p   -125.4911

       N       E                     dE             d eps       ncg     rms          rms(c)
DAV:  14    -0.820244087054E+03    0.70126E-04   -0.46407E-04  3360   0.849E-02    0.595E-02
DAV:  15    -0.820244122904E+03   -0.35850E-04   -0.29938E-04  2744   0.563E-02
   1 F= -.82024412E+03 E0= -.82024412E+03  d E =-.419003E-11
```

VASP's list of core levels for the supercell without the hole has it at -125.4911 eV. So the hole adds (-820.244) − (-783.617) + (-125.491) + 0.704 = -161.414 eV to the level's depth.

A hole in Sb1's 3d shell, on a 2×2×2 mesh. The settings with the hole are below, and then the last cycles without it and with it.

```
ENCUT = 450
LREAL = Auto
NBANDS = 216
ISMEAR = 0
SIGMA = 0.03
NELECT = 410.0
METAGGA = R2SCAN
ICORELEVEL = 2
CLNT = 3
CLN = 3
CLL = 2
CLZ = 1

       N       E                     dE             d eps       ncg     rms          rms(c)
DAV:   6    -0.783766789691E+03   -0.27120E-03   -0.97364E-04  5064   0.949E-02    0.208E-01
DAV:   7    -0.783766785920E+03    0.37706E-05   -0.14292E-04  2576   0.454E-02
   1 F= -.78376679E+03 E0= -.78376679E+03  d E =-.318559E-17
the core state eigenenergies are
  61-  1s -30412.2741  2s  -4647.5452  2p  -4177.8676  3s   -916.5396  3p   -762.2280
       3d   -526.8627  4s   -149.7291  4p   -101.9799

       N       E                     dE             d eps       ncg     rms          rms(c)
DAV:  12    -0.106370453403E+04    0.19437E-04   -0.72201E-04  5000   0.241E-01    0.539E-02
DAV:  13    -0.106370451699E+04    0.17044E-04   -0.67796E-05  2120   0.709E-02
   1 F= -.10637045E+04 E0= -.10637045E+04  d E =-.147213E-16
```

VASP's list of core levels for the supercell without the hole has it at -526.8627 eV. So the hole adds (-1063.705) − (-783.767) + (-526.863) + 0.704 = -806.096 eV to the level's depth.

| Site | Depth (eV) | Hole taken from | What it adds (eV) | Sum (eV) |
| --- | --- | --- | --- | --- |
| O1 | 517.029 | O3 | -643.965 | -126.936 |
| O2 | 516.463 | O2 | -644.499 | -128.036 |
| O3 | 517.036 | O3 | -643.965 | -126.929 |
| P1 | 127.566 | P1 | -161.414 | -33.849 |
| Sb1 | 528.914 | Sb1 | -806.096 | -277.183 |

### Shifts

The mean of O's sums in Mg2P2O7, weighted by atoms, is -126.580 eV. So O1's line lies at -126.681 − (-126.580) = -0.10 eV from it. The column without the hole is the same difference of the depths alone, and the error bar is how much that changes in LAK.

| Element | Reference | Mean of its sums (eV) |
| --- | --- | --- |
| O | Mg2P2O7 | -126.580 |
| Mg | Mg2P2O7 | 8.621 |
| P | Mg2P2O7 | -33.500 |
| Sb | SbPO5 | -277.183 |

| Line | Phase | Site | Atoms | Reference | Shift (eV) | That shell's level, without the hole (eV) | Own hole |
| --- | --- | --- | --- | --- | --- | --- | --- |
| O 1s | F2-1 | O1 | 2 | Mg2P2O7 | -0.10 ± 0.01 | +0.02 | no |
| O 1s | F2-1 | O2 | 2 | Mg2P2O7 | -0.10 ± 0.01 | +0.02 | yes |
| O 1s | F2-1 | O3 | 2 | Mg2P2O7 | +0.81 ± 0.02 | +1.44 | yes |
| O 1s | F2-1 | O4 | 2 | Mg2P2O7 | -0.55 ± 0.01 | -0.47 | no |
| O 1s | F2-1 | O5 | 2 | Mg2P2O7 | -0.61 ± 0.02 | -0.52 | no |
| O 1s | F2-1 | O6 | 2 | Mg2P2O7 | +0.74 ± 0.02 | +1.36 | no |
| O 1s | F2-1 | O7 | 2 | Mg2P2O7 | +0.77 ± 0.02 | +1.39 | no |
| O 1s | F2-1 | O8 | 2 | Mg2P2O7 | +0.78 ± 0.02 | +1.40 | no |
| O 1s | F2-1 | O9 | 2 | Mg2P2O7 | -0.69 ± 0.01 | -0.61 | yes |
| O 1s | F2-1 | O10 | 2 | Mg2P2O7 | -0.57 ± 0.01 | -0.48 | no |
| O 1s | F2-1 | O11 | 2 | Mg2P2O7 | +0.51 ± 0.03 | +1.04 | no |
| O 1s | F2-1 | O12 | 2 | Mg2P2O7 | +0.51 ± 0.03 | +1.04 | yes |
| O 1s | Mg2P2O7 | O1 | 4 | Mg2P2O7 | +1.15 ± 0.04 | +1.13 | yes |
| O 1s | Mg2P2O7 | O2 | 4 | Mg2P2O7 | -0.05 ± 0.01 | +0.00 | no |
| O 1s | Mg2P2O7 | O3 | 4 | Mg2P2O7 | -0.21 ± 0.02 | -0.24 | no |
| O 1s | Mg2P2O7 | O4 | 4 | Mg2P2O7 | +0.02 ± <0.01 | +0.07 | yes |
| O 1s | Mg2P2O7 | O5 | 4 | Mg2P2O7 | -0.24 ± 0.01 | -0.27 | no |
| O 1s | Mg2P2O7 | O6 | 4 | Mg2P2O7 | -0.19 ± 0.02 | -0.22 | yes |
| O 1s | Mg2P2O7 | O7 | 4 | Mg2P2O7 | -0.49 ± 0.02 | -0.46 | yes |
| O 1s | SbPO5 | O1 | 4 | Mg2P2O7 | -0.36 ± 0.01 | +0.17 | no |
| O 1s | SbPO5 | O2 | 2 | Mg2P2O7 | -1.46 ± 0.11 | -0.39 | yes |
| O 1s | SbPO5 | O3 | 4 | Mg2P2O7 | -0.35 ± 0.01 | +0.18 | yes |
| Mg 2p | F2-1 | Mg1 | 1 | Mg2P2O7 | -0.53 ± <0.01 | -0.39 | yes |
| Mg 2p | F2-1 | Mg2 | 1 | Mg2P2O7 | +0.41 ± <0.01 | +0.54 | yes |
| Mg 2p | F2-1 | Mg3 | 2 | Mg2P2O7 | +0.16 ± 0.02 | +0.26 | yes |
| Mg 2p | Mg2P2O7 | Mg1 | 4 | Mg2P2O7 | +0.00 ± <0.01 | +0.01 | yes |
| Mg 2p | Mg2P2O7 | Mg2 | 4 | Mg2P2O7 | +0.00 ± <0.01 | -0.01 | yes |
| P 2p | F2-1 | P1 | 2 | Mg2P2O7 | -0.02 ± 0.01 | +0.19 | no |
| P 2p | F2-1 | P2 | 2 | Mg2P2O7 | -0.01 ± 0.01 | +0.20 | yes |
| P 2p | F2-1 | P3 | 2 | Mg2P2O7 | -0.22 ± 0.02 | -0.02 | yes |
| P 2p | Mg2P2O7 | P1 | 4 | Mg2P2O7 | -0.12 ± <0.01 | -0.14 | yes |
| P 2p | Mg2P2O7 | P2 | 4 | Mg2P2O7 | +0.12 ± <0.01 | +0.14 | yes |
| P 2p | SbPO5 | P1 | 2 | Mg2P2O7 | -0.35 ± <0.01 | -0.01 | yes |
| Sb 3d | F2-1 | Sb1 | 2 | SbPO5 | +1.34 ± 0.03 | +1.42 | yes |

The spacing of two elements' lines needs no valence top, and no correction for images while both holes stay compact, so its change from a competing phase is the surer mark. Its error bar is how much the same change, taken from the depths alone, differs in LAK.

| Lines | Phase | Competing phase | Difference of the mean sums (eV) | The same in the competing phase (eV) | Change (eV) |
| --- | --- | --- | --- | --- | --- |
| Mg 2p − O 1s | F2-1 | Mg2P2O7 | 135.125 | 135.201 | -0.08 ± 0.01 |
| P 2p − O 1s | F2-1 | Mg2P2O7 | 92.873 | 93.080 | -0.21 ± <0.01 |
| P 2p − O 1s | F2-1 | SbPO5 | 92.873 | 93.305 | -0.43 ± 0.03 |
| Sb 3d − O 1s | F2-1 | SbPO5 | -149.392 | -150.029 | +0.64 ± 0.02 |
| P 2p − Mg 2p | F2-1 | Mg2P2O7 | -42.253 | -42.121 | -0.13 ± 0.01 |
| Sb 3d − P 2p | F2-1 | SbPO5 | -242.265 | -243.334 | +1.07 ± 0.05 |

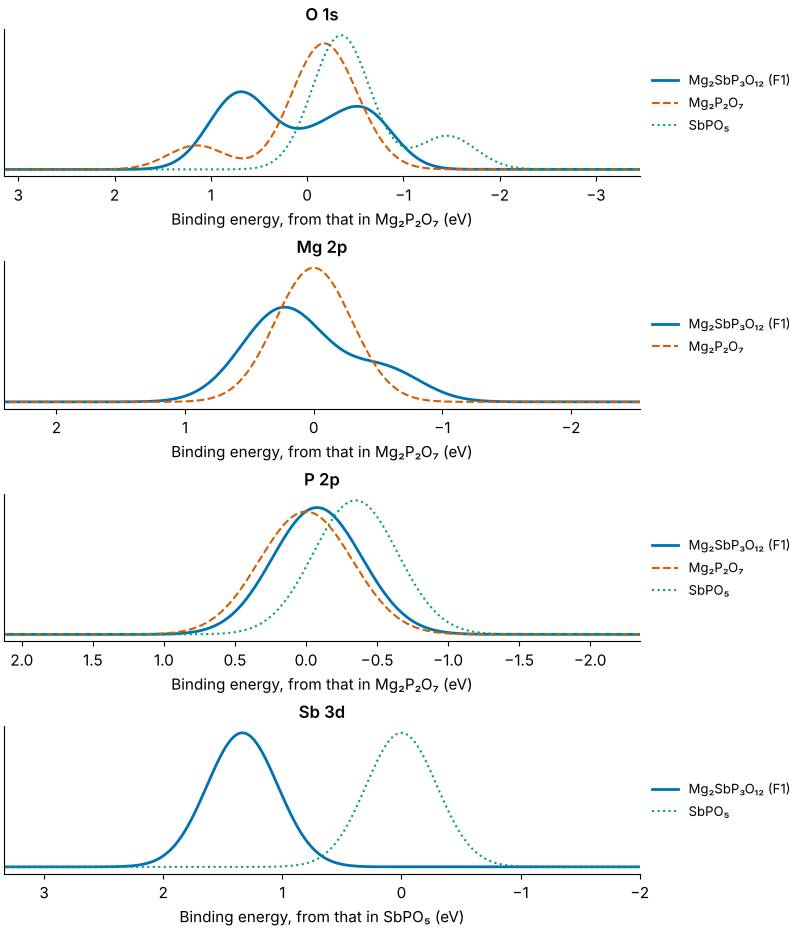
The core-level photoemission lines of Mg2SbP3O12 (F1) and of its competing phases, with a core hole, in r²SCAN. Each crystal's energies are counted from its own valence top, or Fermi level if it has no gap, so unless both are metals, an offset between two crystals' lines includes the difference between those zeros. Each panel's zero is the mean line of the phase that its axis names. Lines are drawn 0.7 eV wide, without spin–orbit partners or satellites.


Each is the whole time from the start to the converged result. Like runs can differ several times over from one machine to another.

```
```

## Valence photoemission of Mg2SbP3O12, polymorph F1

An X-ray ejects a valence electron from close to a nucleus, where its orbital is much as in the free atom. So the spectrum is the density of filled states, with each element's s, p, d and f parts weighted by that atomic shell's cross-section: I(E) = Σ (σ/s) × D(E), with s the share that is explained below. The weights fall at different rates as the photons harden, so two photon energies tell the orbitals apart.

The states are from r²SCAN, at a cutoff of 500 eV, on the structure that r²SCAN+rVV10 relaxed, and are repeated in LAK, a meta-GGA of another design, for an error bar. Their energies are Kohn–Sham levels, which put localised bands at too small a binding energy. Spin–orbit splitting, satellites, lifetimes and the angle of emission are left out. Spectra are broadened to 0.6 eV at half height.

A cross-section is for a whole electron, while D(E) counts only the part of each state that lies inside the atoms' spheres. So each cross-section is divided by the share of the free atom's orbital that lies inside the same sphere. That is rough where the share is small, as for a cation's empty outer shells.

Nothing bound by more than 34 eV is shown.

Ordering of polymorph F1: F2-1, P-1, 36 atoms, standing for orderings with 100% of the polymorph's weight at 300 K.

For reference, Mg2P2O7 and SbPO5 are relaxed in the same way and put through the same calculation. They made up the lowest mixture of competing phases at 0 K in the learned potential of the structure search. DFT may favour another mixture, so a sample that split could hold other phases, with other spectra.

The cross-sections are calculated for free atoms in their ground configurations, in the Hartree–Fock–Slater model, without relativity. For each electron of a shell l they are σ = (4π²αω/3)[l R(l − 1)² + (l + 1) R(l + 1)²]/(2l + 1), with R the radial dipole integral to the continuum. Each orbital is given the cross-section of the element's outermost shell of that kind. Where the filled s or p shell beneath is in the valence too, states within 6 eV of that deep band's peak are given the deep shell's cross-section instead. A d or f part with no such shell in the valence is mostly the neighbours' tails, and gets no weight.

| Shell | Level in the free atom (eV) | Barns per electron at 1.5 keV | Barns per electron at 6 keV | Radius set for the sphere (Å) | Share inside it |
| --- | --- | --- | --- | --- | --- |
| O 2s | -29.2 | 934 | 18.3 | 0.85 | 0.85 |
| O 2p | -14.2 | 63.5 | 0.31 | 0.85 | 0.778 |
| Mg 3s | -6.9 | 190 | 5.1 | 1.41 | 0.42 |
| Mg 3p | -3.6 | 13.9 | 0.0991 | 1.41 | 0.15 |
| P 3s | -17.1 | 743 | 24.1 | 1.1 | 0.687 |
| P 3p | -8.4 | 162 | 1.45 | 1.1 | 0.496 |
| Sb 5s | -14.9 | 737 | 50.7 | 1.39 | 0.737 |
| Sb 5p | -7.3 | 516 | 23.3 | 1.39 | 0.503 |
| Sb 4d | -43.0 | 4230 | 58.2 | 1.39 | 0.998 |

### Mg2SbP3O12, polymorph F1, ordering F2-1

In r²SCAN, on a 4×5×4 mesh, the highest filled level is at 3.3548 eV. The settings and the last cycles are below, and then, as a sample of VASP's projections, those of the highest filled band at the first k-point. The atoms are 24 O, 4 Mg, 6 P, 2 Sb, in that order.

```
ENCUT = 500
ISMEAR = 0
SIGMA = 0.03
METAGGA = R2SCAN
LORBIT = 1
RWIGS = 0.85 1.41 1.1 1.39

       N       E                     dE             d eps       ncg     rms          rms(c)
DAV:   6    -0.353106944597E+03    0.97369E-04   -0.17351E-04 13160   0.166E-01    0.746E-02
DAV:   7    -0.353106948677E+03   -0.40803E-05   -0.20382E-04 13768   0.118E-01
   1 F= -.35310695E+03 E0= -.35310695E+03  d E =-.711125E-27

band   106 # energy    3.30592404 # occ.  2.00000000
ion      s     py     pz     px    dxy    dyz    dz2    dxz  x2-y2  fy3x2   fxyz   fyz2    fz3   fxz2   fzx2    fx3    tot
    1  0.000  0.003  0.000  0.019  0.000  0.000  0.000  0.000  0.000  0.000  0.000  0.000  0.000  0.000  0.000  0.000  0.022
    2  0.000  0.000  0.001  0.014  0.000  0.000  0.000  0.000  0.000  0.000  0.000  0.000  0.000  0.000  0.000  0.000  0.015
    3  0.000  0.000  0.000  0.009  0.000  0.000  0.000  0.000  0.000  0.000  0.000  0.000  0.000  0.000  0.000  0.000  0.009
    4  0.000  0.008  0.060  0.000  0.000  0.000  0.000  0.000  0.000  0.000  0.000  0.000  0.000  0.000  0.000  0.000  0.069
    5  0.000  0.014  0.100  0.000  0.000  0.000  0.000  0.000  0.000  0.000  0.000  0.000  0.000  0.000  0.000  0.000  0.114
    6  0.000  0.000  0.001  0.010  0.000  0.000  0.000  0.000  0.000  0.000  0.000  0.000  0.000  0.000  0.000  0.000  0.010
    7  0.000  0.000  0.000  0.009  0.000  0.000  0.000  0.000  0.000  0.000  0.000  0.000  0.000  0.000  0.000  0.000  0.009
    8  0.000  0.000  0.000  0.007  0.000  0.000  0.000  0.000  0.000  0.000  0.000  0.000  0.000  0.000  0.000  0.000  0.007
    9  0.000  0.001  0.000  0.009  0.000  0.000  0.000  0.000  0.000  0.000  0.000  0.000  0.000  0.000  0.000  0.000  0.010
   10  0.000  0.000  0.001  0.010  0.000  0.000  0.000  0.000  0.000  0.000  0.000  0.000  0.000  0.000  0.000  0.000  0.010
   11  0.000  0.000  0.000  0.000  0.000  0.000  0.000  0.000  0.000  0.000  0.000  0.000  0.000  0.000  0.000  0.000  0.000
   12  0.000  0.017  0.085  0.000  0.000  0.000  0.000  0.000  0.000  0.000  0.000  0.000  0.000  0.000  0.000  0.000  0.102
   13  0.000  0.017  0.085  0.000  0.000  0.000  0.000  0.000  0.000  0.000  0.000  0.000  0.000  0.000  0.000  0.000  0.102
   14  0.000  0.000  0.000  0.000  0.000  0.000  0.000  0.000  0.000  0.000  0.000  0.000  0.000  0.000  0.000  0.000  0.000
   15  0.000  0.000  0.000  0.000  0.000  0.000  0.000  0.000  0.000  0.000  0.000  0.000  0.000  0.000  0.000  0.000  0.000
   16  0.000  0.001  0.000  0.009  0.000  0.000  0.000  0.000  0.000  0.000  0.000  0.000  0.000  0.000  0.000  0.000  0.010
   17  0.000  0.000  0.000  0.007  0.000  0.000  0.000  0.000  0.000  0.000  0.000  0.000  0.000  0.000  0.000  0.000  0.007
   18  0.000  0.000  0.000  0.000  0.000  0.000  0.000  0.000  0.000  0.000  0.000  0.000  0.000  0.000  0.000  0.000  0.001
   19  0.000  0.000  0.000  0.000  0.000  0.000  0.000  0.000  0.000  0.000  0.000  0.000  0.000  0.000  0.000  0.000  0.001
   20  0.000  0.014  0.100  0.000  0.000  0.000  0.000  0.000  0.000  0.000  0.000  0.000  0.000  0.000  0.000  0.000  0.114
   21  0.000  0.008  0.060  0.000  0.000  0.000  0.000  0.000  0.000  0.000  0.000  0.000  0.000  0.000  0.000  0.000  0.069
   22  0.000  0.000  0.000  0.000  0.000  0.000  0.000  0.000  0.000  0.000  0.000  0.000  0.000  0.000  0.000  0.000  0.000
   23  0.000  0.000  0.001  0.014  0.000  0.000  0.000  0.000  0.000  0.000  0.000  0.000  0.000  0.000  0.000  0.000  0.015
   24  0.000  0.003  0.000  0.019  0.000  0.000  0.000  0.000  0.000  0.000  0.000  0.000  0.000  0.000  0.000  0.000  0.022
   25  0.000  0.000  0.001  0.000  0.000  0.000  0.000  0.000  0.000  0.000  0.000  0.000  0.000  0.000  0.000  0.000  0.001
   26  0.000  0.000  0.001  0.000  0.000  0.000  0.000  0.000  0.000  0.000  0.000  0.000  0.001  0.000  0.001  0.000  0.004
   27  0.000  0.000  0.001  0.000  0.000  0.000  0.000  0.000  0.000  0.000  0.000  0.000  0.001  0.000  0.001  0.000  0.003
   28  0.000  0.000  0.001  0.000  0.000  0.000  0.000  0.000  0.000  0.000  0.000  0.000  0.001  0.000  0.001  0.000  0.003
   29  0.000  0.000  0.000  0.000  0.001  0.001  0.002  0.002  0.000  0.000  0.000  0.001  0.000  0.000  0.000  0.000  0.009
   30  0.000  0.000  0.000  0.000  0.000  0.002  0.000  0.002  0.000  0.000  0.000  0.001  0.001  0.000  0.000  0.000  0.006
   31  0.000  0.000  0.001  0.000  0.001  0.002  0.002  0.002  0.000  0.000  0.000  0.001  0.000  0.000  0.000  0.000  0.010
   32  0.000  0.000  0.001  0.000  0.001  0.002  0.002  0.002  0.000  0.000  0.000  0.001  0.000  0.000  0.000  0.000  0.010
   33  0.000  0.000  0.000  0.000  0.000  0.002  0.000  0.002  0.000  0.000  0.000  0.001  0.001  0.000  0.000  0.000  0.006
   34  0.000  0.000  0.000  0.000  0.001  0.001  0.002  0.002  0.000  0.000  0.000  0.001  0.000  0.000  0.000  0.000  0.009
   35  0.000  0.000  0.001  0.000  0.000  0.000  0.000  0.000  0.000  0.000  0.000  0.000  0.000  0.000  0.000  0.000  0.002
   36  0.000  0.000  0.001  0.000  0.000  0.000  0.000  0.000  0.000  0.000  0.000  0.000  0.000  0.000  0.000  0.000  0.002
tot    0.000  0.088  0.505  0.138  0.003  0.010  0.009  0.011  0.002  0.001  0.003  0.007  0.004  0.002  0.003  0.001  0.787
```

In LAK, on a 4×5×4 mesh, the highest filled level is at 3.4348 eV. The settings and the last cycles are below, and then, as a sample of VASP's projections, those of the highest filled band at the first k-point. The atoms are 24 O, 4 Mg, 6 P, 2 Sb, in that order.

```
ENCUT = 500
ISMEAR = 0
SIGMA = 0.03
METAGGA = LAK
LORBIT = 1
RWIGS = 0.85 1.41 1.1 1.39

       N       E                     dE             d eps       ncg     rms          rms(c)
DAV:   6    -0.170482756185E+03    0.11824E-02   -0.17263E-03 19848   0.515E-01    0.173E-01
DAV:   7    -0.170482760848E+03   -0.46632E-05   -0.28296E-04 14912   0.859E-02
   1 F= -.17048276E+03 E0= -.17048276E+03  d E =-.135606E-11

band   106 # energy    3.39623973 # occ.  2.00000000
ion      s     py     pz     px    dxy    dyz    dz2    dxz  x2-y2  fy3x2   fxyz   fyz2    fz3   fxz2   fzx2    fx3    tot
    1  0.000  0.003  0.000  0.019  0.000  0.000  0.000  0.000  0.000  0.000  0.000  0.000  0.000  0.000  0.000  0.000  0.022
    2  0.000  0.000  0.001  0.013  0.000  0.000  0.000  0.000  0.000  0.000  0.000  0.000  0.000  0.000  0.000  0.000  0.015
    3  0.000  0.000  0.000  0.009  0.000  0.000  0.000  0.000  0.000  0.000  0.000  0.000  0.000  0.000  0.000  0.000  0.009
    4  0.000  0.008  0.060  0.000  0.000  0.000  0.000  0.000  0.000  0.000  0.000  0.000  0.000  0.000  0.000  0.000  0.068
    5  0.000  0.015  0.102  0.000  0.000  0.000  0.000  0.000  0.000  0.000  0.000  0.000  0.000  0.000  0.000  0.000  0.117
    6  0.000  0.000  0.001  0.009  0.000  0.000  0.000  0.000  0.000  0.000  0.000  0.000  0.000  0.000  0.000  0.000  0.010
    7  0.000  0.000  0.000  0.009  0.000  0.000  0.000  0.000  0.000  0.000  0.000  0.000  0.000  0.000  0.000  0.000  0.009
    8  0.000  0.000  0.000  0.007  0.000  0.000  0.000  0.000  0.000  0.000  0.000  0.000  0.000  0.000  0.000  0.000  0.007
    9  0.000  0.001  0.000  0.009  0.000  0.000  0.000  0.000  0.000  0.000  0.000  0.000  0.000  0.000  0.000  0.000  0.010
   10  0.000  0.000  0.001  0.009  0.000  0.000  0.000  0.000  0.000  0.000  0.000  0.000  0.000  0.000  0.000  0.000  0.010
   11  0.000  0.000  0.000  0.000  0.000  0.000  0.000  0.000  0.000  0.000  0.000  0.000  0.000  0.000  0.000  0.000  0.000
   12  0.000  0.017  0.085  0.000  0.000  0.000  0.000  0.000  0.000  0.000  0.000  0.000  0.000  0.000  0.000  0.000  0.102
   13  0.000  0.017  0.085  0.000  0.000  0.000  0.000  0.000  0.000  0.000  0.000  0.000  0.000  0.000  0.000  0.000  0.102
   14  0.000  0.000  0.000  0.000  0.000  0.000  0.000  0.000  0.000  0.000  0.000  0.000  0.000  0.000  0.000  0.000  0.000
   15  0.000  0.000  0.000  0.000  0.000  0.000  0.000  0.000  0.000  0.000  0.000  0.000  0.000  0.000  0.000  0.000  0.000
   16  0.000  0.001  0.000  0.009  0.000  0.000  0.000  0.000  0.000  0.000  0.000  0.000  0.000  0.000  0.000  0.000  0.010
   17  0.000  0.000  0.000  0.007  0.000  0.000  0.000  0.000  0.000  0.000  0.000  0.000  0.000  0.000  0.000  0.000  0.007
   18  0.000  0.000  0.000  0.000  0.000  0.000  0.000  0.000  0.000  0.000  0.000  0.000  0.000  0.000  0.000  0.000  0.000
   19  0.000  0.000  0.000  0.000  0.000  0.000  0.000  0.000  0.000  0.000  0.000  0.000  0.000  0.000  0.000  0.000  0.000
   20  0.000  0.015  0.102  0.000  0.000  0.000  0.000  0.000  0.000  0.000  0.000  0.000  0.000  0.000  0.000  0.000  0.117
   21  0.000  0.008  0.060  0.000  0.000  0.000  0.000  0.000  0.000  0.000  0.000  0.000  0.000  0.000  0.000  0.000  0.068
   22  0.000  0.000  0.000  0.000  0.000  0.000  0.000  0.000  0.000  0.000  0.000  0.000  0.000  0.000  0.000  0.000  0.000
   23  0.000  0.000  0.001  0.013  0.000  0.000  0.000  0.000  0.000  0.000  0.000  0.000  0.000  0.000  0.000  0.000  0.015
   24  0.000  0.003  0.000  0.019  0.000  0.000  0.000  0.000  0.000  0.000  0.000  0.000  0.000  0.000  0.000  0.000  0.022
   25  0.000  0.000  0.001  0.000  0.000  0.000  0.000  0.000  0.000  0.000  0.000  0.000  0.000  0.000  0.000  0.000  0.001
   26  0.000  0.000  0.001  0.000  0.000  0.000  0.000  0.000  0.000  0.000  0.000  0.000  0.001  0.000  0.001  0.000  0.004
   27  0.000  0.000  0.001  0.000  0.000  0.000  0.000  0.000  0.000  0.000  0.000  0.000  0.001  0.000  0.001  0.000  0.003
   28  0.000  0.000  0.001  0.000  0.000  0.000  0.000  0.000  0.000  0.000  0.000  0.000  0.001  0.000  0.001  0.000  0.003
   29  0.000  0.000  0.000  0.000  0.001  0.001  0.002  0.002  0.000  0.000  0.000  0.001  0.000  0.000  0.000  0.000  0.009
   30  0.000  0.000  0.000  0.000  0.000  0.002  0.000  0.002  0.000  0.000  0.000  0.001  0.001  0.000  0.000  0.000  0.006
   31  0.000  0.000  0.001  0.000  0.001  0.002  0.002  0.002  0.001  0.000  0.000  0.001  0.000  0.000  0.000  0.000  0.010
   32  0.000  0.000  0.001  0.000  0.001  0.002  0.002  0.002  0.001  0.000  0.000  0.001  0.000  0.000  0.000  0.000  0.010
   33  0.000  0.000  0.000  0.000  0.000  0.002  0.000  0.002  0.000  0.000  0.000  0.001  0.001  0.000  0.000  0.000  0.006
   34  0.000  0.000  0.000  0.000  0.001  0.001  0.002  0.002  0.000  0.000  0.000  0.001  0.000  0.000  0.000  0.000  0.009
   35  0.000  0.000  0.001  0.000  0.000  0.000  0.000  0.000  0.000  0.000  0.000  0.000  0.000  0.000  0.000  0.000  0.002
   36  0.000  0.000  0.001  0.000  0.000  0.000  0.000  0.000  0.000  0.000  0.000  0.000  0.000  0.000  0.000  0.000  0.002
tot    0.000  0.089  0.508  0.134  0.003  0.010  0.009  0.011  0.003  0.001  0.003  0.007  0.004  0.002  0.003  0.001  0.787
```

The filled states of r²SCAN, per eV and atom, summed from VASP's projections with a Gaussian of standard deviation 0.15 eV, and the two spectra in barns per eV and atom, are below. Rows with next to no filled states are left out.

| Binding energy (eV) | O s | O p | Mg s | Mg p | Mg d | P s | P p | P d | P f | Sb s | Sb p | Sb d | At 1.5 keV | At 6 keV |
| --- | --- | --- | --- | --- | --- | --- | --- | --- | --- | --- | --- | --- | --- | --- |
| -0.4 | 0.000 | 0.001 | 0.000 | 0.000 | 0.000 | 0.000 | 0.000 | 0.000 | 0.000 | 0.000 | 0.000 | 0.000 | 1.16 | 0.00816 |
| -0.2 | 0.000 | 0.018 | 0.000 | 0.000 | 0.000 | 0.000 | 0.000 | 0.001 | 0.000 | 0.000 | 0.000 | 0.000 | 4.48 | 0.0321 |
| 0.0 | 0.000 | 0.105 | 0.000 | 0.001 | 0.001 | 0.000 | 0.001 | 0.004 | 0.002 | 0.000 | 0.000 | 0.000 | 11.2 | 0.0829 |
| 0.2 | 0.001 | 0.200 | 0.000 | 0.001 | 0.002 | 0.000 | 0.001 | 0.008 | 0.004 | 0.000 | 0.000 | 0.000 | 21 | 0.162 |
| 0.4 | 0.001 | 0.308 | 0.000 | 0.002 | 0.003 | 0.000 | 0.001 | 0.011 | 0.006 | 0.000 | 0.001 | 0.001 | 33.7 | 0.272 |
| 0.6 | 0.002 | 0.504 | 0.001 | 0.004 | 0.005 | 0.000 | 0.002 | 0.017 | 0.009 | 0.001 | 0.001 | 0.001 | 47 | 0.398 |
| 0.8 | 0.002 | 0.545 | 0.002 | 0.005 | 0.006 | 0.000 | 0.002 | 0.017 | 0.010 | 0.001 | 0.001 | 0.002 | 55.7 | 0.496 |
| 1.0 | 0.003 | 0.535 | 0.003 | 0.006 | 0.006 | 0.000 | 0.003 | 0.015 | 0.010 | 0.001 | 0.002 | 0.002 | 57.3 | 0.542 |
| 1.2 | 0.002 | 0.446 | 0.003 | 0.005 | 0.004 | 0.000 | 0.003 | 0.013 | 0.008 | 0.001 | 0.002 | 0.002 | 53 | 0.538 |
| 1.4 | 0.002 | 0.361 | 0.002 | 0.003 | 0.003 | 0.000 | 0.003 | 0.013 | 0.006 | 0.001 | 0.002 | 0.002 | 46.6 | 0.508 |
| 1.6 | 0.002 | 0.312 | 0.002 | 0.003 | 0.004 | 0.000 | 0.003 | 0.013 | 0.004 | 0.001 | 0.002 | 0.002 | 41.2 | 0.464 |
| 1.8 | 0.002 | 0.262 | 0.001 | 0.004 | 0.004 | 0.000 | 0.003 | 0.016 | 0.003 | 0.001 | 0.001 | 0.001 | 41 | 0.438 |
| 2.0 | 0.003 | 0.380 | 0.001 | 0.007 | 0.008 | 0.001 | 0.005 | 0.030 | 0.003 | 0.000 | 0.001 | 0.002 | 49.7 | 0.502 |
| 2.2 | 0.005 | 0.486 | 0.002 | 0.009 | 0.011 | 0.001 | 0.008 | 0.038 | 0.004 | 0.000 | 0.001 | 0.004 | 62.4 | 0.643 |
| 2.4 | 0.006 | 0.489 | 0.002 | 0.008 | 0.010 | 0.001 | 0.010 | 0.036 | 0.004 | 0.000 | 0.002 | 0.005 | 70.1 | 0.762 |
| 2.6 | 0.006 | 0.450 | 0.002 | 0.008 | 0.008 | 0.001 | 0.010 | 0.033 | 0.003 | 0.001 | 0.002 | 0.005 | 70.4 | 0.811 |
| 2.8 | 0.006 | 0.399 | 0.003 | 0.008 | 0.007 | 0.001 | 0.009 | 0.030 | 0.003 | 0.001 | 0.003 | 0.004 | 67.8 | 0.824 |
| 3.0 | 0.007 | 0.363 | 0.003 | 0.009 | 0.006 | 0.001 | 0.009 | 0.028 | 0.002 | 0.001 | 0.003 | 0.004 | 68.1 | 0.867 |
| 3.2 | 0.008 | 0.375 | 0.003 | 0.010 | 0.006 | 0.001 | 0.010 | 0.028 | 0.002 | 0.001 | 0.003 | 0.005 | 72.6 | 0.96 |
| 3.4 | 0.008 | 0.382 | 0.004 | 0.011 | 0.005 | 0.001 | 0.012 | 0.027 | 0.002 | 0.001 | 0.004 | 0.007 | 76.4 | 1.05 |
| 3.6 | 0.007 | 0.329 | 0.004 | 0.010 | 0.004 | 0.001 | 0.012 | 0.023 | 0.002 | 0.001 | 0.005 | 0.006 | 74.9 | 1.08 |
| 3.8 | 0.007 | 0.277 | 0.004 | 0.008 | 0.004 | 0.001 | 0.014 | 0.019 | 0.001 | 0.001 | 0.006 | 0.005 | 70.4 | 1.09 |
| 4.0 | 0.009 | 0.251 | 0.005 | 0.007 | 0.003 | 0.001 | 0.017 | 0.016 | 0.001 | 0.002 | 0.007 | 0.004 | 66.2 | 1.12 |
| 4.2 | 0.010 | 0.214 | 0.005 | 0.007 | 0.002 | 0.001 | 0.018 | 0.013 | 0.001 | 0.002 | 0.007 | 0.003 | 62.3 | 1.13 |
| 4.4 | 0.010 | 0.173 | 0.005 | 0.005 | 0.002 | 0.002 | 0.018 | 0.009 | 0.001 | 0.003 | 0.006 | 0.003 | 61 | 1.13 |
| 4.6 | 0.013 | 0.171 | 0.003 | 0.005 | 0.003 | 0.002 | 0.027 | 0.006 | 0.001 | 0.003 | 0.005 | 0.003 | 66.4 | 1.18 |
| 4.8 | 0.019 | 0.224 | 0.003 | 0.007 | 0.004 | 0.003 | 0.050 | 0.005 | 0.000 | 0.002 | 0.004 | 0.003 | 78.4 | 1.3 |
| 5.0 | 0.024 | 0.265 | 0.004 | 0.009 | 0.006 | 0.005 | 0.066 | 0.005 | 0.000 | 0.001 | 0.003 | 0.003 | 90.7 | 1.45 |
| 5.2 | 0.025 | 0.266 | 0.005 | 0.009 | 0.005 | 0.007 | 0.066 | 0.004 | 0.000 | 0.001 | 0.004 | 0.003 | 99.1 | 1.6 |
| 5.4 | 0.027 | 0.268 | 0.005 | 0.010 | 0.005 | 0.009 | 0.065 | 0.004 | 0.000 | 0.001 | 0.006 | 0.004 | 102 | 1.71 |
| 5.6 | 0.025 | 0.240 | 0.007 | 0.010 | 0.004 | 0.010 | 0.060 | 0.003 | 0.000 | 0.001 | 0.005 | 0.003 | 98.1 | 1.68 |
| 5.8 | 0.020 | 0.207 | 0.010 | 0.009 | 0.003 | 0.010 | 0.053 | 0.003 | 0.000 | 0.001 | 0.004 | 0.003 | 89.6 | 1.55 |
| 6.0 | 0.016 | 0.179 | 0.011 | 0.006 | 0.003 | 0.008 | 0.047 | 0.003 | 0.000 | 0.001 | 0.004 | 0.003 | 82.5 | 1.45 |
| 6.2 | 0.014 | 0.171 | 0.011 | 0.004 | 0.002 | 0.007 | 0.045 | 0.003 | 0.000 | 0.001 | 0.006 | 0.004 | 78.9 | 1.42 |
| 6.4 | 0.012 | 0.149 | 0.007 | 0.003 | 0.002 | 0.007 | 0.039 | 0.003 | 0.000 | 0.001 | 0.008 | 0.005 | 74.4 | 1.4 |
| 6.6 | 0.009 | 0.111 | 0.003 | 0.002 | 0.001 | 0.006 | 0.028 | 0.002 | 0.000 | 0.001 | 0.008 | 0.004 | 67.7 | 1.37 |
| 6.8 | 0.009 | 0.100 | 0.002 | 0.002 | 0.001 | 0.006 | 0.024 | 0.002 | 0.000 | 0.001 | 0.011 | 0.003 | 62.7 | 1.41 |
| 7.0 | 0.010 | 0.105 | 0.003 | 0.002 | 0.001 | 0.008 | 0.023 | 0.003 | 0.000 | 0.002 | 0.015 | 0.002 | 57.7 | 1.42 |
| 7.2 | 0.007 | 0.076 | 0.002 | 0.001 | 0.001 | 0.008 | 0.016 | 0.002 | 0.000 | 0.003 | 0.012 | 0.001 | 47.9 | 1.25 |
| 7.4 | 0.005 | 0.045 | 0.001 | 0.001 | 0.000 | 0.005 | 0.009 | 0.001 | 0.000 | 0.001 | 0.008 | 0.001 | 37.9 | 1.01 |
| 7.6 | 0.005 | 0.046 | 0.001 | 0.001 | 0.000 | 0.006 | 0.009 | 0.001 | 0.000 | 0.001 | 0.008 | 0.001 | 34.6 | 0.924 |
| 7.8 | 0.007 | 0.043 | 0.001 | 0.001 | 0.000 | 0.008 | 0.008 | 0.001 | 0.000 | 0.001 | 0.007 | 0.001 | 38.2 | 1.02 |
| 8.0 | 0.009 | 0.043 | 0.001 | 0.001 | 0.000 | 0.011 | 0.007 | 0.001 | 0.000 | 0.002 | 0.006 | 0.001 | 50.3 | 1.33 |
| 8.2 | 0.017 | 0.069 | 0.001 | 0.001 | 0.001 | 0.024 | 0.008 | 0.001 | 0.000 | 0.002 | 0.008 | 0.003 | 69.5 | 1.81 |
| 8.4 | 0.023 | 0.086 | 0.001 | 0.002 | 0.001 | 0.033 | 0.008 | 0.001 | 0.000 | 0.002 | 0.010 | 0.003 | 83.3 | 2.18 |
| 8.6 | 0.019 | 0.077 | 0.001 | 0.002 | 0.001 | 0.030 | 0.007 | 0.001 | 0.000 | 0.001 | 0.011 | 0.002 | 84.7 | 2.26 |
| 8.8 | 0.018 | 0.075 | 0.001 | 0.001 | 0.001 | 0.029 | 0.007 | 0.001 | 0.000 | 0.001 | 0.014 | 0.001 | 80.5 | 2.23 |
| 9.0 | 0.017 | 0.075 | 0.001 | 0.001 | 0.001 | 0.029 | 0.007 | 0.001 | 0.000 | 0.001 | 0.015 | 0.001 | 75.1 | 2.14 |
| 9.2 | 0.014 | 0.067 | 0.001 | 0.001 | 0.001 | 0.025 | 0.007 | 0.001 | 0.000 | 0.001 | 0.014 | 0.000 | 66.1 | 1.91 |
| 9.4 | 0.011 | 0.058 | 0.001 | 0.001 | 0.001 | 0.022 | 0.006 | 0.001 | 0.000 | 0.000 | 0.013 | 0.000 | 50.7 | 1.48 |
| 9.6 | 0.005 | 0.027 | 0.001 | 0.001 | 0.000 | 0.010 | 0.003 | 0.000 | 0.000 | 0.000 | 0.006 | 0.000 | 29.8 | 0.876 |
| 9.8 | 0.001 | 0.004 | 0.000 | 0.000 | 0.000 | 0.002 | 0.000 | 0.000 | 0.000 | 0.000 | 0.001 | 0.000 | 12.4 | 0.374 |
| 10.0 | 0.000 | 0.000 | 0.000 | 0.000 | 0.000 | 0.000 | 0.000 | 0.000 | 0.000 | 0.000 | 0.000 | 0.000 | 5.47 | 0.22 |
| 10.2 | 0.000 | 0.003 | 0.000 | 0.000 | 0.000 | 0.000 | 0.001 | 0.000 | 0.000 | 0.003 | 0.000 | 0.000 | 9.19 | 0.476 |
| 10.4 | 0.002 | 0.014 | 0.000 | 0.000 | 0.000 | 0.001 | 0.003 | 0.001 | 0.000 | 0.013 | 0.000 | 0.000 | 20.4 | 1.07 |
| 10.6 | 0.004 | 0.028 | 0.000 | 0.000 | 0.000 | 0.003 | 0.006 | 0.001 | 0.000 | 0.025 | 0.000 | 0.000 | 33.3 | 1.72 |
| 10.8 | 0.005 | 0.034 | 0.000 | 0.000 | 0.000 | 0.006 | 0.006 | 0.002 | 0.000 | 0.029 | 0.000 | 0.000 | 41.4 | 2.11 |
| 11.0 | 0.004 | 0.029 | 0.000 | 0.000 | 0.000 | 0.006 | 0.005 | 0.001 | 0.000 | 0.024 | 0.000 | 0.000 | 44.8 | 2.25 |
| 11.2 | 0.005 | 0.036 | 0.000 | 0.000 | 0.000 | 0.010 | 0.006 | 0.001 | 0.000 | 0.030 | 0.000 | 0.000 | 45.1 | 2.24 |
| 11.4 | 0.004 | 0.031 | 0.000 | 0.000 | 0.000 | 0.009 | 0.005 | 0.001 | 0.000 | 0.026 | 0.000 | 0.000 | 37.2 | 1.84 |
| 11.6 | 0.002 | 0.012 | 0.000 | 0.000 | 0.000 | 0.004 | 0.002 | 0.000 | 0.000 | 0.010 | 0.000 | 0.000 | 21.5 | 1.06 |
| 11.8 | 0.000 | 0.001 | 0.000 | 0.000 | 0.000 | 0.000 | 0.000 | 0.000 | 0.000 | 0.001 | 0.000 | 0.000 | 7.94 | 0.392 |
| 18.2 | 0.007 | 0.000 | 0.000 | 0.000 | 0.000 | 0.000 | 0.001 | 0.000 | 0.000 | 0.000 | 0.000 | 0.000 | 62.9 | 1.2 |
| 18.4 | 0.101 | 0.005 | 0.000 | 0.001 | 0.001 | 0.000 | 0.018 | 0.005 | 0.001 | 0.000 | 0.000 | 0.000 | 202 | 3.86 |
| 18.6 | 0.397 | 0.018 | 0.002 | 0.004 | 0.003 | 0.002 | 0.068 | 0.020 | 0.003 | 0.000 | 0.000 | 0.000 | 405 | 7.72 |
| 18.8 | 0.559 | 0.023 | 0.003 | 0.006 | 0.005 | 0.004 | 0.088 | 0.028 | 0.004 | 0.000 | 0.001 | 0.002 | 543 | 10.4 |
| 19.0 | 0.458 | 0.017 | 0.002 | 0.004 | 0.003 | 0.008 | 0.060 | 0.022 | 0.003 | 0.000 | 0.001 | 0.005 | 557 | 10.7 |
| 19.2 | 0.413 | 0.014 | 0.002 | 0.003 | 0.002 | 0.008 | 0.047 | 0.018 | 0.002 | 0.001 | 0.002 | 0.007 | 509 | 9.83 |
| 19.4 | 0.361 | 0.011 | 0.002 | 0.002 | 0.001 | 0.008 | 0.038 | 0.014 | 0.002 | 0.001 | 0.004 | 0.006 | 452 | 8.81 |
| 19.6 | 0.315 | 0.009 | 0.002 | 0.001 | 0.001 | 0.007 | 0.030 | 0.012 | 0.002 | 0.001 | 0.006 | 0.004 | 395 | 7.83 |
| 19.8 | 0.283 | 0.007 | 0.001 | 0.001 | 0.001 | 0.005 | 0.024 | 0.010 | 0.001 | 0.002 | 0.008 | 0.002 | 337 | 6.81 |
| 20.0 | 0.235 | 0.005 | 0.001 | 0.001 | 0.000 | 0.004 | 0.019 | 0.007 | 0.001 | 0.003 | 0.008 | 0.001 | 265 | 5.47 |
| 20.2 | 0.131 | 0.003 | 0.000 | 0.000 | 0.000 | 0.003 | 0.010 | 0.004 | 0.001 | 0.004 | 0.004 | 0.000 | 183 | 3.88 |
| 20.4 | 0.074 | 0.002 | 0.000 | 0.000 | 0.000 | 0.003 | 0.005 | 0.002 | 0.000 | 0.005 | 0.001 | 0.000 | 119 | 2.65 |
| 20.6 | 0.071 | 0.002 | 0.000 | 0.000 | 0.000 | 0.003 | 0.005 | 0.002 | 0.000 | 0.007 | 0.001 | 0.000 | 82.1 | 1.91 |
| 20.8 | 0.039 | 0.001 | 0.000 | 0.000 | 0.000 | 0.001 | 0.003 | 0.001 | 0.000 | 0.005 | 0.000 | 0.000 | 52.7 | 1.25 |
| 21.0 | 0.009 | 0.000 | 0.000 | 0.000 | 0.000 | 0.000 | 0.001 | 0.000 | 0.000 | 0.001 | 0.000 | 0.000 | 38.6 | 0.908 |
| 21.2 | 0.011 | 0.001 | 0.000 | 0.000 | 0.000 | 0.004 | 0.000 | 0.000 | 0.000 | 0.000 | 0.000 | 0.000 | 77.6 | 1.77 |
| 21.4 | 0.102 | 0.008 | 0.000 | 0.000 | 0.000 | 0.038 | 0.000 | 0.000 | 0.002 | 0.000 | 0.001 | 0.002 | 186 | 4.24 |
| 21.6 | 0.245 | 0.018 | 0.001 | 0.001 | 0.001 | 0.089 | 0.001 | 0.000 | 0.005 | 0.001 | 0.003 | 0.003 | 297 | 6.82 |
| 21.8 | 0.250 | 0.017 | 0.001 | 0.001 | 0.001 | 0.088 | 0.001 | 0.000 | 0.005 | 0.002 | 0.005 | 0.002 | 317 | 7.33 |
| 22.0 | 0.150 | 0.009 | 0.000 | 0.001 | 0.000 | 0.049 | 0.001 | 0.000 | 0.003 | 0.004 | 0.002 | 0.000 | 248 | 5.83 |
| 22.2 | 0.102 | 0.005 | 0.000 | 0.000 | 0.000 | 0.030 | 0.001 | 0.000 | 0.002 | 0.007 | 0.001 | 0.000 | 165 | 3.95 |
| 22.4 | 0.066 | 0.003 | 0.000 | 0.000 | 0.000 | 0.019 | 0.001 | 0.000 | 0.001 | 0.005 | 0.000 | 0.000 | 96.7 | 2.36 |
| 22.6 | 0.014 | 0.001 | 0.000 | 0.000 | 0.000 | 0.004 | 0.000 | 0.000 | 0.000 | 0.001 | 0.000 | 0.000 | 43.2 | 1.06 |
| 22.8 | 0.001 | 0.000 | 0.000 | 0.000 | 0.000 | 0.000 | 0.000 | 0.000 | 0.000 | 0.000 | 0.000 | 0.000 | 12.5 | 0.309 |
| 29.8 | 0.000 | 0.000 | 0.000 | 0.000 | 0.000 | 0.000 | 0.000 | 0.000 | 0.000 | 0.000 | 0.000 | 0.001 | 213 | 2.93 |
| 30.0 | 0.000 | 0.000 | 0.000 | 0.000 | 0.000 | 0.000 | 0.000 | 0.000 | 0.000 | 0.000 | 0.000 | 0.056 | 896 | 12.3 |
| 30.2 | 0.000 | 0.000 | 0.000 | 0.000 | 0.000 | 0.000 | 0.000 | 0.000 | 0.000 | 0.000 | 0.000 | 0.519 | 2160 | 29.8 |
| 30.4 | 0.003 | 0.001 | 0.000 | 0.000 | 0.000 | 0.000 | 0.000 | 0.000 | 0.000 | 0.000 | 0.000 | 1.014 | 3120 | 42.9 |
| 30.6 | 0.008 | 0.003 | 0.000 | 0.000 | 0.000 | 0.000 | 0.000 | 0.000 | 0.000 | 0.000 | 0.000 | 0.807 | 2810 | 38.8 |
| 30.8 | 0.004 | 0.001 | 0.000 | 0.000 | 0.000 | 0.000 | 0.000 | 0.000 | 0.000 | 0.000 | 0.000 | 0.303 | 1620 | 22.4 |
| 31.0 | 0.000 | 0.000 | 0.000 | 0.000 | 0.000 | 0.000 | 0.000 | 0.000 | 0.000 | 0.000 | 0.000 | 0.026 | 580 | 8 |

The peaks at 1.5 keV are below. A peak's place in LAK is the energy that has the same share of the electrons above it.

| Phase | Binding energy (eV) | In LAK (eV) | Height (b/eV per atom) | Made of |
| --- | --- | --- | --- | --- |
| F2-1 | 0.9 ± <0.1 | 0.9 | 57.3 | O p 73%, Sb d 14% |
| F2-1 | 3.4 ± <0.1 | 3.4 | 76.4 | O p 38%, Sb d 34%, O s 11% |
| F2-1 | 5.4 ± 0.1 | 5.5 | 102 | O s 27%, O p 21%, P p 20%, Sb d 13% |
| F2-1 | 8.5 ± 0.1 | 8.6 | 85.3 | P s 37%, O s 25%, Sb p 13%, Sb d 12% |
| F2-1 | 11.1 ± <0.1 | 11.1 | 45.6 | Sb s 59%, P s 18%, O s 11% |
| F2-1 | 18.9 ± 0.5 | 19.4 | 563 | O s 92% |
| F2-1 | 21.7 ± 0.5 | 22.2 | 321 | O s 71%, P s 25% |
| F2-1 | 30.5 ± 0.3 | 30.8 | 3130 | Sb d 100% |

### Mg2P2O7, a competing phase

In r²SCAN, on a 4×4×4 mesh, the highest filled level is at 2.8919 eV. The settings and the last cycles are below, and then, as a sample of VASP's projections, those of the highest filled band at the first k-point. The atoms are 28 O, 8 Mg, 8 P, in that order.

```
ENCUT = 500
ISMEAR = 0
SIGMA = 0.03
METAGGA = R2SCAN
LORBIT = 1
RWIGS = 0.85 1.41 1.1

       N       E                     dE             d eps       ncg     rms          rms(c)
DAV:   7    -0.395862451306E+03   -0.44847E-04   -0.45424E-04 12920   0.100E-01    0.396E-02
DAV:   8    -0.395862433971E+03    0.17335E-04   -0.47905E-05  6768   0.750E-02
   1 F= -.39586243E+03 E0= -.39586243E+03  d E =-.140983E-11

band   112 # energy    2.84416141 # occ.  2.00000000
ion      s     py     pz     px    dxy    dyz    dz2    dxz  x2-y2    tot
    1  0.000  0.003  0.000  0.000  0.000  0.000  0.000  0.000  0.000  0.004
    2  0.000  0.003  0.000  0.000  0.000  0.000  0.000  0.000  0.000  0.004
    3  0.000  0.003  0.000  0.000  0.000  0.000  0.000  0.000  0.000  0.004
    4  0.000  0.003  0.000  0.000  0.000  0.000  0.000  0.000  0.000  0.004
    5  0.000  0.000  0.000  0.000  0.000  0.000  0.000  0.000  0.000  0.001
    6  0.000  0.000  0.000  0.000  0.000  0.000  0.000  0.000  0.000  0.001
    7  0.000  0.000  0.000  0.000  0.000  0.000  0.000  0.000  0.000  0.001
    8  0.000  0.000  0.000  0.000  0.000  0.000  0.000  0.000  0.000  0.001
    9  0.000  0.005  0.003  0.000  0.000  0.000  0.000  0.000  0.000  0.007
   10  0.000  0.005  0.003  0.000  0.000  0.000  0.000  0.000  0.000  0.007
   11  0.000  0.005  0.003  0.000  0.000  0.000  0.000  0.000  0.000  0.007
   12  0.000  0.005  0.003  0.000  0.000  0.000  0.000  0.000  0.000  0.007
   13  0.000  0.000  0.001  0.000  0.000  0.000  0.000  0.000  0.000  0.001
   14  0.000  0.000  0.001  0.000  0.000  0.000  0.000  0.000  0.000  0.001
   15  0.000  0.000  0.001  0.000  0.000  0.000  0.000  0.000  0.000  0.001
   16  0.000  0.000  0.001  0.000  0.000  0.000  0.000  0.000  0.000  0.001
   17  0.000  0.039  0.016  0.033  0.000  0.000  0.000  0.000  0.000  0.089
   18  0.000  0.039  0.016  0.033  0.000  0.000  0.000  0.000  0.000  0.089
   19  0.000  0.039  0.016  0.033  0.000  0.000  0.000  0.000  0.000  0.089
   20  0.000  0.039  0.016  0.033  0.000  0.000  0.000  0.000  0.000  0.089
   21  0.000  0.001  0.001  0.001  0.000  0.000  0.000  0.000  0.000  0.002
   22  0.000  0.001  0.001  0.001  0.000  0.000  0.000  0.000  0.000  0.002
   23  0.000  0.001  0.001  0.001  0.000  0.000  0.000  0.000  0.000  0.002
   24  0.000  0.001  0.001  0.001  0.000  0.000  0.000  0.000  0.000  0.002
   25  0.000  0.026  0.037  0.014  0.000  0.000  0.000  0.000  0.000  0.078
   26  0.000  0.026  0.037  0.014  0.000  0.000  0.000  0.000  0.000  0.078
   27  0.000  0.026  0.037  0.014  0.000  0.000  0.000  0.000  0.000  0.078
   28  0.000  0.026  0.037  0.014  0.000  0.000  0.000  0.000  0.000  0.078
   29  0.000  0.000  0.000  0.001  0.000  0.000  0.000  0.001  0.000  0.002
   30  0.000  0.000  0.000  0.001  0.000  0.000  0.000  0.001  0.000  0.002
   31  0.000  0.000  0.000  0.001  0.000  0.000  0.000  0.001  0.000  0.002
   32  0.000  0.000  0.000  0.001  0.000  0.000  0.000  0.001  0.000  0.002
   33  0.000  0.000  0.000  0.000  0.000  0.000  0.000  0.000  0.000  0.001
   34  0.000  0.000  0.000  0.000  0.000  0.000  0.000  0.000  0.000  0.001
   35  0.000  0.000  0.000  0.000  0.000  0.000  0.000  0.000  0.000  0.001
   36  0.000  0.000  0.000  0.000  0.000  0.000  0.000  0.000  0.000  0.001
   37  0.000  0.000  0.000  0.000  0.001  0.001  0.000  0.000  0.000  0.003
   38  0.000  0.000  0.000  0.000  0.001  0.001  0.000  0.000  0.000  0.003
   39  0.000  0.000  0.000  0.000  0.001  0.001  0.000  0.000  0.000  0.003
   40  0.000  0.000  0.000  0.000  0.001  0.001  0.000  0.000  0.000  0.003
   41  0.000  0.000  0.000  0.000  0.000  0.000  0.000  0.000  0.000  0.000
   42  0.000  0.000  0.000  0.000  0.000  0.000  0.000  0.000  0.000  0.000
   43  0.000  0.000  0.000  0.000  0.000  0.000  0.000  0.000  0.000  0.000
   44  0.000  0.000  0.000  0.000  0.000  0.000  0.000  0.000  0.000  0.000
tot    0.003  0.301  0.231  0.200  0.005  0.005  0.001  0.005  0.002  0.753
```

In LAK, on a 4×4×4 mesh, the highest filled level is at 2.9504 eV. The settings and the last cycles are below, and then, as a sample of VASP's projections, those of the highest filled band at the first k-point. The atoms are 28 O, 8 Mg, 8 P, in that order.

```
ENCUT = 500
ISMEAR = 0
SIGMA = 0.03
METAGGA = LAK
LORBIT = 1
RWIGS = 0.85 1.41 1.1

       N       E                     dE             d eps       ncg     rms          rms(c)
DAV:   7    -0.293704583731E+03   -0.63400E-04   -0.50087E-05  7824   0.534E-02    0.264E-02
DAV:   8    -0.293704595927E+03   -0.12196E-04   -0.86372E-05  7344   0.437E-02
   1 F= -.29370460E+03 E0= -.29370460E+03  d E =-.240102E-30

band   112 # energy    2.90202681 # occ.  2.00000000
ion      s     py     pz     px    dxy    dyz    dz2    dxz  x2-y2    tot
    1  0.000  0.003  0.000  0.000  0.000  0.000  0.000  0.000  0.000  0.003
    2  0.000  0.003  0.000  0.000  0.000  0.000  0.000  0.000  0.000  0.003
    3  0.000  0.003  0.000  0.000  0.000  0.000  0.000  0.000  0.000  0.003
    4  0.000  0.003  0.000  0.000  0.000  0.000  0.000  0.000  0.000  0.003
    5  0.000  0.000  0.000  0.000  0.000  0.000  0.000  0.000  0.000  0.001
    6  0.000  0.000  0.000  0.000  0.000  0.000  0.000  0.000  0.000  0.001
    7  0.000  0.000  0.000  0.000  0.000  0.000  0.000  0.000  0.000  0.001
    8  0.000  0.000  0.000  0.000  0.000  0.000  0.000  0.000  0.000  0.001
    9  0.000  0.005  0.003  0.000  0.000  0.000  0.000  0.000  0.000  0.007
   10  0.000  0.005  0.003  0.000  0.000  0.000  0.000  0.000  0.000  0.007
   11  0.000  0.005  0.003  0.000  0.000  0.000  0.000  0.000  0.000  0.007
   12  0.000  0.005  0.003  0.000  0.000  0.000  0.000  0.000  0.000  0.007
   13  0.000  0.000  0.001  0.000  0.000  0.000  0.000  0.000  0.000  0.001
   14  0.000  0.000  0.001  0.000  0.000  0.000  0.000  0.000  0.000  0.001
   15  0.000  0.000  0.001  0.000  0.000  0.000  0.000  0.000  0.000  0.001
   16  0.000  0.000  0.001  0.000  0.000  0.000  0.000  0.000  0.000  0.001
   17  0.000  0.039  0.016  0.033  0.000  0.000  0.000  0.000  0.000  0.089
   18  0.000  0.039  0.016  0.033  0.000  0.000  0.000  0.000  0.000  0.089
   19  0.000  0.039  0.016  0.033  0.000  0.000  0.000  0.000  0.000  0.089
   20  0.000  0.039  0.016  0.033  0.000  0.000  0.000  0.000  0.000  0.089
   21  0.000  0.001  0.000  0.001  0.000  0.000  0.000  0.000  0.000  0.002
   22  0.000  0.001  0.000  0.001  0.000  0.000  0.000  0.000  0.000  0.002
   23  0.000  0.001  0.000  0.001  0.000  0.000  0.000  0.000  0.000  0.002
   24  0.000  0.001  0.000  0.001  0.000  0.000  0.000  0.000  0.000  0.002
   25  0.000  0.026  0.037  0.014  0.000  0.000  0.000  0.000  0.000  0.078
   26  0.000  0.026  0.037  0.014  0.000  0.000  0.000  0.000  0.000  0.078
   27  0.000  0.026  0.037  0.014  0.000  0.000  0.000  0.000  0.000  0.078
   28  0.000  0.026  0.037  0.014  0.000  0.000  0.000  0.000  0.000  0.078
   29  0.000  0.000  0.000  0.001  0.000  0.000  0.000  0.001  0.000  0.002
   30  0.000  0.000  0.000  0.001  0.000  0.000  0.000  0.001  0.000  0.002
   31  0.000  0.000  0.000  0.001  0.000  0.000  0.000  0.001  0.000  0.002
   32  0.000  0.000  0.000  0.001  0.000  0.000  0.000  0.001  0.000  0.002
   33  0.000  0.000  0.000  0.000  0.000  0.000  0.000  0.000  0.000  0.001
   34  0.000  0.000  0.000  0.000  0.000  0.000  0.000  0.000  0.000  0.001
   35  0.000  0.000  0.000  0.000  0.000  0.000  0.000  0.000  0.000  0.001
   36  0.000  0.000  0.000  0.000  0.000  0.000  0.000  0.000  0.000  0.001
   37  0.000  0.000  0.000  0.000  0.001  0.001  0.000  0.000  0.000  0.003
   38  0.000  0.000  0.000  0.000  0.001  0.001  0.000  0.000  0.000  0.003
   39  0.000  0.000  0.000  0.000  0.001  0.001  0.000  0.000  0.000  0.003
   40  0.000  0.000  0.000  0.000  0.001  0.001  0.000  0.000  0.000  0.003
   41  0.000  0.000  0.000  0.000  0.000  0.000  0.000  0.000  0.000  0.000
   42  0.000  0.000  0.000  0.000  0.000  0.000  0.000  0.000  0.000  0.000
   43  0.000  0.000  0.000  0.000  0.000  0.000  0.000  0.000  0.000  0.000
   44  0.000  0.000  0.000  0.000  0.000  0.000  0.000  0.000  0.000  0.000
tot    0.003  0.300  0.230  0.201  0.005  0.005  0.001  0.005  0.002  0.752
```

The filled states of r²SCAN, per eV and atom, summed from VASP's projections with a Gaussian of standard deviation 0.15 eV, and the two spectra in barns per eV and atom, are below. Rows with next to no filled states are left out.

| Binding energy (eV) | O s | O p | Mg s | Mg p | Mg d | P s | P p | P d | At 1.5 keV | At 6 keV |
| --- | --- | --- | --- | --- | --- | --- | --- | --- | --- | --- |
| -0.2 | 0.000 | 0.011 | 0.000 | 0.000 | 0.000 | 0.000 | 0.000 | 0.000 | 3.62 | 0.0194 |
| 0.0 | 0.000 | 0.084 | 0.000 | 0.001 | 0.001 | 0.000 | 0.000 | 0.001 | 11.1 | 0.0603 |
| 0.2 | 0.000 | 0.259 | 0.001 | 0.002 | 0.003 | 0.000 | 0.001 | 0.003 | 23.7 | 0.132 |
| 0.4 | 0.001 | 0.487 | 0.001 | 0.005 | 0.007 | 0.000 | 0.001 | 0.005 | 37 | 0.21 |
| 0.6 | 0.001 | 0.577 | 0.002 | 0.006 | 0.008 | 0.000 | 0.002 | 0.007 | 43.8 | 0.256 |
| 0.8 | 0.001 | 0.463 | 0.002 | 0.006 | 0.008 | 0.000 | 0.002 | 0.008 | 43.7 | 0.263 |
| 1.0 | 0.001 | 0.458 | 0.003 | 0.008 | 0.010 | 0.000 | 0.002 | 0.013 | 42.3 | 0.262 |
| 1.2 | 0.001 | 0.462 | 0.003 | 0.009 | 0.011 | 0.000 | 0.002 | 0.019 | 42.2 | 0.268 |
| 1.4 | 0.002 | 0.454 | 0.003 | 0.011 | 0.012 | 0.000 | 0.003 | 0.025 | 42.7 | 0.279 |
| 1.6 | 0.002 | 0.455 | 0.003 | 0.012 | 0.013 | 0.000 | 0.003 | 0.031 | 43.4 | 0.294 |
| 1.8 | 0.002 | 0.464 | 0.004 | 0.014 | 0.013 | 0.001 | 0.004 | 0.035 | 43.9 | 0.311 |
| 2.0 | 0.003 | 0.436 | 0.005 | 0.013 | 0.012 | 0.001 | 0.004 | 0.036 | 43.4 | 0.326 |
| 2.2 | 0.004 | 0.397 | 0.006 | 0.012 | 0.011 | 0.001 | 0.005 | 0.034 | 42 | 0.337 |
| 2.4 | 0.004 | 0.364 | 0.006 | 0.012 | 0.010 | 0.001 | 0.006 | 0.032 | 40.3 | 0.34 |
| 2.6 | 0.004 | 0.341 | 0.006 | 0.012 | 0.010 | 0.001 | 0.006 | 0.031 | 38.4 | 0.335 |
| 2.8 | 0.004 | 0.312 | 0.005 | 0.013 | 0.009 | 0.001 | 0.006 | 0.030 | 37.5 | 0.335 |
| 3.0 | 0.004 | 0.314 | 0.006 | 0.015 | 0.009 | 0.001 | 0.007 | 0.031 | 39.3 | 0.362 |
| 3.2 | 0.005 | 0.353 | 0.008 | 0.016 | 0.009 | 0.001 | 0.012 | 0.035 | 43.1 | 0.413 |
| 3.4 | 0.006 | 0.369 | 0.009 | 0.017 | 0.008 | 0.001 | 0.016 | 0.037 | 45.8 | 0.453 |
| 3.6 | 0.006 | 0.345 | 0.008 | 0.017 | 0.007 | 0.001 | 0.016 | 0.034 | 44.7 | 0.462 |
| 3.8 | 0.007 | 0.263 | 0.008 | 0.013 | 0.005 | 0.001 | 0.015 | 0.025 | 41.2 | 0.454 |
| 4.0 | 0.008 | 0.207 | 0.007 | 0.009 | 0.004 | 0.001 | 0.019 | 0.017 | 38 | 0.45 |
| 4.2 | 0.009 | 0.165 | 0.006 | 0.007 | 0.003 | 0.001 | 0.021 | 0.012 | 37.1 | 0.461 |
| 4.4 | 0.009 | 0.140 | 0.005 | 0.006 | 0.004 | 0.001 | 0.028 | 0.007 | 41.3 | 0.518 |
| 4.6 | 0.015 | 0.192 | 0.004 | 0.009 | 0.006 | 0.002 | 0.051 | 0.006 | 50.8 | 0.634 |
| 4.8 | 0.018 | 0.223 | 0.005 | 0.010 | 0.007 | 0.002 | 0.063 | 0.005 | 59.7 | 0.747 |
| 5.0 | 0.019 | 0.222 | 0.005 | 0.010 | 0.007 | 0.002 | 0.064 | 0.005 | 64.1 | 0.816 |
| 5.2 | 0.019 | 0.211 | 0.004 | 0.009 | 0.006 | 0.003 | 0.061 | 0.004 | 66.1 | 0.868 |
| 5.4 | 0.021 | 0.214 | 0.005 | 0.009 | 0.006 | 0.004 | 0.064 | 0.003 | 68 | 0.925 |
| 5.6 | 0.021 | 0.211 | 0.006 | 0.010 | 0.006 | 0.006 | 0.063 | 0.003 | 68.2 | 0.956 |
| 5.8 | 0.018 | 0.198 | 0.009 | 0.011 | 0.006 | 0.006 | 0.061 | 0.003 | 65.7 | 0.943 |
| 6.0 | 0.014 | 0.177 | 0.012 | 0.010 | 0.005 | 0.005 | 0.055 | 0.003 | 62.7 | 0.938 |
| 6.2 | 0.013 | 0.165 | 0.014 | 0.008 | 0.004 | 0.008 | 0.051 | 0.003 | 62.3 | 1 |
| 6.4 | 0.015 | 0.155 | 0.011 | 0.009 | 0.004 | 0.014 | 0.046 | 0.003 | 63.4 | 1.11 |
| 6.6 | 0.017 | 0.144 | 0.010 | 0.008 | 0.004 | 0.018 | 0.041 | 0.003 | 60.9 | 1.14 |
| 6.8 | 0.013 | 0.099 | 0.007 | 0.006 | 0.003 | 0.015 | 0.026 | 0.002 | 53.8 | 1.08 |
| 7.0 | 0.011 | 0.059 | 0.004 | 0.004 | 0.002 | 0.014 | 0.013 | 0.001 | 52.3 | 1.14 |
| 7.2 | 0.018 | 0.077 | 0.005 | 0.006 | 0.003 | 0.025 | 0.012 | 0.001 | 65 | 1.52 |
| 7.4 | 0.029 | 0.112 | 0.008 | 0.010 | 0.004 | 0.043 | 0.013 | 0.002 | 79.3 | 1.9 |
| 7.6 | 0.027 | 0.102 | 0.008 | 0.009 | 0.004 | 0.042 | 0.010 | 0.001 | 73.6 | 1.79 |
| 7.8 | 0.012 | 0.047 | 0.005 | 0.003 | 0.001 | 0.020 | 0.004 | 0.001 | 47.8 | 1.17 |
| 8.0 | 0.003 | 0.013 | 0.002 | 0.000 | 0.000 | 0.006 | 0.001 | 0.000 | 21.5 | 0.533 |
| 8.2 | 0.000 | 0.002 | 0.000 | 0.000 | 0.000 | 0.001 | 0.000 | 0.000 | 6.78 | 0.169 |
| 9.8 | 0.002 | 0.007 | 0.000 | 0.000 | 0.000 | 0.003 | 0.002 | 0.000 | 28.6 | 0.678 |
| 10.0 | 0.018 | 0.074 | 0.001 | 0.001 | 0.001 | 0.031 | 0.021 | 0.004 | 71.7 | 1.7 |
| 10.2 | 0.041 | 0.176 | 0.002 | 0.004 | 0.002 | 0.075 | 0.050 | 0.010 | 103 | 2.44 |
| 10.4 | 0.024 | 0.108 | 0.002 | 0.002 | 0.001 | 0.047 | 0.030 | 0.006 | 84.1 | 2.01 |
| 10.6 | 0.004 | 0.018 | 0.001 | 0.000 | 0.000 | 0.008 | 0.005 | 0.001 | 39.7 | 0.951 |
| 10.8 | 0.000 | 0.001 | 0.000 | 0.000 | 0.000 | 0.000 | 0.000 | 0.000 | 10.8 | 0.26 |
| 18.0 | 0.000 | 0.000 | 0.000 | 0.000 | 0.000 | 0.000 | 0.000 | 0.000 | 22.7 | 0.433 |
| 18.2 | 0.020 | 0.001 | 0.000 | 0.000 | 0.000 | 0.000 | 0.003 | 0.001 | 108 | 2.06 |
| 18.4 | 0.192 | 0.007 | 0.001 | 0.002 | 0.002 | 0.000 | 0.029 | 0.009 | 314 | 6 |
| 18.6 | 0.587 | 0.020 | 0.002 | 0.007 | 0.007 | 0.001 | 0.086 | 0.027 | 588 | 11.2 |
| 18.8 | 0.810 | 0.026 | 0.004 | 0.011 | 0.009 | 0.001 | 0.114 | 0.037 | 734 | 14 |
| 19.0 | 0.625 | 0.019 | 0.006 | 0.009 | 0.005 | 0.001 | 0.086 | 0.028 | 640 | 12.3 |
| 19.2 | 0.280 | 0.008 | 0.005 | 0.004 | 0.002 | 0.001 | 0.038 | 0.012 | 435 | 8.36 |
| 19.4 | 0.187 | 0.006 | 0.002 | 0.002 | 0.001 | 0.007 | 0.022 | 0.009 | 309 | 6.01 |
| 19.6 | 0.296 | 0.009 | 0.002 | 0.002 | 0.001 | 0.014 | 0.034 | 0.015 | 260 | 5.1 |
| 19.8 | 0.154 | 0.005 | 0.001 | 0.001 | 0.000 | 0.007 | 0.018 | 0.008 | 178 | 3.5 |
| 20.0 | 0.020 | 0.001 | 0.000 | 0.000 | 0.000 | 0.001 | 0.002 | 0.001 | 77.1 | 1.52 |
| 20.2 | 0.001 | 0.000 | 0.000 | 0.000 | 0.000 | 0.000 | 0.000 | 0.000 | 28.1 | 0.582 |
| 20.4 | 0.005 | 0.000 | 0.000 | 0.000 | 0.000 | 0.002 | 0.000 | 0.000 | 47.7 | 1.08 |
| 20.6 | 0.061 | 0.005 | 0.000 | 0.001 | 0.001 | 0.023 | 0.001 | 0.001 | 129 | 2.96 |
| 20.8 | 0.200 | 0.017 | 0.001 | 0.002 | 0.001 | 0.076 | 0.003 | 0.003 | 216 | 4.95 |
| 21.0 | 0.192 | 0.016 | 0.002 | 0.002 | 0.001 | 0.072 | 0.003 | 0.002 | 211 | 4.84 |
| 21.2 | 0.051 | 0.004 | 0.001 | 0.001 | 0.000 | 0.019 | 0.001 | 0.001 | 120 | 2.75 |
| 21.4 | 0.003 | 0.000 | 0.000 | 0.000 | 0.000 | 0.001 | 0.000 | 0.000 | 40.6 | 0.93 |
| 21.8 | 0.005 | 0.000 | 0.000 | 0.000 | 0.000 | 0.002 | 0.000 | 0.000 | 54.5 | 1.24 |
| 22.0 | 0.077 | 0.004 | 0.000 | 0.000 | 0.000 | 0.027 | 0.002 | 0.000 | 151 | 3.42 |
| 22.2 | 0.247 | 0.012 | 0.001 | 0.001 | 0.000 | 0.086 | 0.006 | 0.001 | 235 | 5.33 |
| 22.4 | 0.170 | 0.008 | 0.001 | 0.001 | 0.000 | 0.060 | 0.004 | 0.001 | 204 | 4.63 |
| 22.6 | 0.026 | 0.001 | 0.000 | 0.000 | 0.000 | 0.009 | 0.001 | 0.000 | 99.1 | 2.25 |
| 22.8 | 0.001 | 0.000 | 0.000 | 0.000 | 0.000 | 0.000 | 0.000 | 0.000 | 27 | 0.613 |

The peaks at 1.5 keV are below. A peak's place in LAK is the energy that has the same share of the electrons above it.

| Phase | Binding energy (eV) | In LAK (eV) | Height (b/eV per atom) | Made of |
| --- | --- | --- | --- | --- |
| Mg2P2O7 | 0.7 ± <0.1 | 0.7 | 44.3 | O p 92% |
| Mg2P2O7 | 3.4 ± <0.1 | 3.4 | 45.8 | O p 62%, O s 13%, P p 10% |
| Mg2P2O7 | 5.5 ± 0.1 | 5.6 | 68.4 | O s 32%, P p 30%, O p 25% |
| Mg2P2O7 | 7.5 ± 0.1 | 7.6 | 79.7 | P s 49%, O s 33% |
| Mg2P2O7 | 10.2 ± 0.1 | 10.3 | 103 | P s 52%, O s 28%, P p 10% |
| Mg2P2O7 | 18.8 ± 0.5 | 19.3 | 734 | O s 95% |
| Mg2P2O7 | 20.9 ± 0.5 | 21.4 | 229 | O s 72%, P s 27% |
| Mg2P2O7 | 22.3 ± 0.5 | 22.8 | 235 | O s 74%, P s 25% |

### SbPO5, a competing phase

In r²SCAN, on a 6×6×5 mesh, the highest filled level is at 2.2321 eV. The settings and the last cycles are below, and then, as a sample of VASP's projections, those of the highest filled band at the first k-point. The atoms are 10 O, 2 P, 2 Sb, in that order.

```
ENCUT = 500
ISMEAR = 0
SIGMA = 0.03
METAGGA = R2SCAN
LORBIT = 1
RWIGS = 0.85 1.1 1.39

       N       E                     dE             d eps       ncg     rms          rms(c)
DAV:   6    -0.156637905435E+03    0.90440E-04   -0.13099E-04  8948   0.234E-01    0.687E-02
DAV:   7    -0.156637900308E+03    0.51264E-05   -0.56770E-05  7438   0.797E-02
   1 F= -.15663790E+03 E0= -.15663790E+03  d E =-.269462E-30

band    50 # energy    2.23212581 # occ.  2.00000000
ion      s     py     pz     px    dxy    dyz    dz2    dxz  x2-y2  fy3x2   fxyz   fyz2    fz3   fxz2   fzx2    fx3    tot
    1  0.000  0.043  0.032  0.001  0.000  0.000  0.000  0.000  0.000  0.000  0.000  0.000  0.000  0.000  0.000  0.000  0.076
    2  0.000  0.043  0.032  0.001  0.000  0.000  0.000  0.000  0.000  0.000  0.000  0.000  0.000  0.000  0.000  0.000  0.076
    3  0.000  0.043  0.032  0.001  0.000  0.000  0.000  0.000  0.000  0.000  0.000  0.000  0.000  0.000  0.000  0.000  0.076
    4  0.000  0.043  0.032  0.001  0.000  0.000  0.000  0.000  0.000  0.000  0.000  0.000  0.000  0.000  0.000  0.000  0.076
    5  0.000  0.000  0.014  0.092  0.000  0.000  0.000  0.000  0.000  0.000  0.000  0.000  0.000  0.000  0.000  0.000  0.106
    6  0.000  0.000  0.014  0.092  0.000  0.000  0.000  0.000  0.000  0.000  0.000  0.000  0.000  0.000  0.000  0.000  0.106
    7  0.000  0.000  0.008  0.048  0.000  0.000  0.000  0.000  0.000  0.000  0.000  0.000  0.000  0.000  0.000  0.000  0.057
    8  0.000  0.000  0.008  0.048  0.000  0.000  0.000  0.000  0.000  0.000  0.000  0.000  0.000  0.000  0.000  0.000  0.057
    9  0.000  0.000  0.008  0.048  0.000  0.000  0.000  0.000  0.000  0.000  0.000  0.000  0.000  0.000  0.000  0.000  0.057
   10  0.000  0.000  0.008  0.048  0.000  0.000  0.000  0.000  0.000  0.000  0.000  0.000  0.000  0.000  0.000  0.000  0.057
   11  0.000  0.000  0.001  0.000  0.002  0.002  0.000  0.000  0.000  0.000  0.000  0.000  0.001  0.002  0.002  0.000  0.010
   12  0.000  0.000  0.001  0.000  0.002  0.002  0.000  0.000  0.000  0.000  0.000  0.000  0.001  0.002  0.002  0.000  0.010
   13  0.000  0.000  0.000  0.000  0.001  0.001  0.002  0.001  0.000  0.000  0.000  0.000  0.000  0.000  0.000  0.000  0.006
   14  0.000  0.000  0.000  0.000  0.001  0.001  0.002  0.001  0.000  0.000  0.000  0.000  0.000  0.000  0.000  0.000  0.006
tot    0.002  0.172  0.189  0.380  0.007  0.007  0.005  0.002  0.000  0.000  0.000  0.000  0.002  0.005  0.003  0.000  0.774
```

In LAK, on a 6×6×5 mesh, the highest filled level is at 2.3238 eV. The settings and the last cycles are below, and then, as a sample of VASP's projections, those of the highest filled band at the first k-point. The atoms are 10 O, 2 P, 2 Sb, in that order.

```
ENCUT = 500
ISMEAR = 0
SIGMA = 0.03
METAGGA = LAK
LORBIT = 1
RWIGS = 0.85 1.1 1.39

       N       E                     dE             d eps       ncg     rms          rms(c)
DAV:   7    -0.250765163033E+02    0.11621E-04   -0.17523E-04  9534   0.205E-01    0.456E-02
DAV:   8    -0.250765173068E+02   -0.10035E-05   -0.53651E-05  7118   0.864E-02
   1 F= -.25076517E+02 E0= -.25076517E+02  d E =-.742993E-31

band    50 # energy    2.32376356 # occ.  2.00000000
ion      s     py     pz     px    dxy    dyz    dz2    dxz  x2-y2  fy3x2   fxyz   fyz2    fz3   fxz2   fzx2    fx3    tot
    1  0.000  0.039  0.032  0.000  0.000  0.000  0.000  0.000  0.000  0.000  0.000  0.000  0.000  0.000  0.000  0.000  0.071
    2  0.000  0.039  0.032  0.000  0.000  0.000  0.000  0.000  0.000  0.000  0.000  0.000  0.000  0.000  0.000  0.000  0.071
    3  0.000  0.039  0.032  0.000  0.000  0.000  0.000  0.000  0.000  0.000  0.000  0.000  0.000  0.000  0.000  0.000  0.071
    4  0.000  0.039  0.032  0.000  0.000  0.000  0.000  0.000  0.000  0.000  0.000  0.000  0.000  0.000  0.000  0.000  0.071
    5  0.000  0.000  0.016  0.102  0.000  0.000  0.000  0.000  0.000  0.000  0.000  0.000  0.000  0.000  0.000  0.000  0.118
    6  0.000  0.000  0.016  0.102  0.000  0.000  0.000  0.000  0.000  0.000  0.000  0.000  0.000  0.000  0.000  0.000  0.118
    7  0.001  0.000  0.006  0.047  0.000  0.000  0.000  0.000  0.000  0.000  0.000  0.000  0.000  0.000  0.000  0.000  0.054
    8  0.001  0.000  0.006  0.047  0.000  0.000  0.000  0.000  0.000  0.000  0.000  0.000  0.000  0.000  0.000  0.000  0.054
    9  0.001  0.000  0.006  0.047  0.000  0.000  0.000  0.000  0.000  0.000  0.000  0.000  0.000  0.000  0.000  0.000  0.054
   10  0.001  0.000  0.006  0.047  0.000  0.000  0.000  0.000  0.000  0.000  0.000  0.000  0.000  0.000  0.000  0.000  0.054
   11  0.000  0.000  0.001  0.000  0.003  0.002  0.000  0.000  0.000  0.000  0.000  0.000  0.001  0.002  0.002  0.000  0.010
   12  0.000  0.000  0.001  0.000  0.003  0.002  0.000  0.000  0.000  0.000  0.000  0.000  0.001  0.002  0.002  0.000  0.010
   13  0.000  0.000  0.000  0.000  0.001  0.001  0.002  0.001  0.000  0.000  0.000  0.000  0.000  0.000  0.000  0.000  0.006
   14  0.000  0.000  0.000  0.000  0.001  0.001  0.002  0.001  0.000  0.000  0.000  0.000  0.000  0.000  0.000  0.000  0.006
tot    0.002  0.156  0.185  0.395  0.008  0.007  0.005  0.002  0.000  0.000  0.000  0.000  0.002  0.004  0.003  0.000  0.771
```

The filled states of r²SCAN, per eV and atom, summed from VASP's projections with a Gaussian of standard deviation 0.15 eV, and the two spectra in barns per eV and atom, are below. Rows with next to no filled states are left out.

| Binding energy (eV) | O s | O p | P s | P p | P d | P f | Sb s | Sb p | Sb d | Sb f | At 1.5 keV | At 6 keV |
| --- | --- | --- | --- | --- | --- | --- | --- | --- | --- | --- | --- | --- |
| -0.4 | 0.000 | 0.001 | 0.000 | 0.000 | 0.000 | 0.000 | 0.000 | 0.000 | 0.000 | 0.000 | 3.79 | 0.0422 |
| -0.2 | 0.000 | 0.023 | 0.000 | 0.000 | 0.000 | 0.000 | 0.000 | 0.000 | 0.000 | 0.000 | 17.1 | 0.192 |
| 0.0 | 0.001 | 0.213 | 0.000 | 0.001 | 0.002 | 0.002 | 0.000 | 0.001 | 0.004 | 0.002 | 47.8 | 0.544 |
| 0.2 | 0.004 | 0.581 | 0.001 | 0.002 | 0.005 | 0.006 | 0.001 | 0.003 | 0.010 | 0.007 | 89.3 | 1.04 |
| 0.4 | 0.006 | 0.745 | 0.001 | 0.002 | 0.007 | 0.008 | 0.002 | 0.005 | 0.013 | 0.013 | 125 | 1.52 |
| 0.6 | 0.008 | 0.781 | 0.001 | 0.003 | 0.008 | 0.009 | 0.002 | 0.007 | 0.017 | 0.016 | 148 | 1.9 |
| 0.8 | 0.009 | 0.768 | 0.001 | 0.003 | 0.008 | 0.010 | 0.002 | 0.010 | 0.019 | 0.015 | 155 | 2.13 |
| 1.0 | 0.010 | 0.684 | 0.001 | 0.004 | 0.008 | 0.009 | 0.004 | 0.013 | 0.016 | 0.013 | 144 | 2.12 |
| 1.2 | 0.008 | 0.529 | 0.001 | 0.003 | 0.009 | 0.007 | 0.004 | 0.012 | 0.012 | 0.011 | 118 | 1.85 |
| 1.4 | 0.006 | 0.362 | 0.000 | 0.002 | 0.009 | 0.004 | 0.003 | 0.010 | 0.007 | 0.008 | 93.2 | 1.5 |
| 1.6 | 0.004 | 0.353 | 0.000 | 0.002 | 0.020 | 0.004 | 0.002 | 0.008 | 0.007 | 0.006 | 84.1 | 1.3 |
| 1.8 | 0.004 | 0.471 | 0.000 | 0.003 | 0.037 | 0.005 | 0.002 | 0.007 | 0.009 | 0.005 | 88.8 | 1.29 |
| 2.0 | 0.004 | 0.450 | 0.000 | 0.004 | 0.038 | 0.004 | 0.002 | 0.006 | 0.010 | 0.005 | 97.3 | 1.39 |
| 2.2 | 0.006 | 0.463 | 0.001 | 0.006 | 0.038 | 0.003 | 0.003 | 0.007 | 0.012 | 0.006 | 108 | 1.58 |
| 2.4 | 0.008 | 0.505 | 0.001 | 0.007 | 0.040 | 0.002 | 0.003 | 0.009 | 0.015 | 0.006 | 118 | 1.76 |
| 2.6 | 0.008 | 0.458 | 0.001 | 0.007 | 0.036 | 0.002 | 0.003 | 0.009 | 0.015 | 0.005 | 114 | 1.75 |
| 2.8 | 0.007 | 0.351 | 0.001 | 0.006 | 0.029 | 0.002 | 0.002 | 0.008 | 0.011 | 0.004 | 98.8 | 1.55 |
| 3.0 | 0.007 | 0.272 | 0.001 | 0.005 | 0.022 | 0.001 | 0.002 | 0.007 | 0.008 | 0.003 | 80.9 | 1.33 |
| 3.2 | 0.007 | 0.189 | 0.001 | 0.005 | 0.015 | 0.001 | 0.002 | 0.006 | 0.007 | 0.002 | 71.5 | 1.27 |
| 3.4 | 0.008 | 0.146 | 0.001 | 0.006 | 0.011 | 0.001 | 0.002 | 0.008 | 0.007 | 0.001 | 81 | 1.57 |
| 3.6 | 0.015 | 0.197 | 0.001 | 0.013 | 0.012 | 0.001 | 0.005 | 0.015 | 0.011 | 0.001 | 110 | 2.29 |
| 3.8 | 0.026 | 0.295 | 0.002 | 0.022 | 0.016 | 0.001 | 0.009 | 0.026 | 0.016 | 0.002 | 137 | 2.94 |
| 4.0 | 0.026 | 0.262 | 0.002 | 0.023 | 0.013 | 0.001 | 0.009 | 0.023 | 0.013 | 0.002 | 138 | 3.01 |
| 4.2 | 0.023 | 0.208 | 0.002 | 0.025 | 0.008 | 0.001 | 0.009 | 0.015 | 0.010 | 0.002 | 121 | 2.66 |
| 4.4 | 0.017 | 0.153 | 0.002 | 0.021 | 0.004 | 0.000 | 0.007 | 0.014 | 0.008 | 0.002 | 100 | 2.28 |
| 4.6 | 0.010 | 0.110 | 0.002 | 0.015 | 0.002 | 0.000 | 0.004 | 0.019 | 0.007 | 0.002 | 86.4 | 2.05 |
| 4.8 | 0.007 | 0.105 | 0.001 | 0.014 | 0.001 | 0.000 | 0.002 | 0.025 | 0.006 | 0.002 | 86.1 | 2.05 |
| 5.0 | 0.009 | 0.133 | 0.001 | 0.026 | 0.001 | 0.000 | 0.001 | 0.026 | 0.008 | 0.003 | 102 | 2.28 |
| 5.2 | 0.019 | 0.215 | 0.003 | 0.051 | 0.002 | 0.000 | 0.001 | 0.029 | 0.013 | 0.003 | 122 | 2.52 |
| 5.4 | 0.019 | 0.196 | 0.004 | 0.049 | 0.001 | 0.000 | 0.001 | 0.022 | 0.013 | 0.002 | 120 | 2.37 |
| 5.6 | 0.014 | 0.128 | 0.005 | 0.034 | 0.002 | 0.000 | 0.001 | 0.011 | 0.009 | 0.001 | 98.4 | 1.9 |
| 5.8 | 0.011 | 0.102 | 0.005 | 0.027 | 0.002 | 0.000 | 0.001 | 0.009 | 0.007 | 0.001 | 76.5 | 1.52 |
| 6.0 | 0.006 | 0.074 | 0.003 | 0.020 | 0.002 | 0.000 | 0.001 | 0.010 | 0.004 | 0.001 | 67.7 | 1.54 |
| 6.2 | 0.005 | 0.139 | 0.002 | 0.038 | 0.004 | 0.000 | 0.001 | 0.031 | 0.002 | 0.003 | 78.8 | 2.08 |
| 6.4 | 0.006 | 0.242 | 0.002 | 0.067 | 0.007 | 0.001 | 0.001 | 0.057 | 0.001 | 0.005 | 96.4 | 2.72 |
| 6.6 | 0.006 | 0.223 | 0.002 | 0.062 | 0.006 | 0.001 | 0.002 | 0.054 | 0.001 | 0.004 | 97.8 | 2.84 |
| 6.8 | 0.005 | 0.144 | 0.003 | 0.039 | 0.004 | 0.000 | 0.004 | 0.035 | 0.001 | 0.003 | 84.3 | 2.53 |
| 7.0 | 0.007 | 0.106 | 0.005 | 0.027 | 0.003 | 0.000 | 0.007 | 0.025 | 0.001 | 0.002 | 70.8 | 2.22 |
| 7.2 | 0.008 | 0.089 | 0.007 | 0.021 | 0.002 | 0.000 | 0.010 | 0.019 | 0.001 | 0.002 | 60.5 | 1.98 |
| 7.4 | 0.006 | 0.054 | 0.006 | 0.012 | 0.002 | 0.000 | 0.009 | 0.011 | 0.001 | 0.001 | 50.8 | 1.71 |
| 7.6 | 0.006 | 0.040 | 0.007 | 0.007 | 0.001 | 0.000 | 0.008 | 0.007 | 0.001 | 0.001 | 47 | 1.59 |
| 7.8 | 0.008 | 0.044 | 0.010 | 0.006 | 0.001 | 0.000 | 0.009 | 0.008 | 0.001 | 0.001 | 53 | 1.77 |
| 8.0 | 0.012 | 0.058 | 0.015 | 0.008 | 0.001 | 0.000 | 0.012 | 0.010 | 0.002 | 0.001 | 64.7 | 2.14 |
| 8.2 | 0.014 | 0.063 | 0.018 | 0.008 | 0.001 | 0.000 | 0.014 | 0.011 | 0.002 | 0.001 | 75.4 | 2.49 |
| 8.4 | 0.016 | 0.066 | 0.022 | 0.007 | 0.001 | 0.000 | 0.013 | 0.012 | 0.002 | 0.001 | 82.9 | 2.75 |
| 8.6 | 0.018 | 0.074 | 0.027 | 0.006 | 0.001 | 0.000 | 0.014 | 0.014 | 0.002 | 0.002 | 85.1 | 2.88 |
| 8.8 | 0.014 | 0.064 | 0.022 | 0.005 | 0.001 | 0.000 | 0.015 | 0.013 | 0.001 | 0.001 | 78.7 | 2.78 |
| 9.0 | 0.010 | 0.049 | 0.015 | 0.005 | 0.001 | 0.000 | 0.017 | 0.009 | 0.001 | 0.001 | 69 | 2.58 |
| 9.2 | 0.009 | 0.040 | 0.013 | 0.004 | 0.001 | 0.000 | 0.018 | 0.006 | 0.001 | 0.001 | 65.4 | 2.57 |
| 9.4 | 0.011 | 0.050 | 0.015 | 0.005 | 0.001 | 0.000 | 0.026 | 0.006 | 0.002 | 0.001 | 67.9 | 2.79 |
| 9.6 | 0.010 | 0.045 | 0.013 | 0.005 | 0.001 | 0.000 | 0.029 | 0.005 | 0.001 | 0.001 | 70.7 | 3.03 |
| 9.8 | 0.009 | 0.044 | 0.011 | 0.005 | 0.001 | 0.000 | 0.033 | 0.003 | 0.001 | 0.000 | 75.9 | 3.4 |
| 10.0 | 0.010 | 0.057 | 0.015 | 0.006 | 0.001 | 0.000 | 0.045 | 0.004 | 0.001 | 0.000 | 85.1 | 3.95 |
| 10.2 | 0.010 | 0.064 | 0.018 | 0.007 | 0.001 | 0.000 | 0.052 | 0.004 | 0.001 | 0.001 | 88.6 | 4.2 |
| 10.4 | 0.008 | 0.054 | 0.016 | 0.005 | 0.001 | 0.000 | 0.045 | 0.003 | 0.001 | 0.000 | 78.1 | 3.76 |
| 10.6 | 0.005 | 0.037 | 0.011 | 0.003 | 0.001 | 0.000 | 0.033 | 0.002 | 0.001 | 0.000 | 55.6 | 2.71 |
| 10.8 | 0.002 | 0.015 | 0.005 | 0.001 | 0.000 | 0.000 | 0.013 | 0.001 | 0.000 | 0.000 | 29.8 | 1.47 |
| 11.0 | 0.000 | 0.002 | 0.001 | 0.000 | 0.000 | 0.000 | 0.002 | 0.000 | 0.000 | 0.000 | 11 | 0.548 |
| 16.8 | 0.001 | 0.000 | 0.000 | 0.000 | 0.000 | 0.000 | 0.000 | 0.000 | 0.000 | 0.000 | 21.4 | 0.433 |
| 17.0 | 0.019 | 0.001 | 0.000 | 0.001 | 0.000 | 0.000 | 0.001 | 0.000 | 0.002 | 0.000 | 80.5 | 1.64 |
| 17.2 | 0.116 | 0.004 | 0.001 | 0.004 | 0.001 | 0.000 | 0.008 | 0.002 | 0.012 | 0.000 | 185 | 3.8 |
| 17.4 | 0.216 | 0.007 | 0.002 | 0.007 | 0.002 | 0.000 | 0.013 | 0.007 | 0.019 | 0.002 | 278 | 5.77 |
| 17.6 | 0.216 | 0.006 | 0.002 | 0.005 | 0.002 | 0.000 | 0.010 | 0.013 | 0.014 | 0.003 | 302 | 6.38 |
| 17.8 | 0.207 | 0.004 | 0.001 | 0.003 | 0.001 | 0.000 | 0.004 | 0.022 | 0.007 | 0.005 | 264 | 5.67 |
| 18.0 | 0.156 | 0.002 | 0.000 | 0.001 | 0.000 | 0.000 | 0.001 | 0.021 | 0.002 | 0.005 | 189 | 4.11 |
| 18.2 | 0.042 | 0.001 | 0.000 | 0.000 | 0.000 | 0.000 | 0.000 | 0.006 | 0.000 | 0.001 | 136 | 2.83 |
| 18.4 | 0.064 | 0.002 | 0.000 | 0.008 | 0.003 | 0.000 | 0.000 | 0.000 | 0.003 | 0.000 | 190 | 3.65 |
| 18.6 | 0.300 | 0.010 | 0.000 | 0.039 | 0.014 | 0.002 | 0.000 | 0.001 | 0.012 | 0.000 | 349 | 6.6 |
| 18.8 | 0.410 | 0.013 | 0.001 | 0.052 | 0.018 | 0.002 | 0.001 | 0.005 | 0.013 | 0.001 | 512 | 9.86 |
| 19.0 | 0.535 | 0.015 | 0.001 | 0.064 | 0.023 | 0.003 | 0.002 | 0.016 | 0.005 | 0.004 | 623 | 12.3 |
| 19.2 | 0.652 | 0.017 | 0.001 | 0.076 | 0.027 | 0.003 | 0.006 | 0.022 | 0.001 | 0.005 | 629 | 12.8 |
| 19.4 | 0.393 | 0.010 | 0.002 | 0.043 | 0.015 | 0.002 | 0.017 | 0.010 | 0.001 | 0.002 | 512 | 10.9 |
| 19.6 | 0.260 | 0.007 | 0.002 | 0.026 | 0.009 | 0.001 | 0.024 | 0.004 | 0.001 | 0.001 | 366 | 8.21 |
| 19.8 | 0.209 | 0.005 | 0.002 | 0.019 | 0.007 | 0.001 | 0.026 | 0.002 | 0.001 | 0.000 | 249 | 5.86 |
| 20.0 | 0.099 | 0.002 | 0.001 | 0.009 | 0.003 | 0.000 | 0.014 | 0.001 | 0.000 | 0.000 | 142 | 3.43 |
| 20.2 | 0.014 | 0.000 | 0.000 | 0.001 | 0.000 | 0.000 | 0.002 | 0.000 | 0.000 | 0.000 | 56.1 | 1.38 |
| 20.4 | 0.000 | 0.000 | 0.000 | 0.000 | 0.000 | 0.000 | 0.000 | 0.000 | 0.000 | 0.000 | 14.1 | 0.349 |
| 20.8 | 0.001 | 0.000 | 0.000 | 0.000 | 0.000 | 0.000 | 0.000 | 0.000 | 0.000 | 0.000 | 18.2 | 0.418 |
| 21.0 | 0.014 | 0.001 | 0.006 | 0.000 | 0.000 | 0.000 | 0.000 | 0.000 | 0.000 | 0.000 | 73.6 | 1.7 |
| 21.2 | 0.100 | 0.008 | 0.041 | 0.000 | 0.000 | 0.002 | 0.001 | 0.001 | 0.002 | 0.000 | 184 | 4.29 |
| 21.4 | 0.229 | 0.017 | 0.090 | 0.000 | 0.000 | 0.005 | 0.003 | 0.003 | 0.003 | 0.001 | 296 | 6.96 |
| 21.6 | 0.252 | 0.018 | 0.096 | 0.000 | 0.000 | 0.006 | 0.007 | 0.004 | 0.002 | 0.001 | 317 | 7.52 |
| 21.8 | 0.154 | 0.010 | 0.057 | 0.000 | 0.000 | 0.003 | 0.007 | 0.002 | 0.001 | 0.000 | 229 | 5.5 |
| 22.0 | 0.039 | 0.002 | 0.014 | 0.000 | 0.000 | 0.001 | 0.002 | 0.000 | 0.000 | 0.000 | 110 | 2.66 |
| 22.2 | 0.003 | 0.000 | 0.001 | 0.000 | 0.000 | 0.000 | 0.000 | 0.000 | 0.000 | 0.000 | 33.5 | 0.817 |
| 28.4 | 0.000 | 0.000 | 0.000 | 0.000 | 0.000 | 0.000 | 0.000 | 0.000 | 0.002 | 0.000 | 441 | 6.07 |
| 28.6 | 0.000 | 0.000 | 0.000 | 0.000 | 0.000 | 0.000 | 0.000 | 0.000 | 0.106 | 0.000 | 1930 | 26.6 |
| 28.8 | 0.000 | 0.000 | 0.000 | 0.000 | 0.000 | 0.000 | 0.000 | 0.000 | 1.092 | 0.000 | 4860 | 66.9 |
| 29.0 | 0.003 | 0.002 | 0.000 | 0.000 | 0.000 | 0.000 | 0.000 | 0.000 | 2.364 | 0.000 | 7390 | 102 |
| 29.2 | 0.017 | 0.007 | 0.000 | 0.000 | 0.000 | 0.000 | 0.000 | 0.000 | 2.005 | 0.000 | 7290 | 101 |
| 29.4 | 0.019 | 0.006 | 0.000 | 0.000 | 0.000 | 0.000 | 0.000 | 0.000 | 1.206 | 0.000 | 4890 | 67.5 |
| 29.6 | 0.004 | 0.001 | 0.000 | 0.000 | 0.000 | 0.000 | 0.000 | 0.000 | 0.222 | 0.000 | 2170 | 30 |
| 29.8 | 0.000 | 0.000 | 0.000 | 0.000 | 0.000 | 0.000 | 0.000 | 0.000 | 0.008 | 0.000 | 594 | 8.2 |

The peaks at 1.5 keV are below. A peak's place in LAK is the energy that has the same share of the electrons above it.

| Phase | Binding energy (eV) | In LAK (eV) | Height (b/eV per atom) | Made of |
| --- | --- | --- | --- | --- |
| SbPO5 | 0.8 ± <0.1 | 0.8 | 155 | Sb d 46%, O p 38% |
| SbPO5 | 2.5 ± <0.1 | 2.5 | 118 | Sb d 49%, O p 32% |
| SbPO5 | 3.9 ± <0.1 | 3.9 | 141 | Sb d 40%, O s 18%, Sb p 16%, O p 15% |
| SbPO5 | 5.3 ± 0.1 | 5.4 | 124 | Sb d 39%, Sb p 19%, O s 15%, O p 12%, P p 11% |
| SbPO5 | 6.5 ± <0.1 | 6.5 | 99.8 | Sb p 49%, P p 18%, O p 16% |
| SbPO5 | 8.6 ± 0.1 | 8.7 | 85.1 | P s 29%, O s 20%, Sb s 17%, Sb p 15% |
| SbPO5 | 10.2 ± <0.1 | 10.2 | 88.6 | Sb s 52%, P s 19%, O s 12% |
| SbPO5 | 17.6 ± 0.5 | 18.1 | 302 | O s 74%, Sb d 18% |
| SbPO5 | 19.1 ± 0.5 | 19.6 | 643 | O s 90% |
| SbPO5 | 21.5 ± 0.5 | 22.0 | 322 | O s 69%, P s 26% |
| SbPO5 | 29.1 ± 0.3 | 29.4 | 7720 | Sb d 100% |

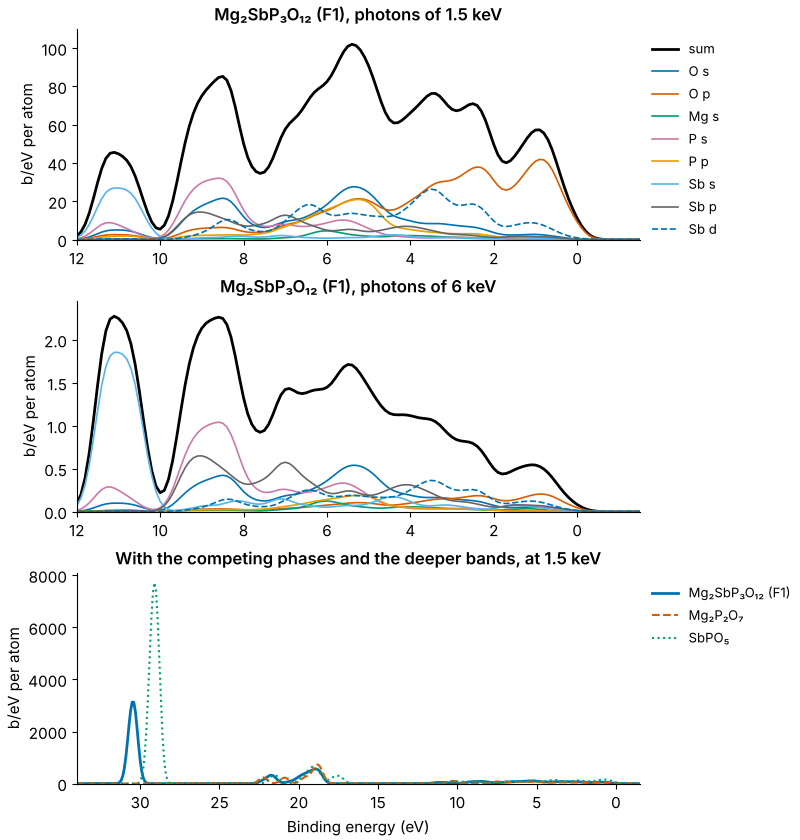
The valence photoemission of Mg2SbP3O12 (F1) in r²SCAN without spin–orbit coupling, by orbital at two photon energies, and beside its competing phases. Each crystal's energies are counted from its own valence top, or Fermi level if it has no gap, and lines are drawn 0.6 eV wide. The first two panels are scaled to the upper band, so a deeper peak may run off them.


Each is the whole time from the start to the converged result. Like runs can differ several times over from one machine to another.

```
```

## X-ray absorption at the K edges of Mg2SbP3O12, polymorph F1

At a K edge an X-ray lifts a 1s electron into the empty states that have p character at the same atom. The edge's place follows the atom's charge, and its shape the neighbours' arrangement, so it is a fingerprint of the site that needs no long-range order. An electron-loss spectrum at small angles has the same shape.

The hole pulls those states down, so it is put in. For each absorbing site a supercell is converged in r²SCAN at a cutoff of 450 eV, with the atoms held and one electron taken from that atom's 1s shell. With that density held, many more bands are found on a mesh at least as fine, and VASP sums the dipole transitions into the imaginary permittivity ε₂. It prints that multiplied by the factor CH_AMPLIFICATION, and the cross-section is σ = ωε₂V/c, with V the supercell's volume.

A transition's energy is the cost of making the hole, plus the empty level's own energy, which in a metal is counted from the Fermi level. That holds a constant of the absorber's PAW file, so only differences between crystals have meaning. The absorbing atom can have a fuller PAW file than the others, with its hole or without, so one supercell's energy and count of electrons can differ from one absorbing element to the next. The holes are made on sites that are picked to differ in the ground state's core levels and in neighbours, and each stands for the sites that are most like it in both. Quadrupole transitions, spin–orbit coupling, vibrations, multiplets and the hole's lifetime are left out.

Ordering of polymorph F1: F2-1, P-1, 36 atoms, standing for orderings with 100% of the polymorph's weight at 300 K.

For reference, Mg2P2O7 and SbPO5 are relaxed in the same way and put through the same calculation. They made up the lowest mixture of competing phases at 0 K in the learned potential of the structure search. DFT may favour another mixture, so a sample that split could hold other phases, with other spectra.

### Mg2SbP3O12, polymorph F1, ordering F2-1

Within 0.02 Å its space group is P-1, and its cell of 36 atoms has these vectors in Å, which fix x, y and z: a₁ = (7.8078, -0.0235, 0.0130); a₂ = (-3.7589, 6.9589, 0.0227); a₃ = (-0.1531, -4.0180, 7.2657). Each atom's number in VASP's tables for this cell (a supercell has its own), its site and its fractional coordinates are:

(This output is printed above, under “Core-level photoemission of Mg2SbP3O12, polymorph F1”.)

(This table is printed above, under “NMR shieldings of Mg2SbP3O12, polymorph F1”.)

Its holes are made in a supercell of 108 atoms, in which a hole's images lie at least 8.8 Å away. The electron leaves the cell, whose charge a uniform background cancels.

With this electronic permittivity, from r²SCAN for independent particles, the images' energy is 0.632 eV.

(This output is printed above, under “Core-level photoemission of Mg2SbP3O12, polymorph F1”.)

A hole in O2's 1s shell, on a 2×2×2 mesh. The settings with the hole are below, and then the last cycles without it and with it.

(This output is printed above, under “Core-level photoemission of Mg2SbP3O12, polymorph F1”.)

The transitions use 960 bands on a 3×3×2 mesh, and are amplified 10000 times. These are VASP's rows round the strongest, with the energy in eV on its own scale and ε₂ along xx, yy and zz, cut of the off-diagonal columns, which aren't used:

```
    523.434857715713      0.011178389141      0.009628972459      0.019115926660
    523.456342830627      0.066126039430      0.056911095447      0.113035686136
    523.477827945540      0.273515937907      0.235167138099      0.467314986618
    523.499313060454      0.793358422421      0.681318881411      1.354644808619
    523.520798175367      1.620145045506      1.389314467373      2.764212539127
    523.542283290280      2.341450703435      2.004145511310      3.991054041133
    523.563768405194      2.409941242335      2.057945737061      4.103149436941
    523.585253520107      1.778830558767      1.514614307474      3.024768225297
    523.606738635021      0.947746484574      0.804204379814      1.609418642817
    523.628223749934      0.366157993199      0.309513386349      0.620993106708
    523.649708864847      0.102719363136      0.086484494160      0.174014249306
    523.671193979761      0.020875679477      0.017509029899      0.035334207021
    523.692679094674      0.003057305529      0.002555375765      0.005171707907
```

In the strongest row the mean of xx, yy and zz is 2.86, so before any further broadening σ = 523.6 eV × (2.86/10000) × 1185 Å³/(ħc = 1973.3 eV Å) = 8.98 Mb, as 1 Å² is 100 Mb. The table's scale differs from the bands' by a constant, and on theirs that row is at 8.86 eV.

With the PAW file's arbitrary constant, the hole changes the energy by (-1189.767) − (-1059.718) = -130.050 eV, and the lowest empty level is at 5.737 eV. So on the scale with that constant, which isn't the photon's energy, the transitions begin at -124.313 eV. This site stands for O1, O2.

A hole in O3's 1s shell, on a 2×2×2 mesh. The settings with the hole are below, and then the last cycles without it and with it.

(This output is printed above, under “Core-level photoemission of Mg2SbP3O12, polymorph F1”.)

The transitions use 960 bands on a 3×3×2 mesh, and are amplified 10000 times. These are VASP's rows round the strongest, with the energy in eV on its own scale and ε₂ along xx, yy and zz, cut of the off-diagonal columns, which aren't used:

```
    519.405147421157      0.000021725337      0.029758936464      0.000796354732
    519.426603334714      0.000122644754      0.158448534737      0.004348454310
    519.448059248271      0.000516947399      0.626189259404      0.017692239063
    519.469515161828      0.001616760369      1.836534253528      0.053487499500
    519.490971075385      0.003711765450      3.975184902975      0.119177366608
    519.512426988943      0.006181931036      6.294155170963      0.193628677484
    519.533882902500      0.007390928077      7.219461752932      0.226980670253
    519.555338816057      0.006289972005      5.944923527542      0.190247281685
    519.576794729614      0.003786230950      3.487966462168      0.113197536247
    519.598250643171      0.001604418347      1.449261029538      0.047549926888
    519.619706556729      0.000476919382      0.424421971000      0.014042215279
    519.641162470286      0.000099180499      0.087278335554      0.002906042926
    519.662618383843      0.000014400106      0.012566203576      0.000420411230
```

In the strongest row the mean of xx, yy and zz is 2.48, so before any further broadening σ = 519.5 eV × (2.48/10000) × 1185 Å³/(ħc = 1973.3 eV Å) = 7.75 Mb, as 1 Å² is 100 Mb. The table's scale differs from the bands' by a constant, and on theirs that row is at 4.83 eV.

With the PAW file's arbitrary constant, the hole changes the energy by (-1188.816) − (-1059.700) = -129.117 eV, and the lowest empty level is at 4.793 eV. So on the scale with that constant, which isn't the photon's energy, the transitions begin at -124.323 eV. This site stands for O3, O6, O7, O8.

A hole in O9's 1s shell, on a 2×2×2 mesh. The settings with the hole are below, and then the last cycles without it and with it.

(This output is printed above, under “Core-level photoemission of Mg2SbP3O12, polymorph F1”.)

The transitions use 960 bands on a 3×3×2 mesh, and are amplified 10000 times. These are VASP's rows round the strongest, with the energy in eV on its own scale and ε₂ along xx, yy and zz, cut of the off-diagonal columns, which aren't used:

```
    523.454354047531      0.019793384221      0.040184677728      0.006869084295
    523.475784933053      0.111309873944      0.226679513500      0.038748492773
    523.497215818576      0.439117157694      0.898081752153      0.153548106111
    523.518646704099      1.219939165908      2.509501035717      0.429246614522
    523.540077589622      2.398239708608      4.970867139683      0.850878920486
    523.561508475145      3.354656308960      7.019537598872      1.202806152904
    523.582939360668      3.358031511750      7.106050012879      1.219252440991
    523.604370246190      2.417440301801      5.179848442028      0.890131731590
    523.625801131713      1.255496466059      2.724979586901      0.469042180334
    523.647232017236      0.470617588653      1.034079538354      0.178275648240
    523.668662902759      0.127031794598      0.282186622233      0.048718076970
    523.690093788282      0.024581760845      0.055102498521      0.009524371536
    523.711524673805      0.003391217065      0.007655961243      0.001324536575
```

In the strongest row the mean of xx, yy and zz is 3.89, so before any further broadening σ = 523.6 eV × (3.89/10000) × 1185 Å³/(ħc = 1973.3 eV Å) = 12.2 Mb, as 1 Å² is 100 Mb. The table's scale differs from the bands' by a constant, and on theirs that row is at 8.88 eV.

With the PAW file's arbitrary constant, the hole changes the energy by (-1190.370) − (-1059.730) = -130.640 eV, and the lowest empty level is at 5.654 eV. So on the scale with that constant, which isn't the photon's energy, the transitions begin at -124.986 eV. This site stands for O4, O5, O9, O10.

A hole in O12's 1s shell, on a 2×2×2 mesh. The settings with the hole are below, and then the last cycles without it and with it.

(This output is printed above, under “Core-level photoemission of Mg2SbP3O12, polymorph F1”.)

The transitions use 960 bands on a 3×3×2 mesh, and are amplified 10000 times. These are VASP's rows round the strongest, with the energy in eV on its own scale and ε₂ along xx, yy and zz, cut of the off-diagonal columns, which aren't used:

```
    523.712060366860      0.004355136545      0.032066101724      0.008680191420
    523.733544734405      0.024816420400      0.180933763682      0.048982585122
    523.755029101949      0.100480405723      0.724642982953      0.196201376473
    523.776513469494      0.290029365004      2.067155222408      0.559841046208
    523.797997837039      0.598221667746      4.211670339096      1.141216349188
    523.819482204584      0.882815734398      6.138558288367      1.664800439355
    523.840966572128      0.932010794765      6.402178940917      1.738634862023
    523.862450939673      0.702967161979      4.772974346367      1.298613217598
    523.883935307218      0.377933324223      2.538264788522      0.692247049701
    523.905419674762      0.144411391333      0.960176042542      0.262606887249
    523.926904042307      0.039094878042      0.257551396224      0.070665018023
    523.948388409852      0.007474778714      0.048830636928      0.013443756775
    523.969872777397      0.001006359464      0.006524558623      0.001803337185
```

In the strongest row the mean of xx, yy and zz is 3.02, so before any further broadening σ = 523.8 eV × (3.02/10000) × 1185 Å³/(ħc = 1973.3 eV Å) = 9.52 Mb, as 1 Å² is 100 Mb. The table's scale differs from the bands' by a constant, and on theirs that row is at 9.14 eV.

With the PAW file's arbitrary constant, the hole changes the energy by (-1189.130) − (-1059.710) = -129.420 eV, and the lowest empty level is at 4.808 eV. So on the scale with that constant, which isn't the photon's energy, the transitions begin at -124.612 eV. This site stands for O11, O12.

A hole in Mg1's 1s shell, on a 2×2×2 mesh. The settings with the hole are below, and then the last cycles without it and with it.

```
ENCUT = 450
LREAL = Auto
NBANDS = 309
ISMEAR = 0
SIGMA = 0.03
NELECT = 584.0
METAGGA = R2SCAN
ICORELEVEL = 2
CLNT = 2
CLN = 1
CLL = 0
CLZ = 1

       N       E                     dE             d eps       ncg     rms          rms(c)
DAV:   8    -0.107381313827E+04    0.19102E-03   -0.14175E-03  6344   0.994E-02    0.435E-02
DAV:   9    -0.107381307841E+04    0.59853E-04   -0.24791E-04  2968   0.736E-02
   1 F= -.10738131E+04 E0= -.10738131E+04  d E =-.185365E-73
the core state eigenenergies are
  73-  1s  -1270.3384

       N       E                     dE             d eps       ncg     rms          rms(c)
DAV:  14    -0.140951834573E+04    0.46123E-03   -0.18641E-03  6040   0.133E-01    0.130E-01
DAV:  15    -0.140951828491E+04    0.60814E-04   -0.33531E-04  3880   0.441E-02
   1 F= -.14095183E+04 E0= -.14095183E+04  d E =-.207254E-17
```

The transitions use 960 bands on a 3×3×2 mesh, and are amplified 60000 times. These are VASP's rows round the strongest, with the energy in eV on its own scale and ε₂ along xx, yy and zz, cut of the off-diagonal columns, which aren't used:

```
   1284.242644160170      0.669825312146      0.278059839164      0.075836016641
   1284.274939066549      0.579929088622      0.313886438522      0.074380227633
   1284.307233972929      0.354109285380      0.264571665702      0.119288607757
   1284.339528879309      0.221803120117      0.205425755932      0.229590260025
   1284.371823785688      0.233054043958      0.202070556841      0.507131897963
   1284.404118692067      0.272805063596      0.305397287126      1.200456972298
   1284.436413598447      0.255070444813      0.411028303441      1.839675346689
   1284.468708504827      0.220065576786      0.402007312222      1.613035661591
   1284.501003411206      0.259379396682      0.340634370259      1.061561280528
   1284.533298317585      0.388427487402      0.343051727314      0.843390492747
   1284.565593223965      0.443568093742      0.545793682532      0.881834762576
   1284.597888130344      0.366070018332      0.848462583881      0.918805896995
   1284.630183036724      0.322410953618      0.930206189353      0.762452758444
```

In the strongest row the mean of xx, yy and zz is 0.835, so before any further broadening σ = 1284.4 eV × (0.835/60000) × 1185 Å³/(ħc = 1973.3 eV Å) = 1.07 Mb, as 1 Å² is 100 Mb. The table's scale differs from the bands' by a constant, and on theirs that row is at 11.80 eV.

With the PAW file's arbitrary constant, the hole changes the energy by (-1409.518) − (-1073.813) = -335.705 eV, and the lowest empty level is at 5.862 eV. So on the scale with that constant, which isn't the photon's energy, the transitions begin at -329.843 eV. This site stands for Mg1.

A hole in Mg2's 1s shell, on a 2×2×2 mesh. The settings with the hole are below, and then the last cycles without it and with it.

```
ENCUT = 450
LREAL = Auto
NBANDS = 309
ISMEAR = 0
SIGMA = 0.03
NELECT = 584.0
METAGGA = R2SCAN
ICORELEVEL = 2
CLNT = 2
CLN = 1
CLL = 0
CLZ = 1

       N       E                     dE             d eps       ncg     rms          rms(c)
DAV:   8    -0.107381986970E+04    0.38075E-03   -0.15488E-03  6632   0.109E-01    0.609E-02
DAV:   9    -0.107381977797E+04    0.91733E-04   -0.32808E-04  3496   0.877E-02
   1 F= -.10738198E+04 E0= -.10738198E+04  d E =-.195161E-11
the core state eigenenergies are
  73-  1s  -1271.2856

       N       E                     dE             d eps       ncg     rms          rms(c)
DAV:  13    -0.140858114408E+04    0.11193E-03   -0.33687E-03  5336   0.150E-01    0.222E-01
DAV:  14    -0.140858111761E+04    0.26464E-04   -0.28568E-04  3392   0.701E-02
   1 F= -.14085811E+04 E0= -.14085811E+04  d E =-.353682E-92
```

The transitions use 960 bands on a 3×3×2 mesh, and are amplified 60000 times. These are VASP's rows round the strongest, with the energy in eV on its own scale and ε₂ along xx, yy and zz, cut of the off-diagonal columns, which aren't used:

```
   1281.859880997506      0.000000191141      0.000004947733      0.000037898096
   1281.892292618087      0.000009377961      0.000243448203      0.001853753782
   1281.924704238669      0.000204346880      0.005332394168      0.040323617119
   1281.957115859250      0.001992074836      0.052347078457      0.392753514559
   1281.989527479832      0.008780237578      0.232792512524      1.731101401163
   1282.021939100414      0.017778400427      0.479568639893      3.525878846815
   1282.054350720995      0.017026066389      0.489861896375      3.531564153502
   1282.086762341577      0.008709899581      0.333783290001      2.311287799640
   1282.119173962158      0.004378803136      0.294409157321      1.974882723325
   1282.151585582740      0.003179002321      0.260572259291      1.746293746266
   1282.183997203321      0.001478291295      0.124407808170      0.834704326433
   1282.216408823903      0.000316711327      0.027142723964      0.182055913388
   1282.248820444485      0.000029971977      0.002627043645      0.017607087779
```

In the strongest row the mean of xx, yy and zz is 1.35, so before any further broadening σ = 1282.1 eV × (1.35/60000) × 1185 Å³/(ħc = 1973.3 eV Å) = 1.73 Mb, as 1 Å² is 100 Mb. The table's scale differs from the bands' by a constant, and on theirs that row is at 9.42 eV.

With the PAW file's arbitrary constant, the hole changes the energy by (-1408.581) − (-1073.820) = -334.761 eV, and the lowest empty level is at 5.722 eV. So on the scale with that constant, which isn't the photon's energy, the transitions begin at -329.039 eV. This site stands for Mg2.

A hole in Mg3's 1s shell, on a 2×2×2 mesh. The settings with the hole are below, and then the last cycles without it and with it.

```
ENCUT = 450
LREAL = Auto
NBANDS = 309
ISMEAR = 0
SIGMA = 0.03
NELECT = 584.0
METAGGA = R2SCAN
ICORELEVEL = 2
CLNT = 2
CLN = 1
CLL = 0
CLZ = 1

       N       E                     dE             d eps       ncg     rms          rms(c)
DAV:   9    -0.107382515917E+04    0.15331E-03   -0.50809E-04  4496   0.107E-01    0.100E-01
DAV:  10    -0.107382512985E+04    0.29322E-04   -0.61380E-04  4856   0.806E-02
   1 F= -.10738251E+04 E0= -.10738251E+04  d E =-.195487E-55
the core state eigenenergies are
  73-  1s  -1271.0128

       N       E                     dE             d eps       ncg     rms          rms(c)
DAV:  13    -0.140884271680E+04    0.31236E-03   -0.26409E-03  5320   0.146E-01    0.112E-01
DAV:  14    -0.140884267656E+04    0.40239E-04   -0.39589E-04  3960   0.568E-02
   1 F= -.14088427E+04 E0= -.14088427E+04  d E =-.147455E-89
```

The transitions use 960 bands on a 3×3×2 mesh, and are amplified 60000 times. These are VASP's rows round the strongest, with the energy in eV on its own scale and ε₂ along xx, yy and zz, cut of the off-diagonal columns, which aren't used:

```
   1284.237767214948      0.067630233123      0.167963673160      0.364109814883
   1284.270143811005      0.113217649566      0.203030189092      0.564392009691
   1284.302520407062      0.123122016343      0.306390015068      0.616742790272
   1284.334897003118      0.109592916008      0.448417470445      0.748279724536
   1284.367273599175      0.115252878801      0.606122043912      1.188300670628
   1284.399650195231      0.170313464776      0.732716429666      1.729556206304
   1284.432026791288      0.247729355781      0.707218968353      1.965221406683
   1284.464403387344      0.236968788149      0.484263973158      1.781370481912
   1284.496779983401      0.222099012434      0.294683861966      1.374525498216
   1284.529156579458      0.351792156885      0.354955196300      0.975537914168
   1284.561533175514      0.505317564513      0.610506935031      0.893173568441
   1284.593909771571      0.490495187088      0.761067160047      0.909110724263
   1284.626286367627      0.393207077845      0.728168766341      0.689516652143
```

In the strongest row the mean of xx, yy and zz is 0.973, so before any further broadening σ = 1284.4 eV × (0.973/60000) × 1185 Å³/(ħc = 1973.3 eV Å) = 1.25 Mb, as 1 Å² is 100 Mb. The table's scale differs from the bands' by a constant, and on theirs that row is at 11.79 eV.

With the PAW file's arbitrary constant, the hole changes the energy by (-1408.843) − (-1073.825) = -335.018 eV, and the lowest empty level is at 5.805 eV. So on the scale with that constant, which isn't the photon's energy, the transitions begin at -329.212 eV. This site stands for Mg3.

A hole in P2's 1s shell, on a 2×2×2 mesh. The settings with the hole are below, and then the last cycles without it and with it.

```
ENCUT = 450
LREAL = Auto
NBANDS = 305
ISMEAR = 0
SIGMA = 0.03
METAGGA = R2SCAN
ICORELEVEL = 2
CLNT = 3
CLN = 1
CLL = 0
CLZ = 1
NELECT = 576.0

       N       E                     dE             d eps       ncg     rms          rms(c)
DAV:   7    -0.105946069114E+04   -0.26437E-03   -0.10492E-03  5256   0.689E-02    0.282E-01
DAV:   8    -0.105946061558E+04    0.75553E-04   -0.60685E-04  4520   0.701E-02
   1 F= -.10594606E+04 E0= -.10594606E+04  d E =-.101581E-24
the core state eigenenergies are
  85-  1s  -2105.9290  2s   -174.7362  2p   -124.9965

       N       E                     dE             d eps       ncg     rms          rms(c)
DAV:  13    -0.989889968131E+03    0.13681E-03   -0.17885E-03  6008   0.124E-01    0.670E-02
DAV:  14    -0.989889961753E+03    0.63775E-05   -0.41701E-04  4072   0.454E-02
   1 F= -.98988996E+03 E0= -.98988996E+03  d E =-.277620E-22
```

The transitions use 960 bands on a 3×3×2 mesh, and are amplified 200000 times. These are VASP's rows round the strongest, with the energy in eV on its own scale and ε₂ along xx, yy and zz, cut of the off-diagonal columns, which aren't used:

```
   2092.721612988669      0.000483558728      0.005144365216      0.028121744851
   2092.744461764371      0.004615799246      0.048398795505      0.264676279521
   2092.767310540073      0.029230437814      0.301593144065      1.649868098123
   2092.790159315775      0.122900669630      1.245764141766      6.816834805418
   2092.813008091478      0.343344324326      3.413819156944     18.684107492205
   2092.835856867179      0.637761104561      6.211645003495     34.000273327047
   2092.858705642881      0.788109886997      7.511010191976     41.112160937937
   2092.881554418583      0.648186757261      6.040245199445     33.057391464077
   2092.904403194285      0.354899434146      3.232724872349     17.687458244948
   2092.927251969987      0.129367398624      1.152044238960      6.300653123486
   2092.950100745689      0.031390313446      0.273465219228      1.494768704818
   2092.972949521391      0.005068440008      0.043243473880      0.236202750092
   2092.995798297093      0.000544312446      0.004554915588      0.024858674237
```

In the strongest row the mean of xx, yy and zz is 16.5, so before any further broadening σ = 2092.9 eV × (16.5/200000) × 1185 Å³/(ħc = 1973.3 eV Å) = 10.4 Mb, as 1 Å² is 100 Mb. The table's scale differs from the bands' by a constant, and on theirs that row is at 8.74 eV.

With the PAW file's arbitrary constant, the hole changes the energy by (-989.890) − (-1059.461) = 69.571 eV, and the lowest empty level is at 5.443 eV. So on the scale with that constant, which isn't the photon's energy, the transitions begin at 75.014 eV. This site stands for P1, P2.

A hole in P3's 1s shell, on a 2×2×2 mesh. The settings with the hole are below, and then the last cycles without it and with it.

```
ENCUT = 450
LREAL = Auto
NBANDS = 305
ISMEAR = 0
SIGMA = 0.03
METAGGA = R2SCAN
ICORELEVEL = 2
CLNT = 3
CLN = 1
CLL = 0
CLZ = 1
NELECT = 576.0

       N       E                     dE             d eps       ncg     rms          rms(c)
DAV:   7    -0.105946522738E+04   -0.26114E-03   -0.98551E-04  5256   0.665E-02    0.283E-01
DAV:   8    -0.105946515856E+04    0.68818E-04   -0.59004E-04  4536   0.697E-02
   1 F= -.10594652E+04 E0= -.10594652E+04  d E =-.566499E-20
the core state eigenenergies are
  85-  1s  -2105.6745  2s   -174.5202  2p   -124.7778

       N       E                     dE             d eps       ncg     rms          rms(c)
DAV:  13    -0.990159612783E+03    0.17900E-03   -0.10785E-03  5208   0.131E-01    0.430E-02
DAV:  14    -0.990159651909E+03   -0.39126E-04   -0.83762E-04  4352   0.689E-02
   1 F= -.99015965E+03 E0= -.99015965E+03  d E =-.409035E-20
```

The transitions use 960 bands on a 3×3×2 mesh, and are amplified 200000 times. These are VASP's rows round the strongest, with the energy in eV on its own scale and ε₂ along xx, yy and zz, cut of the off-diagonal columns, which aren't used:

```
   2092.255892408737      0.000080919946      0.007024808003      0.045702953082
   2092.278733032198      0.000762006555      0.064946876693      0.422994468016
   2092.301573655659      0.004746293519      0.397400559517      2.590958647370
   2092.324414279121      0.019551370586      1.609150204033     10.502011556776
   2092.347254902582      0.053254684587      4.311292088684     28.165344163205
   2092.370095526044      0.095901597668      7.641881325904     49.972038425650
   2092.392936149505      0.114158871753      8.960036632059     58.646614295534
   2092.415776772967      0.089812620198      6.948116703608     45.519108121223
   2092.438617396428      0.046691448623      3.562877641402     23.361895673604
   2092.461458019889      0.016037583205      1.207920293581      7.927076648447
   2092.484298643350      0.003638922273      0.270710787007      1.778013666225
   2092.507139266812      0.000545345065      0.040098591765      0.263572843340
   2092.529979890273      0.000053972149      0.003924966749      0.025818851485
```

In the strongest row the mean of xx, yy and zz is 22.6, so before any further broadening σ = 2092.4 eV × (22.6/200000) × 1185 Å³/(ħc = 1973.3 eV Å) = 14.2 Mb, as 1 Å² is 100 Mb. The table's scale differs from the bands' by a constant, and on theirs that row is at 8.28 eV.

With the PAW file's arbitrary constant, the hole changes the energy by (-990.160) − (-1059.465) = 69.306 eV, and the lowest empty level is at 5.310 eV. So on the scale with that constant, which isn't the photon's energy, the transitions begin at 74.616 eV. This site stands for P3.

A hole in Sb1's 1s shell, on a 2×2×2 mesh. The settings with the hole are below, and then the last cycles without it and with it.

```
ENCUT = 450
LREAL = Auto
NBANDS = 310
ISMEAR = 0
SIGMA = 0.03
NELECT = 586.0
METAGGA = R2SCAN
ICORELEVEL = 2
CLNT = 4
CLN = 1
CLL = 0
CLZ = 1

       N       E                     dE             d eps       ncg     rms          rms(c)
DAV:   6    -0.105959653293E+04   -0.35454E-03   -0.16403E-03  7320   0.105E-01    0.305E-01
DAV:   7    -0.105959663415E+04   -0.10122E-03   -0.21746E-04  2864   0.562E-02
   1 F= -.10595966E+04 E0= -.10595966E+04  d E =-.253166E-22
the core state eigenenergies are
 103-  1s -30412.9994  2s  -4648.2725  2p  -4178.5955  3s   -917.2565  3p   -762.9450
       3d   -527.5810  4s   -150.4267  4p   -102.6754

       N       E                     dE             d eps       ncg     rms          rms(c)
DAV:  34    -0.824539723402E+03    0.32701E-03   -0.12642E-03  6912   0.989E-02    0.930E-02
DAV:  35    -0.824539723144E+03    0.25878E-06   -0.66177E-05  2904   0.655E-02
   1 F= -.82453972E+03 E0= -.82453972E+03  d E =-.693119E-34
```

The transitions use 960 bands on a 3×3×2 mesh, and are amplified 4e+07 times. These are VASP's rows round the strongest, with the energy in eV on its own scale and ε₂ along xx, yy and zz, cut of the off-diagonal columns, which aren't used:

```
  30305.935753340451      0.000000383124      0.001510671290      0.010895352547
  30305.960637020380      0.000005266155      0.020581193495      0.147802051918
  30305.985520700306      0.000044277751      0.171413575843      1.225353592340
  30306.010404380231      0.000227768786      0.872922880161      6.209670912517
  30306.035288060157      0.000716952017      2.718571681775     19.239119641533
  30306.060171740082      0.001381123803      5.178604596259     36.449518519304
  30306.085055420008      0.001628426531      6.034722784217     42.234219858745
  30306.109939099937      0.001175245548      4.302600891475     29.934574251665
  30306.134822779863      0.000519194519      1.877067573457     12.980141792066
  30306.159706459788      0.000140401732      0.501115449916      3.443781567994
  30306.184590139714      0.000023240164      0.081870146990      0.559090818280
  30306.209473819639      0.000002354495      0.008185596052      0.055545384515
  30306.234357499565      0.000000145983      0.000500846942      0.003377125829
```

In the strongest row the mean of xx, yy and zz is 16.1, so before any further broadening σ = 30306.1 eV × (16.1/4e+07) × 1185 Å³/(ħc = 1973.3 eV Å) = 0.732 Mb, as 1 Å² is 100 Mb. The table's scale differs from the bands' by a constant, and on theirs that row is at 7.66 eV.

With the PAW file's arbitrary constant, the hole changes the energy by (-824.540) − (-1059.597) = 235.057 eV, and the lowest empty level is at 3.502 eV. So on the scale with that constant, which isn't the photon's energy, the transitions begin at 238.559 eV. This site stands for Sb1.

### Mg2P2O7, a competing phase

Within 0.02 Å its space group is P21/c, and its cell of 44 atoms has these vectors in Å, which fix x, y and z: a₁ = (6.9272, 0.0000, -0.0051); a₂ = (0.0000, 8.2504, 0.0000); a₃ = (3.2777, 0.0000, 8.2533). Each atom's number in VASP's tables for this cell (a supercell has its own), its site and its fractional coordinates are:

(This output is printed above, under “NMR shieldings of Mg2SbP3O12, polymorph F1”.)

(This table is printed above, under “NMR shieldings of Mg2SbP3O12, polymorph F1”.)

Its holes are made in a supercell of 88 atoms, in which a hole's images lie at least 9.0 Å away. The electron leaves the cell, whose charge a uniform background cancels.

With this electronic permittivity, from r²SCAN for independent particles, the images' energy is 0.789 eV.

(This output is printed above, under “Core-level photoemission of Mg2SbP3O12, polymorph F1”.)

A hole in O1's 1s shell, on a 2×2×2 mesh. The settings with the hole are below, and then the last cycles without it and with it.

(This output is printed above, under “Core-level photoemission of Mg2SbP3O12, polymorph F1”.)

The transitions use 768 bands on a 3×3×3 mesh, and are amplified 10000 times. These are VASP's rows round the strongest, with the energy in eV on its own scale and ε₂ along xx, yy and zz, cut of the off-diagonal columns, which aren't used:

```
    523.978301506599      0.391919634726      0.009167884557      0.997702454153
    524.000207289426      0.538129950967      0.015756747682      1.285851895109
    524.022113072252      0.769566831738      0.048124498849      1.635216434309
    524.044018855079      1.223225606052      0.126793509163      2.434117977225
    524.065924637905      1.841427537189      0.252701501494      3.714174184592
    524.087830420732      2.310741824139      0.377090012623      4.814883750180
    524.109736203559      2.391546713660      0.441030549032      5.001181576317
    524.131641986385      2.213394237442      0.452555967009      4.351182077484
    524.153547769212      2.047689732113      0.454546910698      3.566134293216
    524.175453552038      1.885779297810      0.429412702097      2.971555141364
    524.197359334865      1.557591036848      0.340052741332      2.399189765309
    524.219265117692      1.096174956692      0.222302444223      1.807679020905
    524.241170900518      0.695236447895      0.144809466946      1.372710277902
```

In the strongest row the mean of xx, yy and zz is 2.61, so before any further broadening σ = 524.1 eV × (2.61/10000) × 944 Å³/(ħc = 1973.3 eV Å) = 6.54 Mb, as 1 Å² is 100 Mb. The table's scale differs from the bands' by a constant, and on theirs that row is at 9.41 eV.

With the PAW file's arbitrary constant, the hole changes the energy by (-920.008) − (-791.918) = -128.090 eV, and the lowest empty level is at 7.631 eV. So on the scale with that constant, which isn't the photon's energy, the transitions begin at -120.460 eV. This site stands for O1.

A hole in O4's 1s shell, on a 2×2×2 mesh. The settings with the hole are below, and then the last cycles without it and with it.

(This output is printed above, under “Core-level photoemission of Mg2SbP3O12, polymorph F1”.)

The transitions use 768 bands on a 3×3×3 mesh, and are amplified 10000 times. These are VASP's rows round the strongest, with the energy in eV on its own scale and ε₂ along xx, yy and zz, cut of the off-diagonal columns, which aren't used:

```
    524.049627184931      0.150642528581      0.350914567535      0.447845360610
    524.071269911428      0.272176248706      0.471848672319      0.897658118869
    524.092912637925      0.627285856416      0.582675416613      1.786929425066
    524.114555364422      1.363178199709      0.652073733243      3.096703866373
    524.136198090918      2.497614923108      0.734400468103      4.706323118929
    524.157840817415      3.622654285072      0.865303811686      6.090457410654
    524.179483543913      4.077885804308      0.953364028561      6.436838755112
    524.201126270409      3.625619488459      0.874156340496      5.466695290832
    524.222768996906      2.736810802805      0.671891359795      3.793943493161
    524.244411723403      2.074482973622      0.542703989888      2.309414950052
    524.266054449900      1.854636988054      0.602445605467      1.486556144022
    524.287697176397      1.789772671130      0.743639263528      1.207474204840
    524.309339902894      1.538511978355      0.759056648996      1.065740122315
```

In the strongest row the mean of xx, yy and zz is 3.82, so before any further broadening σ = 524.2 eV × (3.82/10000) × 944 Å³/(ħc = 1973.3 eV Å) = 9.58 Mb, as 1 Å² is 100 Mb. The table's scale differs from the bands' by a constant, and on theirs that row is at 9.48 eV.

With the PAW file's arbitrary constant, the hole changes the energy by (-921.192) − (-791.927) = -129.265 eV, and the lowest empty level is at 7.663 eV. So on the scale with that constant, which isn't the photon's energy, the transitions begin at -121.602 eV. This site stands for O2, O4.

A hole in O6's 1s shell, on a 2×2×2 mesh. The settings with the hole are below, and then the last cycles without it and with it.

(This output is printed above, under “Core-level photoemission of Mg2SbP3O12, polymorph F1”.)

The transitions use 768 bands on a 3×3×3 mesh, and are amplified 10000 times. These are VASP's rows round the strongest, with the energy in eV on its own scale and ε₂ along xx, yy and zz, cut of the off-diagonal columns, which aren't used:

```
    524.289728796474      1.185409465484      0.525613846902      0.370595979845
    524.311387598555      1.385205745928      0.605218011257      0.424654880976
    524.333046400637      1.554785154531      0.817900171732      0.522442044173
    524.354705202719      1.759076791082      1.102524633448      0.614118339733
    524.376364004800      2.005496889819      1.396082244011      0.721642739022
    524.398022806882      2.209390235682      1.607781072739      0.906799751714
    524.419681608963      2.209453017020      1.642048954545      1.196630968916
    524.441340411045      1.936389412503      1.520996701410      1.567569852665
    524.462999213127      1.548076142501      1.363767970796      1.952106279084
    524.484658015208      1.293876283649      1.210122903634      2.270014765676
    524.506316817290      1.266340204480      1.010472510836      2.488997376581
    524.527975619371      1.314940030016      0.769713825411      2.589910253730
    524.549634421453      1.219814315980      0.555556670455      2.473705590484
```

In the strongest row the mean of xx, yy and zz is 1.68, so before any further broadening σ = 524.4 eV × (1.68/10000) × 944 Å³/(ħc = 1973.3 eV Å) = 4.22 Mb, as 1 Å² is 100 Mb. The table's scale differs from the bands' by a constant, and on theirs that row is at 9.72 eV.

With the PAW file's arbitrary constant, the hole changes the energy by (-921.398) − (-791.926) = -129.472 eV, and the lowest empty level is at 7.869 eV. So on the scale with that constant, which isn't the photon's energy, the transitions begin at -121.603 eV. This site stands for O3, O5, O6.

A hole in O7's 1s shell, on a 2×2×2 mesh. The settings with the hole are below, and then the last cycles without it and with it.

(This output is printed above, under “Core-level photoemission of Mg2SbP3O12, polymorph F1”.)

The transitions use 768 bands on a 3×3×3 mesh, and are amplified 10000 times. These are VASP's rows round the strongest, with the energy in eV on its own scale and ε₂ along xx, yy and zz, cut of the off-diagonal columns, which aren't used:

```
    524.034122557329      0.428822782705      0.832512574974      1.240608135269
    524.055713664158      0.556264858992      0.828965614766      1.369709300981
    524.077304770986      0.933107283894      0.741597018410      1.793690164430
    524.098895877815      1.691899017146      0.782544704966      2.777039622078
    524.120486984643      2.762436754715      1.035170151449      4.041328195964
    524.142078091472      3.800450788973      1.344999118976      4.867831468118
    524.163669198300      4.286116992564      1.460937418838      4.741239917171
    524.185260305129      3.868601509827      1.274860232717      3.758373181543
    524.206851411957      2.777557358597      0.912162068103      2.460738445029
    524.228442518785      1.727669755544      0.587116171743      1.449636751519
    524.250033625614      1.266872785296      0.413867352682      1.056323552075
    524.271624732442      1.318243508902      0.364242501953      1.163044069099
    524.293215839271      1.383014123456      0.352118200141      1.321746462925
```

In the strongest row the mean of xx, yy and zz is 3.5, so before any further broadening σ = 524.2 eV × (3.5/10000) × 944 Å³/(ħc = 1973.3 eV Å) = 8.76 Mb, as 1 Å² is 100 Mb. The table's scale differs from the bands' by a constant, and on theirs that row is at 9.46 eV.

With the PAW file's arbitrary constant, the hole changes the energy by (-921.704) − (-791.930) = -129.775 eV, and the lowest empty level is at 7.691 eV. So on the scale with that constant, which isn't the photon's energy, the transitions begin at -122.084 eV. This site stands for O7.

A hole in Mg1's 1s shell, on a 2×2×2 mesh. The settings with the hole are below, and then the last cycles without it and with it.

```
ENCUT = 450
LREAL = Auto
NBANDS = 242
ISMEAR = 0
SIGMA = 0.03
NELECT = 456.0
METAGGA = R2SCAN
ICORELEVEL = 2
CLNT = 2
CLN = 1
CLL = 0
CLZ = 1

       N       E                     dE             d eps       ncg     rms          rms(c)
DAV:   9    -0.806030730953E+03    0.11409E-03   -0.39636E-04  3176   0.119E-01    0.777E-02
DAV:  10    -0.806030732350E+03   -0.13966E-05   -0.43558E-04  3584   0.648E-02
   1 F= -.80603073E+03 E0= -.80603073E+03  d E =-.176191E-11
the core state eigenenergies are
  57-  1s  -1271.5413

       N       E                     dE             d eps       ncg     rms          rms(c)
DAV:  13    -0.114054569481E+04    0.16792E-03   -0.71374E-04  4184   0.864E-02    0.831E-02
DAV:  14    -0.114054567650E+04    0.18313E-04   -0.57417E-04  3672   0.774E-02
   1 F= -.11405457E+04 E0= -.11405457E+04  d E =-.148081E-15
```

The transitions use 768 bands on a 3×3×3 mesh, and are amplified 60000 times. These are VASP's rows round the strongest, with the energy in eV on its own scale and ε₂ along xx, yy and zz, cut of the off-diagonal columns, which aren't used:

```
   1281.533653282188      0.046921559916      0.018681430165      1.244917575843
   1281.566118495958      0.050594521640      0.024067348036      1.558389809384
   1281.598583709729      0.037204404976      0.027778618706      1.346370982581
   1281.631048923500      0.024624033706      0.025360316377      0.971665193412
   1281.663514137270      0.023031720231      0.014970557365      1.178268667622
   1281.695979351041      0.043189193416      0.012305848215      2.444435937533
   1281.728444564811      0.060163882611      0.014912770301      3.281834405235
   1281.760909778582      0.045725287598      0.012439915175      2.701993196069
   1281.793374992352      0.018841684719      0.006332303175      1.493625528326
   1281.825840206123      0.004228302273      0.001795893321      0.490927274400
   1281.858305419894      0.000513630081      0.000263703152      0.081531398367
   1281.890770633664      0.000170646364      0.000293649521      0.017142586083
   1281.923235847435      0.001718968847      0.003672003952      0.135343066100
```

In the strongest row the mean of xx, yy and zz is 1.12, so before any further broadening σ = 1281.7 eV × (1.12/60000) × 944 Å³/(ħc = 1973.3 eV Å) = 1.14 Mb, as 1 Å² is 100 Mb. The table's scale differs from the bands' by a constant, and on theirs that row is at 9.09 eV.

With the PAW file's arbitrary constant, the hole changes the energy by (-1140.546) − (-806.031) = -334.515 eV, and the lowest empty level is at 7.394 eV. So on the scale with that constant, which isn't the photon's energy, the transitions begin at -327.121 eV. This site stands for Mg1.

A hole in Mg2's 1s shell, on a 2×2×2 mesh. The settings with the hole are below, and then the last cycles without it and with it.

```
ENCUT = 450
LREAL = Auto
NBANDS = 242
ISMEAR = 0
SIGMA = 0.03
NELECT = 456.0
METAGGA = R2SCAN
ICORELEVEL = 2
CLNT = 2
CLN = 1
CLL = 0
CLZ = 1

       N       E                     dE             d eps       ncg     rms          rms(c)
DAV:   9    -0.806034013978E+03    0.11911E-03   -0.40404E-04  3152   0.120E-01    0.823E-02
DAV:  10    -0.806034011579E+03    0.23984E-05   -0.48318E-04  3656   0.705E-02
   1 F= -.80603401E+03 E0= -.80603401E+03  d E =-.539135E-14
the core state eigenenergies are
  57-  1s  -1271.5395

       N       E                     dE             d eps       ncg     rms          rms(c)
DAV:  13    -0.114056803662E+04    0.66393E-04   -0.15586E-03  4160   0.113E-01    0.115E-01
DAV:  14    -0.114056804564E+04   -0.90192E-05   -0.10295E-04  2368   0.352E-02
   1 F= -.11405680E+04 E0= -.11405680E+04  d E =-.482722E-15
```

The transitions use 768 bands on a 3×3×3 mesh, and are amplified 60000 times. These are VASP's rows round the strongest, with the energy in eV on its own scale and ε₂ along xx, yy and zz, cut of the off-diagonal columns, which aren't used:

```
   1282.944716076940      0.214915169403      0.091381354830      0.128381986997
   1282.977177183441      0.128208563635      0.059828188342      0.055521001866
   1283.009638289941      0.087213094297      0.066583834508      0.055478964849
   1283.042099396441      0.092437674776      0.088266708495      0.212715430797
   1283.074560502942      0.115067576970      0.137055520378      0.841401039571
   1283.107021609442      0.174739105055      0.279091952694      1.873776952199
   1283.139482715942      0.268601407439      0.488671462769      2.367496740269
   1283.171943822443      0.326511239527      0.612822826308      2.009772429764
   1283.204404928943      0.364709291327      0.547731518093      1.707634997003
   1283.236866035444      0.381212552104      0.387030681535      1.640123952086
   1283.269327141944      0.354586401901      0.315162473758      1.342271877747
   1283.301788248444      0.438228750612      0.442508228571      1.109727339114
   1283.334249354945      0.512739544779      0.577572351856      1.247974420702
```

In the strongest row the mean of xx, yy and zz is 1.04, so before any further broadening σ = 1283.1 eV × (1.04/60000) × 944 Å³/(ħc = 1973.3 eV Å) = 1.07 Mb, as 1 Å² is 100 Mb. The table's scale differs from the bands' by a constant, and on theirs that row is at 10.50 eV.

With the PAW file's arbitrary constant, the hole changes the energy by (-1140.568) − (-806.034) = -334.534 eV, and the lowest empty level is at 7.743 eV. So on the scale with that constant, which isn't the photon's energy, the transitions begin at -326.791 eV. This site stands for Mg2.

A hole in P1's 1s shell, on a 2×2×2 mesh. The settings with the hole are below, and then the last cycles without it and with it.

```
ENCUT = 450
LREAL = Auto
NBANDS = 238
ISMEAR = 0
SIGMA = 0.03
METAGGA = R2SCAN
ICORELEVEL = 2
CLNT = 3
CLN = 1
CLL = 0
CLZ = 1
NELECT = 448.0

       N       E                     dE             d eps       ncg     rms          rms(c)
DAV:   7    -0.791666530820E+03   -0.15183E-03   -0.34859E-04  2800   0.479E-02    0.238E-01
DAV:   8    -0.791666448001E+03    0.82819E-04   -0.42588E-04  3248   0.553E-02
   1 F= -.79166645E+03 E0= -.79166645E+03  d E =-.364085E-13
the core state eigenenergies are
  73-  1s  -2106.4127  2s   -175.2050  2p   -125.4663

       N       E                     dE             d eps       ncg     rms          rms(c)
DAV:  12    -0.721520590692E+03    0.41122E-03   -0.12345E-03  3952   0.125E-01    0.564E-02
DAV:  13    -0.721520596140E+03   -0.54480E-05   -0.70323E-04  3704   0.784E-02
   1 F= -.72152060E+03 E0= -.72152060E+03  d E =-.984881E-22
```

The transitions use 768 bands on a 3×3×3 mesh, and are amplified 200000 times. These are VASP's rows round the strongest, with the energy in eV on its own scale and ε₂ along xx, yy and zz, cut of the off-diagonal columns, which aren't used:

```
   2092.352008204058      0.001667620823      0.042053196479      0.015273285240
   2092.374938778447      0.015303546703      0.386631066092      0.140414491633
   2092.397869352837      0.092469601855      2.340433816665      0.849965694694
   2092.420799927227      0.367911702264      9.328682561171      3.387848112713
   2092.443730501616      0.963941651828     24.484441570455      8.892046285503
   2092.466661076006      1.663205433459     42.318156698499     15.369368483097
   2092.489591650396      1.890069196569     48.167011601230     17.494751465856
   2092.512522224785      1.415951076191     36.105879991939     13.115549501246
   2092.535452799174      0.708236520780     17.825046108337      6.478306760352
   2092.558383373564      0.278480301406      5.796256729921      2.119044398027
   2092.581313947954      0.210389189898      1.242531019362      0.492142953334
   2092.604244522343      0.343127077321      0.179000142001      0.149368268108
   2092.627175096733      0.523740372269      0.036549403473      0.144180390296
```

In the strongest row the mean of xx, yy and zz is 22.5, so before any further broadening σ = 2092.5 eV × (22.5/200000) × 944 Å³/(ħc = 1973.3 eV Å) = 11.3 Mb, as 1 Å² is 100 Mb. The table's scale differs from the bands' by a constant, and on theirs that row is at 8.37 eV.

With the PAW file's arbitrary constant, the hole changes the energy by (-721.521) − (-791.666) = 70.146 eV, and the lowest empty level is at 6.908 eV. So on the scale with that constant, which isn't the photon's energy, the transitions begin at 77.054 eV. This site stands for P1.

A hole in P2's 1s shell, on a 2×2×2 mesh. The settings with the hole are below, and then the last cycles without it and with it.

```
ENCUT = 450
LREAL = Auto
NBANDS = 238
ISMEAR = 0
SIGMA = 0.03
METAGGA = R2SCAN
ICORELEVEL = 2
CLNT = 3
CLN = 1
CLL = 0
CLZ = 1
NELECT = 448.0

       N       E                     dE             d eps       ncg     rms          rms(c)
DAV:   7    -0.791668043752E+03   -0.15570E-03   -0.34754E-04  2712   0.480E-02    0.240E-01
DAV:   8    -0.791667956234E+03    0.87518E-04   -0.43938E-04  3248   0.562E-02
   1 F= -.79166796E+03 E0= -.79166796E+03  d E =-.832569E-28
the core state eigenenergies are
  73-  1s  -2106.6924  2s   -175.4773  2p   -125.7391

       N       E                     dE             d eps       ncg     rms          rms(c)
DAV:  12    -0.721279041077E+03    0.32826E-03   -0.79950E-04  3656   0.106E-01    0.515E-02
DAV:  13    -0.721279021559E+03    0.19518E-04   -0.57218E-04  3344   0.781E-02
   1 F= -.72127902E+03 E0= -.72127902E+03  d E =-.254120E-20
```

The transitions use 768 bands on a 3×3×3 mesh, and are amplified 200000 times. These are VASP's rows round the strongest, with the energy in eV on its own scale and ε₂ along xx, yy and zz, cut of the off-diagonal columns, which aren't used:

```
   2092.355583574088      0.053878842440      0.038772100633      0.043433342084
   2092.378536391357      0.461243910803      0.027738877946      0.360444479515
   2092.401489208626      2.593798277700      0.142822775889      2.026392413894
   2092.424442025895      9.581164677577      0.526918115073      7.484967498775
   2092.447394843164     23.247603901499      1.277791072565     18.160828821603
   2092.470347660433     37.052421737031      2.035404999005     28.944150747585
   2092.493300477702     38.791233452569      2.129795231571     30.301629828359
   2092.516253294971     26.676488058092      1.464712016143     20.837991989819
   2092.539206112240     12.050391058738      0.665520322087      9.414137557941
   2092.562158929509      3.575647410578      0.209870473683      2.797315904286
   2092.585111746778      0.697012556456      0.064839652762      0.552878120305
   2092.608064564048      0.089368048172      0.038371597368      0.080423164283
   2092.631017381317      0.007625699180      0.027991750479      0.014703825398
```

In the strongest row the mean of xx, yy and zz is 23.7, so before any further broadening σ = 2092.5 eV × (23.7/200000) × 944 Å³/(ħc = 1973.3 eV Å) = 11.9 Mb, as 1 Å² is 100 Mb. The table's scale differs from the bands' by a constant, and on theirs that row is at 8.38 eV.

With the PAW file's arbitrary constant, the hole changes the energy by (-721.279) − (-791.668) = 70.389 eV, and the lowest empty level is at 6.823 eV. So on the scale with that constant, which isn't the photon's energy, the transitions begin at 77.212 eV. This site stands for P2.

### SbPO5, a competing phase

Within 0.02 Å its space group is C2/c, and its cell of 14 atoms has these vectors in Å, which fix x, y and z: a₁ = (3.3759, -4.0283, -0.0004); a₂ = (3.3759, 4.0283, -0.0004); a₃ = (-3.0598, 0.0000, 6.3331). Each atom's number in VASP's tables for this cell (a supercell has its own), its site and its fractional coordinates are:

(This output is printed above, under “NMR shieldings of Mg2SbP3O12, polymorph F1”.)

(This table is printed above, under “NMR shieldings of Mg2SbP3O12, polymorph F1”.)

Its holes are made in a supercell of 70 atoms, in which a hole's images lie at least 9.9 Å away. The electron leaves the cell, whose charge a uniform background cancels.

With this electronic permittivity, from r²SCAN for independent particles, the images' energy is 0.704 eV.

(This output is printed above, under “Core-level photoemission of Mg2SbP3O12, polymorph F1”.)

A hole in O2's 1s shell, on a 2×2×2 mesh. The settings with the hole are below, and then the last cycles without it and with it.

(This output is printed above, under “Core-level photoemission of Mg2SbP3O12, polymorph F1”.)

The transitions use 688 bands on a 3×3×3 mesh, and are amplified 10000 times. These are VASP's rows round the strongest, with the energy in eV on its own scale and ε₂ along xx, yy and zz, cut of the off-diagonal columns, which aren't used:

```
    520.652339941081      0.028988932372      0.001277484758      0.126205156625
    520.673257527315      0.128944057265      0.005394153217      0.560336594767
    520.694175113549      0.416359469454      0.016283771059      1.806334529482
    520.715092699783      0.989142283144      0.035451780744      4.286256242569
    520.736010286018      1.765866268505      0.056569512299      7.650329146942
    520.756927872252      2.442211806689      0.068039450773     10.594472368144
    520.777845458486      2.716548973882      0.064345880739     11.822559079330
    520.798763044720      2.525352080375      0.050292201367     11.040646087968
    520.819680630954      2.031961967087      0.033844157364      8.918593004658
    520.840598217188      1.460509548203      0.020016955546      6.413625186640
    520.861515803422      0.958256546750      0.010400385357      4.189076278640
    520.882433389656      0.573451236114      0.004637969022      2.486937160177
    520.903350975890      0.304849280312      0.001704446136      1.311597619249
```

In the strongest row the mean of xx, yy and zz is 4.87, so before any further broadening σ = 520.8 eV × (4.87/10000) × 861 Å³/(ħc = 1973.3 eV Å) = 11.1 Mb, as 1 Å² is 100 Mb. The table's scale differs from the bands' by a constant, and on theirs that row is at 6.07 eV.

With the PAW file's arbitrary constant, the hole changes the energy by (-914.612) − (-783.862) = -130.750 eV, and the lowest empty level is at 5.192 eV. So on the scale with that constant, which isn't the photon's energy, the transitions begin at -125.557 eV. This site stands for O2.

A hole in O3's 1s shell, on a 2×2×2 mesh. The settings with the hole are below, and then the last cycles without it and with it.

(This output is printed above, under “Core-level photoemission of Mg2SbP3O12, polymorph F1”.)

The transitions use 688 bands on a 3×3×3 mesh, and are amplified 10000 times. These are VASP's rows round the strongest, with the energy in eV on its own scale and ε₂ along xx, yy and zz, cut of the off-diagonal columns, which aren't used:

```
    523.952372023337      0.025786788408      0.005673055435      0.011292312710
    523.973759415480      0.143871417779      0.031461800333      0.063388167040
    523.995146807624      0.590307818287      0.128236388181      0.262075270030
    524.016534199767      1.796261890402      0.387658587513      0.804582065551
    524.037921591910      4.069853447438      0.873243079868      1.840628134009
    524.059308984054      6.863324619580      1.465869600149      3.135158003047
    524.080696376197      8.590405529118      1.828676257750      3.964152142802
    524.102083768340      7.958821620960      1.690366623664      3.711104053266
    524.123471160484      5.453363613649      1.156289224921      2.570490875546
    524.144858552627      2.766590597238      0.585707924451      1.318850657722
    524.166245944770      1.041055541597      0.220014458112      0.502024109886
    524.187633336914      0.290692196182      0.061302582017      0.141759674806
    524.209020729057      0.060065553788      0.012635078439      0.029593226487
```

In the strongest row the mean of xx, yy and zz is 4.79, so before any further broadening σ = 524.1 eV × (4.79/10000) × 861 Å³/(ħc = 1973.3 eV Å) = 11 Mb, as 1 Å² is 100 Mb. The table's scale differs from the bands' by a constant, and on theirs that row is at 9.38 eV.

With the PAW file's arbitrary constant, the hole changes the energy by (-913.526) − (-783.882) = -129.644 eV, and the lowest empty level is at 5.476 eV. So on the scale with that constant, which isn't the photon's energy, the transitions begin at -124.168 eV. This site stands for O1, O3.

A hole in P1's 1s shell, on a 2×2×2 mesh. The settings with the hole are below, and then the last cycles without it and with it.

```
ENCUT = 450
LREAL = Auto
NBANDS = 211
ISMEAR = 0
SIGMA = 0.03
METAGGA = R2SCAN
ICORELEVEL = 2
CLNT = 2
CLN = 1
CLL = 0
CLZ = 1
NELECT = 400.0

       N       E                     dE             d eps       ncg     rms          rms(c)
DAV:   6    -0.783616613179E+03   -0.46161E-03   -0.24274E-03  4088   0.139E-01    0.231E-01
DAV:   7    -0.783616590875E+03    0.22304E-04   -0.26778E-04  2680   0.443E-02
   1 F= -.78361659E+03 E0= -.78361659E+03  d E =-.499153E-12
the core state eigenenergies are
  51-  1s  -2106.4692  2s   -175.2274  2p   -125.4911

       N       E                     dE             d eps       ncg     rms          rms(c)
DAV:  12    -0.713703025852E+03    0.50706E-04   -0.93820E-04  4096   0.104E-01    0.558E-02
DAV:  13    -0.713703041765E+03   -0.15912E-04   -0.52999E-04  3296   0.812E-02
   1 F= -.71370304E+03 E0= -.71370304E+03  d E =-.428700E-22
```

The transitions use 688 bands on a 3×3×3 mesh, and are amplified 200000 times. These are VASP's rows round the strongest, with the energy in eV on its own scale and ε₂ along xx, yy and zz, cut of the off-diagonal columns, which aren't used:

```
   2092.986102402024      0.009502504371      0.012994236106      0.067320476480
   2093.008914177460      0.047218785529      0.027033949911      0.460704319353
   2093.031725952896      0.243838646995      0.149971084052      2.397810081719
   2093.054537728332      0.876042325723      0.597135016615      8.551401073892
   2093.077349503769      2.205917875891      1.654743081051     21.059399630858
   2093.100161279205      3.946899938691      3.232515483342     36.149909737202
   2093.122973054642      5.078492006430      4.679120347582     43.618917359751
   2093.145784830078      4.786593496581      5.918807840147     37.287593923107
   2093.168596605514      3.570865630064      8.663173902688     22.905866936571
   2093.191408380950      2.837473137375     15.064015700382     10.693931683512
   2093.214220156387      3.350506258869     24.395804940602      4.751351029947
   2093.237031931823      4.355302258827     31.233149029671      2.957157549459
   2093.259843707259      4.434170973632     29.409106352539      2.269702413491
```

In the strongest row the mean of xx, yy and zz is 17.8, so before any further broadening σ = 2093.1 eV × (17.8/200000) × 861 Å³/(ħc = 1973.3 eV Å) = 8.13 Mb, as 1 Å² is 100 Mb. The table's scale differs from the bands' by a constant, and on theirs that row is at 9.01 eV.

With the PAW file's arbitrary constant, the hole changes the energy by (-713.703) − (-783.617) = 69.914 eV, and the lowest empty level is at 5.505 eV. So on the scale with that constant, which isn't the photon's energy, the transitions begin at 75.419 eV. This site stands for P1.

A hole in Sb1's 1s shell, on a 2×2×2 mesh. The settings with the hole are below, and then the last cycles without it and with it.

```
ENCUT = 450
LREAL = Auto
NBANDS = 216
ISMEAR = 0
SIGMA = 0.03
NELECT = 410.0
METAGGA = R2SCAN
ICORELEVEL = 2
CLNT = 3
CLN = 1
CLL = 0
CLZ = 1

       N       E                     dE             d eps       ncg     rms          rms(c)
DAV:   6    -0.783766781197E+03   -0.25437E-03   -0.82944E-04  4984   0.892E-02    0.205E-01
DAV:   7    -0.783766784939E+03   -0.37414E-05   -0.14102E-04  2512   0.469E-02
   1 F= -.78376678E+03 E0= -.78376678E+03  d E =-.615482E-15
the core state eigenenergies are
  61-  1s -30412.2740  2s  -4647.5451  2p  -4177.8676  3s   -916.5395  3p   -762.2280
       3d   -526.8627  4s   -149.7292  4p   -101.9800

       N       E                     dE             d eps       ncg     rms          rms(c)
DAV:  12    -0.549381859195E+03   -0.28581E-04   -0.76457E-04  4816   0.832E-02    0.626E-02
DAV:  13    -0.549381862182E+03   -0.29863E-05   -0.74462E-05  2128   0.107E-01
   1 F= -.54938186E+03 E0= -.54938186E+03  d E =-.383252E-29
```

The transitions use 704 bands on a 3×3×3 mesh, and are amplified 4e+07 times. These are VASP's rows round the strongest, with the energy in eV on its own scale and ε₂ along xx, yy and zz, cut of the off-diagonal columns, which aren't used:

```
  30306.919314730047      2.198547515750      0.788941994356      0.190304367241
  30306.944197090750      4.180211828565      0.825001380636      0.380434874129
  30306.969079451450      8.009870166973      0.910219956468      0.896889061321
  30306.993961812150     13.981920553653      1.064555817632      2.095586485571
  30307.018844172853     22.118034420047      1.102389265539      4.349625659954
  30307.043726533553     31.300455518635      1.035090196844      7.443676916141
  30307.068608894257     35.846402915541      1.134094751104      9.865783339451
  30307.093491254956     30.637054997108      1.444236727454      9.952650790350
  30307.118373615660     19.437481222143      1.688981584858      7.835712399006
  30307.143255976360      9.508602344569      1.674735714032      4.966901831183
  30307.168138337063      3.637945934986      1.508465157094      2.652161126698
  30307.193020697763      1.039167698605      1.254499256488      1.330153270588
  30307.217903058463      0.207335689106      0.845225560081      0.659900043175
```

In the strongest row the mean of xx, yy and zz is 15.6, so before any further broadening σ = 30307.1 eV × (15.6/4e+07) × 861 Å³/(ħc = 1973.3 eV Å) = 0.516 Mb, as 1 Å² is 100 Mb. The table's scale differs from the bands' by a constant, and on theirs that row is at 8.64 eV.

With the PAW file's arbitrary constant, the hole changes the energy by (-549.382) − (-783.767) = 234.385 eV, and the lowest empty level is at 4.199 eV. So on the scale with that constant, which isn't the photon's energy, the transitions begin at 238.584 eV. This site stands for Sb1.

### The spectra

Each is the mean over directions and sites, broadened by a Gaussian of 0.7 eV and a Lorentzian of 0.4 eV. Energies are counted from where the reference's curve first reaches half its greatest height. Two crystals' maxima need not be the same features. So the reference's whole curve is moved, in steps of 0.01 eV up to 4 either way, and scaled, until it fits the other best by least squares, leaving out the last 4 eV. The misfit is the root mean square of what is left, as a share of the curve's own, and the shift is given only where that is under 15%. Transitions are kept up to 20 eV above the lowest empty level, or until bands run out, so an edge with weak low states ends soon after its main peak. A charged cell's images would raise a tightly bound final state by their energy and lower a free one by as much, so they aren't corrected for. The error bar is the largest of the difference between two crystals' image energies, the fit's own uncertainty, taken as half the range of shifts whose misfit is within a tenth of the best, and the spectra's step of 0.05 eV. In F2-1 these sites' edges stand in for their element's other sites: O2, O3, O9 and O12 (of 12 sites); P2 and P3 (of 3 sites).

#### O

The curves' zero, the half height of Mg2P2O7's, lies at -120.52 eV on the scale with the file's constant. The cross-sections are in Mb per atom.

| Energy (eV) | Mg2SbP3O12 (F1) | Mg2P2O7 | SbPO5 |
| --- | --- | --- | --- |
| -8.05 | 0.00158 | 0 | 0.00349 |
| -7.80 | 0.0018 | 0 | 0.00403 |
| -7.55 | 0.00205 | 0 | 0.00469 |
| -7.30 | 0.00237 | 0 | 0.00552 |
| -7.05 | 0.00335 | 0 | 0.00654 |
| -6.80 | 0.00403 | 0 | 0.00788 |
| -6.55 | 0.00498 | 0 | 0.00969 |
| -6.30 | 0.00606 | 0 | 0.0123 |
| -6.05 | 0.0077 | 0 | 0.0165 |
| -5.80 | 0.0103 | 0.00208 | 0.0244 |
| -5.55 | 0.0142 | 0.00295 | 0.042 |
| -5.30 | 0.0198 | 0.00399 | 0.0738 |
| -5.05 | 0.0302 | 0.00586 | 0.119 |
| -4.80 | 0.0525 | 0.00746 | 0.171 |
| -4.55 | 0.103 | 0.0093 | 0.236 |
| -4.30 | 0.191 | 0.0111 | 0.318 |
| -4.05 | 0.29 | 0.0131 | 0.38 |
| -3.80 | 0.329 | 0.0154 | 0.42 |
| -3.55 | 0.275 | 0.0181 | 0.452 |
| -3.30 | 0.183 | 0.0215 | 0.434 |
| -3.05 | 0.122 | 0.0258 | 0.358 |
| -2.80 | 0.104 | 0.0315 | 0.289 |
| -2.55 | 0.107 | 0.0396 | 0.25 |
| -2.30 | 0.114 | 0.0521 | 0.223 |
| -2.05 | 0.135 | 0.0746 | 0.203 |
| -1.80 | 0.205 | 0.119 | 0.192 |
| -1.55 | 0.336 | 0.202 | 0.19 |
| -1.30 | 0.461 | 0.339 | 0.195 |
| -1.05 | 0.506 | 0.506 | 0.21 |
| -0.80 | 0.517 | 0.62 | 0.248 |
| -0.55 | 0.601 | 0.636 | 0.347 |
| -0.30 | 0.808 | 0.673 | 0.56 |
| -0.05 | 1.08 | 0.863 | 0.87 |
| +0.20 | 1.27 | 1.18 | 1.09 |
| +0.45 | 1.29 | 1.52 | 1.05 |
| +0.70 | 1.22 | 1.76 | 0.932 |
| +0.95 | 1.19 | 1.8 | 1.03 |
| +1.20 | 1.22 | 1.68 | 1.38 |
| +1.45 | 1.3 | 1.48 | 1.77 |
| +1.70 | 1.36 | 1.29 | 1.96 |
| +1.95 | 1.38 | 1.16 | 1.87 |
| +2.20 | 1.36 | 1.06 | 1.64 |
| +2.45 | 1.31 | 1.01 | 1.41 |
| +2.70 | 1.21 | 1.01 | 1.24 |
| +2.95 | 1.08 | 1.02 | 1.13 |
| +3.20 | 0.956 | 1.02 | 1.03 |
| +3.45 | 0.851 | 0.977 | 0.943 |
| +3.70 | 0.78 | 0.927 | 0.858 |
| +3.95 | 0.748 | 0.891 | 0.777 |
| +4.20 | 0.748 | 0.866 | 0.716 |
| +4.45 | 0.771 | 0.841 | 0.685 |
| +4.70 | 0.802 | 0.821 | 0.673 |
| +4.95 | 0.818 | 0.809 | 0.668 |
| +5.20 | 0.808 | 0.799 | 0.658 |
| +5.45 | 0.779 | 0.784 | 0.638 |
| +5.70 | 0.751 | 0.768 | 0.608 |
| +5.95 | 0.735 | 0.751 | 0.579 |
| +6.20 | 0.719 | 0.731 | 0.567 |
| +6.45 | 0.693 | 0.707 | 0.569 |
| +6.70 | 0.665 | 0.68 | 0.569 |
| +6.95 | 0.642 | 0.649 | 0.548 |
| +7.20 | 0.624 | 0.612 | 0.507 |
| +7.45 | 0.606 | 0.574 | 0.454 |
| +7.70 | 0.589 | 0.546 | 0.396 |
| +7.95 | 0.573 | 0.524 | 0.348 |
| +8.20 | 0.552 | 0.5 | 0.321 |
| +8.45 | 0.521 | 0.469 | 0.318 |
| +8.70 | 0.489 | 0.444 | 0.325 |
| +8.95 | 0.463 | 0.44 | 0.33 |
| +9.20 | 0.441 | 0.458 | 0.326 |
| +9.45 | 0.417 | 0.488 | 0.32 |
| +9.70 | 0.398 | 0.513 | 0.319 |
| +9.95 | 0.389 | 0.521 | 0.33 |
| +10.20 | 0.384 | 0.512 | 0.354 |
| +10.45 | 0.377 | 0.497 | 0.382 |
| +10.70 | 0.366 | 0.478 | 0.399 |
| +10.95 | 0.357 | 0.46 | 0.404 |
| +11.20 | 0.354 | 0.443 | 0.403 |
| +11.45 | 0.359 | 0.427 | 0.404 |
| +11.70 | 0.367 | 0.412 | 0.408 |
| +11.95 | 0.369 | 0.396 | 0.408 |
| +12.20 | 0.368 | 0.383 | 0.399 |
| +12.45 | 0.368 | 0.375 | 0.388 |
| +12.70 | 0.372 | 0.371 | 0.388 |
| +12.95 | 0.383 | 0.367 | 0.409 |
| +13.20 | 0.394 | 0.36 | 0.451 |
| +13.45 | 0.401 | 0.349 | 0.494 |
| +13.70 | 0.408 | 0.338 | 0.516 |
| +13.95 | 0.418 | 0.331 |  |
| +14.20 | 0.425 | 0.33 |  |
| +14.45 | 0.419 | 0.336 |  |
| +14.70 |  | 0.347 |  |
| +14.95 |  | 0.362 |  |
| +15.20 |  | 0.378 |  |
| +15.45 |  | 0.391 |  |
| +15.70 |  | 0.398 |  |
| +15.95 |  | 0.399 |  |
| +16.20 |  | 0.399 |  |
| +16.45 |  | 0.401 |  |
| +16.70 |  | 0.405 |  |
| +16.95 |  | 0.413 |  |
| +17.20 |  | 0.425 |  |

#### Mg

The curves' zero, the half height of Mg2P2O7's, lies at -325.23 eV on the scale with the file's constant. The cross-sections are in Mb per atom.

| Energy (eV) | Mg2SbP3O12 (F1) | Mg2P2O7 |
| --- | --- | --- |
| -7.60 | 0 | 0 |
| -7.35 | 0 | 0 |
| -7.10 | 0 | 0 |
| -6.85 | 0 | 0 |
| -6.60 | 0 | 0 |
| -6.35 | 0 | 0 |
| -6.10 | 0 | 0 |
| -5.85 | 0 | 0.00048 |
| -5.60 | 0.000561 | 0.000638 |
| -5.35 | 0.000753 | 0.000804 |
| -5.10 | 0.000983 | 0.00105 |
| -4.85 | 0.00132 | 0.00132 |
| -4.60 | 0.00187 | 0.00174 |
| -4.35 | 0.00267 | 0.00223 |
| -4.10 | 0.00383 | 0.00278 |
| -3.85 | 0.00546 | 0.00337 |
| -3.60 | 0.00709 | 0.00405 |
| -3.35 | 0.00819 | 0.00492 |
| -3.10 | 0.00865 | 0.00612 |
| -2.85 | 0.00859 | 0.00801 |
| -2.60 | 0.00855 | 0.0116 |
| -2.35 | 0.0092 | 0.019 |
| -2.10 | 0.011 | 0.032 |
| -1.85 | 0.0146 | 0.046 |
| -1.60 | 0.021 | 0.0525 |
| -1.35 | 0.0301 | 0.051 |
| -1.10 | 0.0411 | 0.0517 |
| -0.85 | 0.0589 | 0.0679 |
| -0.60 | 0.0947 | 0.108 |
| -0.35 | 0.15 | 0.162 |
| -0.10 | 0.203 | 0.207 |
| +0.15 | 0.228 | 0.231 |
| +0.40 | 0.231 | 0.25 |
| +0.65 | 0.24 | 0.286 |
| +0.90 | 0.269 | 0.34 |
| +1.15 | 0.314 | 0.395 |
| +1.40 | 0.363 | 0.427 |
| +1.65 | 0.416 | 0.419 |
| +1.90 | 0.478 | 0.377 |
| +2.15 | 0.525 | 0.327 |
| +2.40 | 0.533 | 0.292 |
| +2.65 | 0.509 | 0.275 |
| +2.90 | 0.471 | 0.268 |
| +3.15 | 0.43 | 0.266 |
| +3.40 | 0.392 | 0.266 |
| +3.65 | 0.365 | 0.269 |
| +3.90 | 0.349 | 0.28 |
| +4.15 | 0.34 | 0.302 |
| +4.40 | 0.336 | 0.328 |
| +4.65 | 0.338 | 0.35 |
| +4.90 | 0.344 | 0.36 |
| +5.15 | 0.35 | 0.362 |
| +5.40 | 0.352 | 0.36 |
| +5.65 | 0.346 | 0.363 |
| +5.90 | 0.325 | 0.375 |
| +6.15 | 0.289 | 0.391 |
| +6.40 | 0.252 | 0.401 |
| +6.65 | 0.223 | 0.398 |
| +6.90 | 0.205 | 0.377 |
| +7.15 | 0.199 | 0.345 |
| +7.40 | 0.196 | 0.311 |
| +7.65 | 0.189 | 0.281 |
| +7.90 | 0.177 | 0.261 |
| +8.15 | 0.165 | 0.253 |
| +8.40 | 0.156 | 0.253 |
| +8.65 | 0.154 | 0.257 |
| +8.90 | 0.155 | 0.258 |
| +9.15 | 0.158 | 0.253 |
| +9.40 | 0.158 | 0.239 |
| +9.65 | 0.155 | 0.222 |
| +9.90 | 0.153 | 0.207 |
| +10.15 | 0.155 | 0.195 |
| +10.40 | 0.163 | 0.187 |
| +10.65 | 0.176 | 0.182 |
| +10.90 | 0.197 | 0.18 |
| +11.15 | 0.227 | 0.18 |
| +11.40 | 0.266 | 0.179 |
| +11.65 | 0.307 | 0.179 |
| +11.90 | 0.342 | 0.177 |
| +12.15 | 0.356 | 0.175 |
| +12.40 | 0.342 | 0.172 |
| +12.65 | 0.306 | 0.169 |
| +12.90 | 0.268 | 0.166 |
| +13.15 | 0.235 | 0.164 |
| +13.40 | 0.207 | 0.163 |
| +13.65 | 0.183 | 0.162 |
| +13.90 | 0.163 | 0.16 |
| +14.15 | 0.147 | 0.156 |
| +14.40 |  | 0.152 |
| +14.65 |  | 0.148 |
| +14.90 |  | 0.147 |
| +15.15 |  | 0.148 |
| +15.40 |  | 0.148 |
| +15.65 |  | 0.146 |
| +15.90 |  | 0.145 |
| +16.15 |  | 0.145 |
| +16.40 |  | 0.146 |
| +16.65 |  | 0.15 |
| +16.90 |  | 0.155 |

#### P

The curves' zero, the half height of Mg2P2O7's, lies at 77.03 eV on the scale with the file's constant. The cross-sections are in Mb per atom.

| Energy (eV) | Mg2SbP3O12 (F1) | Mg2P2O7 | SbPO5 |
| --- | --- | --- | --- |
| -5.40 | 0.00234 | 0.00199 | 0 |
| -5.15 | 0.00371 | 0.00284 | 0 |
| -4.90 | 0.00482 | 0.00327 | 0.00217 |
| -4.65 | 0.00639 | 0.00365 | 0.00261 |
| -4.40 | 0.00774 | 0.00547 | 0.00362 |
| -4.15 | 0.0101 | 0.00784 | 0.00448 |
| -3.90 | 0.0121 | 0.00934 | 0.0071 |
| -3.65 | 0.0146 | 0.0106 | 0.00946 |
| -3.40 | 0.0183 | 0.012 | 0.0112 |
| -3.15 | 0.0251 | 0.0137 | 0.0129 |
| -2.90 | 0.0386 | 0.0157 | 0.0151 |
| -2.65 | 0.0632 | 0.0182 | 0.0181 |
| -2.40 | 0.0994 | 0.0213 | 0.0224 |
| -2.15 | 0.142 | 0.0255 | 0.0295 |
| -1.90 | 0.176 | 0.0311 | 0.0426 |
| -1.65 | 0.175 | 0.039 | 0.0684 |
| -1.40 | 0.145 | 0.0509 | 0.117 |
| -1.15 | 0.122 | 0.0711 | 0.196 |
| -0.90 | 0.129 | 0.111 | 0.287 |
| -0.65 | 0.174 | 0.201 | 0.343 |
| -0.40 | 0.264 | 0.394 | 0.342 |
| -0.15 | 0.416 | 0.697 | 0.313 |
| +0.10 | 0.677 | 0.978 | 0.304 |
| +0.35 | 1.04 | 1.08 | 0.338 |
| +0.60 | 1.34 | 1 | 0.416 |
| +0.85 | 1.43 | 0.938 | 0.545 |
| +1.10 | 1.39 | 1.11 | 0.76 |
| +1.35 | 1.34 | 1.51 | 1.1 |
| +1.60 | 1.23 | 1.73 | 1.52 |
| +1.85 | 0.977 | 1.47 | 1.84 |
| +2.10 | 0.647 | 0.925 | 1.76 |
| +2.35 | 0.4 | 0.483 | 1.27 |
| +2.60 | 0.284 | 0.255 | 0.709 |
| +2.85 | 0.236 | 0.158 | 0.356 |
| +3.10 | 0.204 | 0.115 | 0.203 |
| +3.35 | 0.176 | 0.0933 | 0.153 |
| +3.60 | 0.154 | 0.0818 | 0.142 |
| +3.85 | 0.139 | 0.0774 | 0.142 |
| +4.10 | 0.129 | 0.0793 | 0.143 |
| +4.35 | 0.122 | 0.088 | 0.145 |
| +4.60 | 0.117 | 0.101 | 0.151 |
| +4.85 | 0.117 | 0.112 | 0.158 |
| +5.10 | 0.121 | 0.119 | 0.16 |
| +5.35 | 0.128 | 0.122 | 0.154 |
| +5.60 | 0.136 | 0.121 | 0.142 |
| +5.85 | 0.143 | 0.122 | 0.129 |
| +6.10 | 0.146 | 0.126 | 0.12 |
| +6.35 | 0.144 | 0.136 | 0.116 |
| +6.60 | 0.141 | 0.146 | 0.116 |
| +6.85 | 0.142 | 0.154 | 0.117 |
| +7.10 | 0.146 | 0.156 | 0.119 |
| +7.35 | 0.146 | 0.156 | 0.126 |
| +7.60 | 0.141 | 0.159 | 0.141 |
| +7.85 | 0.135 | 0.162 | 0.161 |
| +8.10 | 0.134 | 0.164 | 0.177 |
| +8.35 | 0.136 | 0.164 | 0.186 |
| +8.60 | 0.142 | 0.168 | 0.183 |
| +8.85 | 0.152 | 0.178 | 0.175 |
| +9.10 | 0.165 | 0.19 | 0.167 |
| +9.35 | 0.179 | 0.199 | 0.163 |
| +9.60 | 0.191 | 0.203 | 0.162 |
| +9.85 | 0.2 | 0.202 | 0.166 |
| +10.10 | 0.201 | 0.196 | 0.179 |
| +10.35 | 0.199 | 0.188 | 0.197 |
| +10.60 | 0.199 | 0.183 | 0.211 |
| +10.85 | 0.203 | 0.182 | 0.217 |
| +11.10 | 0.21 | 0.185 | 0.222 |
| +11.35 | 0.221 | 0.192 | 0.237 |
| +11.60 | 0.243 | 0.201 | 0.256 |
| +11.85 | 0.273 | 0.211 | 0.266 |
| +12.10 | 0.289 | 0.222 | 0.264 |
| +12.35 | 0.275 | 0.231 | 0.257 |
| +12.60 | 0.242 | 0.236 | 0.251 |
| +12.85 | 0.208 | 0.235 | 0.244 |
| +13.10 | 0.186 | 0.228 | 0.233 |
| +13.35 | 0.175 | 0.218 | 0.218 |
| +13.60 | 0.17 | 0.21 | 0.2 |
| +13.85 | 0.169 | 0.204 | 0.183 |
| +14.10 | 0.17 | 0.196 | 0.168 |
| +14.35 | 0.174 | 0.185 | 0.162 |
| +14.60 | 0.181 | 0.172 | 0.164 |
| +14.85 | 0.186 | 0.161 | 0.171 |
| +15.10 | 0.189 | 0.155 | 0.175 |
| +15.35 | 0.19 | 0.153 | 0.173 |
| +15.60 | 0.186 | 0.155 | 0.169 |
| +15.85 | 0.177 | 0.158 | 0.167 |
| +16.10 | 0.167 | 0.165 | 0.171 |
| +16.35 | 0.162 | 0.178 | 0.178 |
| +16.60 |  | 0.196 | 0.181 |
| +16.85 |  | 0.215 | 0.182 |
| +17.10 |  | 0.231 | 0.184 |
| +17.35 |  | 0.242 |  |
| +17.60 |  | 0.245 |  |
| +17.85 |  | 0.243 |  |
| +18.10 |  | 0.24 |  |
| +18.35 |  | 0.235 |  |
| +18.60 |  | 0.228 |  |
| +18.85 |  | 0.223 |  |

#### Sb

The curves' zero, the half height of SbPO5's, lies at 242.61 eV on the scale with the file's constant. The cross-sections are in Mb per atom.

| Energy (eV) | Mg2SbP3O12 (F1) | SbPO5 |
| --- | --- | --- |
| -7.05 | 0 | 0 |
| -6.80 | 0 | 0 |
| -6.55 | 0 | 0 |
| -6.30 | 0 | 0 |
| -6.05 | 0 | 0 |
| -5.80 | 0 | 0 |
| -5.55 | 0.000126 | 0.000119 |
| -5.30 | 0.000238 | 0.000206 |
| -5.05 | 0.000287 | 0.000298 |
| -4.80 | 0.000412 | 0.000349 |
| -4.55 | 0.000486 | 0.000394 |
| -4.30 | 0.000553 | 0.000442 |
| -4.05 | 0.00062 | 0.00053 |
| -3.80 | 0.000692 | 0.000633 |
| -3.55 | 0.000777 | 0.000742 |
| -3.30 | 0.000884 | 0.000876 |
| -3.05 | 0.00102 | 0.00106 |
| -2.80 | 0.0012 | 0.00133 |
| -2.55 | 0.00142 | 0.00182 |
| -2.30 | 0.00173 | 0.00275 |
| -2.05 | 0.00218 | 0.00431 |
| -1.80 | 0.00285 | 0.0062 |
| -1.55 | 0.00378 | 0.00766 |
| -1.30 | 0.00505 | 0.00842 |
| -1.05 | 0.00714 | 0.00916 |
| -0.80 | 0.0117 | 0.0109 |
| -0.55 | 0.0226 | 0.0152 |
| -0.30 | 0.0446 | 0.0253 |
| -0.05 | 0.0747 | 0.0465 |
| +0.20 | 0.0984 | 0.0771 |
| +0.45 | 0.106 | 0.1 |
| +0.70 | 0.102 | 0.0958 |
| +0.95 | 0.0914 | 0.0691 |
| +1.20 | 0.0715 | 0.0429 |
| +1.45 | 0.0451 | 0.033 |
| +1.70 | 0.0238 | 0.0366 |
| +1.95 | 0.013 | 0.0403 |
| +2.20 | 0.00916 | 0.035 |
| +2.45 | 0.0085 | 0.0252 |
| +2.70 | 0.00874 | 0.0178 |
| +2.95 | 0.00856 | 0.0141 |
| +3.20 | 0.00774 | 0.0121 |
| +3.45 | 0.00687 | 0.0112 |
| +3.70 | 0.00637 | 0.0112 |
| +3.95 | 0.00632 | 0.0119 |
| +4.20 | 0.00668 | 0.0124 |
| +4.45 | 0.00728 | 0.0126 |
| +4.70 | 0.00793 | 0.0125 |
| +4.95 | 0.00861 | 0.0124 |
| +5.20 | 0.00938 | 0.0124 |
| +5.45 | 0.0101 | 0.0122 |
| +5.70 | 0.0105 | 0.0118 |
| +5.95 | 0.0105 | 0.0112 |
| +6.20 | 0.0099 | 0.0106 |
| +6.45 | 0.00923 | 0.00994 |
| +6.70 | 0.00854 | 0.00927 |
| +6.95 | 0.00803 | 0.00852 |
| +7.20 | 0.0075 | 0.00777 |
| +7.45 | 0.00688 | 0.00709 |
| +7.70 | 0.00604 | 0.00649 |
| +7.95 | 0.00522 | 0.00598 |
| +8.20 | 0.00456 | 0.00567 |
| +8.45 | 0.00402 | 0.00563 |
| +8.70 | 0.00363 | 0.0058 |
| +8.95 | 0.00346 | 0.00613 |
| +9.20 | 0.00367 | 0.00668 |
| +9.45 | 0.00438 | 0.00741 |
| +9.70 | 0.00548 | 0.0081 |
| +9.95 | 0.00662 | 0.00848 |
| +10.20 | 0.00754 | 0.00857 |
| +10.45 | 0.00816 | 0.00862 |
| +10.70 | 0.00853 | 0.00868 |
| +10.95 | 0.00867 | 0.00868 |
| +11.20 | 0.00857 | 0.00862 |
| +11.45 | 0.00841 | 0.00859 |
| +11.70 | 0.00854 | 0.00862 |
| +11.95 | 0.00924 | 0.00873 |
| +12.20 | 0.0106 | 0.00881 |
| +12.45 | 0.0125 | 0.00873 |
| +12.70 | 0.0144 | 0.00835 |
| +12.95 | 0.0154 | 0.00772 |
| +13.20 | 0.0156 | 0.00713 |
| +13.45 | 0.015 | 0.00674 |
| +13.70 | 0.014 | 0.00653 |
| +13.95 | 0.0128 | 0.00654 |
| +14.20 | 0.0116 | 0.00682 |
| +14.45 | 0.0105 | 0.00714 |
| +14.70 | 0.00923 | 0.00723 |

| Element | Phase | Reference | Up to five most prominent maxima, in eV (height in Mb) | Misfit to the reference (%) | Shift that aligns them (eV) |
| --- | --- | --- | --- | --- | --- |
| O | Mg2SbP3O12 (F1) | Mg2P2O7 | -3.8 (0.329), +0.4 (1.3), +1.9 (1.38), +5.0 (0.818) | 20.9 | shapes differ |
| O | Mg2P2O7 | Mg2P2O7 | +0.9 (1.81), +9.9 (0.521) | the reference |  |
| O | SbPO5 | Mg2P2O7 | -3.5 (0.454), +0.3 (1.1), +1.8 (1.96) | 27.2 | shapes differ |
| Mg | Mg2SbP3O12 (F1) | Mg2P2O7 | +2.3 (0.535), +5.4 (0.352), +12.1 (0.356) | 35.2 | shapes differ |
| Mg | Mg2P2O7 | Mg2P2O7 | +1.5 (0.429), +6.5 (0.402) | the reference |  |
| P | Mg2SbP3O12 (F1) | Mg2P2O7 | -1.8 (0.18), +0.8 (1.43), +12.1 (0.289) | 28.1 | shapes differ |
| P | Mg2P2O7 | Mg2P2O7 | +0.4 (1.08), +1.6 (1.73), +12.7 (0.236) | the reference |  |
| P | SbPO5 | Mg2P2O7 | +2.0 (1.87), +11.9 (0.266) | 29.0 | shapes differ |
| Sb | Mg2SbP3O12 (F1) | SbPO5 | +0.4 (0.106), +5.8 (0.0106), +13.1 (0.0156) | 28.9 | shapes differ |
| Sb | SbPO5 | SbPO5 | +0.5 (0.102), +1.9 (0.0403) | the reference |  |

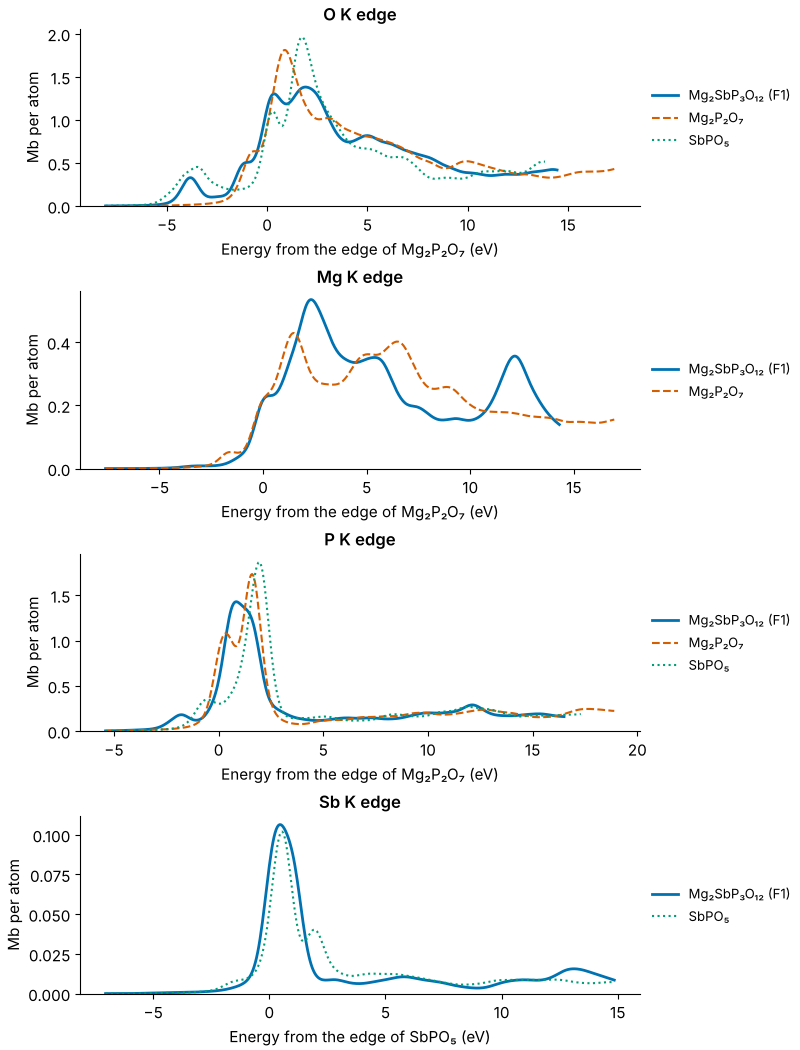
The K edges of a powder of Mg2SbP3O12 (F1) and of its competing phases, with a whole core hole, in r²SCAN. Lines are broadened by a Gaussian of 0.7 eV and a Lorentzian of 0.4 eV. The hole's lifetime isn't included, and would blur a heavy element's edge much more.

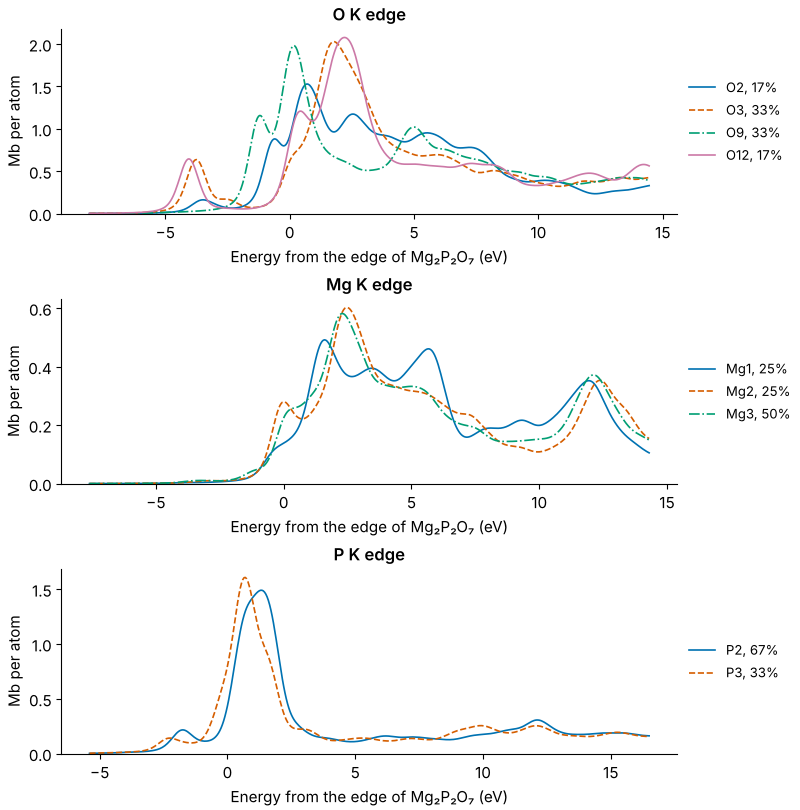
The K edges of single sites of Mg2SbP3O12 (F2-1), each with the share of the element's atoms that it stands for.


Each is the whole time from the start to the converged result. Like runs can differ several times over from one machine to another.

```
```

## Surface energies, cleavage and equilibrium shape of Mg₂SbP₃O₁₂, polymorph F1

### Set-up

The slabs are cut from polymorph F1, in its state F2-1, as DFT relaxed it. Miller indices refer to the conventional P-1 cell with a = 7.808, b = 7.909 and c = 8.304 Å, α = 114.5°, β = 90.9° and γ = 118.5°.

A face's energy γ is what it costs to make a unit of its area, found from a slab with two faces: γ = (E_slab − N e_crystal)/2A, where the slab has N atoms and A is the area of one side. It sets which faces a crystal shows, where it cleaves, and how much small particles or thin films pay for their surface.

The many faces and cuts are ranked first in PET-MAD, an open machine-learned potential trained on r²SCAN, with the D3 dispersion correction added. The faces tried are the lattice's densest planes and those whose planes of atoms lie furthest apart. Each is cut between every two planes of atoms, through a plane whose atoms can be shared between the two sides, and along the path that breaks the weakest bonds, which needn't be flat. Every slab has the crystal's own composition. The lowest cuts are relaxed with their middle held, first in their own symmetry and then after a random shake of 0.1 Å.

### The ranking in PET-MAD

| Face | Spacing of lattice planes (Å) | Widest empty space between planes of atoms (Å) | Faces of its kind, with their opposites |
| --- | --- | --- | --- |
| (001) | 7.28 | 0.48 | 2 |
| (100) | 6.61 | 0.31 | 2 |
| (1 −1 0) | 6.54 | 0.29 | 2 |
| (0 1 −1) | 6.44 | 1.22 | 2 |
| (010) | 6.09 | 0.79 | 2 |
| (1 0 −1) | 5.71 | 0.43 | 2 |
| (1 −1 1) | 5.62 | 0.25 | 2 |
| (−1 1 1) | 4.35 | 1.25 | 2 |
| (101) | 4.35 | 1.24 | 2 |
| (0 1 −2) | 4.12 | 0.28 | 2 |
| (012) | 2.62 | 1.16 | 2 |
| (4 −5 0) | 1.40 | 1.01 | 2 |

(4 −5 0) gave no usable slab, being too large or rejected as below.

For the cuts that were relaxed the program returned the following, with energies in J/m². Each relaxation has at most 90 steps, and a shake is kept only if it gains over 0.02 J/m² and 4%. A result is rejected if an atom moves over 3 Å, atoms come too close, the slab swells by 2.4 Å or its surface energy falls below −0.03 J/m², which may also drop a real reconstruction. Broken bonds are counted for one surface cell, whose area is given. A bond's cutoff is put in the widest gap among that pair's distances in the crystal, between 1.15 and 1.4 times the shortest, which gives 2.51 Å for Mg–O, 1.89 Å for P–O and 2.48 Å for Sb–O.

| Face | Atoms | Area (Å²) | Like sides | Broken bonds | Largest move (Å) | As cut | Relaxed | Shaken |
| --- | --- | --- | --- | --- | --- | --- | --- | --- |
| (0 1 −1) | 144 | 122.8 | yes | 18 Mg–O | 1.21 | 1.672 | 1.039 | 1.039 |
| (0 1 −2) | 108 | 96.0 | yes | 4 Sb–O, 8 Mg–O | 1.49 | 1.603 | 1.087 | 1.087 |
| (0 1 −1) | 72 | 61.4 | no | 9 Mg–O | 1.27 | 1.791 | 1.201 | 1.201 |
| (0 1 −2) | 108 | 96.0 | no | 8 Mg–O, 4 Sb–O | 1.13 | 1.674 | 1.240 | 1.240 |
| (1 0 −1) | 72 | 69.2 | yes | 2 P–O, 2 Sb–O, 4 Mg–O | 0.87 | 2.062 | 1.277 | 1.276 |
| (010) | 72 | 64.8 | yes | 4 Mg–O, 2 P–O, 2 Sb–O | 1.89 | 2.345 | 1.372 | 1.372 |
| (1 −1 1) | 72 | 70.3 | no | 4 Mg–O, 2 P–O, 2 Sb–O | 1.08 | 2.094 | 1.406 | 1.406 |
| (010) | 72 | 64.8 | yes | 6 Mg–O, 4 Sb–O | 0.87 | 2.215 | 1.438 | 1.438 |
| (001) | 144 | 108.5 | yes | 6 Mg–O, 4 P–O, 4 Sb–O | 2.28 | 2.949 | 1.585 | 1.440 |
| (100) | 72 | 59.8 | no | 7 Mg–O, 2 Sb–O | 1.08 | 2.217 | 1.451 | 1.451 |
| (1 −1 1) | 72 | 70.3 | no | 8 Mg–O, 2 Sb–O | 1.74 | 2.349 | 1.452 | 1.452 |
| (010) | 72 | 64.8 | no | 6 Mg–O, 4 Sb–O | 1.75 | 2.183 | 1.457 | 1.457 |
| (1 0 −1) | 72 | 69.2 | yes | 4 Sb–O, 6 Mg–O | 0.87 | 1.961 | 1.459 | 1.459 |
| (001) | 72 | 54.2 | no | 7 Mg–O, 2 Sb–O | 1.12 | 2.456 | 1.496 | 1.496 |
| (1 −1 0) | 144 | 120.8 | yes | 10 Mg–O, 4 P–O | 1.44 | 2.436 | 1.600 | 1.518 |
| (1 −1 1) | 72 | 70.3 | no | 3 Sb–O, 4 Mg–O, 2 P–O | 2.23 | 2.489 | 1.528 | 1.528 |
| (1 0 −1) | 72 | 69.2 | no | 5 Mg–O, 2 P–O, 2 Sb–O | 2.21 | 2.461 | 1.548 | 1.548 |
| (100) | 144 | 119.5 | yes | 14 Mg–O, 4 P–O | 2.21 | 2.959 | 1.569 | 1.569 |
| (−1 1 1) | 108 | 90.8 | no | 12 Mg–O, 6 Sb–O | 1.49 | 2.782 | 1.598 | 1.589 |
| (001) | 72 | 54.2 | no | 5 Mg–O, 4 Sb–O | 1.17 | 2.361 | 1.615 | 1.615 |
| (001) | 72 | 54.2 | no | 2 Sb–O, 7 Mg–O | 1.69 | 2.636 | 1.625 | 1.625 |
| (1 −1 0) | 72 | 60.4 | no | 2 Sb–O, 7 Mg–O | 1.75 | 2.486 | 1.631 | 1.631 |
| (101) | 108 | 90.8 | no | 12 Mg–O, 6 Sb–O | 1.45 | 2.767 | 1.645 | 1.591 |
| (100) | 144 | 119.5 | yes | 6 Mg–O, 4 Sb–O, 4 P–O | 1.03 | 2.727 | 1.660 | 1.660 |
| (001) | 144 | 108.5 | yes | 10 Mg–O, 4 P–O | 0.96 | 2.666 | 1.691 | 1.691 |
| (001) | 144 | 108.5 | no | 9 Mg–O, 5 P–O | 1.96 | 2.879 | 1.696 | 1.694 |
| (1 0 −1) | 72 | 69.2 | yes | 2 P–O, 4 Mg–O, 4 Sb–O | 1.39 | 3.220 | 1.701 (cut to 40 steps, as more were rejected) | rejected |
| (100) | 72 | 59.8 | no | 4 Mg–O, 2 P–O, 1 Sb–O | 2.82 | 2.802 | 1.713 | 1.692 |
| (1 −1 1) | 72 | 70.3 | no | 2 P–O, 6 Mg–O, 1 Sb–O | 1.91 | 2.607 | 1.725 | rejected |
| (1 0 −1) | 72 | 69.2 | no | 2 P–O, 6 Mg–O, 2 Sb–O | 1.45 | 2.606 | 1.729 (cut to 40 steps, as more were rejected) | rejected |
| (1 −1 0) | 72 | 60.4 | no | 5 Mg–O, 2 P–O | 1.71 | 2.472 | 1.757 | 1.757 |
| (010) | 72 | 64.8 | no | 3 P–O, 4 Mg–O, 1 Sb–O | 1.40 | 2.422 | 1.771 | 1.771 |
| (010) | 72 | 64.8 | no | 1 P–O, 4 Mg–O, 4 Sb–O | 1.03 | 2.426 | 1.776 | 1.776 |
| (0 1 −1) | 144 | 122.8 | yes | 12 Sb–O, 6 Mg–O | 0.86 | 2.292 | 1.782 | 1.781 |
| (1 −1 1) | 72 | 70.3 | no | 6 Mg–O, 4 Sb–O | 1.00 | 2.365 | 1.829 | 1.829 |
| (−1 1 1) | 108 | 90.8 | yes | 4 Sb–O, 8 Mg–O | 0.38 | 2.305 | 1.847 | 1.847 |
| (101) | 108 | 90.8 | yes | 4 Sb–O, 8 Mg–O | 0.41 | 2.307 | 1.852 | 1.852 |
| (100) | 72 | 59.8 | no | 3 Mg–O, 2 Sb–O, 2 P–O | 0.86 | 2.745 | 1.860 | 1.860 |
| (012) | 144 | 150.8 | yes | 4 Sb–O, 12 Mg–O, 4 P–O | 0.46 | 2.701 | 1.862 | 1.862 |
| (012) | 144 | 150.8 | no | 6 Sb–O, 14 Mg–O, 2 P–O | 1.16 | 2.568 | 1.885 | 1.884 |
| (012) | 144 | 150.8 | yes | 16 Mg–O, 8 Sb–O | 0.53 | 2.482 | 1.896 | 1.877 |
| (001) | 72 | 54.2 | no | 5 Mg–O, 2 P–O | 0.95 | 2.687 | 1.900 | 1.900 |
| (100) | 72 | 59.8 | no | 7 Mg–O, 4 Sb–O | 1.24 | 2.549 | 1.997 | 1.997 |
| (0 1 −2) | 108 | 96.0 | yes | 6 Mg–O, 6 P–O, 2 Sb–O | 2.76 | 3.935 | 2.139 | 2.139 |
| (1 −1 1) | 72 | 70.3 | yes | 2 P–O, 4 Sb–O, 4 Mg–O | 0.73 | 3.235 | 2.157 (cut to 15 steps, as more were rejected) | rejected |
| (1 −1 0) | 144 | 120.8 | yes | 6 Mg–O, 8 Sb–O, 4 P–O | 1.63 | 3.781 | 2.243 | 2.173 |
| (101) | 108 | 90.8 | yes | 6 P–O | 0.52 | 3.240 | 2.366 | 2.366 |
| (−1 1 1) | 108 | 90.8 | yes | 6 P–O | 0.50 | 3.241 | 2.377 | 2.377 |
| (010) | 72 | 64.8 | yes | 4 P–O, 2 Mg–O, 2 Sb–O | 1.60 | 3.342 | 2.460 | 2.460 |

A face's best cut is its lowest, though a tie within 5% goes to one with like sides, and then to the one with fewest atoms.

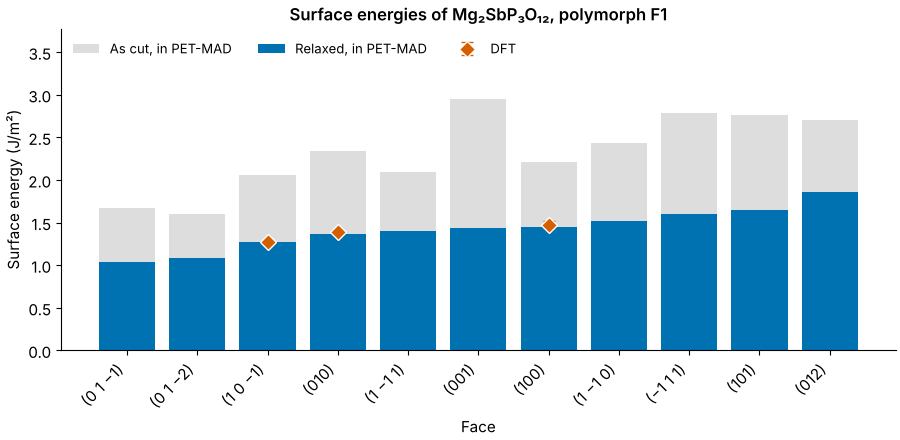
The energy of each face's best cut, before and after relaxing in PET-MAD, and in DFT for the faces that were run there, with their numerical errors where those are larger than the markers.

### The equilibrium shape

By Wulff's construction, the shape of least surface energy for its volume has each face at a distance from the centre in proportion to its γ. A face whose plane lies outside the others' doesn't appear. Where a slab's sides differ, both get their mean energy.

| Face | γ (J/m²) | Share of the area |
| --- | --- | --- |
| (0 1 −1) | 1.039 | 19% |
| (0 1 −2) | 1.087 | 14% |
| (1 0 −1) | 1.277 | 13% |
| (010) | 1.372 | 13% |
| (1 −1 1) | 1.406 | 9% |
| (001) | 1.440 | 6% |
| (100) | 1.451 | 11% |
| (1 −1 0) | 1.518 | 9% |
| (−1 1 1) | 1.598 | 3% |
| (101) | 1.645 | 2% |
| (012) | 1.862 | none |

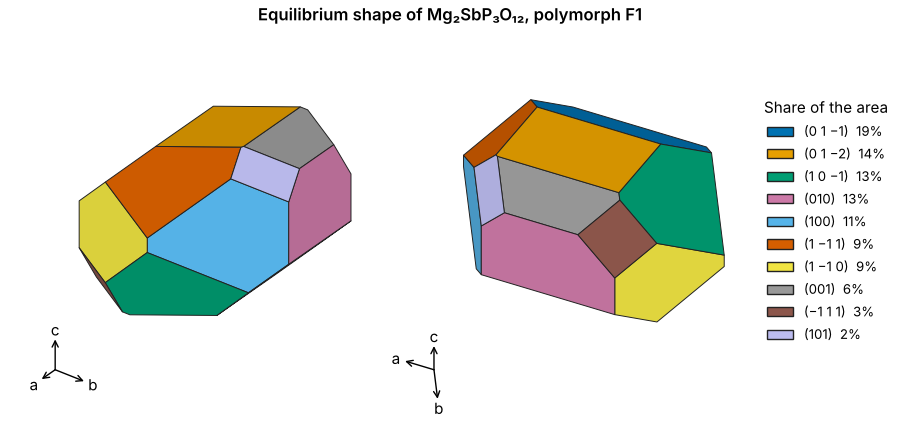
The equilibrium shape by Wulff's construction from PET-MAD's surface energies, seen from two directions. Faces that symmetry makes equal share a colour with their opposites, and the arrows are the cell's edges. It lacks (4 −5 0), which gave no usable slab.

The mean over the area is Σ share × γ = 1.301 J/m², and the faces' spread about it is 14% of that. With the distances in units of γ, the shape has an area of 27.93 and a volume of 12.11, so its shape factor A/V^(2/3) is 5.30, against (36π)^(1/3) = 4.84 for a sphere. The crystal has 10.97 Å³ an atom, so a particle whose volume is that of a cube of side L has a surface energy per atom of 81.20 meV/Å² × 5.30 × 10.97 Å³/L, which is 94 meV for 5 nm, 24 meV for 20 nm and 5 meV for 100 nm.

### Slabs in DFT

The faces (1 0 −1), (010) and (100) are calculated in r²SCAN+rVV10, in VASP with a 600 eV cutoff. Each run starts from PET-MAD's slab. After each DFT point, the next geometry is the least of PET-MAD's energy with its slope corrected to DFT's forces, within 0.2 Å.

#### The (1 0 −1) face

The slab has 72 atoms in 2 repeats of the crystal, and as cut is 12.0 Å thick between its outermost atoms, with 14.3 Å of vacuum. Its surface cell is 7.909 by 8.775 Å at 85.2°, with an area of 69.16 Å², and its k-mesh is 3×2×1. The cut breaks 2 P–O bonds, 2 Sb–O bonds and 4 Mg–O bonds in each surface cell. For speed the projectors are applied in real space, here and in the crystal's run. A symmetry turns one side into the other, so the slab has no dipole. The 30 atoms nearest the middle are held.

The crystal itself is calculated first, in a cell with the same surface vectors and a 3×2×3 mesh, so that errors of the mesh cancel. VASP printed:

```
  FREE ENERGIE OF THE ION-ELECTRON SYSTEM (eV)
  ---------------------------------------------------
  free  energy   TOTEN  =      -346.80784738 eV

  energy  without entropy=     -346.80784738  energy(sigma->0) =     -346.80784738

 POSITION                                       TOTAL-FORCE (eV/Angst)
 -----------------------------------------------------------------------------------
      1.62827      7.32499      0.71425         0.008868     -0.011844      0.002965
      6.00089      4.80419      5.40630         0.012781      0.006321     -0.001540
      7.66337      9.32547      3.50505         0.024262      0.019555     -0.004268
      8.30094      4.98650      4.40042        -0.005690      0.002575     -0.005130
      2.85767      2.99905      2.05436         0.000655     -0.003122     -0.004107
      4.14828      7.44034      3.05985        -0.028930     -0.029668      0.012748
      5.15988      3.21440      1.12168        -0.024262     -0.019555      0.004268
      6.01934      5.54166      0.21370        -0.013499      0.019802     -0.013400
      7.78905      2.81962      2.58136         0.005819     -0.029928      0.017197
      8.67496      5.09953      1.56688         0.028930      0.029668     -0.012748
      7.16250      0.94581      1.03882         0.000934     -0.004525     -0.002218
      3.07481      5.26830      0.63114        -0.013354     -0.006730      0.006563
      9.74844      7.27156      3.99559         0.013354      0.006730     -0.006563
      4.92457      2.85011      3.58791        -0.000934      0.004525      0.002218
      5.20976      9.26907      4.84042         0.005030      0.015627      0.035265
      5.03420      9.72025      2.04536        -0.005819      0.029928     -0.017197
      6.80391      6.99820      4.41303         0.013499     -0.019802      0.013400
      6.59956      7.43452      1.69851        -0.000010     -0.012098     -0.033206
      6.22369      5.10535      2.92822         0.000010      0.012098      0.033206
      9.96558      9.54082      2.57237        -0.000655      0.003122      0.004107
      4.52231      7.55336      0.22631         0.005690     -0.002575      0.005130
     11.79134      7.06671      5.49863        -0.005030     -0.015627     -0.035265
     11.00020     11.53159      4.93275        -0.012781     -0.006321      0.001540
      3.28575      5.21488      3.91248        -0.008868      0.011844     -0.002965
      4.17784      3.79592      5.16953        -0.000000     -0.000000      0.000000
      8.50055      8.16789      5.16953        -0.000000     -0.000000      0.000000
      9.61818      3.96709      3.34843         0.008152     -0.003848      0.010437
      3.20507      8.57278      1.27830        -0.008152      0.003848     -0.010437
      1.70843      5.82925      0.49729         0.004448      0.004229      0.002342
      5.94609      7.14508      0.30428        -0.002003      0.001772     -0.004894
      8.56535      9.97409      2.33396         0.007737      0.004052      0.010271
      4.25790      2.56577      2.29277        -0.007737     -0.004052     -0.010271
      6.87716      5.39479      4.32245         0.002003     -0.001772      0.004894
     11.11481      6.71062      4.12944        -0.004448     -0.004229     -0.002342
      6.91957      4.15817      1.37681        -0.006586      0.001909     -0.001658
      5.90367      8.38170      3.24992         0.006586     -0.001909      0.001658
 -----------------------------------------------------------------------------------
    total drift:                                0.000044     -0.000748      0.000617
```

Its 36 atoms have −346.8078 eV, or −9.63355 eV each, and its largest force is 0.043 eV/Å. Those leftover forces are taken off the slab's, and the work that they do is added back to its energy, so that only the face moves the atoms.

The slab's point 1:

```
       N       E                     dE             d eps       ncg     rms          rms(c)
DAV:   1    -0.683132370988E+03   -0.68313E+03   -0.14651E+01  4440   0.279E+01    0.540E+00
DAV:   2    -0.682888192521E+03    0.24418E+00   -0.22276E+00  4616   0.955E+00    0.433E+00
DAV:   3    -0.682694629145E+03    0.19356E+00   -0.50423E-01  4672   0.648E+00    0.324E+00
DAV:   4    -0.682663994456E+03    0.30635E-01   -0.14917E-01  4672   0.263E+00    0.247E+00
DAV:   5    -0.682652132689E+03    0.11862E-01   -0.16689E-01  4656   0.505E+00    0.743E-01
DAV:   6    -0.682642481508E+03    0.96512E-02   -0.59753E-02  4584   0.240E+00    0.654E-01
DAV:   7    -0.682641164549E+03    0.13170E-02   -0.70860E-03  4640   0.379E-01    0.397E-01
DAV:   8    -0.682641027358E+03    0.13719E-03   -0.99721E-04  4192   0.228E-01    0.360E-01
DAV:   9    -0.682640407727E+03    0.61963E-03   -0.11083E-03  3504   0.371E-01    0.109E-01
DAV:  10    -0.682640429646E+03   -0.21919E-04   -0.21440E-03  4480   0.231E-01    0.486E-02
DAV:  11    -0.682640619347E+03   -0.18970E-03   -0.29844E-04  3480   0.833E-02    0.525E-02
DAV:  12    -0.682641443037E+03   -0.82369E-03   -0.37309E-04  3176   0.173E-01    0.588E-02
DAV:  13    -0.682642083093E+03   -0.64006E-03   -0.73426E-04  3856   0.149E-01    0.550E-02
DAV:  14    -0.682642235710E+03   -0.15262E-03   -0.29300E-04  4040   0.841E-02    0.356E-02
DAV:  15    -0.682642452570E+03   -0.21686E-03   -0.15859E-05  2104   0.527E-02    0.281E-02
DAV:  16    -0.682642750855E+03   -0.29828E-03   -0.12078E-04  2832   0.596E-02    0.151E-02
DAV:  17    -0.682642800719E+03   -0.49864E-04   -0.18101E-05  2104   0.592E-02    0.115E-02
DAV:  18    -0.682642874447E+03   -0.73728E-04   -0.21755E-05  2144   0.452E-02    0.645E-03
DAV:  19    -0.682643001905E+03   -0.12746E-03   -0.42980E-05  2240   0.587E-02    0.533E-03
DAV:  20    -0.682643028977E+03   -0.27072E-04   -0.19124E-05  2192   0.531E-02    0.109E-02
DAV:  21    -0.682643024449E+03    0.45276E-05   -0.16112E-05  2128   0.508E-02
   1 F= -.68264302E+03 E0= -.68264302E+03  d E =-.219922E-24

  FREE ENERGIE OF THE ION-ELECTRON SYSTEM (eV)
  ---------------------------------------------------
  free  energy   TOTEN  =      -682.64302445 eV

  energy  without entropy=     -682.64302445  energy(sigma->0) =     -682.64302445

 POSITION                                       TOTAL-FORCE (eV/Angst)
 -----------------------------------------------------------------------------------
      0.93279      5.74128      7.13124         0.009303      0.107160     -0.007388
      7.13388      7.65102      7.23792         0.096071     -0.073368      0.022934
      1.92205      2.17281      8.04247         0.006432      0.022372     -0.017613
      7.80604      3.73136      8.22900        -0.070276     -0.076718      0.045671
      3.38754      5.06430      8.35594        -0.028342     -0.083689     -0.025695
      1.40578      7.85457      8.54263        -0.030686     -0.115670     -0.121669
      7.03213      1.41675      9.01945         0.017920      0.130281      0.023639
      5.53814      3.42718      9.12361         0.043186      0.023664     -0.028443
      3.93664      0.97190      8.93692        -0.099238      0.081179      0.011324
      2.80621      3.06378     10.03197        -0.000267      0.023346     -0.041353
      1.04057      5.46321      9.95124         0.019202     -0.012724      0.017262
      6.84715      7.72479     10.04577        -0.055688     -0.055159      0.073701
      1.86286      0.81758     10.32022         0.044108      0.051892     -0.053997
      7.60498      3.24208     10.62812        -0.008314     -0.016912     -0.078085
      6.01934      5.54166     11.04066        -0.015414      0.381107     -0.269391
      4.52231      7.55336     11.05327         0.407934      0.136969     -0.250640
      3.07481      5.26830     11.45810         0.036464      0.367737      0.104603
      1.62827      7.32499     11.54121        -0.137997      0.155128     -0.116191
      7.16250      0.94581     11.86578         0.038554     -0.094395     -0.327162
      5.15988      3.21440     11.94864         0.171411     -0.060733      0.275968
      0.76574      5.09953     12.39385        -0.103732     -0.056404      0.246568
      6.59956      7.43452     12.52548        -0.027717     -0.054335     -0.360772
      4.29802      0.97630     12.87233        -0.063492     -0.031586     -0.140336
      2.85767      2.99905     12.88132        -0.088701     -0.062900      0.519531
      1.32018      0.79687     13.39933         0.088701      0.062900     -0.519531
      7.78905      2.81962     13.40833         0.063492      0.031586      0.140336
      6.22369      5.10535     13.75518         0.027717      0.054335      0.360772
      4.14828      7.44034     13.88681         0.103732      0.056404     -0.246568
      6.92719      0.58152     14.33201        -0.171411      0.060733     -0.275968
      4.92457      2.85011     14.41487        -0.038554      0.094395      0.327162
      3.28575      5.21488     14.73944         0.137997     -0.155128      0.116191
      1.83921      7.27156     14.82256        -0.036464     -0.367737     -0.104603
      8.30094      4.98650     15.22738        -0.407934     -0.136969      0.250640
      6.80391      6.99820     15.24000         0.015414     -0.381107      0.269391
      4.48209      0.55384     15.65254         0.008314      0.016912      0.078085
      2.31499      2.97833     15.96043        -0.044108     -0.051892      0.053997
      5.97609      4.81508     16.23489         0.055688      0.055159     -0.073701
      3.87345      7.07665     16.32941        -0.019202      0.012724     -0.017262
      1.37163      0.73214     16.24868         0.000267     -0.023346      0.041353
      0.24120      2.82402     17.34373         0.099238     -0.081179     -0.011324
      6.54893      0.36874     17.15704        -0.043186     -0.023664      0.028443
      5.05494      2.37917     17.26121        -0.017920     -0.130281     -0.023639
      3.50824      4.68530     17.73802         0.030686      0.115670      0.121669
      1.52648      7.47557     17.92471         0.028342      0.083689      0.025695
      4.28103      0.06456     18.05166         0.070276      0.076718     -0.045671
      2.25579      1.62311     18.23819        -0.006432     -0.022372      0.017613
      5.68937      4.88884     19.04273        -0.096071      0.073368     -0.022934
      3.98123      6.79859     19.14942        -0.009303     -0.107160      0.007388
      5.56690      0.18773      8.55003         0.022907     -0.023961      0.011730
      0.04698      0.01223     10.29912        -0.035555      0.038012      0.042812
      4.28040      4.46571     10.14426         0.072843     -0.017133      0.107530
      3.20507      8.57278     12.10526        -0.086275      0.032453     -0.059026
      1.70895      3.96709     14.17540         0.086275     -0.032453      0.059026
      4.13086      3.78368     15.98154         0.035555     -0.038012     -0.042812
      8.54284      8.07416     16.13640        -0.072843      0.017133     -0.107530
      6.52017      3.60819     17.73062        -0.022907      0.023961     -0.011730
      8.43759      7.06957      7.66303        -0.048303      0.005596     -0.085382
      6.92407      2.92702      9.24411        -0.021758     -0.102299      0.001373
      2.66785      1.65695      9.33149        -0.012712     -0.052669      0.170879
      5.94609      7.14508     11.13124         0.005556     -0.475326      0.659723
      1.70843      5.82925     11.32425         0.067880     -0.403047     -0.430804
      4.25790      2.56577     13.11973         0.040014      0.337362     -0.582359
      7.82917      1.23014     13.16093        -0.040014     -0.337362      0.582359
      3.20559      6.71062     14.95640        -0.067880      0.403047      0.430804
      6.87716      5.39479     15.14942        -0.005556      0.475326     -0.659723
      1.51000      2.13896     16.94916         0.012712      0.052669     -0.170879
      5.16300      0.86890     17.03655         0.021758      0.102299     -0.001373
      4.38565      5.47029     18.61763         0.048303     -0.005596      0.085382
      1.78003      4.18885      8.54998        -0.095533      0.091662      0.171577
      6.91957      4.15817     12.20377        -0.302219     -0.255705     -0.116981
      5.90367      8.38170     14.07688         0.302219      0.255705      0.116981
      3.13399      8.35102     17.73068         0.095533     -0.091662     -0.171577
 -----------------------------------------------------------------------------------
    total drift:                                0.000411      0.000183      0.002352
```

The slab's point 2, which is its lowest:

```
       N       E                     dE             d eps       ncg     rms          rms(c)
DAV:   1    -0.682409168394E+03   -0.68241E+03   -0.87717E+01  4352   0.335E+01    0.148E+00
DAV:   2    -0.682643984107E+03   -0.23482E+00   -0.25610E+00  4280   0.951E+00    0.928E-01
DAV:   3    -0.682659319931E+03   -0.15336E-01   -0.17294E-01  4424   0.220E+00    0.818E-01
DAV:   4    -0.682658517664E+03    0.80227E-03   -0.21665E-02  4520   0.949E-01    0.468E-01
DAV:   5    -0.682662001523E+03   -0.34839E-02   -0.19113E-02  4424   0.600E-01    0.180E-01
DAV:   6    -0.682661888373E+03    0.11315E-03   -0.36504E-03  4408   0.370E-01    0.913E-02
DAV:   7    -0.682662070939E+03   -0.18257E-03   -0.12951E-03  4440   0.129E-01    0.789E-02
DAV:   8    -0.682662004546E+03    0.66393E-04   -0.91353E-05  2800   0.958E-02    0.578E-02
DAV:   9    -0.682662156425E+03   -0.15188E-03   -0.62458E-04  4080   0.135E-01    0.467E-02
DAV:  10    -0.682662097672E+03    0.58754E-04   -0.13137E-04  3456   0.103E-01    0.172E-02
DAV:  11    -0.682662144527E+03   -0.46856E-04   -0.31234E-05  2232   0.420E-02    0.626E-03
DAV:  12    -0.682662168881E+03   -0.24353E-04   -0.12444E-05  2080   0.487E-02    0.447E-03
DAV:  13    -0.682662182891E+03   -0.14010E-04   -0.89574E-06  2096   0.369E-02
   1 F= -.68266218E+03 E0= -.68266218E+03  d E =-.101063E-10

  FREE ENERGIE OF THE ION-ELECTRON SYSTEM (eV)
  ---------------------------------------------------
  free  energy   TOTEN  =      -682.66218289 eV

  energy  without entropy=     -682.66218289  energy(sigma->0) =     -682.66218289

 POSITION                                       TOTAL-FORCE (eV/Angst)
 -----------------------------------------------------------------------------------
      0.92986      5.73493      7.11830        -0.008242      0.020871     -0.002523
      7.11814      7.63695      7.23402         0.006177     -0.010247      0.013898
      1.91383      2.17265      8.06228         0.004598      0.002269      0.021512
      7.79426      3.72728      8.23123        -0.024766     -0.027350      0.015590
      3.38034      5.03783      8.36203         0.005909     -0.004923     -0.011953
      1.39647      7.84484      8.52265        -0.003917      0.002167      0.002614
      7.02568      1.41343      9.02247        -0.010314      0.012665     -0.002102
      5.53075      3.42358      9.12443         0.010854      0.008371     -0.006135
      3.93451      0.98540      8.95949         0.000709      0.010165      0.003681
      2.79110      3.06513     10.05459         0.001190     -0.008199     -0.008956
      1.03232      5.46499      9.95545         0.007297      0.019032      0.032944
      6.84623      7.72250     10.04731        -0.010432     -0.007150     -0.004908
      1.85540      0.81265     10.33033         0.010392      0.006500     -0.003009
      7.60027      3.24051     10.62685        -0.006543     -0.016167     -0.042101
      6.01934      5.54166     11.04066        -0.016504      0.351092     -0.250271
      4.52231      7.55336     11.05327         0.408890      0.137569     -0.245966
      3.07481      5.26830     11.45810        -0.014220      0.405577      0.121048
      1.62827      7.32499     11.54121        -0.140201      0.129680     -0.124903
      7.16250      0.94581     11.86578         0.025200     -0.096918     -0.307319
      5.15988      3.21440     11.94864         0.157014     -0.054548      0.261306
      0.76574      5.09953     12.39385        -0.100460     -0.072235      0.260891
      6.59956      7.43452     12.52548        -0.025372     -0.049597     -0.347135
      4.29802      0.97630     12.87233        -0.057824     -0.024939     -0.141209
      2.85767      2.99905     12.88132        -0.071208     -0.064713      0.521039
      1.32018      0.79687     13.39933         0.071208      0.064713     -0.521039
      7.78905      2.81962     13.40833         0.057824      0.024939      0.141209
      6.22369      5.10535     13.75518         0.025372      0.049597      0.347135
      4.14828      7.44034     13.88681         0.100460      0.072235     -0.260891
      6.92719      0.58152     14.33201        -0.157014      0.054548     -0.261306
      4.92457      2.85011     14.41487        -0.025200      0.096918      0.307319
      3.28575      5.21488     14.73944         0.140201     -0.129680      0.124903
      1.83921      7.27156     14.82256         0.014220     -0.405577     -0.121048
      8.30094      4.98650     15.22738        -0.408890     -0.137569      0.245966
      6.80391      6.99820     15.24000         0.016504     -0.351092      0.250271
      4.48680      0.55541     15.65381         0.006543      0.016167      0.042101
      2.32245      2.98327     15.95033        -0.010392     -0.006500      0.003009
      5.97701      4.81737     16.23334         0.010432      0.007150      0.004908
      3.88170      7.07487     16.32521        -0.007297     -0.019032     -0.032944
      1.38674      0.73079     16.22606        -0.001190      0.008199      0.008956
      0.24333      2.81052     17.32116        -0.000709     -0.010165     -0.003681
      6.55632      0.37234     17.15623        -0.010854     -0.008371      0.006135
      5.06139      2.38249     17.25818         0.010314     -0.012665      0.002102
      3.51755      4.69502     17.75800         0.003917     -0.002167     -0.002614
      1.53368      7.50204     17.91863        -0.005909      0.004923      0.011953
      4.29281      0.06864     18.04942         0.024766      0.027350     -0.015590
      2.26401      1.62326     18.21838        -0.004598     -0.002269     -0.021512
      5.70511      4.90291     19.04664        -0.006177      0.010247     -0.013898
      3.98417      6.80494     19.16236         0.008242     -0.020871      0.002523
      5.55646      0.18210      8.55187         0.002027     -0.008093      0.007833
      0.04069      0.00933     10.29688        -0.000993     -0.001663     -0.000412
      4.28198      4.44973     10.16361         0.005991     -0.001578      0.009785
      3.20507      8.57278     12.10526        -0.098946      0.019344     -0.052056
      1.70895      3.96709     14.17540         0.098946     -0.019344      0.052056
      4.13715      3.78659     15.98378         0.000993      0.001663      0.000412
      8.54126      8.09014     16.11704        -0.005991      0.001578     -0.009785
      6.53061      3.61382     17.72878        -0.002027      0.008093     -0.007833
      8.42736      7.06125      7.64433        -0.003139      0.002018     -0.008114
      6.91477      2.92110      9.24556        -0.003839     -0.006503      0.001190
      2.66059      1.66036      9.35234        -0.012633     -0.007331      0.003222
      5.94609      7.14508     11.13124        -0.067230     -0.523169      0.717093
      1.70843      5.82925     11.32425         0.056767     -0.352875     -0.346021
      4.25790      2.56577     13.11973         0.004262      0.324374     -0.532237
      7.82917      1.23014     13.16093        -0.004262     -0.324374      0.532237
      3.20559      6.71062     14.95640        -0.056767      0.352875      0.346021
      6.87716      5.39479     15.14942         0.067230      0.523169     -0.717093
      1.51725      2.13556     16.92832         0.012633      0.007331     -0.003222
      5.17230      0.87481     17.03510         0.003839      0.006503     -0.001190
      4.39589      5.47862     18.63632         0.003139     -0.002018      0.008114
      1.76454      4.18639      8.56839         0.003374     -0.001317     -0.003329
      6.91957      4.15817     12.20377        -0.264618     -0.226524     -0.114019
      5.90367      8.38170     14.07688         0.264618      0.226524      0.114019
      3.14948      8.35348     17.71227        -0.003374      0.001317      0.003329
 -----------------------------------------------------------------------------------
    total drift:                                0.000126      0.000229      0.002294
```

For each point the relaxation's driver returned the following. Its force is the largest on a free atom, after the crystal's are taken off.

| Point | Energy (eV) | Work added back (eV) | Largest force (eV/Å) | Surface energy (J/m²) | Expected further fall (J/m²) | Electronic cycles |
| --- | --- | --- | --- | --- | --- | --- |
| 1 | −682.6430 | 0.0022 | 0.218 | 1.2713 | 0.0020 | 21 |
| 2 | −682.6622 | 0.0034 | 0.020 | 1.2692 | 0.0000 | 13 |

At the lowest point, γ = (E_slab + W − N e_crystal)/2A = (−682.6622 + (0.0034) − 72 × (−9.63355))/(2 × 69.16) = 0.07922 eV/Å², or 1.269 J/m². PET-MAD gave 1.277. The largest force on a held atom is 0.89 eV/Å. The relaxation ends here, since the forces on free atoms are under 0.04 eV/Å.

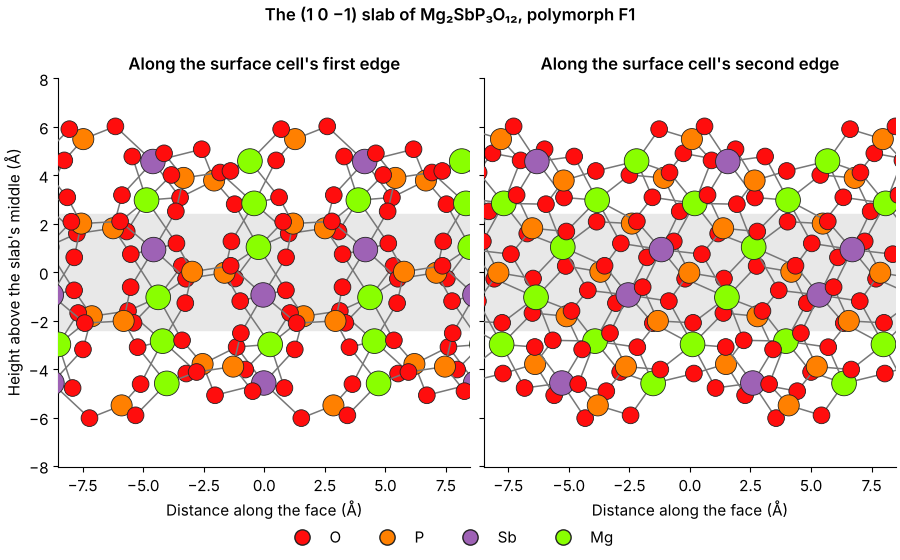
The (1 0 −1) slab at its lowest point in DFT, seen edge on from two directions, with vacuum above and below. The grey band spans the atoms that were held where the crystal has them.

To test the thickness, the same cut is relaxed in PET-MAD with more repeats and a deeper skin of free atoms, in the cut's own symmetry. It returned:

| Atoms | Thickness (Å) | Energy (eV) | Crystal's energy per atom (eV) | γ (J/m²) |
| --- | --- | --- | --- | --- |
| 72 | 11.96 | −539.1810 | −7.641690 | 1.2766 |
| 108 | 17.67 | −814.4102 | −7.641690 | 1.2617 |

To test the mesh, the first point is run again on 4×3×1, with the crystal on 4×3×4. The crystal's energy and then the slab's:

```
  FREE ENERGIE OF THE ION-ELECTRON SYSTEM (eV)
  ---------------------------------------------------
  free  energy   TOTEN  =      -346.80815362 eV

  energy  without entropy=     -346.80815362  energy(sigma->0) =     -346.80815362

  FREE ENERGIE OF THE ION-ELECTRON SYSTEM (eV)
  ---------------------------------------------------
  free  energy   TOTEN  =      -682.64325116 eV

  energy  without entropy=     -682.64325116  energy(sigma->0) =     -682.64325116
```

With 0.0022 eV of work added back, they give 1.2713 J/m² against 1.2713, a change of 0.0000.

Once relaxed it has O and P outermost. The atom that moved most is O 46, by 0.87 Å. The atoms are numbered in the order of VASP's output. In the table x and y lie in the face and z is the height above the slab's middle, all in Å. The move is from the atom's place in the crystal, and a positive outward move is away from the middle. Neighbours are counted out to the bonds' cutoffs.

| Atom | x | y | z | Move | Outward | Neighbours in the crystal, as cut and relaxed |
| --- | --- | --- | --- | --- | --- | --- |
| O 1 | 0.930 | 5.735 | −6.022 | 0.207 | +0.042 | 3, 2, 2 |
| O 2 | 7.118 | 7.637 | −5.906 | 0.379 | −0.065 | 2, 2, 2 |
| O 3 | 1.914 | 2.173 | −5.078 | 0.873 | −0.019 | 2, 1, 2 |
| O 4 | 7.794 | 3.727 | −4.909 | 0.132 | −0.057 | 3, 2, 2 |
| O 5 | 3.380 | 5.038 | −4.778 | 0.565 | +0.258 | 3, 2, 2 |
| O 6 | 1.396 | 7.845 | −4.618 | 0.205 | +0.180 | 2, 2, 2 |
| O 7 | 7.026 | 1.413 | −4.118 | 0.011 | +0.005 | 3, 3, 3 |
| O 8 | 5.531 | 3.424 | −4.016 | 0.067 | −0.014 | 2, 2, 2 |
| O 9 | 3.935 | 0.985 | −4.181 | 0.622 | +0.556 | 2, 2, 2 |
| O 10 | 2.791 | 3.065 | −3.086 | 0.569 | −0.527 | 3, 3, 3 |
| O 11 | 1.032 | 5.465 | −3.185 | 0.008 | 0.000 | 2, 2, 2 |
| O 12 | 6.846 | 7.723 | −3.093 | 0.027 | 0.000 | 3, 3, 3 |
| O 13 | 1.855 | 0.813 | −2.810 | 0.275 | +0.191 | 3, 3, 3 |
| O 14 | 7.600 | 3.241 | −2.513 | 0.036 | −0.014 | 2, 2, 2 |
| O 15 | 6.019 | 5.542 | −2.100 | held |  | 3, 3, 3 |
| O 16 | 4.522 | 7.553 | −2.087 | held |  | 2, 2, 2 |
| O 17 | 3.075 | 5.268 | −1.682 | held |  | 2, 2, 2 |
| O 18 | 1.628 | 7.325 | −1.599 | held |  | 3, 3, 3 |
| O 19 | 7.162 | 0.946 | −1.275 | held |  | 2, 2, 2 |
| O 20 | 5.160 | 3.214 | −1.192 | held |  | 3, 3, 3 |
| O 21 | 0.766 | 5.100 | −0.746 | held |  | 3, 3, 3 |
| O 22 | 6.600 | 7.435 | −0.615 | held |  | 2, 2, 2 |
| O 23 | 4.298 | 0.976 | −0.268 | held |  | 3, 3, 3 |
| O 24 | 2.858 | 2.999 | −0.259 | held |  | 2, 2, 2 |
| O 25 | 1.320 | 0.797 | 0.259 | held |  | 2, 2, 2 |
| O 26 | 7.789 | 2.820 | 0.268 | held |  | 3, 3, 3 |
| O 27 | 6.224 | 5.105 | 0.615 | held |  | 2, 2, 2 |
| O 28 | 4.148 | 7.440 | 0.746 | held |  | 3, 3, 3 |
| O 29 | 6.927 | 0.582 | 1.192 | held |  | 3, 3, 3 |
| O 30 | 4.925 | 2.850 | 1.275 | held |  | 2, 2, 2 |
| O 31 | 3.286 | 5.215 | 1.599 | held |  | 3, 3, 3 |
| O 32 | 1.839 | 7.272 | 1.682 | held |  | 2, 2, 2 |
| O 33 | 8.301 | 4.987 | 2.087 | held |  | 2, 2, 2 |
| O 34 | 6.804 | 6.998 | 2.100 | held |  | 3, 3, 3 |
| O 35 | 4.487 | 0.555 | 2.513 | 0.036 | −0.014 | 2, 2, 2 |
| O 36 | 2.322 | 2.983 | 2.810 | 0.275 | +0.191 | 3, 3, 3 |
| O 37 | 5.977 | 4.817 | 3.093 | 0.027 | 0.000 | 3, 3, 3 |
| O 38 | 3.882 | 7.075 | 3.185 | 0.008 | 0.000 | 2, 2, 2 |
| O 39 | 1.387 | 0.731 | 3.086 | 0.569 | −0.527 | 3, 3, 3 |
| O 40 | 8.153 | 2.811 | 4.181 | 0.622 | +0.556 | 2, 2, 2 |
| O 41 | 6.556 | 0.372 | 4.016 | 0.067 | −0.014 | 2, 2, 2 |
| O 42 | 5.061 | 2.382 | 4.118 | 0.011 | +0.005 | 3, 3, 3 |
| O 43 | 3.518 | 4.695 | 4.618 | 0.205 | +0.180 | 2, 2, 2 |
| O 44 | 1.534 | 7.502 | 4.778 | 0.565 | +0.258 | 3, 2, 2 |
| O 45 | 4.293 | 0.069 | 4.909 | 0.132 | −0.057 | 3, 2, 2 |
| O 46 | 2.264 | 1.623 | 5.078 | 0.873 | −0.019 | 2, 1, 2 |
| O 47 | 5.705 | 4.903 | 5.906 | 0.379 | −0.065 | 2, 2, 2 |
| O 48 | 3.984 | 6.805 | 6.022 | 0.207 | +0.042 | 3, 2, 2 |
| Mg 49 | 5.556 | 0.182 | −4.588 | 0.147 | −0.089 | 6, 4, 4 |
| Mg 50 | 0.041 | 0.009 | −2.843 | 0.044 | −0.013 | 6, 6, 6 |
| Mg 51 | 4.282 | 4.450 | −2.977 | 0.149 | +0.121 | 6, 6, 6 |
| Mg 52 | 3.205 | 8.573 | −1.035 | held |  | 6, 6, 6 |
| Mg 53 | 1.709 | 3.967 | 1.035 | held |  | 6, 6, 6 |
| Mg 54 | 4.137 | 3.787 | 2.843 | 0.044 | −0.013 | 6, 6, 6 |
| Mg 55 | 8.541 | 8.090 | 2.977 | 0.149 | +0.121 | 6, 6, 6 |
| Mg 56 | 6.531 | 3.614 | 4.588 | 0.147 | −0.089 | 6, 4, 4 |
| P 57 | 0.518 | 7.061 | −5.496 | 0.591 | −0.237 | 4, 3, 3 |
| P 58 | 6.915 | 2.921 | −3.895 | 0.023 | −0.001 | 4, 4, 4 |
| P 59 | 2.661 | 1.660 | −3.788 | 0.112 | +0.085 | 4, 4, 4 |
| P 60 | 5.946 | 7.145 | −2.009 | held |  | 4, 4, 4 |
| P 61 | 1.708 | 5.829 | −1.816 | held |  | 4, 4, 4 |
| P 62 | 4.258 | 2.566 | −0.021 | held |  | 4, 4, 4 |
| P 63 | 7.829 | 1.230 | 0.021 | held |  | 4, 4, 4 |
| P 64 | 3.206 | 6.711 | 1.816 | held |  | 4, 4, 4 |
| P 65 | 6.877 | 5.395 | 2.009 | held |  | 4, 4, 4 |
| P 66 | 1.517 | 2.136 | 3.788 | 0.112 | +0.085 | 4, 4, 4 |
| P 67 | 5.172 | 0.875 | 3.895 | 0.023 | −0.001 | 4, 4, 4 |
| P 68 | 4.396 | 5.479 | 5.496 | 0.591 | −0.237 | 4, 3, 3 |
| Sb 69 | 1.765 | 4.186 | −4.572 | 0.450 | −0.204 | 6, 5, 6 |
| Sb 70 | 6.920 | 4.158 | −0.937 | held |  | 6, 6, 6 |
| Sb 71 | 5.904 | 8.382 | 0.937 | held |  | 6, 6, 6 |
| Sb 72 | 3.149 | 8.353 | 4.572 | 0.450 | −0.204 | 6, 5, 6 |

These are the cut slab's bonds that have an atom within 2 Å of the outermost ones, with the same pairs of atoms after relaxing.

| Bond | Count | Mean and range as cut (Å) | Relaxed (Å) |
| --- | --- | --- | --- |
| Mg–O | 14 | 2.057 (1.97 to 2.19) | 2.020 (1.86 to 2.11) |
| P–O | 14 | 1.535 (1.48 to 1.61) | 1.515 (1.47 to 1.58) |
| Sb–O | 10 | 1.996 (1.95 to 2.02) | 2.046 (1.84 to 2.28) |

No surface stress is taken from this slab, since a held atom is under more than 0.5 eV/Å or has lost a neighbour.

By Tersoff and Hamann's rule, an STM's current follows the density of the states between the Fermi level and the bias, at the tip. The tip is set to follow the density that those states have on average 2.5 Å above the outermost atom, or 8 times their largest near 5 Å if that is more. From VASP's partial densities the program returned:

| States | Window on the slab's zero (eV) | Levels in it | Density followed (e/Å³) | Lowest and highest tip (Å) | Corrugation (Å) |
| --- | --- | --- | --- | --- | --- |
| empty | 0.41 to 0.92 | 12 | 2.83e−05 | 0.97 and 3.25 | at least 2.28 |

The tip is kept between −2.0 and 5 Å. An image that rests on few levels depends on the k-mesh. A crystal with a gap would have to be doped, or be a thin film on a conductor, to be imaged.

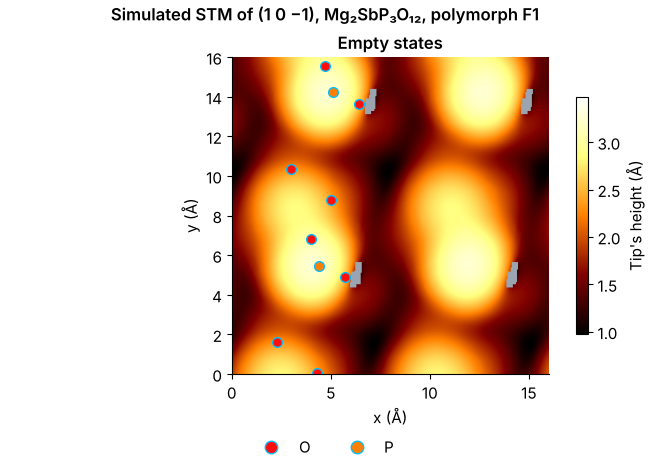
The (1 0 −1) slab's upper side in a simulated constant-current STM, from its empty states within 0.5 eV of the gap. Heights are from the outermost atom, and the atoms within 1.2 Å of that are marked in the left half. In the grey areas the tip came within 1.5 Å of an atom, or within 0.15 Å of its lowest allowed height, before it reached that current, and gaps of under about 1 Å between such areas are grey too.

#### The (010) face

The slab has 72 atoms in 2 repeats of the crystal, and as cut is 13.8 Å thick between its outermost atoms, with 14.3 Å of vacuum. Its surface cell is 7.808 by 8.304 Å at 89.1°, with an area of 64.83 Å², and its k-mesh is 3×2×1. The cut breaks 4 Mg–O bonds, 2 P–O bonds and 2 Sb–O bonds in each surface cell. For speed the projectors are applied in real space, here and in the crystal's run. A symmetry turns one side into the other, so the slab has no dipole. The 26 atoms nearest the middle are held.

The crystal itself is calculated first, in a cell with the same surface vectors and a 3×2×3 mesh, so that errors of the mesh cancel. VASP printed:

```
  FREE ENERGIE OF THE ION-ELECTRON SYSTEM (eV)
  ---------------------------------------------------
  free  energy   TOTEN  =      -346.80891696 eV

  energy  without entropy=     -346.80891696  energy(sigma->0) =     -346.80891696

 POSITION                                       TOTAL-FORCE (eV/Angst)
 -----------------------------------------------------------------------------------
      3.83154      5.42028      2.51931        -0.006917      0.012635     -0.000195
      3.82024      3.65798      4.68569        -0.002830      0.001526      0.013232
     -0.06634      5.31063      2.57216        -0.005116     -0.003002      0.031374
      5.85358      0.50074      0.39556         0.000164     -0.006009     -0.002419
      1.99247      1.15316      0.84394        -0.004491     -0.001688     -0.002174
      4.39938      8.00098      4.72909         0.008541      0.011752     -0.038493
      0.44345      9.66662      2.67613         0.005116      0.003002     -0.031374
      0.49985      8.01046      4.73360         0.006252     -0.027980      0.001765
     -0.06591      3.69866      4.57381        -0.004489      0.032128     -0.013299
      3.78560      6.97627      0.51920        -0.008541     -0.011752      0.038493
      6.00186      3.52138      2.77832        -0.004782      0.001532     -0.002683
      2.07955      7.21551      2.32697         0.007190      0.003524     -0.012880
     -1.70244      7.76174      2.92131        -0.007190     -0.003524      0.012880
      2.05425      3.15273      2.46997         0.004782     -0.001532      0.002683
      2.05580      5.21297      0.75733         0.031577      0.015679      0.016702
      0.31415      2.97545      0.67447         0.004489     -0.032128      0.013299
     -0.12275      6.96679      0.51468        -0.006252      0.027980     -0.001765
      6.00893      4.78058      0.40695        -0.031027     -0.014732     -0.010802
      2.17605     10.19667      4.84133         0.031027      0.014732      0.010802
     -1.74423      5.52095      4.40434         0.004491      0.001688      0.002174
      2.20253      6.17337      4.85273        -0.000164      0.006009      0.002419
     -1.67869      9.76428      4.49096        -0.031577     -0.015679     -0.016702
      4.23587      3.01613      0.56259         0.002830     -0.001526     -0.013232
      4.35344      9.55697      2.72898         0.006917     -0.012635      0.000195
      4.02806      3.33705      2.62414         0.000000     -0.000000      0.000000
      0.18855      7.48863      2.62414         0.000000     -0.000000      0.000000
      3.95882      0.95990      0.67852         0.002497      0.011288      0.004698
      4.09729      5.71421      4.56977        -0.002497     -0.011288     -0.004698
      2.90733      6.20994      1.61764         0.000058      0.000647      0.005794
      1.38065      7.07323      5.69812        -0.001355     -0.005620     -0.000780
     -1.03883      4.50739      3.57952         0.005905      0.008194      0.010466
      1.28707      2.16672      1.66876        -0.005905     -0.008194     -0.010466
      3.02451     11.24107      5.64384         0.001355      0.005620      0.000780
      5.27765      8.76731      3.63065        -0.000058     -0.000647     -0.005794
      0.24797     10.01216      4.64963         0.002796     -0.005291     -0.003846
      0.12913      4.96509      0.59865        -0.002796      0.005291      0.003846
 -----------------------------------------------------------------------------------
    total drift:                               -0.000962      0.001167      0.000548
```

Its 36 atoms have −346.8089 eV, or −9.63358 eV each, and its largest force is 0.041 eV/Å. Those leftover forces are taken off the slab's, and the work that they do is added back to its energy, so that only the face moves the atoms.

The slab's point 1:

```
       N       E                     dE             d eps       ncg     rms          rms(c)
DAV:   1    -0.682872856094E+03   -0.68287E+03   -0.14522E+01  4256   0.267E+01    0.552E+00
DAV:   2    -0.682560247005E+03    0.31261E+00   -0.18335E+00  4632   0.929E+00    0.432E+00
DAV:   3    -0.682351574312E+03    0.20867E+00   -0.62241E-01  4672   0.713E+00    0.302E+00
DAV:   4    -0.682345692136E+03    0.58822E-02   -0.13110E-01  4640   0.187E+00    0.244E+00
DAV:   5    -0.682357278888E+03   -0.11587E-01   -0.21702E-01  4656   0.517E+00    0.945E-01
DAV:   6    -0.682335251813E+03    0.22027E-01   -0.59214E-02  4536   0.274E+00    0.657E-01
DAV:   7    -0.682335322169E+03   -0.70356E-04   -0.14551E-02  4664   0.532E-01    0.370E-01
DAV:   8    -0.682335481137E+03   -0.15897E-03   -0.11066E-03  4288   0.251E-01    0.340E-01
DAV:   9    -0.682335701260E+03   -0.22012E-03   -0.48015E-04  3048   0.241E-01    0.110E-01
DAV:  10    -0.682335692998E+03    0.82616E-05   -0.73960E-04  4136   0.131E-01    0.539E-02
DAV:  11    -0.682335694408E+03   -0.14096E-05   -0.32204E-05  2192   0.503E-02
   1 F= -.68233569E+03 E0= -.68233569E+03  d E =-.198304E-24

  FREE ENERGIE OF THE ION-ELECTRON SYSTEM (eV)
  ---------------------------------------------------
  free  energy   TOTEN  =      -682.33569441 eV

  energy  without entropy=     -682.33569441  energy(sigma->0) =     -682.33569441

 POSITION                                       TOTAL-FORCE (eV/Angst)
 -----------------------------------------------------------------------------------
      7.27587      2.07395      6.86375        -0.005809     -0.026061      0.092663
      6.54728      4.26313      8.04782         0.002499      0.003165      0.027640
      7.49150      6.93818      8.90718         0.058592     -0.106766      0.055007
      3.90842      7.03178      8.96806        -0.058271     -0.068966      0.093922
      5.52574      2.02760      8.76968        -0.000825      0.018564      0.026622
      0.23802      2.94441      9.21182         0.230355     -0.021203      0.160238
      2.11240      5.20822      8.92582         0.099993      0.042879      0.023826
      2.15357      1.25012      9.12559        -0.070777      0.041280      0.012688
      2.02281      7.11921     10.62614         0.041111     -0.014527     -0.014767
      2.10603      3.16431     10.79306        -0.031207     -0.008459     -0.044543
      3.78959      5.36040     10.86073        -0.067048      0.019703     -0.061974
      7.78882      5.27132     11.03411        -0.063600     -0.023350      0.021483
      0.43824      1.30152     11.06375         0.001297      0.002295     -0.105128
      4.20847      1.27392     11.15406         0.019973     -0.007706     -0.034159
      5.99452      3.55201     11.13731         0.014061      0.020480      0.011255
      6.09053      7.81316     11.24479         0.034134     -0.031877     -0.076899
      6.06364      5.52095     12.80529        -0.223171      0.029334      0.015126
      6.00031      1.46113     12.89191         0.120839      0.021875     -0.155982
      7.74196      3.69866     12.97476        -0.198826     -0.466519      0.038024
      3.82024      3.65798     13.08664         0.074357      0.072904      0.079046
      4.39938      8.00098     13.13004         0.335086     -0.033189     -0.357540
      0.49985      8.01046     13.13455        -0.092178      0.139545      0.178982
      2.04718      1.89352     13.24228        -0.042045      0.072321     -0.163206
      2.20253      6.17337     13.25368         0.057643      0.056438      0.145235
      2.07376      3.83779     14.89018        -0.057643     -0.056438     -0.145235
      2.22912      8.11764     14.90158         0.042045     -0.072321      0.163206
      3.77644      2.00071     15.00931         0.092178     -0.139545     -0.178982
      7.68479      2.01018     15.01382        -0.335086      0.033189      0.357540
      0.45605      6.35319     15.05722        -0.074357     -0.072904     -0.079046
      4.34221      6.31250     15.16910         0.198826      0.466519     -0.038024
      5.95499      0.24689     15.25195        -0.120839     -0.021875      0.155982
      6.02052      4.49021     15.33857         0.223171     -0.029334     -0.015126
      5.99364      2.19800     16.89907        -0.034134      0.031877      0.076899
      6.08965      6.45916     17.00655        -0.014061     -0.020480     -0.011255
      7.74682      0.43410     16.98980        -0.019973      0.007706      0.034159
      3.70919      0.40650     17.08012        -0.001297     -0.002295      0.105128
      4.29535      4.73984     17.10975         0.063600      0.023350     -0.021483
      0.48670      4.65076     17.28313         0.067048     -0.019703      0.061974
      2.17026      6.84685     17.35080         0.031207      0.008459      0.044543
      2.25348      2.89195     17.51772        -0.041111      0.014527      0.014767
      1.99386      0.45790     19.01827         0.070777     -0.041280     -0.012688
      2.16389      4.80294     19.21804        -0.099993     -0.042879     -0.023826
      4.03828      7.06675     18.93204        -0.230355      0.021203     -0.160238
      6.55843      7.98356     19.37418         0.000825     -0.018564     -0.026622
      0.36787      2.97939     19.17580         0.058271      0.068966     -0.093922
      4.59267      3.07298     19.23668        -0.058592      0.106766     -0.055007
      5.53689      5.74803     20.09604        -0.002499     -0.003165     -0.027640
      4.80830      7.93721     21.28011         0.005809      0.026061     -0.092663
      4.07812      0.62706      9.19699         0.025360      0.067410     -0.032136
      4.03603      3.36357     11.09770        -0.033984     -0.002159      0.070446
      0.16006      7.52867     10.79366         0.021490      0.019041      0.096514
      4.09729      5.71421     12.97072        -0.236417     -0.005180     -0.381078
      0.17901      4.29695     15.17314         0.236417      0.005180      0.381078
      0.24026      6.64759     17.04616         0.033984      0.002159     -0.070446
      4.11623      2.48249     17.35021        -0.021490     -0.019041     -0.096514
      0.06931      1.08096     18.94687        -0.025360     -0.067410      0.032136
      6.70293      2.65385      8.06410        -0.065007      0.020906     -0.159658
      2.99244      6.24662      9.87837         0.041325     -0.067100      0.099735
      1.37170      2.11802     10.04206        -0.040574     -0.004885      0.044650
      6.76904      4.50739     11.98047         0.222603      0.226779     -0.099706
      5.14878      0.46417     12.03160        -0.420890      0.352060      0.297156
      2.89564      2.93793     14.04479         0.052223     -0.122701      0.711250
      1.38065      7.07323     14.09907        -0.052223      0.122701     -0.711250
      6.80651      1.24385     16.11226         0.420890     -0.352060     -0.297156
      5.31513      5.50377     16.16339        -0.222603     -0.226779      0.099706
      2.90459      7.89314     18.10180         0.040574      0.004885     -0.044650
      1.28386      3.76454     18.26549        -0.041325      0.067100     -0.099735
      5.38123      7.35731     20.07976         0.065007     -0.020906      0.159658
      0.16368      5.17093      9.05234        -0.090757      0.134293      0.000954
      0.11911      1.70902     13.05058         0.473945     -0.581766     -0.202516
      4.15719      8.30215     15.09328        -0.473945      0.581766      0.202516
      4.11261      4.84023     19.09152         0.090757     -0.134293     -0.000954
 -----------------------------------------------------------------------------------
    total drift:                               -0.001181      0.000018      0.001713
```

The slab's point 2, which is its lowest:

```
       N       E                     dE             d eps       ncg     rms          rms(c)
DAV:   1    -0.681592637195E+03   -0.68159E+03   -0.19751E+02  4152   0.481E+01    0.199E+00
DAV:   2    -0.682332576234E+03   -0.73994E+00   -0.79025E+00  4408   0.157E+01    0.122E+00
DAV:   3    -0.682366071738E+03   -0.33496E-01   -0.39991E-01  4456   0.362E+00    0.109E+00
DAV:   4    -0.682359678110E+03    0.63936E-02   -0.46650E-02  4560   0.120E+00    0.674E-01
DAV:   5    -0.682362800942E+03   -0.31228E-02   -0.46542E-02  4464   0.803E-01    0.281E-01
DAV:   6    -0.682362783092E+03    0.17850E-04   -0.88537E-03  4448   0.504E-01    0.161E-01
DAV:   7    -0.682362952457E+03   -0.16936E-03   -0.23608E-03  4560   0.195E-01    0.103E-01
DAV:   8    -0.682362848494E+03    0.10396E-03   -0.16158E-04  3200   0.966E-02    0.956E-02
DAV:   9    -0.682362918701E+03   -0.70207E-04   -0.55947E-04  4008   0.145E-01    0.502E-02
DAV:  10    -0.682362933946E+03   -0.15245E-04   -0.11047E-04  2688   0.697E-02
   1 F= -.68236293E+03 E0= -.68236293E+03  d E =-.120163E-28

  FREE ENERGIE OF THE ION-ELECTRON SYSTEM (eV)
  ---------------------------------------------------
  free  energy   TOTEN  =      -682.36293395 eV

  energy  without entropy=     -682.36293395  energy(sigma->0) =     -682.36293395

 POSITION                                       TOTAL-FORCE (eV/Angst)
 -----------------------------------------------------------------------------------
      7.28170      2.05464      6.90074         0.005090      0.003819     -0.006870
      6.56455      4.28123      8.04256         0.003618     -0.007456      0.000174
      7.51769      6.94805      8.93576         0.000241      0.019538     -0.000596
      3.91997      7.04228      8.99420        -0.007766     -0.012258      0.049252
      5.50655      2.07234      8.77987         0.000708     -0.005616     -0.000825
      0.24761      2.97062      9.23317         0.011869     -0.023946      0.017488
      2.13077      5.21914      8.94018         0.024911      0.014780      0.018225
      2.14574      1.26291      9.12882        -0.004142     -0.000727      0.001948
      2.03933      7.12204     10.65249         0.005298      0.002547     -0.003945
      2.10957      3.16679     10.80784         0.005071      0.002323      0.011781
      3.79774      5.35579     10.87302        -0.005971      0.012410      0.004380
      7.78864      5.27505     11.04170        -0.008817     -0.003883      0.030711
      0.43457      1.30440     11.06497         0.004756      0.002553     -0.026953
      4.21055      1.27550     11.15325         0.006743     -0.014047      0.004163
      5.99648      3.55196     11.13820        -0.004491      0.001308      0.001941
      6.09384      7.81676     11.24184        -0.006572     -0.000540      0.015967
      6.06364      5.52095     12.80529        -0.236639      0.035872      0.041649
      6.00031      1.46113     12.89191         0.121176      0.029895     -0.125003
      7.74196      3.69866     12.97476        -0.186690     -0.490627      0.071011
      3.82024      3.65798     13.08664         0.069184      0.044893      0.166542
      4.39938      8.00098     13.13004         0.329177     -0.023304     -0.355035
      0.49985      8.01046     13.13455        -0.097637      0.116935      0.143938
      2.04718      1.89352     13.24228        -0.020438      0.062670     -0.131023
      2.20253      6.17337     13.25368         0.029794      0.064142      0.176931
      2.07376      3.83779     14.89018        -0.029794     -0.064142     -0.176931
      2.22912      8.11764     14.90158         0.020438     -0.062670      0.131023
      3.77644      2.00071     15.00931         0.097637     -0.116935     -0.143938
      7.68479      2.01018     15.01382        -0.329177      0.023304      0.355035
      0.45605      6.35319     15.05722        -0.069184     -0.044893     -0.166542
      4.34221      6.31250     15.16910         0.186690      0.490627     -0.071011
      5.95499      0.24689     15.25195        -0.121176     -0.029895      0.125003
      6.02052      4.49021     15.33857         0.236639     -0.035872     -0.041649
      5.99032      2.19440     16.90202         0.006572      0.000540     -0.015967
      6.08769      6.45920     17.00566         0.004491     -0.001308     -0.001941
      7.74475      0.43252     16.99061        -0.006743      0.014047     -0.004163
      3.71285      0.40362     17.07889        -0.004756     -0.002553      0.026953
      4.29553      4.73611     17.10216         0.008817      0.003883     -0.030711
      0.47856      4.65538     17.27084         0.005971     -0.012410     -0.004380
      2.16672      6.84438     17.33602        -0.005071     -0.002323     -0.011781
      2.23696      2.88912     17.49137        -0.005298     -0.002547      0.003945
      2.00169      0.44511     19.01504         0.004142      0.000727     -0.001948
      2.14553      4.79202     19.20368        -0.024911     -0.014780     -0.018225
      4.02868      7.04055     18.91069        -0.011869      0.023946     -0.017488
      6.57762      7.93882     19.36399        -0.000708      0.005616      0.000825
      0.35633      2.96889     19.14966         0.007766      0.012258     -0.049252
      4.56648      3.06311     19.20810        -0.000241     -0.019538      0.000596
      5.51961      5.72993     20.10130        -0.003618      0.007456     -0.000174
      4.80247      7.95652     21.24312        -0.005090     -0.003819      0.006870
      4.07419      0.64669      9.19309        -0.006592      0.010706     -0.002668
      4.03787      3.36018     11.10763         0.001451      0.000743     -0.005098
      0.17510      7.51957     10.84046         0.001886      0.003281     -0.001192
      4.09729      5.71421     12.97072        -0.212273     -0.003791     -0.364981
      0.17901      4.29695     15.17314         0.212273      0.003791      0.364981
      0.23842      6.65098     17.03623        -0.001451     -0.000743      0.005098
      4.10120      2.49159     17.30340        -0.001886     -0.003281      0.001192
      0.07324      1.06133     18.95077         0.006592     -0.010706      0.002668
      6.69616      2.67402      8.07369        -0.001206      0.008553     -0.009617
      3.00573      6.25127      9.89970         0.001347     -0.001146     -0.017277
      1.37051      2.12783     10.05293        -0.008405     -0.006365     -0.020904
      6.76904      4.50739     11.98047         0.219208      0.246706     -0.014490
      5.14878      0.46417     12.03160        -0.354451      0.304533      0.191233
      2.89564      2.93793     14.04479        -0.003884     -0.070039      0.650739
      1.38065      7.07323     14.09907         0.003884      0.070039     -0.650739
      6.80651      1.24385     16.11226         0.354451     -0.304533     -0.191233
      5.31513      5.50377     16.16339        -0.219208     -0.246706      0.014490
      2.90578      7.88334     18.09093         0.008405      0.006365      0.020904
      1.27056      3.75989     18.24416        -0.001347      0.001146      0.017277
      5.38800      7.33714     20.07017         0.001206     -0.008553      0.009617
      0.17982      5.18176      9.06238        -0.005179      0.014128     -0.001910
      0.11911      1.70902     13.05058         0.427922     -0.476722     -0.192392
      4.15719      8.30215     15.09328        -0.427922      0.476722      0.192392
      4.09648      4.82940     19.08148         0.005179     -0.014128      0.001910
 -----------------------------------------------------------------------------------
    total drift:                               -0.000001     -0.000405      0.001553
```

For each point the relaxation's driver returned the following. Its force is the largest on a free atom, after the crystal's are taken off.

| Point | Energy (eV) | Work added back (eV) | Largest force (eV/Å) | Surface energy (J/m²) | Expected further fall (J/m²) | Electronic cycles |
| --- | --- | --- | --- | --- | --- | --- |
| 1 | −682.3357 | 0.0002 | 0.270 | 1.3941 | 0.0028 | 11 |
| 2 | −682.3629 | 0.0022 | 0.023 | 1.3910 | 0.0000 | 10 |

At the lowest point, γ = (E_slab + W − N e_crystal)/2A = (−682.3629 + (0.0022) − 72 × (−9.63358))/(2 × 64.83) = 0.08682 eV/Å², or 1.391 J/m². PET-MAD gave 1.372. The largest force on a held atom is 0.67 eV/Å. The relaxation ends here, since the forces on free atoms are under 0.04 eV/Å.

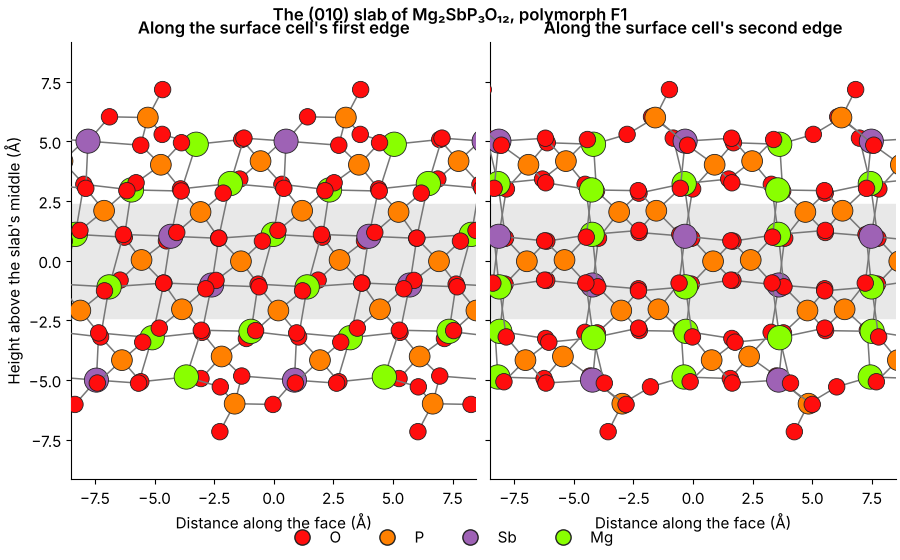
The (010) slab at its lowest point in DFT, seen edge on from two directions, with vacuum above and below. The grey band spans the atoms that were held where the crystal has them.

To test the thickness, the same cut is relaxed in PET-MAD with more repeats and a deeper skin of free atoms, in the cut's own symmetry. It returned:

| Atoms | Thickness (Å) | Energy (eV) | Crystal's energy per atom (eV) | γ (J/m²) |
| --- | --- | --- | --- | --- |
| 72 | 13.82 | −539.1393 | −7.642305 | 1.3724 |
| 108 | 19.92 | −814.4343 | −7.642305 | 1.3512 |

Once relaxed it has O outermost. The atom that moved most is P 68, by 1.87 Å. The atoms are numbered in the order of VASP's output. In the table x and y lie in the face and z is the height above the slab's middle, all in Å. The move is from the atom's place in the crystal, and a positive outward move is away from the middle. Neighbours are counted out to the bonds' cutoffs.

| Atom | x | y | z | Move | Outward | Neighbours in the crystal, as cut and relaxed |
| --- | --- | --- | --- | --- | --- | --- |
| O 1 | 7.282 | 2.055 | −7.171 | 1.538 | +0.259 | 2, 1, 1 |
| O 2 | 6.565 | 4.281 | −6.029 | 1.069 | +0.765 | 2, 2, 2 |
| O 3 | 7.518 | 6.948 | −5.136 | 0.170 | −0.020 | 3, 2, 2 |
| O 4 | 3.920 | 7.042 | −5.078 | 0.167 | −0.074 | 3, 2, 2 |
| O 5 | 5.507 | 2.072 | −5.292 | 1.593 | +0.184 | 3, 3, 2 |
| O 6 | 0.248 | 2.971 | −4.839 | 0.171 | −0.158 | 3, 2, 3 |
| O 7 | 2.131 | 5.219 | −5.132 | 0.231 | +0.218 | 2, 2, 2 |
| O 8 | 2.146 | 1.263 | −4.943 | 0.221 | +0.116 | 2, 2, 2 |
| O 9 | 2.039 | 7.122 | −3.419 | 0.127 | +0.075 | 2, 2, 2 |
| O 10 | 2.110 | 3.167 | −3.264 | 0.085 | +0.063 | 2, 2, 2 |
| O 11 | 3.798 | 5.356 | −3.199 | 0.087 | +0.047 | 3, 3, 3 |
| O 12 | 7.789 | 5.275 | −3.030 | 0.091 | −0.069 | 3, 3, 3 |
| O 13 | 0.435 | 1.304 | −3.007 | 0.134 | +0.012 | 3, 3, 3 |
| O 14 | 4.211 | 1.276 | −2.919 | 0.035 | −0.023 | 3, 3, 3 |
| O 15 | 5.996 | 3.552 | −2.934 | 0.051 | +0.041 | 2, 2, 2 |
| O 16 | 6.094 | 7.817 | −2.830 | 0.098 | +0.080 | 2, 2, 2 |
| O 17 | 6.064 | 5.521 | −1.267 | held |  | 2, 2, 2 |
| O 18 | 6.000 | 1.461 | −1.180 | held |  | 2, 2, 2 |
| O 19 | 7.742 | 3.699 | −1.097 | held |  | 3, 3, 3 |
| O 20 | 3.820 | 3.658 | −0.985 | held |  | 3, 3, 3 |
| O 21 | 4.399 | 8.001 | −0.942 | held |  | 3, 3, 3 |
| O 22 | 0.500 | 8.010 | −0.937 | held |  | 3, 3, 3 |
| O 23 | 2.047 | 1.894 | −0.830 | held |  | 2, 2, 2 |
| O 24 | 2.203 | 6.173 | −0.818 | held |  | 2, 2, 2 |
| O 25 | 2.074 | 3.838 | 0.818 | held |  | 2, 2, 2 |
| O 26 | 2.229 | 8.118 | 0.830 | held |  | 2, 2, 2 |
| O 27 | 3.776 | 2.001 | 0.937 | held |  | 3, 3, 3 |
| O 28 | 7.685 | 2.010 | 0.942 | held |  | 3, 3, 3 |
| O 29 | 0.456 | 6.353 | 0.985 | held |  | 3, 3, 3 |
| O 30 | 4.342 | 6.312 | 1.097 | held |  | 3, 3, 3 |
| O 31 | 5.955 | 0.247 | 1.180 | held |  | 2, 2, 2 |
| O 32 | 6.021 | 4.490 | 1.267 | held |  | 2, 2, 2 |
| O 33 | 5.990 | 2.194 | 2.830 | 0.098 | +0.080 | 2, 2, 2 |
| O 34 | 6.088 | 6.459 | 2.934 | 0.051 | +0.041 | 2, 2, 2 |
| O 35 | 7.745 | 0.433 | 2.919 | 0.035 | −0.023 | 3, 3, 3 |
| O 36 | 3.713 | 0.404 | 3.007 | 0.134 | +0.012 | 3, 3, 3 |
| O 37 | 4.296 | 4.736 | 3.030 | 0.090 | −0.069 | 3, 3, 3 |
| O 38 | 0.479 | 4.655 | 3.199 | 0.087 | +0.047 | 3, 3, 3 |
| O 39 | 2.167 | 6.844 | 3.264 | 0.085 | +0.063 | 2, 2, 2 |
| O 40 | 2.237 | 2.889 | 3.419 | 0.127 | +0.075 | 2, 2, 2 |
| O 41 | 2.002 | 0.445 | 4.943 | 0.221 | +0.116 | 2, 2, 2 |
| O 42 | 2.146 | 4.792 | 5.132 | 0.231 | +0.218 | 2, 2, 2 |
| O 43 | 4.029 | 7.041 | 4.839 | 0.171 | −0.158 | 3, 2, 3 |
| O 44 | 6.578 | 7.939 | 5.292 | 1.593 | +0.184 | 3, 3, 2 |
| O 45 | 0.356 | 2.969 | 5.078 | 0.167 | −0.074 | 3, 2, 2 |
| O 46 | 4.566 | 3.063 | 5.136 | 0.170 | −0.020 | 3, 2, 2 |
| O 47 | 5.520 | 5.730 | 6.029 | 1.069 | +0.765 | 2, 2, 2 |
| O 48 | 4.802 | 7.957 | 7.171 | 1.538 | +0.259 | 2, 1, 1 |
| Mg 49 | 4.074 | 0.647 | −4.879 | 0.353 | −0.114 | 6, 4, 4 |
| Mg 50 | 4.038 | 3.360 | −2.964 | 0.086 | −0.083 | 6, 6, 5 |
| Mg 51 | 0.175 | 7.520 | −3.231 | 0.188 | +0.185 | 6, 6, 6 |
| Mg 52 | 4.097 | 5.714 | −1.101 | held |  | 6, 6, 6 |
| Mg 53 | 0.179 | 4.297 | 1.101 | held |  | 6, 6, 6 |
| Mg 54 | 0.238 | 6.651 | 2.964 | 0.086 | −0.083 | 6, 6, 5 |
| Mg 55 | 4.101 | 2.492 | 3.231 | 0.188 | +0.185 | 6, 6, 6 |
| Mg 56 | 0.073 | 1.061 | 4.879 | 0.353 | −0.114 | 6, 4, 4 |
| P 57 | 6.696 | 2.674 | −5.998 | 1.868 | −0.068 | 4, 3, 4 |
| P 58 | 3.006 | 6.251 | −4.172 | 0.160 | +0.119 | 4, 4, 4 |
| P 59 | 1.371 | 2.128 | −4.019 | 0.094 | +0.017 | 4, 4, 4 |
| P 60 | 6.769 | 4.507 | −2.091 | held |  | 4, 4, 4 |
| P 61 | 5.149 | 0.464 | −2.040 | held |  | 4, 4, 4 |
| P 62 | 2.896 | 2.938 | −0.027 | held |  | 4, 4, 4 |
| P 63 | 1.381 | 7.073 | 0.027 | held |  | 4, 4, 4 |
| P 64 | 6.807 | 1.244 | 2.040 | held |  | 4, 4, 4 |
| P 65 | 5.315 | 5.504 | 2.091 | held |  | 4, 4, 4 |
| P 66 | 2.906 | 7.883 | 4.019 | 0.094 | +0.017 | 4, 4, 4 |
| P 67 | 1.271 | 3.760 | 4.172 | 0.160 | +0.119 | 4, 4, 4 |
| P 68 | 5.388 | 7.337 | 5.998 | 1.868 | −0.068 | 4, 3, 4 |
| Sb 69 | 0.180 | 5.182 | −5.010 | 0.231 | −0.063 | 6, 5, 5 |
| Sb 70 | 0.119 | 1.709 | −1.021 | held |  | 6, 6, 6 |
| Sb 71 | 4.157 | 8.302 | 1.021 | held |  | 6, 6, 6 |
| Sb 72 | 4.096 | 4.829 | 5.010 | 0.231 | −0.063 | 6, 5, 5 |

These are the cut slab's bonds that have an atom within 2 Å of the outermost ones, with the same pairs of atoms after relaxing.

| Bond | Count | Mean and range as cut (Å) | Relaxed (Å) |
| --- | --- | --- | --- |
| Mg–O | 4 | 2.087 (2.08 to 2.10) | 2.551 (2.06 to 3.04) |
| P–O | 6 | 1.521 (1.48 to 1.57) | 1.524 (1.45 to 1.61) |
| Sb–O | 2 | 1.946 (1.95) | 1.969 (1.97) |

No surface stress is taken from this slab, since a held atom is under more than 0.5 eV/Å or has lost a neighbour.

By Tersoff and Hamann's rule, an STM's current follows the density of the states between the Fermi level and the bias, at the tip. The tip is set to follow the density that those states have on average 2.5 Å above the outermost atom, or 8 times their largest near 5 Å if that is more. From VASP's partial densities the program returned:

| States | Window on the slab's zero (eV) | Levels in it | Density followed (e/Å³) | Lowest and highest tip (Å) | Corrugation (Å) |
| --- | --- | --- | --- | --- | --- |
| filled | −3.40 to −2.89 | 16 | 1.96e−05 | −1.82 and 2.62 | at least 4.44 |
| empty | −0.74 to −0.23 | 8 | 3.90e−06 | −0.69 and 2.63 | at least 3.32 |

The tip is kept between −2.0 and 5 Å. An image that rests on few levels depends on the k-mesh. Narrow numerical spikes, at 22 grid points, were replaced by the median around them. A crystal with a gap would have to be doped, or be a thin film on a conductor, to be imaged.

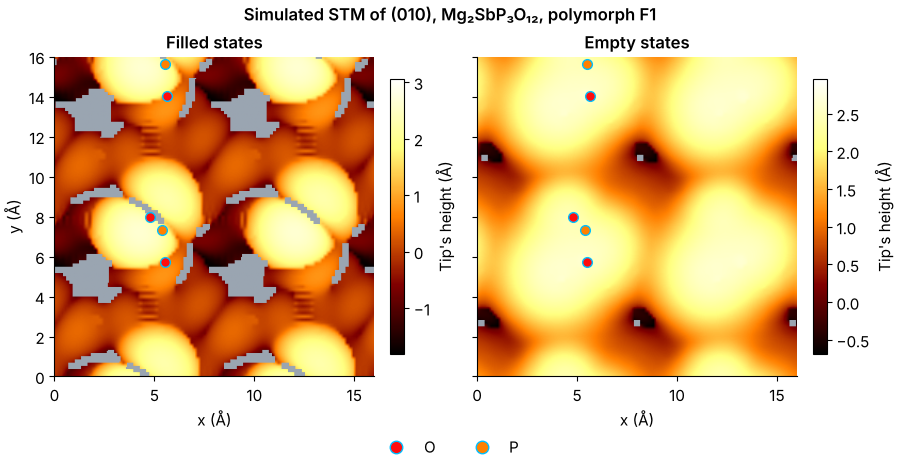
The (010) slab's upper side in a simulated constant-current STM, from its filled and empty states within 0.5 eV of the gap. Heights are from the outermost atom, and the atoms within 1.2 Å of that are marked in the left half. In the grey areas the tip came within 1.5 Å of an atom, or within 0.15 Å of its lowest allowed height, before it reached that current, and gaps of under about 1 Å between such areas are grey too.

#### The (100) face

The slab has 72 atoms in 2 repeats of the crystal, and as cut is 14.9 Å thick between its outermost atoms, with 14.3 Å of vacuum. Its surface cell is 7.909 by 8.304 Å at 114.5°, with an area of 59.77 Å², and its k-mesh is 3×3×1. The cut breaks 7 Mg–O bonds and 2 Sb–O bonds in each surface cell. For speed the projectors are applied in real space, here and in the crystal's run. Its two sides differ, so a dipole correction is applied, and the energy is the mean of the two. The 29 atoms nearest the middle are held.

The crystal itself is calculated first, in a cell with the same surface vectors and a 3×3×3 mesh, so that errors of the mesh cancel. VASP printed:

```
  FREE ENERGIE OF THE ION-ELECTRON SYSTEM (eV)
  ---------------------------------------------------
  free  energy   TOTEN  =      -346.80917797 eV

  energy  without entropy=     -346.80917797  energy(sigma->0) =     -346.80917797

 POSITION                                       TOTAL-FORCE (eV/Angst)
 -----------------------------------------------------------------------------------
      1.62827      3.84573      0.96866         0.009405     -0.010844     -0.007339
      2.55922      6.20611      2.13532         0.011330      0.003395      0.004422
      7.66337      3.04605      4.30797         0.025495      0.014825      0.012312
      4.85927      7.08578      1.61454        -0.005547      0.003592     -0.001895
      3.59384      5.72539      5.18548         0.000360      0.001229     -0.004670
      4.14828      2.14831      2.59159        -0.028463     -0.027863     -0.012768
      9.33772     -0.98599      4.73761        -0.025495     -0.014825     -0.012312
     10.19718      1.22405      5.90221        -0.013133      0.023390      0.006770
      0.61600      5.20958      5.39490         0.005787     -0.033456     -0.011474
      4.94358     -0.08825      6.45399         0.028463      0.027863      0.012768
     -0.01055      5.14869      2.96861         0.001116     -0.000463     -0.005169
      7.25265      0.72955      5.96890        -0.012894     -0.008754     -0.001872
      1.83921      1.33051      3.07668         0.012894      0.008754      0.001872
      5.66075      4.46873      6.07697        -0.001116      0.000463      0.005169
      5.20976      1.99976      5.13965         0.003638     -0.015445      0.035289
      5.03420      4.40784      3.65068        -0.005787      0.033456      0.011474
      6.80391      0.83600      3.14336         0.013133     -0.023390     -0.006770
      6.59956      3.17348      1.69588         0.000453      0.016700     -0.031433
      6.22369      0.71902      0.74047        -0.000453     -0.016700      0.031433
      2.05635      3.89202      3.86010        -0.000360     -0.001229      0.004670
      4.52231      4.36407      0.82181         0.005547     -0.003592      0.001895
      3.88211      0.06030      3.90592        -0.003638      0.015445     -0.035289
     -1.08687      5.24375      0.30103        -0.011330     -0.003395     -0.004422
      3.28575      0.04676      1.46769        -0.009405      0.010844      0.007339
      0.73618      5.72493      1.21818        -0.000000      0.000000     -0.000000
      8.50055      1.03003      4.52279        -0.000000      0.000000     -0.000000
     -1.73272      7.21350      0.15523         0.008164     -0.009571      0.003206
      3.20507      4.23636      2.28112        -0.008164      0.009571     -0.003206
      5.88628      1.19798      6.30526         0.005118      0.002367      0.003778
      5.94609      4.03782      0.56425        -0.000906      0.003279     -0.003089
      0.65612      4.35590      4.03150         0.007849     -0.004700      0.009401
      4.99408      5.26152      5.01408        -0.007849      0.004700     -0.009401
      6.87716     -0.14533      1.87210         0.000906     -0.003279      0.003089
      3.20559      0.86207      2.74031        -0.005118     -0.002367     -0.003778
      3.18819     -0.56092      5.61801        -0.005918      0.002173      0.000327
      5.90367      2.62097      3.42757         0.005918     -0.002173     -0.000327
 -----------------------------------------------------------------------------------
    total drift:                               -0.001672      0.000667     -0.001270
```

Its 36 atoms have −346.8092 eV, or −9.63359 eV each, and its largest force is 0.042 eV/Å. Those leftover forces are taken off the slab's, and the work that they do is added back to its energy, so that only the face moves the atoms.

The slab's point 1:

```
       N       E                     dE             d eps       ncg     rms          rms(c)
DAV:   1    -0.682785608798E+03   -0.68279E+03   -0.13797E+01  5216   0.242E+01    0.453E+00
DAV:   2    -0.682716934439E+03    0.68674E-01   -0.16129E+00  5768   0.677E+00    0.402E+00
DAV:   3    -0.682616844987E+03    0.10009E+00   -0.25192E-01  5840   0.405E+00    0.341E+00
DAV:   4    -0.682574501591E+03    0.42343E-01   -0.16447E-01  5840   0.354E+00    0.206E+00
DAV:   5    -0.682573015394E+03    0.14862E-02   -0.43188E-02  5840   0.168E+00    0.729E-01
DAV:   6    -0.682572823608E+03    0.19179E-03   -0.87874E-03  5800   0.621E-01    0.428E-01
DAV:   7    -0.682571805993E+03    0.10176E-02   -0.26430E-03  5736   0.364E-01    0.281E-01
DAV:   8    -0.682571369053E+03    0.43694E-03   -0.18513E-03  5624   0.327E-01    0.180E-01
DAV:   9    -0.682571157736E+03    0.21132E-03   -0.40532E-04  3600   0.238E-01    0.424E-02
DAV:  10    -0.682571245860E+03   -0.88124E-04   -0.65679E-04  5336   0.993E-02    0.478E-02
DAV:  11    -0.682571261454E+03   -0.15594E-04   -0.13109E-05  2616   0.421E-02
   1 F= -.68257126E+03 E0= -.68257126E+03  d E =-.432938E-32

  FREE ENERGIE OF THE ION-ELECTRON SYSTEM (eV)
  ---------------------------------------------------
  free  energy   TOTEN  =      -682.57126145 eV

  energy  without entropy=     -682.57126145  energy(sigma->0) =     -682.57126145

 dipolmoment           0.000000      0.000000      0.504297 electrons x Angstroem

 POSITION                                       TOTAL-FORCE (eV/Angst)
 -----------------------------------------------------------------------------------
      1.96686      4.91083      7.10506        -0.046774      0.194071      0.165248
      3.06804      6.96280      8.21434        -0.021491     -0.076858      0.105469
      1.16013      2.17456      8.78665         0.102148      0.024159      0.026338
      0.76867      6.47906      8.83016        -0.043600     -0.020551      0.071681
      6.65443      1.87030      9.40575        -0.057744      0.027493      0.086286
      3.71004      1.89631      8.91977        -0.087650     -0.038871      0.095418
      2.53199      4.84511      9.55577        -0.024455     -0.020067      0.052522
      2.00313      0.28249      9.96564         0.114814      0.094430     -0.034928
     -0.13366      4.03343     10.43714         0.028710     -0.019357     -0.065479
      3.75604      7.00602     10.82540        -0.072554      0.040172     -0.028150
      5.45078      3.28744     10.96541         0.033119     -0.004768     -0.036306
      2.48670      2.55765     10.99127         0.049150     -0.054690     -0.119645
      0.90786      6.22021     11.54305        -0.024899      0.075787     -0.079761
     -2.11434      5.75583     11.67824         0.015454     -0.011000     -0.024970
     -0.39370      1.95912     11.74874         0.009707      0.043225     -0.159472
      3.48553      4.87848     12.17498         0.161180      0.187200      0.047989
      5.15988      0.84645     12.60462        -0.151336      0.015483     -0.244278
      1.03191      3.83220     13.00667         0.130519      0.074646     -0.234645
      2.85767      0.00047     13.05249         0.071959     -0.092632     -0.162241
      4.34738      7.04201     13.26191         0.052620      0.015843     -0.043514
      6.01934      3.05649     13.76923        -0.052307      0.043853     -0.077486
      3.07481      2.56198     13.83591        -0.028398     -0.024466      0.049043
      1.48290      6.30116     13.94398        -0.096453      0.128359      0.217703
      0.76574      1.74418     14.32100         0.032160     -0.041390     -0.036185
     -1.08687      5.24375     14.77727         0.287268      0.263899      0.197685
      6.22369      0.71902     15.21671         0.031447      0.022346     -0.294233
      4.52231      4.36407     15.29805        -0.036992      0.130393     -0.037714
      1.62827      3.84573     15.44490        -0.147613      0.116240      0.398576
      3.28575      0.04676     15.94393        -0.629471     -0.176353     -0.532553
     -3.04996      7.08578     16.09078         0.148582      0.053085     -0.125996
     -1.30967      3.17348     16.17212         0.041408      0.232053      0.387920
      2.55922      6.20611     16.61156        -0.203921     -0.442454     -0.374778
      4.14828      2.14831     17.06782        -0.740383      0.496318     -0.558338
      0.30939      5.16843     17.88208        -0.045687     -0.068716     -0.073714
      1.85401      1.12814     17.75993         0.009435     -0.016253     -0.029391
      6.77056      0.80600     17.60036         0.049764     -0.090425     -0.031450
      5.33399      4.42577     18.19837        -0.009650     -0.000501     -0.011955
      2.28741      3.66642     18.38085        -0.014801      0.006056     -0.010354
      4.12134      0.12772     18.25099        -0.044937      0.089626     -0.180861
     -0.09010      2.78467     18.66914        -0.054118      0.002918     -0.009562
     -1.60438      6.51097     19.55006         0.044820      0.054908      0.059778
      5.17906      2.02883     19.65843         0.014031      0.038300     -0.086221
      3.98706      6.19253     19.13375         0.038592     -0.033596     -0.005971
      0.76820      4.61983     20.17489        -0.002330     -0.175834     -0.113245
      7.19336      0.89153     20.58975        -0.063525     -0.047677     -0.126027
      5.26050      4.51648     20.78666        -0.020964      0.121463     -0.158730
      1.39529      7.35181     20.87393         0.033761      0.032944     -0.027903
      5.37966      1.79056     22.20080        -0.005519      0.004344     -0.205188
      5.14193      0.73732      8.73624         0.090338      0.005948     -0.062833
      0.06866      0.39547      9.22414        -0.070201      0.021231     -0.032212
     -0.67334      6.11566     10.28508         0.001108     -0.127171      0.091563
      4.32270      2.86246     12.38980        -0.637611     -0.049026      0.581490
     -1.73272      7.21350     14.63147        -0.042777      0.005470      0.034147
      0.73618      5.72493     15.69441         0.235376      0.021041      0.223834
      3.20507      4.23636     16.75736         0.463140      0.143641     -0.187651
      0.36172      0.50213     19.03338         0.042314     -0.034715     -0.004129
      2.05621      5.74228      8.29918         0.097578     -0.018657     -0.388434
      2.36393      1.74661      9.55102        -0.091598     -0.058963      0.098511
     -1.11341      2.78268     10.61178        -0.001479     -0.022762      0.072690
      4.38750      6.18834     11.89851         0.267603     -0.290619     -0.530699
      0.81623      7.09395     12.88109         0.299308     -0.358802      0.558077
      1.70843      3.03042     14.17228        -0.081171      0.101286     -0.550942
      5.94609      4.03782     15.04049        -0.114333     -0.743275      0.656403
      3.43549      7.41203     16.34834        -0.286745     -0.395221     -0.139551
      3.20559      0.86207     17.21655         1.064697      0.165079      0.750732
      0.88394      3.97676     18.72349         0.047997      0.123217      0.136401
      5.10151      5.28705     19.56855        -0.083328     -0.005886      0.032029
      5.76707      1.21741     20.91989         0.046493      0.067209      0.447888
      1.74995      4.37756     11.23784        -0.036869      0.028104      0.224725
      6.91957      1.27152     13.48502        -0.035063      0.192236      0.207055
      5.91560      2.56972     17.96664        -0.035001      0.087870      0.022797
      0.31828      6.43675     19.62893         0.087146     -0.030393      0.137697
 -----------------------------------------------------------------------------------
    total drift:                               -0.000419     -0.016037     -0.117750
```

The slab's point 2, which is its lowest:

```
       N       E                     dE             d eps       ncg     rms          rms(c)
DAV:   1    -0.681350907588E+03   -0.68135E+03   -0.10063E+02  4880   0.341E+01    0.152E+00
DAV:   2    -0.682541815524E+03   -0.11909E+01   -0.12228E+01  5464   0.159E+01    0.104E+00
DAV:   3    -0.682602258200E+03   -0.60443E-01   -0.66095E-01  5584   0.419E+00    0.966E-01
DAV:   4    -0.682601781524E+03    0.47668E-03   -0.72668E-02  5720   0.117E+00    0.863E-01
DAV:   5    -0.682590558702E+03    0.11223E-01   -0.43740E-02  5416   0.103E+00    0.310E-01
DAV:   6    -0.682594421234E+03   -0.38625E-02   -0.26360E-02  5560   0.493E-01    0.364E-01
DAV:   7    -0.682593073706E+03    0.13475E-02   -0.42689E-03  5664   0.339E-01    0.245E-01
DAV:   8    -0.682592713293E+03    0.36041E-03   -0.17090E-03  5568   0.154E-01    0.159E-01
DAV:   9    -0.682592592145E+03    0.12115E-03   -0.18415E-04  3600   0.737E-02    0.113E-01
DAV:  10    -0.682592677012E+03   -0.84867E-04   -0.92061E-04  5120   0.139E-01    0.295E-02
DAV:  11    -0.682592717586E+03   -0.40575E-04   -0.24989E-04  4080   0.642E-02    0.255E-02
DAV:  12    -0.682592723460E+03   -0.58739E-05   -0.19423E-05  2680   0.587E-02
   1 F= -.68259272E+03 E0= -.68259272E+03  d E =-.124758E-12

  FREE ENERGIE OF THE ION-ELECTRON SYSTEM (eV)
  ---------------------------------------------------
  free  energy   TOTEN  =      -682.59272346 eV

  energy  without entropy=     -682.59272346  energy(sigma->0) =     -682.59272346

 dipolmoment           0.000000      0.000000      0.449682 electrons x Angstroem

 POSITION                                       TOTAL-FORCE (eV/Angst)
 -----------------------------------------------------------------------------------
      1.96511      4.94553      7.08731        -0.028446     -0.016987      0.028670
      3.07796      6.95887      8.23476        -0.001635     -0.003554      0.013347
      1.16635      2.16544      8.80802         0.016957     -0.000552      0.001378
      0.77074      6.48119      8.83570        -0.003028     -0.010521      0.005203
      6.64588      1.86680      9.41663         0.027277      0.045262     -0.007740
      3.71227      1.88116      8.95270        -0.010183      0.004587      0.006706
      2.51846      4.83180      9.55049         0.007803      0.005731     -0.016866
      2.00788      0.27377      9.99025         0.011315      0.002347      0.006803
     -0.12704      4.02989     10.43248        -0.029701     -0.028808     -0.003104
      3.74450      7.00571     10.83147         0.013371      0.000972      0.006011
      5.45652      3.29359     10.97173         0.001531      0.016227      0.016568
      2.49147      2.55930     11.00447         0.017224     -0.018402      0.006338
      0.90914      6.22468     11.53921        -0.009499      0.035743      0.033608
     -2.11625      5.75343     11.67617        -0.002475      0.001543      0.013089
     -0.38723      1.95762     11.74649         0.001099      0.010000     -0.012554
      3.48553      4.87848     12.17498         0.195865      0.177136      0.093455
      5.15988      0.84645     12.60462        -0.135271      0.035915     -0.223748
      1.03191      3.83220     13.00667         0.090839      0.075411     -0.156887
      2.85767      0.00047     13.05249         0.070322     -0.106165     -0.140842
      4.34738      7.04201     13.26191         0.084897      0.006984     -0.018736
      6.01934      3.05649     13.76923        -0.043944      0.050155     -0.061673
      3.07481      2.56198     13.83591        -0.040134     -0.014378      0.073172
      1.48290      6.30116     13.94398        -0.094870      0.110652      0.209802
      0.76574      1.74418     14.32100         0.035351     -0.027384     -0.033630
     -1.08687      5.24375     14.77727         0.287039      0.256566      0.201118
      6.22369      0.71902     15.21671         0.026090      0.023277     -0.317751
      4.52231      4.36407     15.29805        -0.034393      0.123265     -0.034659
      1.62827      3.84573     15.44490        -0.150127      0.123283      0.404373
      3.28575      0.04676     15.94393        -0.629648     -0.168313     -0.535018
     -3.04996      7.08578     16.09078         0.157165      0.044830     -0.140965
     -1.30967      3.17348     16.17212         0.055663      0.238311      0.350493
      2.55922      6.20611     16.61156        -0.223695     -0.454391     -0.375668
      4.14828      2.14831     17.06782        -0.753100      0.526305     -0.559176
      0.30047      5.16717     17.87730         0.001999     -0.005399      0.009550
      1.85262      1.13078     17.75337         0.006343      0.008096      0.018349
      6.77188      0.80905     17.59645         0.008755     -0.008835      0.021515
      5.33844      4.43582     18.18505        -0.006610      0.023477      0.025408
      2.28379      3.67110     18.37715        -0.003528     -0.000438      0.015366
      4.12180      0.12559     18.24642        -0.007896      0.017581     -0.011887
     -0.09442      2.78802     18.66624         0.017707      0.007073      0.017388
     -1.59339      6.52531     19.56316        -0.006096     -0.010159      0.010179
      5.17756      2.03839     19.65042         0.008668     -0.015501      0.040117
      3.99863      6.21372     19.10349        -0.004339     -0.007917      0.010809
      0.76579      4.61443     20.17183        -0.006578     -0.000453     -0.010170
      7.18638      0.89503     20.58001        -0.020319     -0.004311      0.012528
      5.23894      4.53526     20.76880        -0.000985     -0.002217      0.007881
      1.39668      7.36685     20.88174         0.025041      0.037954      0.013989
      5.37197      1.83352     22.18737         0.013818     -0.013118      0.020837
      5.14866      0.73882      8.72531         0.005431     -0.002339     -0.006762
      0.06647      0.39874      9.23643        -0.004745      0.004804     -0.005529
     -0.67347      6.09632     10.29292         0.003039      0.006630     -0.016321
      4.32270      2.86246     12.38980        -0.650660     -0.066055      0.547818
     -1.73272      7.21350     14.63147        -0.047148      0.011484      0.026305
      0.73618      5.72493     15.69441         0.235174      0.028217      0.217859
      3.20507      4.23636     16.75736         0.463159      0.160798     -0.239195
      0.36914      0.51529     19.02721        -0.001417      0.006563     -0.018783
      2.05783      5.74805      8.29666        -0.004967      0.005147     -0.024134
      2.36508      1.73473      9.57901        -0.001391      0.002307     -0.008884
     -1.11117      2.78329     10.61709        -0.001108     -0.005680     -0.033783
      4.38750      6.18834     11.89851         0.175477     -0.241379     -0.534116
      0.81623      7.09395     12.88109         0.288452     -0.313799      0.495912
      1.70843      3.03042     14.17228        -0.064048      0.073497     -0.539896
      5.94609      4.03782     15.04049        -0.123512     -0.720773      0.610361
      3.43549      7.41203     16.34834        -0.270421     -0.379443     -0.145723
      3.20559      0.86207     17.21655         1.083454      0.154746      0.637316
      0.88014      3.98148     18.71917         0.007718      0.015177     -0.013845
      5.10201      5.30311     19.54934        -0.005339      0.016403     -0.025940
      5.76843      1.23806     20.92371        -0.011155     -0.005193     -0.023610
      1.75160      4.38132     11.24611         0.005092     -0.006608     -0.035575
      6.91957      1.27152     13.48502        -0.031916      0.174918      0.162184
      5.91447      2.57577     17.96271         0.006162     -0.013913     -0.035327
      0.32908      6.44151     19.63816         0.009030      0.003614     -0.023309
 -----------------------------------------------------------------------------------
    total drift:                                0.005196     -0.071145     -0.043855
```

For each point the relaxation's driver returned the following. Its force is the largest on a free atom, after the crystal's are taken off.

| Point | Energy (eV) | Work added back (eV) | Largest force (eV/Å) | Surface energy (J/m²) | Expected further fall (J/m²) | Electronic cycles |
| --- | --- | --- | --- | --- | --- | --- |
| 1 | −682.5713 | −0.0015 | 0.451 | 1.4804 | 0.0029 | 11 |
| 2 | −682.5927 | −0.0005 | 0.049 | 1.4776 | 0.0002 | 12 |

At the lowest point, γ = (E_slab + W − N e_crystal)/2A = (−682.5927 + (−0.0005) − 72 × (−9.63359))/(2 × 59.77) = 0.09223 eV/Å², or 1.478 J/m². PET-MAD gave 1.451. The largest force on a held atom is 1.27 eV/Å. The relaxation ends here, since a further step is expected to gain under 0.004 J/m².

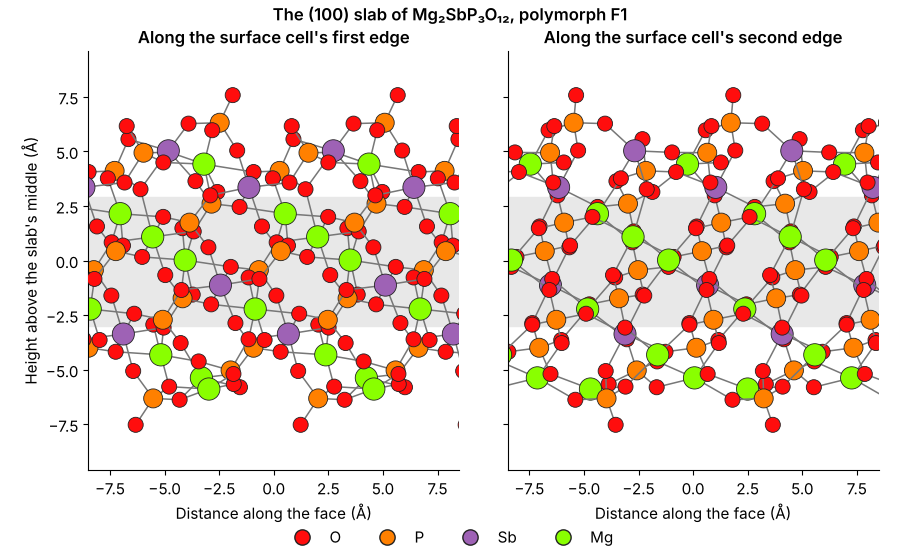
The (100) slab at its lowest point in DFT, seen edge on from two directions, with vacuum above and below. The grey band spans the atoms that were held where the crystal has them.

To test the thickness, the same cut is relaxed in PET-MAD with more repeats and a deeper skin of free atoms, in the cut's own symmetry. It returned:

| Atoms | Thickness (Å) | Energy (eV) | Crystal's energy per atom (eV) | γ (J/m²) |
| --- | --- | --- | --- | --- |
| 72 | 14.89 | −539.3955 | −7.641959 | 1.4509 |
| 108 | 21.50 | −814.7782 | −7.641959 | 1.4144 |

Once relaxed it has O outermost. The atom that moved most is Mg 49, by 1.07 Å. The atoms are numbered in the order of VASP's output. In the table x and y lie in the face and z is the height above the slab's middle, all in Å. The move is from the atom's place in the crystal, and a positive outward move is away from the middle. Neighbours are counted out to the bonds' cutoffs.

| Atom | x | y | z | Move | Outward | Neighbours in the crystal, as cut and relaxed |
| --- | --- | --- | --- | --- | --- | --- |
| O 1 | 1.965 | 4.946 | −7.520 | 0.154 | +0.073 | 3, 1, 1 |
| O 2 | 3.078 | 6.959 | −6.372 | 0.454 | −0.067 | 3, 3, 3 |
| O 3 | 1.166 | 2.165 | −5.799 | 0.981 | −0.201 | 2, 1, 2 |
| O 4 | 0.771 | 6.481 | −5.771 | 0.533 | −0.147 | 2, 2, 3 |
| O 5 | 6.646 | 1.867 | −5.190 | 0.380 | −0.082 | 3, 3, 3 |
| O 6 | 3.712 | 1.881 | −5.654 | 0.848 | +0.529 | 2, 2, 2 |
| O 7 | 2.518 | 4.832 | −5.057 | 0.200 | +0.012 | 2, 2, 2 |
| O 8 | 2.008 | 0.274 | −4.617 | 0.278 | +0.012 | 3, 3, 3 |
| O 9 | −0.127 | 4.030 | −4.175 | 0.112 | +0.026 | 3, 3, 3 |
| O 10 | 3.744 | 7.006 | −3.776 | 0.034 | +0.004 | 2, 2, 2 |
| O 11 | 5.457 | 3.294 | −3.635 | 0.176 | −0.028 | 2, 2, 2 |
| O 12 | 2.491 | 2.559 | −3.603 | 0.173 | +0.006 | 3, 3, 3 |
| O 13 | 0.909 | 6.225 | −3.068 | 0.059 | −0.022 | 3, 3, 3 |
| O 14 | −2.116 | 5.753 | −2.931 | 0.059 | +0.051 | 2, 2, 2 |
| O 15 | −0.387 | 1.958 | −2.861 | 0.115 | +0.026 | 2, 2, 2 |
| O 16 | 3.486 | 4.878 | −2.432 | held |  | 3, 3, 3 |
| O 17 | 5.160 | 0.846 | −2.002 | held |  | 3, 3, 3 |
| O 18 | 1.032 | 3.832 | −1.600 | held |  | 2, 2, 2 |
| O 19 | 2.858 | 0.000 | −1.555 | held |  | 2, 2, 2 |
| O 20 | 4.347 | 7.042 | −1.345 | held |  | 3, 3, 3 |
| O 21 | 6.019 | 3.056 | −0.838 | held |  | 3, 3, 3 |
| O 22 | 3.075 | 2.562 | −0.771 | held |  | 2, 2, 2 |
| O 23 | 1.483 | 6.301 | −0.663 | held |  | 2, 2, 2 |
| O 24 | 0.766 | 1.744 | −0.286 | held |  | 3, 3, 3 |
| O 25 | −1.087 | 5.244 | 0.170 | held |  | 3, 3, 3 |
| O 26 | 6.224 | 0.719 | 0.610 | held |  | 2, 2, 2 |
| O 27 | 4.522 | 4.364 | 0.691 | held |  | 2, 2, 2 |
| O 28 | 1.628 | 3.846 | 0.838 | held |  | 3, 3, 3 |
| O 29 | 3.286 | 0.047 | 1.337 | held |  | 3, 3, 3 |
| O 30 | −3.050 | 7.086 | 1.484 | held |  | 2, 2, 2 |
| O 31 | −1.310 | 3.173 | 1.565 | held |  | 2, 2, 2 |
| O 32 | 2.559 | 6.206 | 2.004 | held |  | 3, 3, 3 |
| O 33 | 4.148 | 2.148 | 2.461 | held |  | 3, 3, 3 |
| O 34 | 0.300 | 5.167 | 3.270 | 0.533 | +0.432 | 2, 2, 3 |
| O 35 | 1.853 | 1.131 | 3.146 | 0.283 | +0.200 | 2, 2, 2 |
| O 36 | 6.772 | 0.809 | 2.989 | 0.048 | −0.023 | 3, 3, 3 |
| O 37 | 5.338 | 4.436 | 3.578 | 0.311 | +0.058 | 3, 3, 2 |
| O 38 | 2.284 | 3.671 | 3.770 | 0.320 | +0.041 | 2, 2, 2 |
| O 39 | 4.122 | 0.126 | 3.639 | 0.283 | −0.136 | 2, 2, 2 |
| O 40 | −0.094 | 2.788 | 4.059 | 0.322 | −0.118 | 3, 3, 3 |
| O 41 | −1.593 | 6.525 | 4.956 | 0.548 | +0.349 | 3, 3, 3 |
| O 42 | 5.178 | 2.038 | 5.043 | 0.061 | +0.035 | 2, 2, 2 |
| O 43 | 3.999 | 6.214 | 4.496 | 0.845 | −0.558 | 2, 1, 2 |
| O 44 | 0.766 | 4.614 | 5.565 | 0.683 | +0.301 | 3, 2, 2 |
| O 45 | 7.186 | 0.895 | 5.973 | 0.224 | +0.135 | 2, 2, 2 |
| O 46 | 5.239 | 4.535 | 6.162 | 0.478 | +0.216 | 2, 1, 1 |
| O 47 | 1.397 | 7.367 | 6.275 | 0.155 | −0.048 | 3, 2, 2 |
| O 48 | 5.372 | 1.834 | 7.580 | 0.488 | +0.133 | 3, 1, 1 |
| Mg 49 | 5.149 | 0.739 | −5.882 | 1.068 | −0.703 | 6, 3, 4 |
| Mg 50 | 0.066 | 0.399 | −5.371 | 0.432 | −0.151 | 6, 4, 5 |
| Mg 51 | −0.673 | 6.096 | −4.314 | 0.334 | −0.145 | 6, 5, 5 |
| Mg 52 | 4.323 | 2.862 | −2.217 | held |  | 6, 6, 6 |
| Mg 53 | −1.733 | 7.213 | 0.024 | held |  | 6, 6, 6 |
| Mg 54 | 0.736 | 5.725 | 1.087 | held |  | 6, 6, 6 |
| Mg 55 | 3.205 | 4.236 | 2.150 | held |  | 6, 6, 5 |
| Mg 56 | 0.369 | 0.515 | 4.420 | 0.561 | +0.028 | 6, 5, 6 |
| P 57 | 2.058 | 5.748 | −6.310 | 0.342 | +0.135 | 4, 4, 4 |
| P 58 | 2.365 | 1.735 | −5.028 | 0.374 | +0.160 | 4, 4, 4 |
| P 59 | −1.111 | 2.783 | −3.990 | 0.165 | −0.010 | 4, 4, 4 |
| P 60 | 4.388 | 6.188 | −2.709 | held |  | 4, 4, 4 |
| P 61 | 0.816 | 7.094 | −1.726 | held |  | 4, 4, 4 |
| P 62 | 1.708 | 3.030 | −0.435 | held |  | 4, 4, 4 |
| P 63 | 5.946 | 4.038 | 0.433 | held |  | 4, 4, 4 |
| P 64 | 3.435 | 7.412 | 1.741 | held |  | 4, 4, 4 |
| P 65 | 3.206 | 0.862 | 2.609 | held |  | 4, 4, 4 |
| P 66 | 0.880 | 3.981 | 4.112 | 0.485 | +0.211 | 4, 4, 4 |
| P 67 | 5.102 | 5.303 | 4.942 | 0.130 | +0.059 | 4, 4, 4 |
| P 68 | 5.768 | 1.238 | 6.317 | 0.189 | +0.142 | 4, 4, 4 |
| Sb 69 | 1.752 | 4.381 | −3.361 | 0.091 | +0.048 | 6, 6, 6 |
| Sb 70 | 6.920 | 1.272 | −1.122 | held |  | 6, 6, 6 |
| Sb 71 | 5.914 | 2.576 | 3.356 | 0.075 | +0.059 | 6, 6, 6 |
| Sb 72 | 0.329 | 6.442 | 5.031 | 0.925 | −0.456 | 6, 4, 5 |

These are the cut slab's bonds that have an atom within 2 Å of the outermost ones, with the same pairs of atoms after relaxing.

| Bond | Count | Mean and range as cut (Å) | Relaxed (Å) |
| --- | --- | --- | --- |
| Mg–O | 6 | 2.023 (1.93 to 2.10) | 1.979 (1.85 to 2.09) |
| P–O | 11 | 1.534 (1.48 to 1.61) | 1.540 (1.45 to 1.71) |
| Sb–O | 1 | 2.001 (2.00) | 1.882 (1.88) |

No surface stress is taken from this slab, since a held atom is under more than 0.5 eV/Å or has lost a neighbour.

By Tersoff and Hamann's rule, an STM's current follows the density of the states between the Fermi level and the bias, at the tip. The tip is set to follow the density that those states have on average 2.5 Å above the outermost atom, or 8 times their largest near 5 Å if that is more. From VASP's partial densities the program returned:

| States | Window on the slab's zero (eV) | Levels in it | Density followed (e/Å³) | Lowest and highest tip (Å) | Corrugation (Å) |
| --- | --- | --- | --- | --- | --- |
| filled | −2.77 to −2.26 | 20 | 5.78e−05 | −1.85 and 2.58 | at least 4.43 |
| empty | −0.64 to −0.13 | 10 | 2.24e−05 | −1.24 and 2.10 | at least 3.34 |

The tip is kept between −2.0 and 5 Å. An image that rests on few levels depends on the k-mesh. Narrow numerical spikes, at 12 grid points, were replaced by the median around them. A crystal with a gap would have to be doped, or be a thin film on a conductor, to be imaged.

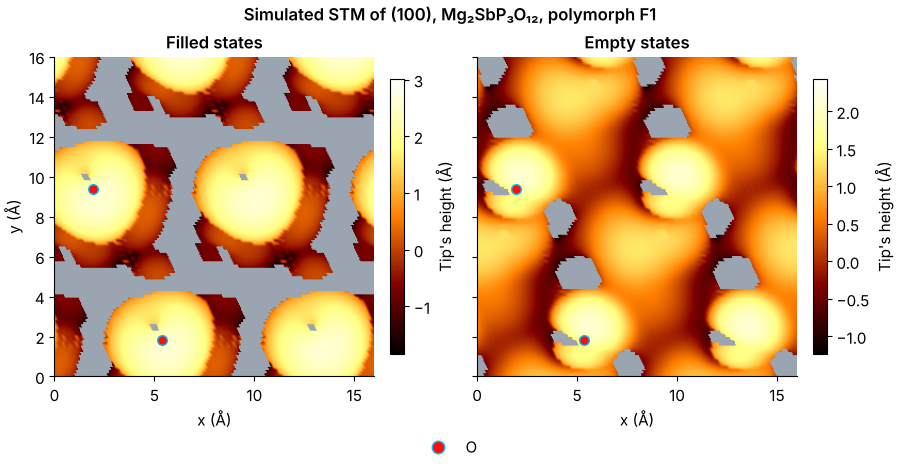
The (100) slab's upper side in a simulated constant-current STM, from its filled and empty states within 0.5 eV of the gap. Heights are from the outermost atom, and the atoms within 1.2 Å of that are marked in the left half. In the grey areas the tip came within 1.5 Å of an atom, or within 0.15 Å of its lowest allowed height, before it reached that current, and gaps of under about 1 Å between such areas are grey too.

### What the slabs give

| Face | DFT (J/m²) | PET-MAD (J/m²) | Ratio | 2γ in DFT (meV/Å²) |
| --- | --- | --- | --- | --- |
| (1 0 −1) | 1.269 | 1.277 | 0.99 | 158.4 |
| (010) | 1.391 | 1.372 | 1.01 | 173.6 |
| (100) | 1.478 | 1.451 | 1.02 | 184.5 |

The errors of (1 0 −1) in J/m² are 0.000 for further relaxation, 0.015 for the thickness and 0.000 for the mesh, which combine as √(0.000² + 0.015² + 0.000²) = 0.015. The errors of (010) in J/m² are 0.000 for further relaxation, 0.021 for the thickness and 0.000 for the mesh, which combine as √(0.000² + 0.021² + 0.000²) = 0.021. The errors of (100) in J/m² are 0.000 for further relaxation, 0.036 for the thickness and 0.000 for the mesh, which combine as √(0.000² + 0.036² + 0.000²) = 0.036. The mesh's was found on (1 0 −1), and is taken for every face. The error bars cover further relaxation, the thickness and the mesh. They don't cover the functional's own error.

The least work that parts the crystal along (1 0 −1) is that of making two faces, 2γ = 2.538 J/m². A real crack takes more.

### Result

Of the 3 faces calculated in r²SCAN+rVV10, the lowest is (1 0 −1) at 1.27 ± 0.01 J/m², with O and P outermost. Its cut breaks 2 P–O bonds, 2 Sb–O bonds and 4 Mg–O bonds in each surface cell. Making two such faces takes 2γ = 2.54 J/m², or 158 meV/Å². Next come (010) at 1.39 ± 0.02 and (100) at 1.48 ± 0.04 J/m². PET-MAD gives 1.28, 1.37 and 1.45 for these. The error bars cover further relaxation, the thickness and the mesh. They don't cover the functional's own error. In PET-MAD the 11 faces run from 1.04 to 1.86 J/m².

By PET-MAD's energies the equilibrium crystal has the most area on (0 1 −1) (19% of its area), (0 1 −2) (14%) and (1 0 −1) (13%), with a mean of 1.30 J/m².

### Limits

The faces are clean, in vacuum and at 0 K, and have the crystal's own composition. A rearrangement that one shake missed, a reconstruction in a larger cell, another termination or adsorbed molecules could lower them. The two sides of (100) differ, so its energy is their mean. The shape lacks (4 −5 0), which gave no usable slab and might take a share of it. In PET-MAD an atom moves over 2 Å on (001), which may be a reaction. DFT didn't check that, and the ranking depends on it. PET-MAD's lowest face, (0 1 −1), has no DFT value, so the lowest in DFT may not be the lowest.

Further known sources of error: the slab's atoms that were held still; forms, sites, paths or phases that the search missed.

## Band edges against the vacuum of Mg₂SbP₃O₁₂, polymorph F1

### Set-up

The slabs are cut from polymorph F1, in its state F2-1, as DFT relaxed it. The slabs are those of the surface energies, with the same indices.

A crystal's levels have no zero of their own, so a slab ties them to the vacuum. A thin slab's own levels are moved by its faces and by confinement, so the crystal's edges are carried into it instead, by the potential at the cores of the atoms in its middle. The ionisation energy runs from the valence top to the vacuum, and the electron affinity from the conduction bottom. Both depend on the face, through its dipole.

### The crystal

In r²SCAN+rVV10 on a 4×4×3 mesh, VASP printed the potential at each atom's core, and the levels at the k-points of the two edges:

```
 average (electrostatic) potential at core
       1-119.0561       2-119.0634       3-120.4088       4-118.6075       5-118.5356
       6-120.3499       7-120.4088       8-120.3833       9-120.3716      10-120.3499
      11-118.4855      12-118.6253      13-118.6253      14-118.4855      15-120.1173
      16-120.3716      17-120.3833      18-120.1188      19-120.1188      20-118.5356
      21-118.6075      22-120.1173      23-119.0634      24-119.0561      25 -37.5496
      26 -38.4736      27 -38.1874      28 -38.1874      29-134.8775      30-134.8821
      31-134.6740      32-134.6740      33-134.8821      34-134.8775      35 -89.5989
      36 -89.5989

 k-point     8 :       0.0000    0.5000    0.0000
  band No.  band energies     occupation 
    104       2.8636      2.00000
    105       2.9897      2.00000
    106       3.3688      2.00000
    107       6.7664      0.00000
    108       7.2119      0.00000
    109      10.7440      0.00000

 k-point     1 :       0.0000    0.0000    0.0000
  band No.  band energies     occupation 
    104       2.9025      2.00000
    105       2.9685      2.00000
    106       3.2935      2.00000
    107       6.4424      0.00000
    108       7.2375      0.00000
    109      10.7731      0.00000
```

The highest filled level is 3.369 eV and the lowest empty one 6.442, on the crystal's own zero. The band structure of this state, which has more k-points and is given with its DFT results, found its top 0.000 eV above the mesh's, so at 3.369 eV, and a gap of 3.075.

### The (1 0 −1) face

The slab has 72 atoms in 2 repeats of the crystal, and as cut is 12.0 Å thick. No thicker one was run in DFT.

This is VASP's electrostatic energy of an electron, averaged over planes, on the slab's own zero. Each pair is a height above the slab's middle in Å and the energy in eV.

```
−12.64 4.641; −12.14 4.641; −11.64 4.641; −11.14 4.641; −10.64 4.641; −10.14 4.641; −9.64 4.641; −9.14 4.641; −8.64 4.642; −8.14 4.640; −7.64 4.630; −7.14 4.560; −6.64 4.079; −6.14 1.192; −5.64 −0.795; −5.14 −3.647; −4.64 −5.930; −4.14 −7.987; −3.64 −5.176; −3.14 −4.999; −2.64 −3.715; −2.14 −6.240; −1.64 −7.193; −1.14 −5.433; −0.64 −5.779; −0.14 −7.641; 0.36 −7.112; 0.86 −5.291; 1.36 −6.268; 1.86 −7.413; 2.36 −4.734; 2.86 −4.588; 3.36 −4.623; 3.86 −7.150; 4.36 −6.855; 4.86 −5.544; 5.36 −1.793; 5.86 −0.434; 6.36 2.838; 6.86 4.397; 7.36 4.607; 7.86 4.637; 8.36 4.641; 8.86 4.642; 9.36 4.641; 9.86 4.641; 10.36 4.641; 10.86 4.641; 11.36 4.641; 11.86 4.641; 12.36 4.641; 12.86 4.641
```

The vacuum level, read 1.5 Å from the cell's edge, is 4.641 eV. It changes by 0.000 eV over the next 0.7 Å inward.

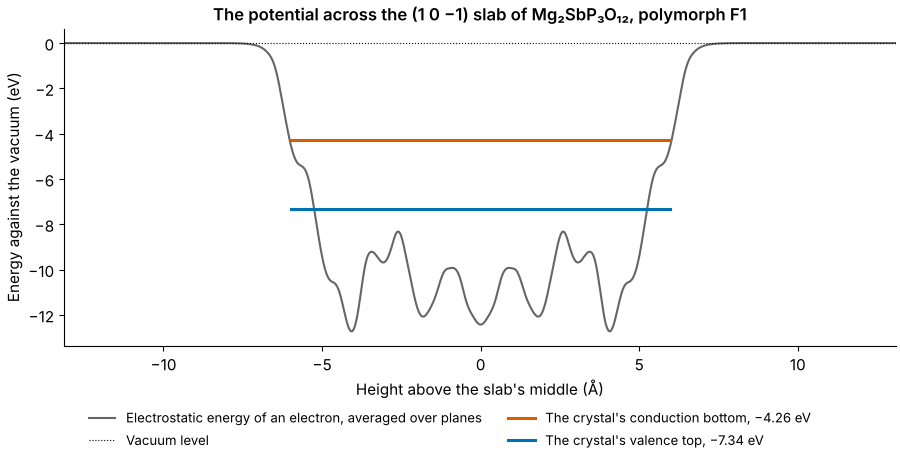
The potential across the (1 0 −1) slab in r²SCAN+rVV10, with the crystal's band edges placed on it.

VASP printed the potential at each atom's core, and the levels at the k-points of the slab's highest filled one and its lowest empty one:

```
 average (electrostatic) potential at core
       1-126.3361       2-126.2108       3-125.2875       4-126.0280       5-124.0186
       6-125.7895       7-125.4111       8-124.6385       9-124.8430      10-125.3914
      11-125.8295      12-125.7793      13-124.9576      14-126.2038      15-126.5443
      16-124.9204      17-124.4638      18-125.1577      19-124.5949      20-126.1979
      21-126.3568      22-126.2906      23-126.4391      24-124.4839      25-124.4839
      26-126.4391      27-126.2906      28-126.3568      29-126.1979      30-124.5948
      31-125.1577      32-124.4638      33-124.9204      34-126.5443      35-126.2038
      36-124.9576      37-125.7793      38-125.8295      39-125.3913      40-124.8430
      41-124.6385      42-125.4110      43-125.7895      44-124.0186      45-126.0280
      46-125.2875      47-126.2108      48-126.3361      49 -44.9017      50 -43.9821
      51 -43.8753      52 -44.3540      53 -44.3540      54 -43.9821      55 -43.8753
      56 -44.9017      57-141.3274      58-140.8663      59-140.5579      60-141.2693
      61-140.7701      62-140.6668      63-140.6668      64-140.7701      65-141.2693
      66-140.5578      67-140.8662      68-141.3274      69 -94.8831      70 -95.6436
      71 -95.6436      72 -94.8831

 k-point     1 :       0.0000    0.0000    0.0000
  band No.  band energies     occupation 
    210      -2.7639      2.00000
    211      -2.5991      2.00000
    212      -2.5923      2.00000
    213       0.4169      0.00000
    214       0.6284      0.00000
    215       0.8328      0.00000
```

The potential at each atom's core, in eV, is compared with that at the same site of the crystal. The atoms marked as inner give the shift between the two zeros, and the others show how far the face's influence reaches.

| Atom | Height (Å) | In the slab | In the crystal | Shift | Inner |
| --- | --- | --- | --- | --- | --- |
| O 1 | −6.02 | −126.336 | −120.372 | −5.965 |  |
| O 2 | −5.91 | −126.211 | −118.536 | −7.675 |  |
| P 57 | −5.50 | −141.327 | −134.674 | −6.653 |  |
| O 3 | −5.08 | −125.287 | −120.119 | −5.169 |  |
| O 4 | −4.91 | −126.028 | −120.350 | −5.678 |  |
| O 5 | −4.78 | −124.019 | −120.409 | −3.610 |  |
| O 6 | −4.62 | −125.790 | −118.486 | −7.304 |  |
| Mg 49 | −4.59 | −44.902 | −38.187 | −6.714 |  |
| Sb 69 | −4.57 | −94.883 | −89.599 | −5.284 |  |
| O 9 | −4.18 | −124.843 | −118.608 | −6.236 |  |
| O 7 | −4.12 | −125.411 | −119.056 | −6.355 |  |
| O 8 | −4.02 | −124.638 | −118.625 | −6.013 |  |
| P 58 | −3.89 | −140.866 | −134.877 | −5.989 |  |
| P 59 | −3.79 | −140.558 | −134.882 | −5.676 |  |
| O 11 | −3.18 | −125.829 | −120.117 | −5.712 |  |
| O 12 | −3.09 | −125.779 | −119.063 | −6.716 |  |
| O 10 | −3.09 | −125.391 | −120.383 | −5.008 |  |
| Mg 51 | −2.98 | −43.875 | −38.474 | −5.402 |  |
| Mg 50 | −2.84 | −43.982 | −37.550 | −6.433 |  |
| O 13 | −2.81 | −124.958 | −119.063 | −5.894 |  |
| O 14 | −2.51 | −126.204 | −120.117 | −6.087 |  |
| O 15 | −2.10 | −126.544 | −120.383 | −6.161 | yes |
| O 16 | −2.09 | −124.920 | −118.608 | −6.313 | yes |
| P 60 | −2.01 | −141.269 | −134.882 | −6.387 | yes |
| P 61 | −1.82 | −140.770 | −134.877 | −5.893 | yes |
| O 17 | −1.68 | −124.464 | −118.625 | −5.839 | yes |
| O 18 | −1.60 | −125.158 | −119.056 | −6.102 | yes |
| O 19 | −1.27 | −124.595 | −118.486 | −6.109 | yes |
| O 20 | −1.19 | −126.198 | −120.409 | −5.789 | yes |
| Mg 52 | −1.04 | −44.354 | −38.187 | −6.167 | yes |
| Sb 70 | −0.94 | −95.644 | −89.599 | −6.045 | yes |
| O 21 | −0.75 | −126.357 | −120.350 | −6.007 | yes |
| O 22 | −0.61 | −126.291 | −120.119 | −6.172 | yes |
| O 23 | −0.27 | −126.439 | −120.372 | −6.067 | yes |
| O 24 | −0.26 | −124.484 | −118.536 | −5.948 | yes |
| P 62 | −0.02 | −140.667 | −134.674 | −5.993 | yes |
| P 63 | 0.02 | −140.667 | −134.674 | −5.993 | yes |
| O 25 | 0.26 | −124.484 | −118.536 | −5.948 | yes |
| O 26 | 0.27 | −126.439 | −120.372 | −6.067 | yes |
| O 27 | 0.61 | −126.291 | −120.119 | −6.172 | yes |
| O 28 | 0.75 | −126.357 | −120.350 | −6.007 | yes |
| Sb 71 | 0.94 | −95.644 | −89.599 | −6.045 | yes |
| Mg 53 | 1.04 | −44.354 | −38.187 | −6.167 | yes |
| O 29 | 1.19 | −126.198 | −120.409 | −5.789 | yes |
| O 30 | 1.27 | −124.595 | −118.486 | −6.109 | yes |
| O 31 | 1.60 | −125.158 | −119.056 | −6.102 | yes |
| O 32 | 1.68 | −124.464 | −118.625 | −5.839 | yes |
| P 64 | 1.82 | −140.770 | −134.877 | −5.893 | yes |
| P 65 | 2.01 | −141.269 | −134.882 | −6.387 | yes |
| O 33 | 2.09 | −124.920 | −118.608 | −6.313 | yes |
| O 34 | 2.10 | −126.544 | −120.383 | −6.161 | yes |
| O 35 | 2.51 | −126.204 | −120.117 | −6.087 |  |
| O 36 | 2.81 | −124.958 | −119.063 | −5.894 |  |
| Mg 54 | 2.84 | −43.982 | −37.550 | −6.433 |  |
| Mg 55 | 2.98 | −43.875 | −38.474 | −5.402 |  |
| O 39 | 3.09 | −125.391 | −120.383 | −5.008 |  |
| O 37 | 3.09 | −125.779 | −119.063 | −6.716 |  |
| O 38 | 3.18 | −125.829 | −120.117 | −5.712 |  |
| P 66 | 3.79 | −140.558 | −134.882 | −5.676 |  |
| P 67 | 3.89 | −140.866 | −134.877 | −5.989 |  |
| O 41 | 4.02 | −124.638 | −118.625 | −6.013 |  |
| O 42 | 4.12 | −125.411 | −119.056 | −6.355 |  |
| O 40 | 4.18 | −124.843 | −118.608 | −6.236 |  |
| Sb 72 | 4.57 | −94.883 | −89.599 | −5.284 |  |
| Mg 56 | 4.59 | −44.902 | −38.187 | −6.714 |  |
| O 43 | 4.62 | −125.790 | −118.486 | −7.304 |  |
| O 44 | 4.78 | −124.019 | −120.409 | −3.610 |  |
| O 45 | 4.91 | −126.028 | −120.350 | −5.678 |  |
| O 46 | 5.08 | −125.287 | −120.119 | −5.169 |  |
| P 68 | 5.50 | −141.327 | −134.674 | −6.653 |  |
| O 47 | 5.91 | −126.211 | −118.536 | −7.675 |  |
| O 48 | 6.02 | −126.336 | −120.372 | −5.965 |  |

The 30 inner atoms' mean shift is −6.066 eV, with a scatter of 0.159.

So the crystal's valence top lies at 3.369 + (−6.066) = −2.697 eV on the slab's zero. The ionisation energy is 4.641 − (−2.697) = 7.338 eV. The electron affinity is that less the gap, 7.338 − 3.075 = 4.263 eV.

To test the mesh, the slab's starting geometry is run on 3×2×1 and on 4×3×1. The cores' potentials and the planar averages, on each in turn:

```
 average (electrostatic) potential at core
       1-126.3734       2-126.2080       3-125.3190       4-126.0262       5-124.0624
       6-125.8184       7-125.3819       8-124.6339       9-124.8508      10-125.4015
      11-125.7684      12-125.7491      13-124.9306      14-126.1797      15-126.5250
      16-124.9046      17-124.4254      18-125.1382      19-124.5701      20-126.1442
      21-126.3327      22-126.2660      23-126.4086      24-124.4602      25-124.4602
      26-126.4086      27-126.2660      28-126.3327      29-126.1442      30-124.5701
      31-125.1382      32-124.4254      33-124.9046      34-126.5250      35-126.1797
      36-124.9306      37-125.7491      38-125.7684      39-125.4015      40-124.8508
      41-124.6339      42-125.3819      43-125.8184      44-124.0624      45-126.0262
      46-125.3190      47-126.2080      48-126.3733      49 -44.8433      50 -43.9552
      51 -43.8788      52 -44.3488      53 -44.3488      54 -43.9551      55 -43.8788
      56 -44.8433      57-141.3663      58-140.8657      59-140.5764      60-141.2552
      61-140.7379      62-140.6371      63-140.6371      64-140.7379      65-141.2551
      66-140.5764      67-140.8657      68-141.3663      69 -94.9089      70 -95.6150
      71 -95.6150      72 -94.9089

−11.64 4.630; −10.14 4.632; −8.64 4.634; −7.14 4.555; −5.64 −0.872; −4.14 −8.067; −2.64 −3.578; −1.14 −5.405; 0.36 −7.084; 1.86 −7.376; 3.36 −4.595; 4.86 −5.578; 6.36 2.893; 7.86 4.630; 9.36 4.633; 10.86 4.631; 12.36 4.629

 average (electrostatic) potential at core
       1-126.3727       2-126.2074       3-125.3189       4-126.0260       5-124.0626
       6-125.8173       7-125.3812       8-124.6343       9-124.8503      10-125.4009
      11-125.7683      12-125.7504      13-124.9314      14-126.1822      15-126.5276
      16-124.9075      17-124.4283      18-125.1414      19-124.5738      20-126.1476
      21-126.3359      22-126.2692      23-126.4118      24-124.4639      25-124.4639
      26-126.4118      27-126.2692      28-126.3359      29-126.1476      30-124.5738
      31-125.1414      32-124.4283      33-124.9075      34-126.5276      35-126.1822
      36-124.9314      37-125.7504      38-125.7683      39-125.4009      40-124.8503
      41-124.6343      42-125.3812      43-125.8173      44-124.0626      45-126.0260
      46-125.3189      47-126.2074      48-126.3727      49 -44.8438      50 -43.9560
      51 -43.8794      52 -44.3496      53 -44.3496      54 -43.9560      55 -43.8795
      56 -44.8438      57-141.3656      58-140.8661      59-140.5767      60-141.2564
      61-140.7388      62-140.6385      63-140.6385      64-140.7388      65-141.2564
      66-140.5767      67-140.8661      68-141.3656      69 -94.9093      70 -95.6167
      71 -95.6167      72 -94.9093

−11.64 4.631; −10.14 4.633; −8.64 4.634; −7.14 4.555; −5.64 −0.872; −4.14 −8.068; −2.64 −3.579; −1.14 −5.407; 0.36 −7.085; 1.86 −7.377; 3.36 −4.596; 4.86 −5.578; 6.36 2.893; 7.86 4.630; 9.36 4.633; 10.86 4.632; 12.36 4.631
```

The vacuum level less the inner cores' mean is 4.630 − (−121.185) = 125.815 eV on the first, and 4.631 − (−121.187) = 125.818 on the second.

At each point of the relaxation the driver returned the mean vacuum level and the held cores' mean potential, in eV.

| Point | Vacuum | Cores | Difference |
| --- | --- | --- | --- |
| 1 | 4.630 | −121.185 | 125.815 |
| 2 | 4.641 | −121.210 | 125.851 |

For both energies the error in eV is 0.159 for the inner cores' scatter, 0.036 for the last step of the relaxation and 0.003 for the mesh, which combine as √(0.159² + 0.036² + 0.003²) = 0.163. The slab's highest filled level lies 0.10 eV above the crystal's valence top. Within the atoms' spheres it is 96% O p, with 75% on the 39% of the atoms that lie within 2.5 Å of the outermost. The slab's lowest empty level lies 0.04 eV above the crystal's conduction bottom. Within the atoms' spheres it is 40% O p, 32% Sb s and 15% O s, with 45% on the 39% of the atoms that lie within 2.5 Å of the outermost.

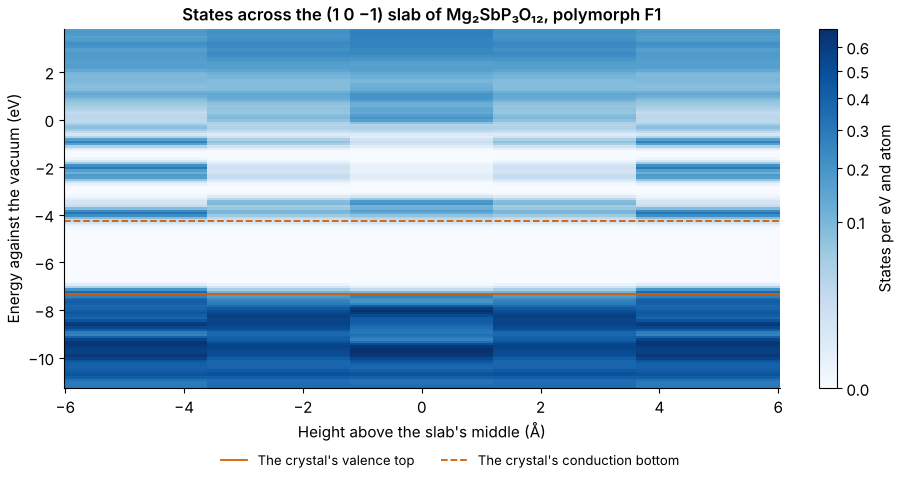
The density of states in slices across the (1 0 −1) slab in r²SCAN+rVV10, counting only what lies within the atoms' spheres, with each atom shared between its two nearest slices. It comes from a 3×2×1 mesh with each level broadened by a Gaussian of 0.1 eV, so edges are blurred and a wide band can show false dips. The colour scale is stretched at its low end, so that faint states show.

These are the states per eV and atom near the edges, by slices of height in Å, for the upper half of the slab. Energies are in eV from the crystal's valence top.

| Energy | −1.2 to 1.2 | 1.2 to 3.6 | 3.6 to 6.0 |
| --- | --- | --- | --- |
| −2.50 | 0.651 | 0.518 | 0.606 |
| −2.30 | 0.669 | 0.549 | 0.578 |
| −2.10 | 0.499 | 0.554 | 0.646 |
| −1.90 | 0.262 | 0.414 | 0.554 |
| −1.70 | 0.336 | 0.367 | 0.266 |
| −1.50 | 0.318 | 0.463 | 0.417 |
| −1.30 | 0.385 | 0.561 | 0.623 |
| −1.10 | 0.425 | 0.554 | 0.465 |
| −0.90 | 0.521 | 0.585 | 0.424 |
| −0.70 | 0.683 | 0.496 | 0.430 |
| −0.50 | 0.423 | 0.353 | 0.375 |
| −0.30 | 0.201 | 0.272 | 0.422 |
| −0.10 | 0.262 | 0.181 | 0.268 |
| 0.10 | 0.099 | 0.113 | 0.368 |
| 0.30 | 0.003 | 0.009 | 0.040 |
| 0.50 | 0.000 | 0.000 | 0.000 |
| 0.70 | 0.000 | 0.000 | 0.000 |
| 0.90 | 0.000 | 0.000 | 0.000 |
| 1.70 | 0.000 | 0.000 | 0.000 |
| 1.90 | 0.000 | 0.000 | 0.000 |
| 2.10 | 0.000 | 0.000 | 0.000 |
| 2.30 | 0.000 | 0.000 | 0.000 |
| 2.50 | 0.000 | 0.000 | 0.000 |
| 2.70 | 0.000 | 0.000 | 0.000 |
| 2.90 | 0.002 | 0.001 | 0.002 |
| 3.10 | 0.022 | 0.013 | 0.027 |
| 3.30 | 0.074 | 0.059 | 0.223 |
| 3.50 | 0.170 | 0.102 | 0.231 |
| 3.70 | 0.110 | 0.053 | 0.021 |
| 3.90 | 0.185 | 0.085 | 0.008 |
| 4.10 | 0.009 | 0.004 | 0.000 |
| 4.30 | 0.000 | 0.000 | 0.000 |
| 4.50 | 0.000 | 0.000 | 0.000 |
| 4.70 | 0.000 | 0.001 | 0.012 |
| 4.90 | 0.003 | 0.018 | 0.168 |
| 5.10 | 0.001 | 0.011 | 0.114 |
| 5.30 | 0.001 | 0.015 | 0.294 |
| 5.50 | 0.000 | 0.003 | 0.059 |

### The (010) face

The slab has 72 atoms in 2 repeats of the crystal, and as cut is 13.8 Å thick. No thicker one was run in DFT.

This is VASP's electrostatic energy of an electron, averaged over planes, on the slab's own zero. Each pair is a height above the slab's middle in Å and the energy in eV.

```
−13.57 5.225; −13.07 5.225; −12.57 5.225; −12.07 5.225; −11.57 5.224; −11.07 5.224; −10.57 5.223; −10.07 5.222; −9.57 5.220; −9.07 5.216; −8.57 5.200; −8.07 5.106; −7.57 4.401; −7.07 3.126; −6.57 2.713; −6.07 −1.071; −5.57 −3.258; −5.07 −9.167; −4.57 −5.722; −4.07 −4.928; −3.57 −4.893; −3.07 −9.374; −2.57 −4.806; −2.07 −4.593; −1.57 −5.259; −1.07 −11.925; −0.57 −6.963; −0.07 −5.149; 0.43 −5.472; 0.93 −11.931; 1.43 −6.799; 1.93 −4.645; 2.43 −4.053; 2.93 −8.843; 3.43 −6.145; 3.93 −4.605; 4.43 −5.250; 4.93 −8.876; 5.43 −5.064; 5.93 −1.643; 6.43 1.689; 6.93 3.159; 7.43 3.880; 7.93 5.025; 8.43 5.188; 8.93 5.213; 9.43 5.219; 9.93 5.221; 10.43 5.223; 10.93 5.223; 11.43 5.224; 11.93 5.224; 12.43 5.225; 12.93 5.225; 13.43 5.225
```

The vacuum level, read 1.5 Å from the cell's edge, is 5.225 eV. It changes by 0.001 eV over the next 0.7 Å inward.

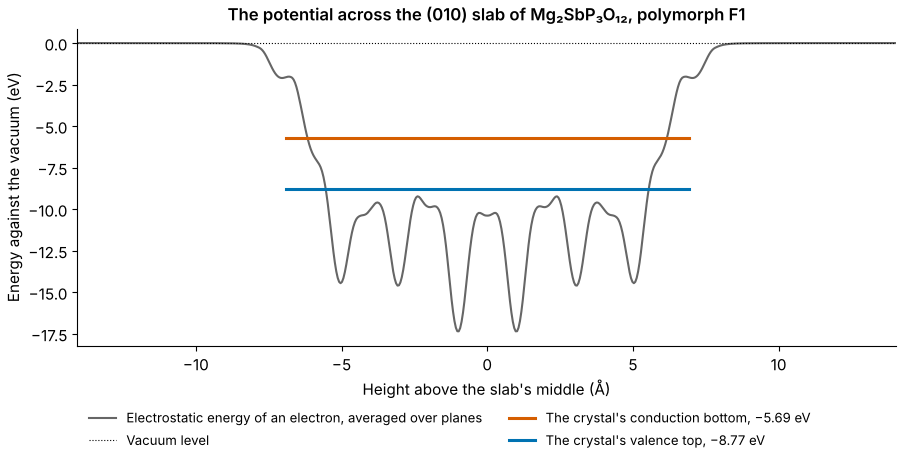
The potential across the (010) slab in r²SCAN+rVV10, with the crystal's band edges placed on it.

VASP printed the potential at each atom's core, and the levels at the k-points of the slab's highest filled one and its lowest empty one:

```
 average (electrostatic) potential at core
       1-124.3390       2-126.8697       3-124.7574       4-124.7126       5-125.7548
       6-127.8539       7-126.4405       8-125.6332       9-124.6597      10-125.5260
      11-125.1859      12-127.0588      13-127.4066      14-126.1137      15-125.5322
      16-125.7566      17-125.4130      18-127.2380      19-127.3292      20-126.0280
      21-127.3634      22-127.0580      23-127.0194      24-125.3498      25-125.3498
      26-127.0193      27-127.0580      28-127.3634      29-126.0280      30-127.3292
      31-127.2380      32-125.4130      33-125.7566      34-125.5321      35-126.1137
      36-127.4067      37-127.0588      38-125.1859      39-125.5260      40-124.6597
      41-125.6332      42-126.4404      43-127.8539      44-125.7548      45-124.7126
      46-124.7574      47-126.8697      48-124.3390      49 -45.4232      50 -44.6840
      51 -44.7466      52 -45.0660      53 -45.0659      54 -44.6840      55 -44.7466
      56 -45.4232      57-141.2329      58-140.6777      59-141.7650      60-141.5212
      61-141.9595      62-141.7081      63-141.7081      64-141.9595      65-141.5212
      66-141.7651      67-140.6776      68-141.2329      69 -95.7555      70 -96.5834
      71 -96.5834      72 -95.7556

 k-point     2 :       0.3333    0.0000    0.0000
  band No.  band energies     occupation 
    210      -3.2255      2.00000
    211      -2.9246      2.00000
    212      -2.9044      2.00000
    213      -0.6078      0.00000
    214      -0.5651      0.00000
    215      -0.0264      0.00000

 k-point     1 :       0.0000    0.0000    0.0000
  band No.  band energies     occupation 
    210      -3.2186      2.00000
    211      -2.9606      2.00000
    212      -2.9294      2.00000
    213      -0.7350      0.00000
    214      -0.6261      0.00000
    215      -0.0650      0.00000
```

The potential at each atom's core, in eV, is compared with that at the same site of the crystal. The atoms marked as inner give the shift between the two zeros, and the others show how far the face's influence reaches.

| Atom | Height (Å) | In the slab | In the crystal | Shift | Inner |
| --- | --- | --- | --- | --- | --- |
| O 1 | −7.17 | −124.339 | −118.608 | −5.731 |  |
| O 2 | −6.03 | −126.870 | −120.119 | −6.751 |  |
| P 57 | −6.00 | −141.233 | −134.882 | −6.351 |  |
| O 5 | −5.29 | −125.755 | −119.063 | −6.691 |  |
| O 3 | −5.14 | −124.757 | −120.383 | −4.374 |  |
| O 7 | −5.13 | −126.441 | −120.117 | −6.323 |  |
| O 4 | −5.08 | −124.713 | −120.350 | −4.363 |  |
| Sb 69 | −5.01 | −95.755 | −89.599 | −6.157 |  |
| O 8 | −4.94 | −125.633 | −118.536 | −7.098 |  |
| Mg 49 | −4.88 | −45.423 | −38.187 | −7.236 |  |
| O 6 | −4.84 | −127.854 | −120.372 | −7.482 |  |
| P 58 | −4.17 | −140.678 | −134.877 | −5.800 |  |
| P 59 | −4.02 | −141.765 | −134.674 | −7.091 |  |
| O 9 | −3.42 | −124.660 | −118.625 | −6.034 |  |
| O 10 | −3.26 | −125.526 | −118.486 | −7.040 |  |
| Mg 51 | −3.23 | −44.747 | −38.474 | −6.273 |  |
| O 11 | −3.20 | −125.186 | −119.056 | −6.130 |  |
| O 12 | −3.03 | −127.059 | −120.409 | −6.650 |  |
| O 13 | −3.01 | −127.407 | −120.409 | −6.998 |  |
| Mg 50 | −2.96 | −44.684 | −37.550 | −7.134 |  |
| O 15 | −2.93 | −125.532 | −118.486 | −7.047 |  |
| O 14 | −2.92 | −126.114 | −119.056 | −7.058 |  |
| O 16 | −2.83 | −125.757 | −118.625 | −7.131 |  |
| P 60 | −2.09 | −141.521 | −134.674 | −6.847 | yes |
| P 61 | −2.04 | −141.959 | −134.877 | −7.082 | yes |
| O 17 | −1.27 | −125.413 | −118.536 | −6.877 | yes |
| O 18 | −1.18 | −127.238 | −120.117 | −7.121 | yes |
| Mg 52 | −1.10 | −45.066 | −38.187 | −6.879 | yes |
| O 19 | −1.10 | −127.329 | −120.372 | −6.958 | yes |
| Sb 70 | −1.02 | −96.583 | −89.599 | −6.984 | yes |
| O 20 | −0.99 | −126.028 | −119.063 | −6.965 | yes |
| O 21 | −0.94 | −127.363 | −120.350 | −7.013 | yes |
| O 22 | −0.94 | −127.058 | −120.383 | −6.675 | yes |
| O 23 | −0.83 | −127.019 | −120.119 | −6.901 | yes |
| O 24 | −0.82 | −125.350 | −118.608 | −6.742 | yes |
| P 62 | −0.03 | −141.708 | −134.882 | −6.826 | yes |
| P 63 | 0.03 | −141.708 | −134.882 | −6.826 | yes |
| O 25 | 0.82 | −125.350 | −118.608 | −6.742 | yes |
| O 26 | 0.83 | −127.019 | −120.119 | −6.901 | yes |
| O 27 | 0.94 | −127.058 | −120.383 | −6.675 | yes |
| O 28 | 0.94 | −127.363 | −120.350 | −7.013 | yes |
| O 29 | 0.99 | −126.028 | −119.063 | −6.965 | yes |
| Sb 71 | 1.02 | −96.583 | −89.599 | −6.984 | yes |
| O 30 | 1.10 | −127.329 | −120.372 | −6.958 | yes |
| Mg 53 | 1.10 | −45.066 | −38.187 | −6.879 | yes |
| O 31 | 1.18 | −127.238 | −120.117 | −7.121 | yes |
| O 32 | 1.27 | −125.413 | −118.536 | −6.877 | yes |
| P 64 | 2.04 | −141.959 | −134.877 | −7.082 | yes |
| P 65 | 2.09 | −141.521 | −134.674 | −6.847 | yes |
| O 33 | 2.83 | −125.757 | −118.625 | −7.131 |  |
| O 35 | 2.92 | −126.114 | −119.056 | −7.058 |  |
| O 34 | 2.93 | −125.532 | −118.486 | −7.047 |  |
| Mg 54 | 2.96 | −44.684 | −37.550 | −7.134 |  |
| O 36 | 3.01 | −127.407 | −120.409 | −6.998 |  |
| O 37 | 3.03 | −127.059 | −120.409 | −6.650 |  |
| O 38 | 3.20 | −125.186 | −119.056 | −6.130 |  |
| Mg 55 | 3.23 | −44.747 | −38.474 | −6.273 |  |
| O 39 | 3.26 | −125.526 | −118.486 | −7.040 |  |
| O 40 | 3.42 | −124.660 | −118.625 | −6.034 |  |
| P 66 | 4.02 | −141.765 | −134.674 | −7.091 |  |
| P 67 | 4.17 | −140.678 | −134.877 | −5.800 |  |
| O 43 | 4.84 | −127.854 | −120.372 | −7.482 |  |
| Mg 56 | 4.88 | −45.423 | −38.187 | −7.236 |  |
| O 41 | 4.94 | −125.633 | −118.536 | −7.098 |  |
| Sb 72 | 5.01 | −95.756 | −89.599 | −6.157 |  |
| O 45 | 5.08 | −124.713 | −120.350 | −4.363 |  |
| O 42 | 5.13 | −126.440 | −120.117 | −6.323 |  |
| O 46 | 5.14 | −124.757 | −120.383 | −4.374 |  |
| O 44 | 5.29 | −125.755 | −119.063 | −6.691 |  |
| P 68 | 6.00 | −141.233 | −134.882 | −6.351 |  |
| O 47 | 6.03 | −126.870 | −120.119 | −6.751 |  |
| O 48 | 7.17 | −124.339 | −118.608 | −5.731 |  |

The 26 inner atoms' mean shift is −6.913 eV, with a scatter of 0.122.

So the crystal's valence top lies at 3.369 + (−6.913) = −3.544 eV on the slab's zero. The ionisation energy is 5.225 − (−3.544) = 8.769 eV. The electron affinity is that less the gap, 8.769 − 3.075 = 5.694 eV.

At each point of the relaxation the driver returned the mean vacuum level and the held cores' mean potential, in eV.

| Point | Vacuum | Cores | Difference |
| --- | --- | --- | --- |
| 1 | 5.238 | −121.505 | 126.743 |
| 2 | 5.225 | −121.511 | 126.736 |

For both energies the error in eV is 0.122 for the inner cores' scatter, 0.007 for the last step of the relaxation and 0.003 for the mesh, which combine as √(0.122² + 0.007² + 0.003²) = 0.122, with the mesh's taken from (1 0 −1). The slab's highest filled level lies 0.64 eV above the crystal's valence top. Within the atoms' spheres it is 98% O p, with 36% on the 31% of the atoms that lie within 2.5 Å of the outermost. The slab's lowest empty level lies 0.27 eV below the crystal's conduction bottom. Within the atoms' spheres it is 43% O p, 31% Sb s and 12% O s, with 67% on the 31% of the atoms that lie within 2.5 Å of the outermost.

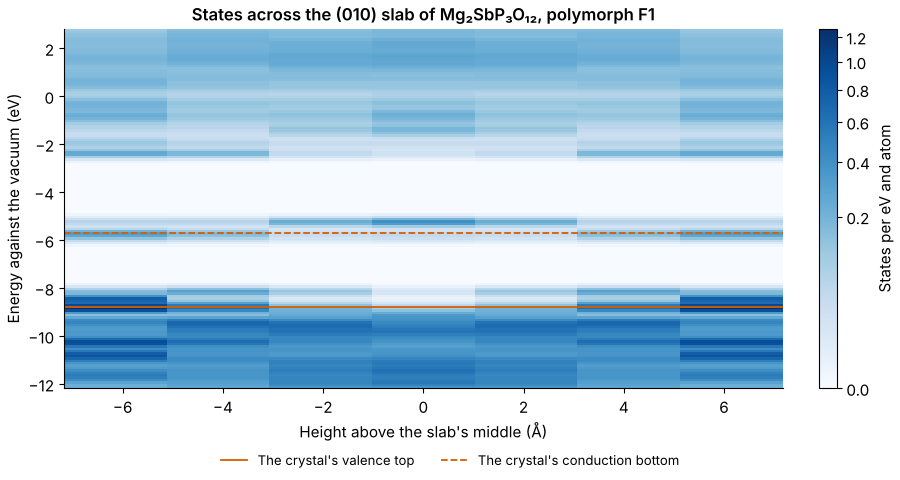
The density of states in slices across the (010) slab in r²SCAN+rVV10, counting only what lies within the atoms' spheres, with each atom shared between its two nearest slices. It comes from a 3×2×1 mesh with each level broadened by a Gaussian of 0.1 eV, so edges are blurred and a wide band can show false dips. The colour scale is stretched at its low end, so that faint states show.

These are the states per eV and atom near the edges, by slices of height in Å, for the upper half of the slab. Energies are in eV from the crystal's valence top.

| Energy | −1.0 to 1.0 | 1.0 to 3.1 | 3.1 to 5.1 | 5.1 to 7.2 |
| --- | --- | --- | --- | --- |
| −2.36 | 0.561 | 0.493 | 0.368 | 0.370 |
| −2.16 | 0.465 | 0.433 | 0.422 | 0.713 |
| −1.96 | 0.366 | 0.336 | 0.368 | 0.786 |
| −1.76 | 0.353 | 0.374 | 0.367 | 0.421 |
| −1.56 | 0.331 | 0.410 | 0.576 | 0.904 |
| −1.36 | 0.409 | 0.460 | 0.536 | 0.665 |
| −1.16 | 0.518 | 0.538 | 0.471 | 0.335 |
| −0.96 | 0.579 | 0.613 | 0.538 | 0.329 |
| −0.76 | 0.491 | 0.670 | 0.693 | 0.408 |
| −0.56 | 0.387 | 0.435 | 0.537 | 0.436 |
| −0.36 | 0.341 | 0.251 | 0.152 | 0.148 |
| −0.16 | 0.141 | 0.205 | 0.447 | 0.915 |
| 0.04 | 0.050 | 0.139 | 0.554 | 0.997 |
| 0.24 | 0.004 | 0.019 | 0.131 | 0.718 |
| 0.44 | 0.004 | 0.030 | 0.098 | 0.386 |
| 0.64 | 0.018 | 0.121 | 0.297 | 0.159 |
| 0.84 | 0.002 | 0.011 | 0.028 | 0.015 |
| 1.64 | 0.000 | 0.000 | 0.000 | 0.000 |
| 1.84 | 0.000 | 0.000 | 0.000 | 0.000 |
| 2.04 | 0.000 | 0.000 | 0.000 | 0.000 |
| 2.24 | 0.000 | 0.000 | 0.000 | 0.000 |
| 2.44 | 0.000 | 0.000 | 0.000 | 0.000 |
| 2.64 | 0.003 | 0.002 | 0.005 | 0.008 |
| 2.84 | 0.029 | 0.021 | 0.072 | 0.132 |
| 3.04 | 0.042 | 0.036 | 0.172 | 0.316 |
| 3.24 | 0.018 | 0.013 | 0.033 | 0.059 |
| 3.44 | 0.320 | 0.183 | 0.050 | 0.050 |
| 3.64 | 0.195 | 0.112 | 0.030 | 0.030 |
| 3.84 | 0.003 | 0.001 | 0.000 | 0.000 |
| 4.04 | 0.000 | 0.000 | 0.000 | 0.000 |
| 4.24 | 0.000 | 0.000 | 0.000 | 0.000 |
| 4.44 | 0.000 | 0.000 | 0.000 | 0.000 |
| 4.64 | 0.000 | 0.000 | 0.000 | 0.000 |
| 4.84 | 0.000 | 0.000 | 0.000 | 0.000 |
| 5.04 | 0.000 | 0.000 | 0.000 | 0.000 |
| 5.24 | 0.000 | 0.000 | 0.000 | 0.000 |
| 5.44 | 0.000 | 0.000 | 0.000 | 0.000 |

### The (100) face

The slab has 72 atoms in 2 repeats of the crystal, and as cut is 14.9 Å thick. No thicker one was run in DFT.

This is VASP's electrostatic energy of an electron, averaged over planes, on the slab's own zero. Each pair is a height above the slab's middle in Å and the energy in eV.

```
−14.11 5.144; −13.61 5.145; −13.11 5.145; −12.61 5.146; −12.11 5.146; −11.61 5.147; −11.11 5.148; −10.61 5.150; −10.11 5.151; −9.61 5.151; −9.11 5.144; −8.61 5.093; −8.11 4.756; −7.61 3.094; −7.11 2.847; −6.61 −0.643; −6.11 −4.485; −5.61 −6.067; −5.11 −6.536; −4.61 −5.238; −4.11 −7.062; −3.61 −8.558; −3.11 −8.108; −2.61 −7.625; −2.11 −6.244; −1.61 −8.861; −1.11 −7.153; −0.61 −8.646; −0.11 −5.952; 0.39 −6.644; 0.89 −5.628; 1.39 −6.360; 1.89 −6.126; 2.39 −5.638; 2.89 −7.019; 3.39 −8.517; 3.89 −8.920; 4.39 −7.729; 4.89 −8.740; 5.39 −4.688; 5.89 −3.346; 6.39 −1.813; 6.89 3.754; 7.39 4.361; 7.89 5.295; 8.39 6.332; 8.89 6.470; 9.39 6.492; 9.89 6.498; 10.39 6.500; 10.89 6.502; 11.39 6.502; 11.89 6.503; 12.39 6.503; 12.89 6.503; 13.39 6.503; 13.89 6.502
```

The vacuum level, read 1.5 Å from the cell's edge, is 5.145 eV below the slab and 6.503 above it. It changes by 0.001 eV over the next 0.7 Å inward.

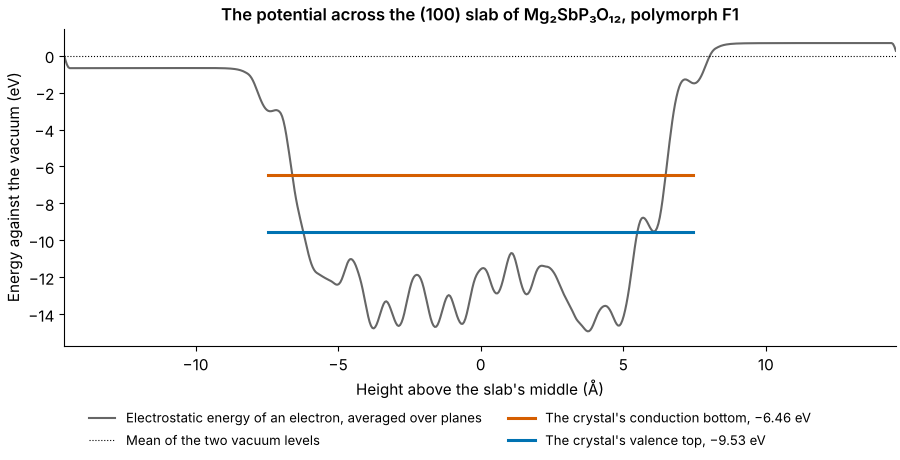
The potential across the (100) slab in r²SCAN+rVV10, with the crystal's band edges placed on it. The step at the cell's edge is the dipole correction.

VASP printed the potential at each atom's core, and the levels at the k-points of the slab's highest filled one and its lowest empty one:

```
 average (electrostatic) potential at core
       1-123.4764       2-125.3517       3-124.7098       4-125.3135       5-126.2711
       6-125.3744       7-126.4222       8-125.8762       9-127.4927      10-125.6068
      11-125.7709      12-127.0097      13-127.5307      14-125.5645      15-127.2833
      16-127.3066      17-127.6370      18-127.0669      19-125.7293      20-127.5526
      21-127.4288      22-125.7455      23-125.5194      24-127.5179      25-126.3104
      26-127.1070      27-125.6278      28-126.3488      29-126.2128      30-125.6181
      31-126.8151      32-125.9624      33-127.0257      34-126.8056      35-125.7032
      36-127.2185      37-126.8893      38-125.8028      39-127.0028      40-127.2501
      41-127.2381      42-126.1153      43-125.0359      44-127.1016      45-124.4635
      46-124.0294      47-126.4487      48-123.3155      49 -45.2626      50 -45.3120
      51 -45.5277      52 -45.5114      53 -45.3261      54 -45.2731      55 -45.3097
      56 -45.1056      57-140.3459      58-141.0215      59-142.1322      60-141.7906
      61-141.8234      62-142.0206      63-141.8976      64-141.7856      65-141.8357
      66-142.0161      67-140.7547      68-140.1050      69 -96.4622      70 -96.7512
      71 -96.1573      72 -96.2163

 k-point     2 :       0.3333    0.0000    0.0000
  band No.  band energies     occupation 
    210      -2.5717      2.00000
    211      -2.4635      2.00000
    212      -2.2658      2.00000
    213      -0.4189      0.00000
    214      -0.3359      0.00000
    215       0.0533      0.00000

 k-point     1 :       0.0000    0.0000    0.0000
  band No.  band energies     occupation 
    210      -2.5713      2.00000
    211      -2.4580      2.00000
    212      -2.2693      2.00000
    213      -0.6318      0.00000
    214      -0.4770      0.00000
    215       0.0776      0.00000
```

The potential at each atom's core, in eV, is compared with that at the same site of the crystal. The atoms marked as inner give the shift between the two zeros, and the others show how far the face's influence reaches.

| Atom | Height (Å) | In the slab | In the crystal | Shift | Inner |
| --- | --- | --- | --- | --- | --- |
| O 1 | −7.52 | −123.476 | −120.383 | −3.093 |  |
| O 2 | −6.37 | −125.352 | −119.063 | −6.288 |  |
| P 57 | −6.31 | −140.346 | −134.882 | −5.464 |  |
| Mg 49 | −5.88 | −45.263 | −38.187 | −7.075 |  |
| O 3 | −5.80 | −124.710 | −120.119 | −4.591 |  |
| O 4 | −5.77 | −125.314 | −118.608 | −6.706 |  |
| O 6 | −5.65 | −125.374 | −118.608 | −6.767 |  |
| Mg 50 | −5.37 | −45.312 | −37.550 | −7.762 |  |
| O 5 | −5.19 | −126.271 | −119.056 | −7.215 |  |
| O 7 | −5.06 | −126.422 | −120.119 | −6.303 |  |
| P 58 | −5.03 | −141.022 | −134.882 | −6.139 |  |
| O 8 | −4.62 | −125.876 | −119.063 | −6.813 |  |
| Mg 51 | −4.31 | −45.528 | −38.187 | −7.340 |  |
| O 9 | −4.17 | −127.493 | −120.350 | −7.143 |  |
| P 59 | −3.99 | −142.132 | −134.877 | −7.255 |  |
| O 10 | −3.78 | −125.607 | −118.486 | −7.121 |  |
| O 11 | −3.64 | −125.771 | −118.625 | −7.146 |  |
| O 12 | −3.60 | −127.010 | −120.383 | −6.626 |  |
| Sb 69 | −3.36 | −96.462 | −89.599 | −6.863 |  |
| O 13 | −3.07 | −127.531 | −120.372 | −7.159 |  |
| O 14 | −2.93 | −125.564 | −118.536 | −7.029 |  |
| O 15 | −2.86 | −127.283 | −120.117 | −7.166 |  |
| P 60 | −2.71 | −141.791 | −134.674 | −7.117 | yes |
| O 16 | −2.43 | −127.307 | −120.409 | −6.898 | yes |
| Mg 52 | −2.22 | −45.511 | −38.474 | −7.038 | yes |
| O 17 | −2.00 | −127.637 | −120.409 | −7.228 | yes |
| P 61 | −1.73 | −141.823 | −134.674 | −7.149 | yes |
| O 18 | −1.60 | −127.067 | −120.117 | −6.950 | yes |
| O 19 | −1.55 | −125.729 | −118.536 | −7.194 | yes |
| O 20 | −1.35 | −127.553 | −120.372 | −7.181 | yes |
| Sb 70 | −1.12 | −96.751 | −89.599 | −7.152 | yes |
| O 21 | −0.84 | −127.429 | −120.383 | −7.045 | yes |
| O 22 | −0.77 | −125.746 | −118.625 | −7.120 | yes |
| O 23 | −0.66 | −125.519 | −118.486 | −7.034 | yes |
| P 62 | −0.43 | −142.021 | −134.877 | −7.143 | yes |
| O 24 | −0.29 | −127.518 | −120.350 | −7.168 | yes |
| Mg 53 | 0.02 | −45.326 | −38.187 | −7.139 | yes |
| O 25 | 0.17 | −126.310 | −119.063 | −7.247 | yes |
| P 63 | 0.43 | −141.898 | −134.882 | −7.016 | yes |
| O 26 | 0.61 | −127.107 | −120.119 | −6.988 | yes |
| O 27 | 0.69 | −125.628 | −118.608 | −7.020 | yes |
| O 28 | 0.84 | −126.349 | −119.056 | −7.293 | yes |
| Mg 54 | 1.09 | −45.273 | −37.550 | −7.724 | yes |
| O 29 | 1.34 | −126.213 | −119.056 | −7.157 | yes |
| O 30 | 1.48 | −125.618 | −118.608 | −7.011 | yes |
| O 31 | 1.57 | −126.815 | −120.119 | −6.696 | yes |
| P 64 | 1.74 | −141.786 | −134.882 | −6.903 | yes |
| O 32 | 2.00 | −125.962 | −119.063 | −6.899 | yes |
| Mg 55 | 2.15 | −45.310 | −38.187 | −7.122 | yes |
| O 33 | 2.46 | −127.026 | −120.350 | −6.676 | yes |
| P 65 | 2.61 | −141.836 | −134.877 | −6.958 | yes |
| O 36 | 2.99 | −127.219 | −120.383 | −6.835 |  |
| O 35 | 3.15 | −125.703 | −118.625 | −7.078 |  |
| O 34 | 3.27 | −126.806 | −118.486 | −8.320 |  |
| Sb 71 | 3.36 | −96.157 | −89.599 | −6.558 |  |
| O 37 | 3.58 | −126.889 | −120.372 | −6.518 |  |
| O 39 | 3.64 | −127.003 | −120.117 | −6.885 |  |
| O 38 | 3.77 | −125.803 | −118.536 | −7.267 |  |
| O 40 | 4.06 | −127.250 | −120.409 | −6.841 |  |
| P 66 | 4.11 | −142.016 | −134.674 | −7.342 |  |
| Mg 56 | 4.42 | −45.106 | −38.474 | −6.632 |  |
| O 43 | 4.50 | −125.036 | −118.536 | −6.500 |  |
| P 67 | 4.94 | −140.755 | −134.674 | −6.081 |  |
| O 41 | 4.96 | −127.238 | −120.409 | −6.829 |  |
| Sb 72 | 5.03 | −96.216 | −89.599 | −6.617 |  |
| O 42 | 5.04 | −126.115 | −120.117 | −5.998 |  |
| O 44 | 5.56 | −127.102 | −120.372 | −6.730 |  |
| O 45 | 5.97 | −124.463 | −118.625 | −5.838 |  |
| O 46 | 6.16 | −124.029 | −118.486 | −5.544 |  |
| O 47 | 6.27 | −126.449 | −120.350 | −6.099 |  |
| P 68 | 6.32 | −140.105 | −134.877 | −5.227 |  |
| O 48 | 7.58 | −123.316 | −119.056 | −4.259 |  |

The 29 inner atoms' mean shift is −7.078 eV, with a scatter of 0.184 about a slope that, if it went on, would drop 0.20 eV from the middle to a side.

So the crystal's valence top lies at 3.369 + (−7.078) = −3.709 eV on the slab's zero. The ionisation energy is 5.824 − (−3.709) = 9.533 eV, as the mean of 8.85 below and 10.21 above. The electron affinity is that less the gap, 9.533 − 3.075 = 6.458 eV.

At each point of the relaxation the driver returned the mean vacuum level and the held cores' mean potential, in eV.

| Point | Vacuum | Cores | Difference |
| --- | --- | --- | --- |
| 1 | 5.839 | −117.531 | 123.370 |
| 2 | 5.824 | −117.512 | 123.336 |

For both energies the error in eV is 0.184 for the inner cores' scatter, 0.205 for the field inside, 0.034 for the last step of the relaxation and 0.003 for the mesh, which combine as √(0.184² + 0.205² + 0.034² + 0.003²) = 0.278, with the mesh's taken from (1 0 −1). The slab's highest filled level lies 1.44 eV above the crystal's valence top. Within the atoms' spheres it is 96% O p, with 93% on the 24% of the atoms that lie within 2.5 Å of the outermost. The slab's lowest empty level lies 0.00 eV above the crystal's conduction bottom. Within the atoms' spheres it is 42% O p, 34% Sb s and 15% O s, with 16% on the 24% of the atoms that lie within 2.5 Å of the outermost.

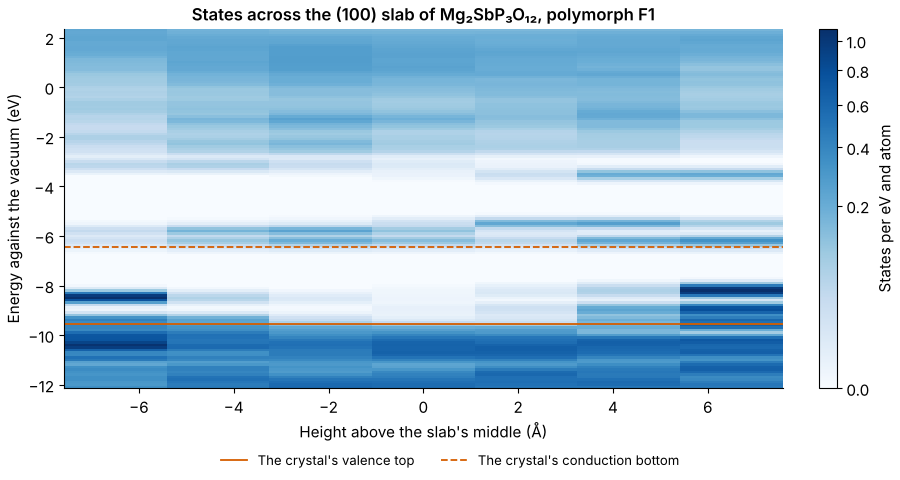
The density of states in slices across the (100) slab in r²SCAN+rVV10, counting only what lies within the atoms' spheres, with each atom shared between its two nearest slices. It comes from a 3×3×1 mesh with each level broadened by a Gaussian of 0.1 eV, so edges are blurred and a wide band can show false dips. The colour scale is stretched at its low end, so that faint states show.

These are the states per eV and atom near the edges, by slices of height in Å. Energies are in eV from the crystal's valence top.

| Energy | −7.6 to −5.4 | −5.4 to −3.2 | −3.2 to −1.1 | −1.1 to 1.1 | 1.1 to 3.2 | 3.2 to 5.4 | 5.4 to 7.6 |
| --- | --- | --- | --- | --- | --- | --- | --- |
| −2.36 | 0.312 | 0.494 | 0.546 | 0.544 | 0.546 | 0.574 | 0.457 |
| −2.16 | 0.343 | 0.514 | 0.428 | 0.448 | 0.544 | 0.478 | 0.374 |
| −1.96 | 0.335 | 0.399 | 0.285 | 0.386 | 0.572 | 0.490 | 0.578 |
| −1.76 | 0.339 | 0.429 | 0.323 | 0.250 | 0.356 | 0.433 | 0.645 |
| −1.56 | 0.251 | 0.269 | 0.310 | 0.310 | 0.320 | 0.289 | 0.453 |
| −1.36 | 0.528 | 0.428 | 0.426 | 0.516 | 0.549 | 0.409 | 0.355 |
| −1.16 | 0.392 | 0.344 | 0.463 | 0.637 | 0.637 | 0.562 | 0.655 |
| −0.96 | 0.948 | 0.578 | 0.511 | 0.619 | 0.661 | 0.602 | 0.586 |
| −0.76 | 0.898 | 0.504 | 0.530 | 0.621 | 0.553 | 0.656 | 0.673 |
| −0.56 | 0.733 | 0.518 | 0.407 | 0.486 | 0.492 | 0.488 | 0.536 |
| −0.36 | 0.555 | 0.457 | 0.299 | 0.321 | 0.288 | 0.157 | 0.084 |
| −0.16 | 0.404 | 0.331 | 0.228 | 0.200 | 0.211 | 0.198 | 0.524 |
| 0.04 | 0.371 | 0.235 | 0.067 | 0.033 | 0.028 | 0.157 | 0.527 |
| 0.24 | 0.329 | 0.179 | 0.019 | 0.003 | 0.010 | 0.146 | 0.442 |
| 0.44 | 0.015 | 0.008 | 0.001 | 0.002 | 0.014 | 0.201 | 0.615 |
| 0.64 | 0.002 | 0.000 | 0.000 | 0.002 | 0.021 | 0.205 | 0.738 |
| 0.84 | 0.266 | 0.019 | 0.003 | 0.000 | 0.003 | 0.024 | 0.091 |
| 1.04 | 1.090 | 0.063 | 0.009 | 0.001 | 0.001 | 0.007 | 0.102 |
| 1.24 | 0.465 | 0.020 | 0.002 | 0.000 | 0.010 | 0.061 | 0.954 |
| 1.44 | 0.007 | 0.000 | 0.000 | 0.000 | 0.005 | 0.056 | 0.957 |
| 1.64 | 0.000 | 0.000 | 0.000 | 0.000 | 0.000 | 0.005 | 0.092 |
| 1.84 | 0.000 | 0.000 | 0.000 | 0.000 | 0.000 | 0.000 | 0.000 |
| 2.04 | 0.000 | 0.000 | 0.000 | 0.000 | 0.000 | 0.000 | 0.000 |
| 2.24 | 0.000 | 0.000 | 0.000 | 0.000 | 0.000 | 0.000 | 0.000 |
| 2.44 | 0.000 | 0.000 | 0.000 | 0.000 | 0.000 | 0.000 | 0.000 |
| 2.64 | 0.000 | 0.000 | 0.000 | 0.000 | 0.000 | 0.000 | 0.000 |
| 2.84 | 0.000 | 0.000 | 0.001 | 0.000 | 0.000 | 0.001 | 0.001 |
| 3.04 | 0.003 | 0.011 | 0.020 | 0.014 | 0.006 | 0.021 | 0.030 |
| 3.24 | 0.018 | 0.078 | 0.149 | 0.098 | 0.040 | 0.174 | 0.253 |
| 3.44 | 0.015 | 0.066 | 0.128 | 0.084 | 0.031 | 0.147 | 0.215 |
| 3.64 | 0.020 | 0.096 | 0.138 | 0.066 | 0.008 | 0.006 | 0.007 |
| 3.84 | 0.024 | 0.116 | 0.167 | 0.082 | 0.037 | 0.035 | 0.013 |
| 4.04 | 0.001 | 0.004 | 0.007 | 0.028 | 0.223 | 0.263 | 0.094 |
| 4.24 | 0.000 | 0.000 | 0.000 | 0.004 | 0.036 | 0.043 | 0.016 |
| 4.44 | 0.000 | 0.000 | 0.000 | 0.000 | 0.000 | 0.000 | 0.000 |
| 4.64 | 0.000 | 0.000 | 0.000 | 0.000 | 0.000 | 0.000 | 0.000 |
| 4.84 | 0.000 | 0.000 | 0.000 | 0.000 | 0.000 | 0.000 | 0.000 |
| 5.04 | 0.000 | 0.000 | 0.000 | 0.000 | 0.000 | 0.000 | 0.000 |
| 5.24 | 0.000 | 0.000 | 0.000 | 0.000 | 0.000 | 0.000 | 0.000 |
| 5.44 | 0.000 | 0.000 | 0.000 | 0.000 | 0.000 | 0.000 | 0.000 |

### The hybrid's correction

A semilocal functional usually puts a crystal's filled levels too high and its gap too narrow. The effect of the hybrid HSE06 is found on a thin slab of 36 atoms cut on (010) and relaxed in PET-MAD, and on the crystal. Each is run in both functionals at one geometry, cutoff (500 eV) and mesh, so that those errors cancel. The slab gives the move of the valence top against the vacuum, and the crystal the change of the gap.

The thin slab in r²SCAN+rVV10, with its cycles, its levels at the two edges and its planar average:

```
       N       E                     dE             d eps       ncg     rms          rms(c)
DAV:   1    -0.335938848686E+03   -0.33594E+03   -0.70854E+00  1995   0.200E+01    0.340E+00
DAV:   2    -0.335859927709E+03    0.78921E-01   -0.44332E-01  2085   0.448E+00    0.285E+00
DAV:   3    -0.335817853190E+03    0.42075E-01   -0.21449E-01  2250   0.431E+00    0.199E+00
DAV:   4    -0.335817524456E+03    0.32873E-03   -0.30136E-02  2250   0.126E+00    0.133E+00
DAV:   5    -0.335818825195E+03   -0.13007E-02   -0.18633E-02  2130   0.133E+00    0.369E-01
DAV:   6    -0.335815872608E+03    0.29526E-02   -0.90636E-03  2190   0.101E+00    0.263E-01
DAV:   7    -0.335815933171E+03   -0.60563E-04   -0.14968E-03  2055   0.189E-01    0.147E-01
DAV:   8    -0.335815953788E+03   -0.20617E-04   -0.15537E-04  2220   0.102E-01    0.118E-01
DAV:   9    -0.335816001760E+03   -0.47973E-04   -0.72857E-05  1605   0.452E-02    0.413E-02
DAV:  10    -0.335816025452E+03   -0.23691E-04   -0.76321E-06  1080   0.383E-02    0.249E-02
DAV:  11    -0.335816054499E+03   -0.29047E-04   -0.20873E-05  1125   0.344E-02    0.103E-02
DAV:  12    -0.335816060113E+03   -0.56142E-05   -0.59832E-06  1035   0.362E-02
   1 F= -.33581606E+03 E0= -.33581606E+03  d E =-.180410E-27

 k-point     4 :       0.5000    0.5000    0.0000
  band No.  band energies     occupation 
    104      -5.1227      2.00000
    105      -4.8025      2.00000
    106      -4.7499      2.00000
    107      -1.9854      0.00000
    108      -1.7851      0.00000
    109       0.1846      0.00000

 k-point     1 :       0.0000    0.0000    0.0000
  band No.  band energies     occupation 
    104      -5.0711      2.00000
    105      -4.8904      2.00000
    106      -4.7513      2.00000
    107      -2.2833      0.00000
    108      -1.7796      0.00000
    109       0.1019      0.00000

−10.53 3.220; −10.03 3.220; −9.53 3.220; −9.03 3.220; −8.53 3.220; −8.03 3.220; −7.53 3.220; −7.03 3.221; −6.53 3.221; −6.03 3.220; −5.53 3.204; −5.03 3.078; −4.53 2.083; −4.03 1.410; −3.53 1.094; −3.03 −1.726; −2.53 −4.683; −2.03 −11.462; −1.53 −8.075; −1.03 −7.056; −0.53 −6.336; −0.03 −9.647; 0.47 −6.723; 0.97 −6.766; 1.47 −7.915; 1.97 −11.558; 2.47 −5.301; 2.97 −2.023; 3.47 0.856; 3.97 1.471; 4.47 1.911; 4.97 3.046; 5.47 3.200; 5.97 3.219; 6.47 3.221; 6.97 3.221; 7.47 3.220; 7.97 3.220; 8.47 3.220; 8.97 3.220; 9.47 3.220; 9.97 3.220; 10.47 3.220
```

The crystal in r²SCAN+rVV10:

```
       N       E                     dE             d eps       ncg     rms          rms(c)
DAV:   1    -0.346806465516E+03   -0.34681E+03   -0.63284E+00  3945   0.206E+01    0.332E+00
DAV:   2    -0.346733652448E+03    0.72813E-01   -0.46317E-01  4320   0.666E+00    0.215E+00
DAV:   3    -0.346728810964E+03    0.48415E-02   -0.12199E-01  4695   0.356E+00    0.130E+00
DAV:   4    -0.346728001028E+03    0.80994E-03   -0.14550E-02  4275   0.786E-01    0.502E-01
DAV:   5    -0.346728101961E+03   -0.10093E-03   -0.13440E-03  4590   0.501E-01    0.147E-01
DAV:   6    -0.346728038469E+03    0.63492E-04   -0.32849E-04  4290   0.256E-01    0.117E-01
DAV:   7    -0.346728017286E+03    0.21183E-04   -0.25603E-05  2550   0.472E-02    0.453E-02
DAV:   8    -0.346728008876E+03    0.84101E-05   -0.10396E-04  4020   0.527E-02
   1 F= -.34672801E+03 E0= -.34672801E+03  d E =-.242582E-24

 k-point     3 :       0.0000    0.3333    0.0000
  band No.  band energies     occupation 
    104       2.7955      2.00000
    105       3.1229      2.00000
    106       3.2990      2.00000
    107       6.7302      0.00000
    108       7.1758      0.00000
    109      10.6121      0.00000

 k-point     1 :       0.0000    0.0000    0.0000
  band No.  band energies     occupation 
    104       2.9048      2.00000
    105       2.9706      2.00000
    106       3.2955      2.00000
    107       6.4430      0.00000
    108       7.2388      0.00000
    109      10.7735      0.00000
```

The thin slab in HSE06, with its cycles, its levels at the two edges and its planar average:

```
       N       E                     dE             d eps       ncg     rms          rms(c)
DAV:   1    -0.298349910882E+03   -0.29835E+03   -0.68425E+00  2190   0.204E+01    0.394E+00
DAV:   2    -0.298440038716E+03   -0.90128E-01   -0.61260E-01  2115   0.454E+00    0.375E+00
DAV:   3    -0.298373469560E+03    0.66569E-01   -0.11357E-01  2235   0.367E+00    0.257E+00
DAV:   4    -0.298371067350E+03    0.24022E-02   -0.10735E-01  1995   0.288E+00    0.689E-01
DAV:   5    -0.298362837044E+03    0.82303E-02   -0.19792E-02  2130   0.151E+00    0.378E-01
DAV:   6    -0.298362693749E+03    0.14329E-03   -0.50159E-03  2205   0.377E-01    0.264E-01
DAV:   7    -0.298363500219E+03   -0.80647E-03   -0.25468E-03  2145   0.396E-01    0.333E-01
DAV:   8    -0.298363006845E+03    0.49337E-03   -0.16157E-03  2130   0.352E-01    0.228E-01
DAV:   9    -0.298362292665E+03    0.71418E-03   -0.11749E-03  2280   0.225E-01    0.136E-01
DAV:  10    -0.298362331903E+03   -0.39238E-04   -0.85325E-04  1980   0.143E-01    0.543E-02
DAV:  11    -0.298362405998E+03   -0.74094E-04   -0.67844E-05  2070   0.745E-02    0.436E-02
DAV:  12    -0.298362429316E+03   -0.23318E-04   -0.48756E-05  2070   0.340E-02    0.527E-02
DAV:  13    -0.298362405980E+03    0.23336E-04   -0.69353E-05  1785   0.638E-02    0.283E-02
DAV:  14    -0.298362427698E+03   -0.21718E-04   -0.76519E-05  1890   0.420E-02    0.169E-02
DAV:  15    -0.298362443317E+03   -0.15619E-04   -0.40797E-06   990   0.208E-02    0.105E-02
DAV:  16    -0.298362452678E+03   -0.93611E-05   -0.47240E-06  1020   0.221E-02    0.798E-03
DAV:  17    -0.298362454347E+03   -0.16685E-05   -0.27354E-06  1065   0.231E-02
   1 F= -.29836245E+03 E0= -.29836245E+03  d E =-.610738E-26

 k-point     4 :       0.5000    0.5000    0.0000
  band No.  band energies     occupation 
    104      -6.0302      2.00000
    105      -5.6900      2.00000
    106      -5.6322      2.00000
    107      -1.6490      0.00000
    108      -1.4349      0.00000
    109       0.5810      0.00000

 k-point     1 :       0.0000    0.0000    0.0000
  band No.  band energies     occupation 
    104      -5.9704      2.00000
    105      -5.7747      2.00000
    106      -5.6350      2.00000
    107      -1.9691      0.00000
    108      -1.4384      0.00000
    109       0.4801      0.00000

−10.53 3.227; −10.03 3.227; −9.53 3.226; −9.03 3.226; −8.53 3.226; −8.03 3.226; −7.53 3.226; −7.03 3.226; −6.53 3.226; −6.03 3.224; −5.53 3.206; −5.03 3.077; −4.53 2.077; −4.03 1.398; −3.53 1.074; −3.03 −1.741; −2.53 −4.702; −2.03 −11.447; −1.53 −8.083; −1.03 −7.051; −0.53 −6.341; −0.03 −9.638; 0.47 −6.723; 0.97 −6.762; 1.47 −7.933; 1.97 −11.543; 2.47 −5.301; 2.97 −2.038; 3.47 0.835; 3.97 1.457; 4.47 1.903; 4.97 3.044; 5.47 3.201; 5.97 3.223; 6.47 3.226; 6.97 3.226; 7.47 3.226; 7.97 3.226; 8.47 3.226; 8.97 3.226; 9.47 3.226; 9.97 3.227; 10.47 3.227
```

The crystal in HSE06:

```
       N       E                     dE             d eps       ncg     rms          rms(c)
DAV:   1    -0.306938613802E+03   -0.30694E+03   -0.63826E+00  3948   0.211E+01    0.390E+00
DAV:   2    -0.307037544972E+03   -0.98931E-01   -0.63630E-01  4416   0.515E+00    0.397E+00
DAV:   3    -0.307014838619E+03    0.22706E-01   -0.23754E-02  4440   0.163E+00    0.362E+00
DAV:   4    -0.306978925091E+03    0.35914E-01   -0.15031E-01  4104   0.576E+00    0.562E-01
DAV:   5    -0.306976478517E+03    0.24466E-02   -0.17816E-02  4176   0.161E+00    0.580E-01
DAV:   6    -0.306976346144E+03    0.13237E-03   -0.32724E-02  4320   0.156E+00    0.342E-01
DAV:   7    -0.306974835642E+03    0.15105E-02   -0.46118E-03  4320   0.870E-01    0.164E-01
DAV:   8    -0.306976034129E+03   -0.11985E-02   -0.70137E-03  4260   0.507E-01    0.256E-01
DAV:   9    -0.306975188253E+03    0.84588E-03   -0.61928E-04  4176   0.306E-01    0.147E-01
DAV:  10    -0.306974940815E+03    0.24744E-03   -0.94227E-04  4248   0.220E-01    0.560E-02
DAV:  11    -0.306974978894E+03   -0.38079E-04   -0.32514E-04  4320   0.113E-01    0.203E-02
DAV:  12    -0.306974983247E+03   -0.43528E-05   -0.40634E-06  1788   0.249E-02    0.140E-02
DAV:  13    -0.306974998555E+03   -0.15308E-04   -0.93623E-05  4056   0.612E-02    0.249E-02
DAV:  14    -0.306974981450E+03    0.17105E-04   -0.33159E-05  3624   0.549E-02    0.619E-03
DAV:  15    -0.306974982953E+03   -0.15028E-05   -0.77605E-06  2004   0.185E-02
   1 F= -.30697498E+03 E0= -.30697498E+03  d E =-.234094E-18

 k-point     3 :       0.0000    0.3333    0.0000
  band No.  band energies     occupation 
    104       1.9290      2.00000
    105       2.2498      2.00000
    106       2.4328      2.00000
    107       7.0432      0.00000
    108       7.5218      0.00000
    109      10.9541      0.00000

 k-point     1 :       0.0000    0.0000    0.0000
  band No.  band energies     occupation 
    104       2.0218      2.00000
    105       2.0910      2.00000
    106       2.4244      2.00000
    107       6.7501      0.00000
    108       7.5841      0.00000
    109      11.1941      0.00000
```

| eV | r²SCAN+rVV10 | HSE06 |
| --- | --- | --- |
| Slab (2×2×1): vacuum level | 3.220 | 3.226 |
| Slab: highest filled level | −4.750 | −5.632 |
| Slab: their difference | 7.970 | 8.858 |
| Crystal (2×3×2): highest filled level | 3.299 | 2.433 |
| Crystal: lowest empty level | 6.443 | 6.750 |
| Crystal: gap on that mesh | 3.144 | 4.317 |

HSE06 changes the ionisation energy by 8.858 − 7.970 = +0.888 eV, and the gap by +1.173 eV, to 4.25. The electron affinity therefore changes by −0.285 eV. These changes are applied to every face, which assumes that the thin slab's levels respond as the crystal's do. As a test, the thin slab's own gap goes from 2.467 to 3.663 eV, a change that differs from the crystal's by 0.023 eV. That is taken as the error of the shift, though it tests the gap and not the valence top alone.

### The alignment

| Face | Ionisation energy, r²SCAN+rVV10 (eV) | Electron affinity (eV) | Ionisation energy, shifted by HSE06 (eV) | Electron affinity (eV) |
| --- | --- | --- | --- | --- |
| (1 0 −1) | 7.34 | 4.26 | 8.23 | 3.98 |
| (010) | 8.77 | 5.69 | 9.66 | 5.41 |
| (100) | 9.53 | 6.46 | 10.42 | 6.17 |

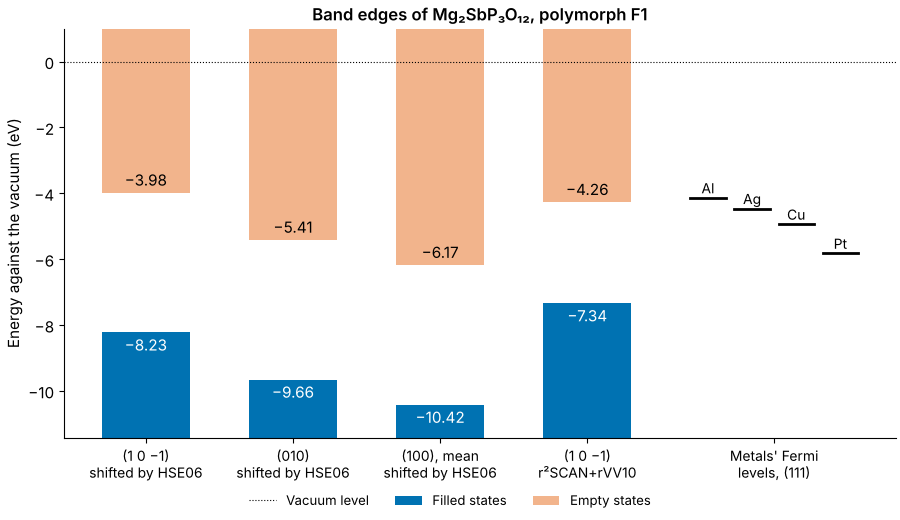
The band edges against the vacuum, face by face, beside the Fermi levels of metals as calculated in r²SCAN+rVV10. A mean is that of a slab's two unlike sides.

In r²SCAN+rVV10 the (1 0 −1) slab has no state as much as 0.15 eV inside the crystal's gap, on its k-mesh.

By the Schottky–Mott rule a metal of work function Φ has a barrier of Φ less the affinity for electrons, and of the ionisation energy less Φ for holes. A negative barrier means that carriers spill in. Real interfaces have states of their own, which draw the barriers toward a common value. The metals' work functions come from (111) slabs, calculated in r²SCAN+rVV10 by the same method. For each, the Fermi level and the planar average were:

```
Al, 9 layers, 20×20×1 mesh

 E-fermi :   4.0038     XC(G=0):  -7.6679     alpha+bet : -9.9940

−14.64 8.146; −13.14 8.146; −11.64 8.032; −10.14 3.371; −8.64 −3.695; −7.14 −11.490; −5.64 3.044; −4.14 −6.661; −2.64 −9.401; −1.14 3.188; 0.36 −9.142; 1.86 −6.858; 3.36 3.047; 4.86 −11.383; 6.36 −4.547; 7.86 2.814; 9.36 −13.411; 10.86 7.278; 12.36 8.130; 13.86 8.147; 15.36 8.145
```

So Al has 8.146 − (4.004) = 4.14 eV.

```
Ag, 9 layers, 20×20×1 mesh

 E-fermi :   3.0705     XC(G=0):  -8.9833     alpha+bet : -6.3007

−15.12 7.538; −13.62 7.537; −12.12 7.489; −10.62 5.384; −9.12 −10.134; −7.62 −4.396; −6.12 2.654; −4.62 −13.264; −3.12 0.235; −1.62 −0.237; −0.12 −13.071; 1.38 2.918; 2.88 −5.026; 4.38 −9.917; 5.88 3.656; 7.38 −9.875; 8.88 −4.741; 10.38 3.585; 11.88 7.450; 13.38 7.536; 14.88 7.538
```

So Ag has 7.538 − (3.070) = 4.47 eV.

```
Cu, 10 layers, 22×22×1 mesh

 E-fermi :   1.7365     XC(G=0):  -9.4817     alpha+bet : -7.3724

−14.81 6.679; −13.31 6.674; −11.81 6.627; −10.31 4.255; −8.81 −5.879; −7.31 −8.695; −5.81 −1.137; −4.31 0.255; −2.81 −7.567; −1.31 −7.301; 0.19 0.661; 1.69 −1.623; 3.19 −9.003; 4.69 −5.147; 6.19 1.355; 7.69 −3.765; 9.19 −9.046; 10.69 5.743; 12.19 6.656; 13.69 6.675; 15.19 6.680
```

So Cu has 6.679 − (1.736) = 4.94 eV.

```
Pt, 9 layers, 20×20×1 mesh

 E-fermi :   4.3449     XC(G=0): -10.1580     alpha+bet : -9.2344

−14.69 10.172; −13.19 10.170; −11.69 10.127; −10.19 6.765; −8.69 −10.223; −7.19 −10.721; −5.69 3.965; −4.19 −12.144; −2.69 −10.215; −1.19 3.995; 0.31 −12.902; 1.81 −9.117; 3.31 3.831; 4.81 −13.684; 6.31 −8.427; 7.81 4.113; 9.31 −14.334; 10.81 9.616; 12.31 10.164; 13.81 10.171; 15.31 10.172
```

So Pt has 10.172 − (4.345) = 5.83 eV.

The barriers are those on (1 0 −1) in the HSE06-shifted levels, whose ionisation energy is 8.23 eV and affinity 3.98 eV. Another face's differ as its edges do.

| Metal | Φ on (111) (eV) | Barrier for electrons (eV) | Barrier for holes (eV) |
| --- | --- | --- | --- |
| Al | 4.14 | 0.16 | 4.08 |
| Ag | 4.47 | 0.49 | 3.76 |
| Cu | 4.94 | 0.97 | 3.28 |
| Pt | 5.83 | 1.85 | 2.40 |



### Result

On (1 0 −1), the lowest of the faces that give band edges in DFT, the ionisation energy is 8.23 ± 0.16 eV and the electron affinity 3.98 ± 0.16 eV in the HSE06-shifted levels, with a gap of 4.25 eV. The error in eV is 0.159 for the inner cores' scatter, 0.036 for the last step of the relaxation, 0.003 for the mesh and 0.023 for the hybrid's shift, which combine as √(0.159² + 0.036² + 0.003² + 0.023²) = 0.165, and leaves out the functional's own. In r²SCAN+rVV10 they are 7.34 and 4.26 eV, which shows how much the functional matters. In the HSE06-shifted levels they are 9.66 and 5.41 eV on (010) and 10.42 and 6.17 eV on (100).

By the Schottky–Mott rule, which ignores the interface's own states, the barrier for electrons from Al is 0.16 eV, and that for holes from Pt is 2.40 eV. Water's redox levels weren't simulated, so nothing is claimed about splitting it.

### Limits

The faces are clean and in vacuum. Water, adsorbates or another termination add dipoles, which would move these levels. Spin–orbit coupling is left out, and would move an edge that lies on a heavy element.

## Adsorption of small molecules on Mg₂SbP₃O₁₂, polymorph F1

### Set-up

The slabs are cut from polymorph F1, in its state F2-1, as DFT relaxed it. Its indices are those of the surface energies.

The adsorption energy is E = E_both − E_slab − E_molecule, which is negative where the molecule binds. It bears on how the crystal takes to air, and on its use as a sensor or a catalyst.

The face is (1 0 −1), on its best cut. It is in a slab of 72 atoms whose surface cell is 7.91 by 8.77 Å at 85.2°, with one molecule in it. The sites are searched in PET-MAD, an open machine-learned potential trained on r²SCAN, with the D3 dispersion correction added. In each try the molecule is turned at random, lowered at a random place until it touches, and relaxed together with 23 of the slab's atoms. Those over 4 Å under the top are held. Water is also started split, as OH and H. A molecule counts as split if its own bonds have changed. After each try the molecule is taken away and the face relaxed again. If that lies over 0.05 eV under the clean face, the molecule has also set off a change of the face, and E_slab is the changed face's energy. A try doesn't count if it gains over 6 eV, if it only swaps an H with the slab, or if the molecule or a piece of it ends over 4.5 Å from the slab.

### The search

PET-MAD returned −539.2390 eV for the clean slab, and the following for the molecules alone.

| Molecule | Energy (eV) | Bonds (Å) |
| --- | --- | --- |
| H₂O | −15.3019 | O–H 0.96, O–H 0.96 |
| CO₂ | −24.7570 | C–O 1.16, C–O 1.16 |
| CO | −16.0395 | O–C 1.13 |
| NH₃ | −20.7768 | N–H 1.01, N–H 1.01, N–H 1.01 |

#### H₂O

The contacts are the shortest distance from each of the molecule's elements to the slab, and name the molecule's atom first. The height is its mean above the face's outermost atom.

| Started | Ended | Energy (eV) | E_slab (eV) | Adsorption energy (eV) | Its bonds (Å) | Closest contacts (Å) | Height (Å) | Face's largest move (Å) | Counts |
| --- | --- | --- | --- | --- | --- | --- | --- | --- | --- |
| whole | split | −557.4350 | −539.2390 | −2.894 | O–H 0.96 | H–O 1.00, O–P 1.59 | 0.60 | 0.87 | yes |
| whole | split | −557.4187 | −539.2390 | −2.878 | O–H 0.96 | H–O 1.00, O–P 1.59 | 0.80 | 0.86 | yes |
| split | split | −557.4179 | −539.2390 | −2.877 | O–H 0.96 | H–O 0.99, O–P 1.59 | 0.80 | 0.85 | yes |
| whole | whole | −555.9837 | −539.2390 | −1.443 | O–H 0.97, O–H 0.98 | H–O 1.84, O–Mg 2.07 | −0.90 | 0.35 | yes |
| split | whole | −555.9829 | −539.2390 | −1.442 | O–H 0.97, O–H 0.97 | H–O 1.92, O–Mg 2.07 | −0.89 | 0.34 | yes |
| whole | whole | −555.9507 | −539.2390 | −1.410 | O–H 0.96, O–H 0.98 | H–O 1.82, O–Mg 2.07 | −0.61 | 0.28 | yes |
| whole | whole | −555.9504 | −539.2390 | −1.409 | O–H 0.96, O–H 0.98 | H–O 1.79, O–Mg 2.08 | −0.59 | 0.29 | yes |
| split | whole | −555.9497 | −539.2390 | −1.409 | O–H 0.96, O–H 0.98 | H–O 1.88, O–Mg 2.07 | −0.63 | 0.27 | yes |
| split | split | −555.6470 | −539.2390 | −1.106 | O–H 0.96 | H–O 1.00, O–Sb 1.93 | −0.84 | 0.56 | yes |
| whole | whole | −555.6213 | −539.2390 | −1.080 | O–H 0.96, O–H 0.98 | H–O 1.92, O–Mg 2.09 | 0.06 | 0.70 | yes |
| whole | whole | −555.6106 | −539.2390 | −1.070 | O–H 0.97, O–H 0.97 | H–O 2.06, O–Mg 2.12 | 0.13 | 0.47 | yes |
| split | whole | −555.6089 | −539.2390 | −1.068 | O–H 0.97, O–H 0.98 | H–O 2.01, O–Mg 2.12 | 0.12 | 0.47 | yes |
| whole | whole | −555.6079 | −539.2390 | −1.067 | O–H 0.97, O–H 0.98 | H–O 2.03, O–Mg 2.13 | 0.14 | 0.42 | yes |
| whole | whole | −555.5979 | −539.2390 | −1.057 | O–H 0.96, O–H 0.98 | H–O 1.87, O–Mg 2.06 | 0.53 | 0.57 | yes |
| split | whole | −555.5976 | −539.2390 | −1.057 | O–H 0.96, O–H 0.98 | H–O 1.86, O–Mg 2.06 | 0.52 | 0.56 | yes |
| split | whole | −555.5840 | −539.2390 | −1.043 | O–H 0.96, O–H 0.97 | O–Mg 2.11, H–O 2.17 | 0.35 | 0.22 | yes |
| whole | whole | −555.5837 | −539.2390 | −1.043 | O–H 0.96, O–H 0.97 | O–Mg 2.11, H–O 2.20 | 0.35 | 0.21 | yes |
| split | whole | −555.5826 | −539.2390 | −1.042 | O–H 0.96, O–H 0.97 | O–Mg 2.10, H–O 2.29 | 0.39 | 0.22 | yes |
| split | split | −555.3122 | −539.2390 | −0.771 | O–H 0.96 | H–O 0.97, O–Mg 1.96 | −0.81 | 1.40 | yes |
| whole | whole | −555.3021 | −539.2390 | −0.761 | O–H 0.97, O–H 0.97 | H–O 1.96, O–Sb 2.31 | 0.83 | 0.11 | yes |
| whole | whole | −555.2078 | −539.2390 | −0.667 | O–H 0.97, O–H 0.98 | H–O 1.97, O–Sb 2.33 | 0.93 | 0.19 | yes |
| whole | whole | −554.9724 | −539.2390 | −0.432 | O–H 0.96, O–H 0.97 | H–O 1.96, O–O 2.92 | 0.52 | 0.04 | yes |
| whole | whole | −554.7311 | −539.2390 | −0.190 | O–H 0.96, O–H 0.96 | H–O 2.02, O–O 2.98 | 1.63 | 0.04 | yes |
| split | split | −554.7306 | −539.2390 | −0.190 | O–H 0.98 | H–O 0.99, O–O 1.47 | −1.84 | 2.08 | yes |
| split | split | −554.5480 | −539.2390 | −0.007 | O–H 0.96 | H–O 0.98, O–Sb 1.93 | −0.58 | 0.85 | yes |
| split | split | −554.4268 | −539.2390 | 0.114 | O–H 0.97 | H–O 1.00, O–P 1.79 | −1.55 | 0.97 | yes |
| split | split | −553.1832 | −539.2390 | 1.358 | O–H 0.98 | H–O 0.97, O–O 1.46 | −0.83 | 1.34 | yes |
| split | split | −551.6998 | −539.2390 | 2.841 | H–H 0.74 | O–O 1.47, H–Mg 2.50 | 0.40 | 0.50 | yes |

#### CO₂

| Started | Ended | Energy (eV) | E_slab (eV) | Adsorption energy (eV) | Its bonds (Å) | Closest contacts (Å) | Height (Å) | Face's largest move (Å) | Counts |
| --- | --- | --- | --- | --- | --- | --- | --- | --- | --- |
| whole | whole | −564.7505 | −539.2390 | −0.755 | C–O 1.15, C–O 1.16 | O–Mg 2.19, C–O 2.59 | 0.18 | 0.26 | yes |
| whole | whole | −564.7501 | −539.2390 | −0.754 | C–O 1.15, C–O 1.16 | O–Mg 2.19, C–O 2.61 | 0.20 | 0.29 | yes |
| whole | whole | −564.7499 | −539.2390 | −0.754 | C–O 1.15, C–O 1.16 | O–Mg 2.19, C–O 2.58 | 0.20 | 0.31 | yes |
| whole | whole | −564.6812 | −539.2390 | −0.685 | C–O 1.15, C–O 1.17 | O–Mg 2.22, C–O 3.15 | 0.94 | 0.21 | yes |
| whole | whole | −564.6800 | −539.2390 | −0.684 | C–O 1.15, C–O 1.17 | O–Mg 2.23, C–O 3.13 | 0.94 | 0.21 | yes |
| whole | whole | −564.6738 | −539.2390 | −0.678 | C–O 1.15, C–O 1.16 | O–Mg 2.28, C–O 3.01 | 0.71 | 0.40 | yes |
| whole | whole | −564.6501 | −539.2390 | −0.654 | C–O 1.15, C–O 1.17 | O–Mg 2.22, C–O 2.98 | 0.91 | 0.16 | yes |
| whole | whole | −564.5388 | −539.2390 | −0.543 | C–O 1.15, C–O 1.17 | O–Mg 2.32, C–O 3.12 | 1.17 | 0.11 | yes |
| whole | whole | −564.4797 | −539.2390 | −0.484 | C–O 1.16, C–O 1.16 | C–O 2.73, O–O 2.89 | 0.77 | 0.05 | yes |
| whole | whole | −564.4452 | −539.2390 | −0.449 | C–O 1.15, C–O 1.17 | O–P 2.63, C–O 2.93 | 1.32 | 0.08 | yes |
| whole | whole | −564.4447 | −539.2390 | −0.449 | C–O 1.16, C–O 1.16 | C–O 2.72, O–O 2.82 | 1.43 | 0.10 | yes |
| whole | whole | −564.4343 | −539.2390 | −0.438 | C–O 1.16, C–O 1.17 | C–O 2.58, O–O 2.80 | 0.96 | 0.08 | yes, though still falling |
| whole | whole | −564.2847 | −539.2390 | −0.289 | C–O 1.16, C–O 1.16 | C–O 2.89, O–O 2.99 | 1.81 | 0.03 | yes |
| whole | whole | −564.2689 | −539.2390 | −0.273 | C–O 1.16, C–O 1.16 | C–O 2.78, O–O 3.02 | 2.29 | 0.03 | yes |

#### CO

| Started | Ended | Energy (eV) | E_slab (eV) | Adsorption energy (eV) | Its bonds (Å) | Closest contacts (Å) | Height (Å) | Face's largest move (Å) | Counts |
| --- | --- | --- | --- | --- | --- | --- | --- | --- | --- |
| whole | whole | −555.6979 | −539.2390 | −0.419 | O–C 1.12 | C–Mg 2.57, O–O 2.98 | 0.34 | 0.26 | yes |
| whole | whole | −555.6978 | −539.2390 | −0.419 | O–C 1.12 | C–Mg 2.56, O–O 2.97 | 0.34 | 0.24 | yes |
| whole | whole | −555.6886 | −539.2390 | −0.410 | O–C 1.12 | C–Mg 2.46, O–O 3.54 | 0.99 | 0.17 | yes |
| whole | whole | −555.6835 | −539.2390 | −0.405 | O–C 1.12 | C–Mg 2.47, O–O 3.50 | 1.10 | 0.16 | yes |
| whole | whole | −555.6496 | −539.2390 | −0.371 | O–C 1.13 | O–Mg 2.34, C–O 2.77 | 0.11 | 0.23 | yes |
| whole | whole | −555.6126 | −539.2390 | −0.334 | O–C 1.13 | O–Mg 2.40, C–O 3.36 | 0.86 | 0.13 | yes |
| whole | whole | −555.6125 | −539.2390 | −0.334 | O–C 1.13 | O–Mg 2.38, C–O 3.35 | 0.86 | 0.15 | yes |
| whole | whole | −555.5990 | −539.2390 | −0.321 | O–C 1.12 | C–O 2.93, O–O 3.05 | 0.86 | 0.09 | yes |
| whole | whole | −555.5852 | −539.2390 | −0.307 | O–C 1.12 | C–P 2.64, O–O 3.24 | 1.55 | 0.08 | yes, though still falling |
| whole | whole | −555.4609 | −539.2390 | −0.183 | O–C 1.13 | C–O 3.18, O–O 3.26 | 1.51 | 0.05 | yes |
| whole | whole | −555.3987 | −539.2390 | −0.120 | O–C 1.12 | C–O 2.71, O–O 3.48 | 1.86 | 0.08 | yes |
| whole | whole | −555.3848 | −539.2390 | −0.106 | O–C 1.13 | O–O 3.18, C–O 3.20 | 2.13 | 0.02 | yes |
| whole | whole | −555.3626 | −539.2390 | −0.084 | O–C 1.13 | C–O 3.26, O–O 3.28 | 2.51 | 0.04 | yes |
| whole | whole | −555.3582 | −539.2390 | −0.080 | O–C 1.13 | C–O 3.20, O–O 3.49 | 2.19 | 0.05 | yes |

#### NH₃

| Started | Ended | Energy (eV) | E_slab (eV) | Adsorption energy (eV) | Its bonds (Å) | Closest contacts (Å) | Height (Å) | Face's largest move (Å) | Counts |
| --- | --- | --- | --- | --- | --- | --- | --- | --- | --- |
| whole | whole | −561.9770 | −539.2390 | −1.961 | N–H 1.02, N–H 1.02, N–H 1.03 | N–P 1.86, H–P 2.35 | 0.99 | 0.30 | yes |
| whole | whole | −561.4330 | −539.2390 | −1.417 | N–H 1.01, N–H 1.01, N–H 1.03 | H–O 1.97, N–Mg 2.18 | −0.22 | 0.49 | yes |
| whole | whole | −561.4296 | −539.2390 | −1.414 | N–H 1.01, N–H 1.02, N–H 1.03 | H–O 2.00, N–Mg 2.17 | −0.21 | 0.49 | yes |
| whole | whole | −561.4289 | −539.2390 | −1.413 | N–H 1.01, N–H 1.02, N–H 1.03 | H–O 2.00, N–Mg 2.18 | −0.20 | 0.49 | yes |
| whole | whole | −561.4124 | −539.2390 | −1.397 | N–H 1.01, N–H 1.02, N–H 1.02 | H–O 2.06, N–Mg 2.16 | −0.39 | 0.49 | yes |
| whole | whole | −561.2554 | −539.2390 | −1.240 | N–H 1.01, N–H 1.02, N–H 1.02 | N–Mg 2.17, H–O 2.32 | 0.59 | 0.41 | yes |
| whole | whole | −561.2545 | −539.2390 | −1.239 | N–H 1.01, N–H 1.02, N–H 1.02 | N–Mg 2.18, H–O 2.24 | 0.57 | 0.39 | yes |
| whole | whole | −561.2525 | −539.2390 | −1.237 | N–H 1.01, N–H 1.02, N–H 1.02 | N–Mg 2.17, H–O 2.31 | 0.63 | 0.40 | yes |
| whole | whole | −561.1732 | −539.2390 | −1.157 | N–H 1.01, N–H 1.01, N–H 1.01 | H–O 2.20, N–Sb 2.27 | 1.09 | 0.22 | yes |
| whole | whole | −561.1708 | −539.2390 | −1.155 | N–H 1.01, N–H 1.01, N–H 1.01 | H–O 2.25, N–Sb 2.26 | 1.08 | 0.20 | yes |
| whole | whole | −561.1697 | −539.2390 | −1.154 | N–H 1.01, N–H 1.01, N–H 1.01 | N–Mg 2.16, H–O 2.46 | 0.75 | 0.44 | yes |
| whole | whole | −561.1623 | −539.2390 | −1.147 | N–H 1.01, N–H 1.01, N–H 1.01 | N–Sb 2.26, H–O 2.33 | 1.09 | 0.20 | yes |
| whole | whole | −560.3870 | −539.2390 | −0.371 | N–H 1.01, N–H 1.01, N–H 1.02 | H–O 2.06, N–O 3.06 | 0.91 | 0.05 | yes |
| whole | whole | −560.2754 | −539.2390 | −0.260 | N–H 1.01, N–H 1.01, N–H 1.01 | H–O 2.46, N–O 3.15 | 1.02 | 0.17 | yes |

For the most strongly bound try, H₂O, split, E = −557.4350 − (−539.2390) − (−15.3019) = −2.894 eV.

### The check in DFT

These lowest tries are run as they are in r²SCAN+rVV10, with a dipole correction, a 600 eV cutoff and a 2×2×1 mesh. Forces remain, since DFT relaxes nothing here and the held atoms never moved. For the clean slab VASP printed:

```
       N       E                     dE             d eps       ncg     rms          rms(c)
DAV:   1    -0.682713727079E+03   -0.68271E+03   -0.13586E+01  3776   0.238E+01    0.415E+00
DAV:   2    -0.682672192540E+03    0.41535E-01   -0.13719E+00  4440   0.810E+00    0.301E+00
DAV:   3    -0.682654865997E+03    0.17327E-01   -0.29119E-01  4480   0.441E+00    0.184E+00
DAV:   4    -0.682656142391E+03   -0.12764E-02   -0.41225E-02  4472   0.113E+00    0.642E-01
DAV:   5    -0.682655684504E+03    0.45789E-03   -0.55634E-03  4376   0.455E-01    0.257E-01
DAV:   6    -0.682655317803E+03    0.36670E-03   -0.27659E-03  3552   0.550E-01    0.131E-01
DAV:   7    -0.682655488974E+03   -0.17117E-03   -0.13329E-03  3104   0.135E-01    0.461E-02
DAV:   8    -0.682655518162E+03   -0.29188E-04   -0.88318E-05  1936   0.160E-01
   1 F= -.68265552E+03 E0= -.68265552E+03  d E =-.215337E-26

  FREE ENERGIE OF THE ION-ELECTRON SYSTEM (eV)
  ---------------------------------------------------
  free  energy   TOTEN  =      -682.65551816 eV

  energy  without entropy=     -682.65551816  energy(sigma->0) =     -682.65551816

 dipolmoment           0.000000      0.000000      0.029349 electrons x Angstroem
```

With H₂O, split:

```
       N       E                     dE             d eps       ncg     rms          rms(c)
DAV:   1    -0.700685600925E+03   -0.70069E+03   -0.13847E+01  3872   0.241E+01    0.418E+00
DAV:   2    -0.700648371989E+03    0.37229E-01   -0.13224E+00  4488   0.794E+00    0.301E+00
DAV:   3    -0.700629514401E+03    0.18858E-01   -0.28957E-01  4544   0.447E+00    0.183E+00
DAV:   4    -0.700631365057E+03   -0.18507E-02   -0.44044E-02  4544   0.118E+00    0.648E-01
DAV:   5    -0.700630505940E+03    0.85912E-03   -0.63270E-03  4504   0.468E-01    0.271E-01
DAV:   6    -0.700630128512E+03    0.37743E-03   -0.34779E-03  3880   0.545E-01    0.124E-01
DAV:   7    -0.700630234670E+03   -0.10616E-03   -0.82952E-04  2752   0.128E-01    0.412E-02
DAV:   8    -0.700630275751E+03   -0.41081E-04   -0.81640E-05  1952   0.155E-01
   1 F= -.70063028E+03 E0= -.70063028E+03  d E =-.799463E-23

  FREE ENERGIE OF THE ION-ELECTRON SYSTEM (eV)
  ---------------------------------------------------
  free  energy   TOTEN  =      -700.63027575 eV

  energy  without entropy=     -700.63027575  energy(sigma->0) =     -700.63027575

 dipolmoment           0.000000      0.000000      0.046747 electrons x Angstroem

 POSITION                                       TOTAL-FORCE (eV/Angst)
 -----------------------------------------------------------------------------------
      2.77979      3.28977     18.56650         0.036449      0.055675      0.000358
      2.74497      4.99946     20.73149        -0.048484     -0.006824      0.062306
      0.93279      5.74128      7.37482         0.009190      0.119078     -0.003442
      7.13388      7.65102      7.48150         0.095803     -0.072691      0.030308
      1.92205      2.17281      8.28605         0.004630      0.014425     -0.021447
      7.80604      3.73136      8.47258        -0.067622     -0.070596      0.034519
      3.38754      5.06430      8.59952        -0.027767     -0.077394     -0.034191
      1.40578      7.85457      8.78621        -0.025344     -0.115026     -0.122854
      7.03213      1.41675      9.26303         0.017894      0.111969      0.018687
      5.53814      3.42718      9.36719         0.036763      0.025430     -0.038291
      3.93664      0.97190      9.18050        -0.094532      0.072186      0.007244
      2.80621      3.06378     10.27555        -0.002774      0.022177     -0.051049
      1.04057      5.46321     10.19482         0.016501     -0.002888      0.015929
      6.84715      7.72479     10.28935        -0.050322     -0.043548      0.061391
      1.86286      0.81758     10.56380         0.030411      0.035441     -0.035466
      7.60498      3.24208     10.87170        -0.002844     -0.023291     -0.098074
      6.01934      5.54166     11.28424        -0.022650      0.409958     -0.296561
      4.52231      7.55336     11.29685         0.383780      0.149447     -0.250336
      3.07481      5.26830     11.70168         0.037018      0.382403      0.097815
      1.62827      7.32499     11.78479        -0.131502      0.193875     -0.096840
      7.16250      0.94581     12.10936         0.077421     -0.132836     -0.303095
      5.15988      3.21440     12.19222         0.179394     -0.060526      0.210713
      0.76574      5.09953     12.63743        -0.080070     -0.025576      0.266260
      6.59956      7.43452     12.76906        -0.031467     -0.034334     -0.350989
      4.29802      0.97630     13.11591        -0.050431     -0.154178     -0.115465
      2.85767      2.99905     13.12490        -0.072170     -0.093617      0.414768
      1.32018      0.79687     13.64291         0.151763     -0.011206     -0.254845
      7.78905      2.81962     13.65191         0.076074     -0.053973      0.067922
      6.22369      5.10535     13.99876         0.112902      0.054305      0.147165
      4.14828      7.44034     14.13039        -0.081983      0.039966     -0.198330
      6.92719      0.58152     14.57559        -0.088307      0.069571      0.008576
      4.92457      2.85011     14.65845        -0.108137      0.042895      0.384602
      3.28575      5.21488     14.98302        -0.182624     -0.169607     -0.047332
      1.83921      7.27156     15.06614        -0.130424      0.246054      0.806012
      8.28627      4.95069     15.50623         0.041980     -0.009572     -0.022556
      6.82444      6.98961     15.48695        -0.045303      0.042086     -0.032519
      4.44081      0.50679     15.92111         0.032621     -0.033070     -0.151141
      2.30602      2.92150     16.10734         0.046553      0.027287     -0.046977
      5.96887      4.82628     16.46732        -0.050860      0.014127     -0.036185
      3.96919      6.98365     16.53602        -0.087270      0.018261     -0.026959
      1.57142      0.67616     17.00594         0.021741      0.029296      0.004017
      7.99029      2.64707     17.28098         0.053236     -0.017007     -0.017557
      6.38452      0.19248     17.51664         0.033468     -0.016869     -0.002510
      5.08466      2.37201     17.46395        -0.018983      0.002848     -0.015935
      3.57865      4.60670     18.10291         0.019334     -0.014968     -0.070592
      1.52070      7.25971     18.19833         0.163874     -0.038865     -0.058378
      4.01684      0.33303     18.37161         0.028075     -0.022943     -0.087004
      2.19858      2.47776     18.60415        -0.041139     -0.062420     -0.074870
      5.76813      4.68933     19.38305        -0.043628      0.041975      0.021504
      4.20615      6.70916     19.36441        -0.056728      0.030199     -0.121527
      3.63334      4.63887     20.63789         0.120915     -0.003320     -0.114168
      5.56690      0.18773      8.79361         0.022707     -0.021610      0.014042
      0.04698      0.01223     10.54270        -0.039812      0.036707      0.023556
      4.28040      4.46571     10.38784         0.081174     -0.024119      0.124564
      3.20507      8.57278     12.34884        -0.045510      0.031907     -0.108294
      1.70895      3.96709     14.41898         0.001899     -0.032660     -0.026913
      4.14900      3.82984     16.24582         0.032131     -0.020968      0.005050
      8.55316      8.10255     16.47687        -0.022869      0.025615     -0.010062
      6.53033      3.63097     17.94772         0.002185      0.001951     -0.007457
      8.43760      7.06957      7.90661        -0.050707      0.001747     -0.084134
      6.92407      2.92702      9.48769        -0.024175     -0.090179      0.019603
      2.66785      1.65695      9.57507        -0.003567     -0.031525      0.167456
      5.94609      7.14508     11.37482         0.006983     -0.517558      0.650303
      1.70843      5.82925     11.56783         0.070374     -0.460084     -0.436874
      4.25790      2.56577     13.36331         0.031331      0.497630     -0.398502
      7.82917      1.23014     13.40451        -0.215465     -0.076759      0.536386
      3.20559      6.71062     15.19998         0.365006     -0.334135     -0.710188
      6.87716      5.39479     15.39300        -0.165049      0.287562     -0.342970
      1.51748      2.23927     17.21584        -0.060727     -0.044617      0.089906
      5.07464      0.86163     17.31161        -0.031384     -0.057609      0.042432
      4.33735      5.13918     19.30526        -0.059046      0.004459      0.150176
      1.78003      4.18885      8.79356        -0.100738      0.085054      0.191203
      6.91957      4.15817     12.44735        -0.364926     -0.262992     -0.000141
      5.90367      8.38170     14.32046         0.447557      0.159989      0.545960
      3.25517      7.88099     18.07937        -0.061796     -0.041591      0.102292
 -----------------------------------------------------------------------------------
    total drift:                                0.008867     -0.018537     -0.040966
```

For H₂O alone:

```
  FREE ENERGIE OF THE ION-ELECTRON SYSTEM (eV)
  ---------------------------------------------------
  free  energy   TOTEN  =       -15.06444121 eV

  energy  without entropy=      -15.06444121  energy(sigma->0) =      -15.06444121
```

So E = −700.6303 − (−682.6555) − (−15.0644) = −2.910 eV, against PET-MAD's −2.894. The largest force on the molecule's atoms is 0.17 eV/Å.

With NH₃:

```
       N       E                     dE             d eps       ncg     rms          rms(c)
DAV:   1    -0.704844715913E+03   -0.70484E+03   -0.14000E+01  4040   0.239E+01    0.415E+00
DAV:   2    -0.704805379965E+03    0.39336E-01   -0.14064E+00  4560   0.797E+00    0.302E+00
DAV:   3    -0.704782208114E+03    0.23172E-01   -0.29077E-01  4608   0.431E+00    0.186E+00
DAV:   4    -0.704782350085E+03   -0.14197E-03   -0.48152E-02  4600   0.125E+00    0.655E-01
DAV:   5    -0.704781438800E+03    0.91128E-03   -0.84555E-03  4464   0.529E-01    0.260E-01
DAV:   6    -0.704781278390E+03    0.16041E-03   -0.34966E-03  4080   0.500E-01    0.133E-01
DAV:   7    -0.704781449458E+03   -0.17107E-03   -0.53038E-04  2368   0.128E-01    0.355E-02
DAV:   8    -0.704781574039E+03   -0.12458E-03   -0.99971E-05  1984   0.173E-01    0.338E-02
DAV:   9    -0.704781648459E+03   -0.74420E-04   -0.77524E-05  2000   0.107E-01
   1 F= -.70478165E+03 E0= -.70478165E+03  d E =-.319167E-16

  FREE ENERGIE OF THE ION-ELECTRON SYSTEM (eV)
  ---------------------------------------------------
  free  energy   TOTEN  =      -704.78164846 eV

  energy  without entropy=     -704.78164846  energy(sigma->0) =     -704.78164846

 dipolmoment           0.000000      0.000000     -0.724854 electrons x Angstroem

 POSITION                                       TOTAL-FORCE (eV/Angst)
 -----------------------------------------------------------------------------------
      2.94275      3.47905     19.92175         0.042819     -0.019442     -0.020257
      3.37613      4.46412     21.22068        -0.001722     -0.033573      0.023306
      2.17869      4.92773     20.16217        -0.036857      0.009328      0.003835
      3.07378      4.44588     20.25098        -0.000643      0.059826      0.077713
      0.93279      5.74128      7.37482         0.008664      0.117253     -0.005492
      7.13388      7.65102      7.48150         0.092570     -0.073739      0.026789
      1.92205      2.17281      8.28605         0.005951      0.020280     -0.022100
      7.80604      3.73136      8.47258        -0.068681     -0.071402      0.037331
      3.38754      5.06430      8.59952        -0.028657     -0.078954     -0.033850
      1.40578      7.85457      8.78621        -0.024472     -0.116340     -0.127431
      7.03213      1.41675      9.26303         0.017516      0.117542      0.013534
      5.53814      3.42718      9.36719         0.033361      0.027456     -0.035570
      3.93664      0.97190      9.18050        -0.091582      0.074879      0.002966
      2.80621      3.06378     10.27555         0.000774      0.024168     -0.048847
      1.04057      5.46321     10.19482         0.016715     -0.012350      0.008919
      6.84715      7.72479     10.28935        -0.052655     -0.051391      0.063080
      1.86286      0.81758     10.56380         0.040024      0.045482     -0.055661
      7.60498      3.24208     10.87170        -0.006188     -0.014289     -0.085632
      6.01934      5.54166     11.28424        -0.015590      0.387441     -0.285837
      4.52231      7.55336     11.29685         0.399926      0.143507     -0.264862
      3.07481      5.26830     11.70168         0.038810      0.364524      0.090985
      1.62827      7.32499     11.78479        -0.136344      0.162893     -0.126607
      7.16250      0.94581     12.10936         0.048447     -0.105781     -0.356499
      5.15988      3.21440     12.19222         0.159656     -0.066948      0.262416
      0.76574      5.09953     12.63743        -0.101937     -0.051711      0.270923
      6.59956      7.43452     12.76906        -0.013202     -0.051576     -0.328143
      4.29802      0.97630     13.11591        -0.062930     -0.055880     -0.120131
      2.85767      2.99905     13.12490        -0.109236     -0.059061      0.528417
      1.32018      0.79687     13.64291         0.118164      0.055015     -0.442339
      7.78905      2.81962     13.65191         0.064856      0.010797      0.103121
      6.22369      5.10535     13.99876         0.083305      0.111479      0.252917
      4.14828      7.44034     14.13039         0.163060      0.077032     -0.352438
      6.92719      0.58152     14.57559        -0.170206      0.057179     -0.260165
      4.92457      2.85011     14.65845        -0.072524      0.059242      0.335350
      3.28575      5.21488     14.98302         0.020161     -0.113005     -0.020769
      1.83921      7.27156     15.06614        -0.234356     -0.344581     -0.006835
      8.28239      4.93800     15.50071         0.035634      0.003063      0.037908
      6.82007      6.98468     15.49944        -0.052947      0.088676      0.017853
      4.49555      0.54711     15.90930         0.020346     -0.002431      0.069140
      2.30125      2.94075     16.23333         0.040495     -0.018483      0.041847
      5.97706      4.81309     16.47091        -0.026301     -0.002201      0.036173
      3.88163      7.09766     16.55313        -0.017648      0.072735      0.162162
      1.38772      0.69327     16.60514         0.042656     -0.017180      0.058293
      0.26178      2.81591     17.68293         0.082261     -0.050444      0.089155
      6.56179      0.36689     17.41008        -0.003782     -0.038467      0.079497
      5.05843      2.37161     17.51239        -0.038912     -0.044337      0.052225
      3.53877      4.75995     17.84348         0.053415      0.075615      0.062927
      1.53590      7.42975     18.23803         0.101150      0.084204      0.076786
      4.30601      0.06723     18.32393        -0.022524     -0.020631      0.012036
      2.29401      1.64378     18.56024         0.016954     -0.056910      0.096767
      5.56635      4.71232     19.39601        -0.054820      0.056343     -0.024261
      3.99355      6.74774     19.40355        -0.022098      0.041687      0.039280
      5.56690      0.18773      8.79361         0.022390     -0.022442      0.012283
      0.04698      0.01223     10.54270        -0.035396      0.039629      0.042759
      4.28040      4.46571     10.38784         0.074658     -0.015517      0.110629
      3.20507      8.57278     12.34884        -0.081995      0.025761     -0.058191
      1.70895      3.96709     14.41898         0.037444     -0.058873      0.158653
      4.12766      3.79572     16.21857         0.061938     -0.013693     -0.053197
      8.56026      8.05168     16.41921        -0.063896      0.008168     -0.167766
      6.50156      3.63146     17.96775        -0.034413      0.072348     -0.064741
      8.43760      7.06957      7.90661        -0.049190      0.004065     -0.084652
      6.92407      2.92702      9.48769        -0.022440     -0.101215      0.005936
      2.66785      1.65695      9.57507        -0.011599     -0.050818      0.169600
      5.94609      7.14508     11.37482        -0.010740     -0.495264      0.645590
      1.70843      5.82925     11.56783         0.079687     -0.402891     -0.433555
      4.25790      2.56577     13.36331         0.075496      0.357714     -0.570159
      7.82917      1.23014     13.40451        -0.099371     -0.318837      0.607839
      3.20559      6.71062     15.19998        -0.005871      0.391787      0.404961
      6.87716      5.39479     15.39300        -0.167891      0.043667     -0.410012
      1.53034      2.12015     17.26345        -0.116549      0.061950     -0.157138
      5.17439      0.86574     17.29028         0.025900      0.046216     -0.206066
      4.21771      5.28927     19.04562        -0.067058     -0.246803     -0.079301
      1.78003      4.18885      8.79356        -0.099273      0.091019      0.190053
      6.91957      4.15817     12.44735        -0.317383     -0.252743     -0.072226
      5.90367      8.38170     14.32046         0.428087      0.141239      0.320698
      3.18322      8.25324     18.03230         0.096589     -0.081012     -0.321921
 -----------------------------------------------------------------------------------
    total drift:                                0.000315     -0.007812      0.034544
```

For NH₃ alone:

```
  FREE ENERGIE OF THE ION-ELECTRON SYSTEM (eV)
  ---------------------------------------------------
  free  energy   TOTEN  =       -20.19720939 eV

  energy  without entropy=      -20.19720939  energy(sigma->0) =      -20.19720939
```

So E = −704.7816 − (−682.6555) − (−20.1972) = −1.929 eV, against PET-MAD's −1.961. The largest force on the molecule's atoms is 0.10 eV/Å.

With H₂O:

```
       N       E                     dE             d eps       ncg     rms          rms(c)
DAV:   1    -0.699155242540E+03   -0.69916E+03   -0.13892E+01  3872   0.239E+01    0.417E+00
DAV:   2    -0.699105826588E+03    0.49416E-01   -0.13347E+00  4496   0.808E+00    0.301E+00
DAV:   3    -0.699087518349E+03    0.18308E-01   -0.30276E-01  4544   0.448E+00    0.182E+00
DAV:   4    -0.699088370361E+03   -0.85201E-03   -0.42711E-02  4528   0.114E+00    0.674E-01
DAV:   5    -0.699088037996E+03    0.33236E-03   -0.60278E-03  4512   0.493E-01    0.258E-01
DAV:   6    -0.699087543777E+03    0.49422E-03   -0.29481E-03  3648   0.572E-01    0.151E-01
DAV:   7    -0.699087740693E+03   -0.19692E-03   -0.15025E-03  3312   0.139E-01    0.477E-02
DAV:   8    -0.699087766375E+03   -0.25682E-04   -0.78687E-05  1952   0.154E-01
   1 F= -.69908777E+03 E0= -.69908777E+03  d E =-.886955E-32

  FREE ENERGIE OF THE ION-ELECTRON SYSTEM (eV)
  ---------------------------------------------------
  free  energy   TOTEN  =      -699.08776637 eV

  energy  without entropy=     -699.08776637  energy(sigma->0) =     -699.08776637

 dipolmoment           0.000000      0.000000     -0.011951 electrons x Angstroem

 POSITION                                       TOTAL-FORCE (eV/Angst)
 -----------------------------------------------------------------------------------
      1.25767      4.73459     18.19850         0.042398     -0.017246     -0.068446
      0.58338      6.00427     18.65446        -0.005234      0.045502      0.075091
      0.93279      5.74128      7.37482         0.008582      0.119408     -0.003073
      7.13388      7.65102      7.48150         0.097358     -0.074195      0.030895
      1.92205      2.17281      8.28605         0.004691      0.018939     -0.021689
      7.80604      3.73136      8.47258        -0.069689     -0.072152      0.037729
      3.38754      5.06430      8.59952        -0.027403     -0.078002     -0.034784
      1.40578      7.85457      8.78621        -0.028471     -0.118159     -0.127435
      7.03213      1.41675      9.26303         0.016030      0.120597      0.018326
      5.53814      3.42718      9.36719         0.037896      0.025833     -0.036058
      3.93664      0.97190      9.18050        -0.095543      0.075349      0.006771
      2.80621      3.06378     10.27555        -0.000421      0.023447     -0.048592
      1.04057      5.46321     10.19482         0.013921     -0.009070      0.013667
      6.84715      7.72479     10.28935        -0.055399     -0.049901      0.067651
      1.86286      0.81758     10.56380         0.038384      0.044055     -0.052176
      7.60498      3.24208     10.87170        -0.004739     -0.019696     -0.088810
      6.01934      5.54166     11.28424        -0.017989      0.397429     -0.283635
      4.52231      7.55336     11.29685         0.395443      0.143177     -0.253594
      3.07481      5.26830     11.70168         0.038852      0.372320      0.095840
      1.62827      7.32499     11.78479        -0.137730      0.172631     -0.116540
      7.16250      0.94581     12.10936         0.029646     -0.117863     -0.311164
      5.15988      3.21440     12.19222         0.173258     -0.061035      0.239618
      0.76574      5.09953     12.63743        -0.102006     -0.045014      0.283680
      6.59956      7.43452     12.76906        -0.017849     -0.041117     -0.338138
      4.29802      0.97630     13.11591        -0.058548     -0.090119     -0.140102
      2.85767      2.99905     13.12490        -0.103717     -0.080423      0.476861
      1.32018      0.79687     13.64291         0.071645      0.054341     -0.537316
      7.78905      2.81962     13.65191         0.071398     -0.032263      0.098408
      6.22369      5.10535     13.99876         0.085852      0.058904      0.274445
      4.14828      7.44034     14.13039         0.133063      0.111645     -0.164353
      6.92719      0.58152     14.57559        -0.062413      0.042949     -0.217919
      4.92457      2.85011     14.65845        -0.019648      0.070763      0.222732
      3.28575      5.21488     14.98302         0.126264     -0.163973      0.194077
      1.83921      7.27156     15.06614        -0.016444     -0.612111     -0.216518
      8.27750      4.93154     15.50182         0.036310     -0.006816      0.043579
      6.82895      6.98765     15.48309        -0.024612      0.081007      0.006000
      4.50863      0.56612     15.91508         0.019146     -0.012872     -0.018180
      2.34180      2.97628     16.18803         0.004749     -0.026494      0.027029
      5.95240      4.85233     16.47727        -0.000855      0.005012      0.032180
      3.87626      7.05945     16.57999        -0.020615      0.064467      0.036584
      1.48714      0.66205     16.40451         0.021218     -0.015558      0.046969
      8.04170      2.64534     17.29782         0.007993     -0.030199      0.053274
      6.53678      0.30029     17.43272        -0.008162     -0.010866      0.064089
      5.15230      2.41685     17.52146        -0.005810     -0.032348      0.040894
      3.39935      4.69801     18.00922         0.028729      0.072326      0.083488
      1.50311      7.51078     18.13533         0.071537      0.041470      0.024210
      4.26024      0.13414     18.31688        -0.006604      0.072918     -0.031887
      2.15458      1.62911     18.44554        -0.023406     -0.032147      0.033433
      5.59023      4.91482     19.31973        -0.083790      0.002285     -0.076701
      3.91157      6.83377     19.37613        -0.029245     -0.141791     -0.043459
      8.33234      5.04079     18.57927        -0.055486      0.000888      0.031270
      5.56690      0.18773      8.79361         0.022119     -0.021116      0.014635
      0.04698      0.01223     10.54270        -0.033508      0.038505      0.037815
      4.28040      4.46571     10.38784         0.075344     -0.020571      0.118839
      3.20507      8.57278     12.34884        -0.079568      0.041350     -0.071264
      1.70895      3.96709     14.41898         0.149220     -0.001172      0.051157
      4.18126      3.76522     16.25306         0.026295     -0.023576     -0.048799
      8.53495      8.11999     16.32728        -0.053094      0.006537     -0.106877
      6.74902      3.82920     18.02155        -0.052543     -0.032479     -0.066830
      8.43760      7.06957      7.90661        -0.048748      0.003275     -0.082660
      6.92407      2.92702      9.48769        -0.023413     -0.096996      0.012031
      2.66785      1.65695      9.57507        -0.010776     -0.044686      0.174348
      5.94609      7.14508     11.37482        -0.002343     -0.499333      0.642098
      1.70843      5.82925     11.56783         0.085692     -0.417419     -0.431517
      4.25790      2.56577     13.36331         0.051961      0.428072     -0.454509
      7.82917      1.23014     13.40451        -0.021995     -0.192426      0.486490
      3.20559      6.71062     15.19998        -0.042500      0.156994      0.379586
      6.87716      5.39479     15.39300        -0.444989      0.312579     -0.477247
      1.49278      2.08404     17.08719        -0.025264     -0.038605     -0.065614
      5.19474      0.90778     17.30447         0.005946     -0.009573     -0.119294
      4.30161      5.48369     18.87100         0.056400      0.074582      0.083066
      1.78003      4.18885      8.79356        -0.098855      0.086043      0.193695
      6.91957      4.15817     12.44735        -0.338071     -0.273337     -0.057282
      5.90367      8.38170     14.32046         0.231706      0.321084      0.539309
      3.14371      8.35800     17.95497         0.078449     -0.043965     -0.179402
 -----------------------------------------------------------------------------------
    total drift:                                0.004653     -0.019612     -0.040609
```

So E = −699.0878 − (−682.6555) − (−15.0644) = −1.368 eV, against PET-MAD's −1.443. The largest force on the molecule's atoms is 0.09 eV/Å.

With CO₂:

```
       N       E                     dE             d eps       ncg     rms          rms(c)
DAV:   1    -0.708512467030E+03   -0.70851E+03   -0.14171E+01  3864   0.240E+01    0.421E+00
DAV:   2    -0.708457006458E+03    0.55461E-01   -0.14119E+00  4560   0.827E+00    0.301E+00
DAV:   3    -0.708439788900E+03    0.17218E-01   -0.31190E-01  4608   0.436E+00    0.183E+00
DAV:   4    -0.708440513408E+03   -0.72451E-03   -0.42870E-02  4608   0.112E+00    0.678E-01
DAV:   5    -0.708440194769E+03    0.31864E-03   -0.60352E-03  4464   0.493E-01    0.249E-01
DAV:   6    -0.708439754741E+03    0.44003E-03   -0.28045E-03  3608   0.535E-01    0.154E-01
DAV:   7    -0.708439938575E+03   -0.18383E-03   -0.15375E-03  3304   0.149E-01    0.551E-02
DAV:   8    -0.708439953638E+03   -0.15063E-04   -0.10256E-04  1976   0.164E-01
   1 F= -.70843995E+03 E0= -.70843995E+03  d E =-.184607E-16

  FREE ENERGIE OF THE ION-ELECTRON SYSTEM (eV)
  ---------------------------------------------------
  free  energy   TOTEN  =      -708.43995364 eV

  energy  without entropy=     -708.43995364  energy(sigma->0) =     -708.43995364

 dipolmoment           0.000000      0.000000     -0.049230 electrons x Angstroem

 POSITION                                       TOTAL-FORCE (eV/Angst)
 -----------------------------------------------------------------------------------
      0.93889      5.38278     19.54946        -0.024096      0.038450      0.000366
      0.93279      5.74128      7.37482         0.009409      0.117026     -0.003803
      7.13388      7.65102      7.48150         0.095761     -0.073724      0.030086
      1.92205      2.17281      8.28605         0.004950      0.020330     -0.023666
      7.80604      3.73136      8.47258        -0.069704     -0.071226      0.035852
      3.38754      5.06430      8.59952        -0.024303     -0.078940     -0.030868
      1.40578      7.85457      8.78621        -0.027939     -0.117703     -0.126624
      7.03213      1.41675      9.26303         0.015639      0.118724      0.016622
      5.53814      3.42718      9.36719         0.034664      0.027307     -0.033742
      3.93664      0.97190      9.18050        -0.091765      0.074402      0.005743
      2.80621      3.06378     10.27555         0.001603      0.026323     -0.046531
      1.04057      5.46321     10.19482         0.013170     -0.010041      0.016390
      6.84715      7.72479     10.28935        -0.054507     -0.051423      0.066339
      1.86286      0.81758     10.56380         0.040503      0.044500     -0.055136
      7.60498      3.24208     10.87170        -0.004722     -0.016781     -0.088511
      6.01934      5.54166     11.28424        -0.016513      0.389274     -0.279028
      4.52231      7.55336     11.29685         0.395298      0.141690     -0.257336
      3.07481      5.26830     11.70168         0.041829      0.369116      0.099674
      1.62827      7.32499     11.78479        -0.136820      0.166321     -0.116571
      7.16250      0.94581     12.10936         0.033615     -0.112502     -0.345363
      5.15988      3.21440     12.19222         0.174887     -0.055975      0.244438
      0.76574      5.09953     12.63743        -0.107365     -0.048235      0.297281
      6.59956      7.43452     12.76906        -0.015280     -0.055583     -0.331961
      4.29802      0.97630     13.11591        -0.063226     -0.083389     -0.127259
      2.85767      2.99905     13.12490        -0.088500     -0.070456      0.476366
      1.32018      0.79687     13.64291         0.090701      0.055787     -0.531892
      7.78905      2.81962     13.65191         0.065839      0.011767      0.099678
      6.22369      5.10535     13.99876         0.083200      0.080756      0.338013
      4.14828      7.44034     14.13039         0.140710      0.106731     -0.262244
      6.92719      0.58152     14.57559        -0.129117      0.040074     -0.242287
      4.92457      2.85011     14.65845        -0.032354      0.089049      0.293200
      3.28575      5.21488     14.98302         0.102000     -0.157674      0.143870
      1.83921      7.27156     15.06614        -0.085506     -0.590981     -0.156925
      8.27624      4.93119     15.50849         0.044276     -0.017962      0.042641
      6.82551      6.98497     15.49041        -0.034485      0.095056      0.014284
      4.50864      0.55689     15.91357         0.016821     -0.020352      0.010288
      2.33074      2.95914     16.17058         0.023419     -0.011272      0.020432
      5.95394      4.84348     16.48006        -0.016392     -0.001286      0.064752
      3.88460      7.07232     16.56763        -0.020342      0.028975      0.066298
      1.46323      0.66139     16.43991         0.028106      0.003207      0.044767
      8.07238      2.66919     17.37964        -0.014691     -0.000385      0.059295
      6.55778      0.32035     17.42599        -0.005368     -0.008980      0.034360
      5.12720      2.40167     17.49838         0.000579     -0.012411      0.042375
      3.42290      4.71255     17.98352        -0.010758      0.044016      0.093789
      1.55354      7.50281     18.19977         0.097308      0.039883      0.038347
      4.29273      0.12575     18.32074        -0.003976      0.051360     -0.029502
      2.20974      1.63638     18.44792        -0.006063      0.002653      0.035049
      5.55784      4.75299     19.38142        -0.069128      0.042061     -0.064880
      4.04623      6.81500     19.35522        -0.042779     -0.177328      0.011346
      8.11959      5.13181     18.67794        -0.205337     -0.082148     -0.248776
      1.62406      5.55588     20.45934         0.203586      0.045980      0.207039
      5.56690      0.18773      8.79361         0.022560     -0.020501      0.015110
      0.04698      0.01223     10.54270        -0.034376      0.042899      0.045324
      4.28040      4.46571     10.38784         0.074574     -0.021706      0.115760
      3.20507      8.57278     12.34884        -0.085665      0.043774     -0.061802
      1.70895      3.96709     14.41898         0.081772     -0.017936      0.066193
      4.14836      3.78043     16.23789         0.023904     -0.039458     -0.073627
      8.55297      8.07248     16.37998        -0.039434     -0.002420     -0.110956
      6.62060      3.69180     17.97642        -0.023645     -0.003403     -0.055933
      8.43760      7.06957      7.90661        -0.048342      0.004309     -0.082820
      6.92407      2.92702      9.48769        -0.022711     -0.100679      0.011838
      2.66785      1.65695      9.57507        -0.012904     -0.049198      0.176616
      5.94609      7.14508     11.37482        -0.006041     -0.490514      0.642042
      1.70843      5.82925     11.56783         0.087927     -0.403561     -0.439572
      4.25790      2.56577     13.36331         0.034515      0.403717     -0.501582
      7.82917      1.23014     13.40451        -0.055961     -0.281017      0.568048
      3.20559      6.71062     15.19998         0.012395      0.302365      0.401499
      6.87716      5.39479     15.39300        -0.443573      0.235443     -0.384568
      1.50653      2.08972     17.11193        -0.007370     -0.017865     -0.067526
      5.20140      0.89118     17.29242        -0.014627      0.007364     -0.104954
      4.33262      5.42920     18.89137         0.071291      0.083485      0.019382
      1.78003      4.18885      8.79356        -0.096656      0.083440      0.187948
      6.91957      4.15817     12.44735        -0.324000     -0.301062     -0.087246
      5.90367      8.38170     14.32046         0.383332      0.247895      0.387670
      3.17686      8.35539     17.96486         0.066194     -0.049432     -0.212917
 -----------------------------------------------------------------------------------
    total drift:                               -0.012580     -0.005775     -0.035362
```

For CO₂ alone:

```
  FREE ENERGIE OF THE ION-ELECTRON SYSTEM (eV)
  ---------------------------------------------------
  free  energy   TOTEN  =       -25.19075556 eV

  energy  without entropy=      -25.19075556  energy(sigma->0) =      -25.19075556
```

So E = −708.4400 − (−682.6555) − (−25.1908) = −0.594 eV, against PET-MAD's −0.755. The largest force on the molecule's atoms is 0.33 eV/Å.

### Result

| Molecule | PET-MAD (eV) | DFT at that geometry, where checked (eV) | Closest contacts (Å) |
| --- | --- | --- | --- |
| H₂O, split | −2.89 | −2.91 | H–O 1.00, O–P 1.59 |
| NH₃ | −1.96 | −1.93 | N–P 1.86, H–P 2.35 |
| H₂O | −1.44 | −1.37 | H–O 1.84, O–Mg 2.07 |
| CO₂ | −0.75 | −0.59 | O–Mg 2.19, C–O 2.59 |
| CO | −0.42 |  | C–Mg 2.57, O–O 2.98 |

DFT differs from PET-MAD by −0.02, +0.03, +0.08 and +0.16 eV. The largest in size, 0.16 eV, is taken as PET-MAD's error bar for the molecules that were checked.

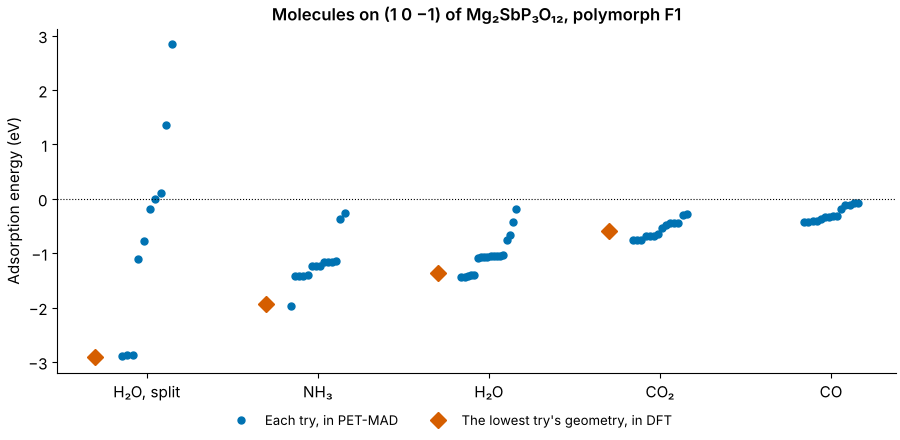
The adsorption energy at the end of each try that counts. Below zero the molecule is bound.

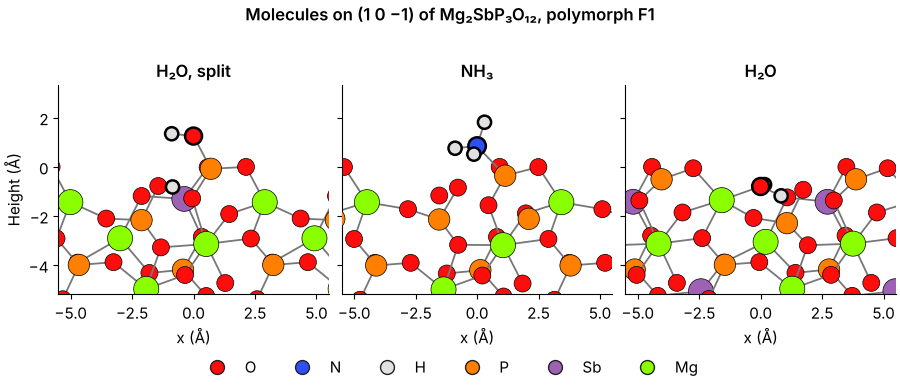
The geometries of the most strongly bound molecules in PET-MAD, seen along y, with a slice of the slab 7.2 Å deep. The molecule's atoms have heavy outlines and are drawn in front, and heights are from the face's outermost atom, which can lie outside the slice.

### Limits

These are static energies at 0 K for one molecule in each cell, with no zero-point energy or entropy. No barrier to splitting was calculated, and a search from random starts can miss the lowest site. Molecules with a spin, such as O₂, were left out, as PET-MAD has none. CO₂ was only started straight, and its lowest try stayed nearly so. Bent and bonded to the face, it might bind far more strongly.
